# Simulated properties of MgTiH2N, polymorph S1 (part 1 of 2)

The nominal charges in MgTiH2N are Mg +2, Ti +3, H -1 and N -3. A structure search gave the polymorphs and their orderings their names. “The learned potential” is the interatomic potential of that search. PET-MAD and PET-OMat are open learned potentials, and are named wherever they're used. Our DFT code, like VASP, is a plane-wave DFT code. These logs supplement a report on the compound, whose other calculations supply the inputs that aren't derived here.

S1, an ordered state, as relaxed in r²SCAN+rVV10 with no U, in fractional coordinates:
Cc; a 9.059, b 5.231, c 22.662, α 90.0, β 97.7, γ 90.0
Mg 4a 0.320 0.417 0.734
Mg 4a 0.209 0.579 0.903
Mg 4a 0.986 0.583 0.234
Mg 4a 0.878 0.585 0.903
Mg 4a 0.661 0.583 0.258
Mg 4a 0.041 0.085 0.903
Ti 4a 0.079 0.416 0.012
Ti 4a 0.115 0.249 0.618
Ti 4a 0.745 0.417 0.012
Ti 4a 0.781 0.251 0.618
Ti 4a 0.413 0.417 0.012
Ti 4a 0.948 0.750 0.618
H 4a 0.126 0.578 0.651
H 4a 0.362 0.417 0.860
H 4a 0.142 0.227 0.701
H 4a 0.167 0.563 0.775
H 4a 0.028 0.583 0.360
H 4a 0.795 0.586 0.651
H 4a 0.797 0.262 0.701
H 4a 0.843 0.593 0.775
H 4a 0.693 0.583 0.355
H 4a 0.956 0.086 0.651
H 4a 0.987 0.762 0.701
H 4a 0.990 0.093 0.775
N 4a 0.894 0.251 0.960
N 4a 0.263 0.417 0.564
N 4a 0.063 0.249 0.460
N 4a 0.930 0.583 0.064
N 4a 0.228 0.752 0.460
N 4a 0.596 0.583 0.065
Mg has 6 or 7 H/N at 1.89–2.18 Å; Ti has 6 or 7 H/N at 1.87–2.13 Å; Ti–Ti contacts of 2.95–3.03 Å.
By those neighbours, the Mg polyhedra share corners and edges with one another and form sheets; the Ti polyhedra share corners and edges with one another and form sheets. All the bonds between cations and anions together form a three-dimensional network.

A calculation below may use another cell or other axes, or relax the structure again.

## Magnetism of MgTiH2N, polymorph S1

The report has this polymorph's magnetic study, which fixed its Hubbard U as follows.

Our DFT code, linear response in r²SCAN+U, polymorph S1, in a first state, with U in = Ti 4.0 eV, cell repeated 1×1×1
Crystal: 60 atoms, lattice volume = 532.181 Å³
Ti (atom 48 and its equivalents): n₀ = 2.5309, χ₀ = -0.3500 eV⁻¹, χ = -0.1390 eV⁻¹, U = 4.306 eV
Ti (atom 49 and its equivalents): n₀ = 2.7546, χ₀ = -0.4574 eV⁻¹, χ = -0.1625 eV⁻¹, U = 3.951 eV
Ti (atom 50 and its equivalents): n₀ = 2.5267, χ₀ = -0.3499 eV⁻¹, χ = -0.1388 eV⁻¹, U = 4.317 eV
Ti (atom 51 and its equivalents): n₀ = 2.7793, χ₀ = -0.4700 eV⁻¹, χ = -0.1637 eV⁻¹, U = 3.962 eV
Ti (atom 52 and its equivalents): n₀ = 2.4001, χ₀ = -0.5189 eV⁻¹, χ = -0.1530 eV⁻¹, U = 4.589 eV
Ti (atom 53 and its equivalents): n₀ = 2.7759, χ₀ = -0.4803 eV⁻¹, χ = -0.1646 eV⁻¹, U = 3.972 eV
Ti (atom 54 and its equivalents): n₀ = 2.3976, χ₀ = -0.5173 eV⁻¹, χ = -0.1529 eV⁻¹, U = 4.586 eV
Ti (atom 55 and its equivalents): n₀ = 2.8816, χ₀ = -0.4487 eV⁻¹, χ = -0.1546 eV⁻¹, U = 4.218 eV
(the other sites' lines are left out, though they count in each element's mean)

Our DFT code, linear response in r²SCAN+U, polymorph S1, in the lowest state of that study, with U in = Ti 4.29 eV, cell repeated 1×1×1
Crystal: 60 atoms, lattice volume = 532.181 Å³
Ti (atom 48 and its equivalents): n₀ = 2.4345, χ₀ = -0.5500 eV⁻¹, χ = -0.1544 eV⁻¹, U = 4.637 eV
Ti (atom 49 and its equivalents): n₀ = 2.8756, χ₀ = -0.5111 eV⁻¹, χ = -0.1522 eV⁻¹, U = 4.625 eV
Ti (atom 50 and its equivalents): n₀ = 2.4345, χ₀ = -0.5500 eV⁻¹, χ = -0.1544 eV⁻¹, U = 4.638 eV
Ti (atom 51 and its equivalents): n₀ = 2.8757, χ₀ = -0.5110 eV⁻¹, χ = -0.1523 eV⁻¹, U = 4.620 eV
Ti (atom 52 and its equivalents): n₀ = 2.4242, χ₀ = -0.5386 eV⁻¹, χ = -0.1541 eV⁻¹, U = 4.614 eV
Ti (atom 53 and its equivalents): n₀ = 2.7165, χ₀ = -0.4502 eV⁻¹, χ = -0.1593 eV⁻¹, U = 4.048 eV
Ti (atom 54 and its equivalents): n₀ = 2.4242, χ₀ = -0.5386 eV⁻¹, χ = -0.1541 eV⁻¹, U = 4.615 eV
Ti (atom 55 and its equivalents): n₀ = 2.7165, χ₀ = -0.4502 eV⁻¹, χ = -0.1594 eV⁻¹, U = 4.047 eV
(the other sites' lines are left out, though they count in each element's mean)

U by element, polymorph S1. The U used comes from the state before the last search, as the mean over that element's sites, and the last column is how far it moves when recalculated in that search's lowest state
element  U used (eV)  from             change (eV)
Ti       4.29         linear response  0.24

## Elastic constants of MgTiH2N, polymorph S1

The elastic tensor says how hard the crystal is to deform in each way, and so whether it is mechanically stable, how stiff a polycrystal or a film of it would be, and how fast sound travels in it. It is found here by straining the cell a little, relaxing the atoms and reading the stress.

### The set-up

The calculations are in VASP, with the projector augmented-wave method, plane waves up to 600 eV and r²SCAN+rVV10. The cell has 60 atoms, and its k-mesh is 9×9×2, centred on Γ. Since it is treated as a metal, as this cell has no gap at rest in this functional without spin polarisation, the levels are filled by linear tetrahedra, without Blöchl's correction and ignoring SIGMA, and the strains are twice the usual ones. Both lessen the swing of the shear constants with the mesh. There is no spin polarisation or spin–orbit coupling. Every distorted cell keeps that mesh and the same Fourier grids, of which the finer is 108×108×480, so that the errors of the grids cancel between cells. VASP calculates one fixed geometry at a time, which is called a point, and a quasi-Newton optimiser outside it moves the atoms between points, with a first guess at the curvatures that it corrects as it goes. The first point of a run starts from rough orbitals in PBE.

These settings move the minimum a little, so the cell was relaxed again, from where an earlier relaxation had ended, and then the atoms alone. The points' volumes were 532.18, 526.28, 531.93, 531.93, 531.93, 531.93, 531.93, 531.93, 531.93, 531.93, 531.93, 531.93 and 531.93 Å³. A soft crystal's stress depends strongly on where its atoms sit, so the limit on forces is 3 meV/Å, or 6 after eight points. VASP's input for the last of these points was:

```
ENCUT = 600
PREC = Normal
LASPH = True
GGA_COMPAT = False
LMAXMIX = 6
LREAL = False
ISIF = 2
ALGO = Normal
EDIFF = 3e-06
NELM = 100
NELMIN = 14
NBANDS = 180
ISMEAR = -4
SIGMA = 0.03
NGXF = 108
NGYF = 108
NGZF = 480
NGX = 36
NGY = 36
NGZ = 144
AMIX = 0.4
AMIX_MAG = 0.6
BMIX_MAG = 0.3
AMIN = 0.1
METAGGA = R2SCAN
LUSE_VDW = True
IVDW_NL = 2
BPARAM = 11.95
CPARAM = 0.0093
```

At the first point the electrons settled in these cycles, whose columns are the step, the energy in eV, its change, the change of the band energy, the number of evaluations, and the residuals of the orbitals and of the density:

```
DAV:   1    -0.473660444366E+03   -0.47366E+03   -0.10921E+01 30180   0.221E+01    0.616E+00
DAV:   2    -0.474019921216E+03   -0.35948E+00   -0.15200E+01 31710   0.253E+01    0.672E+00
DAV:   3    -0.472872954931E+03    0.11470E+01   -0.27046E+00 32130   0.124E+01    0.146E+00
DAV:   4    -0.472898899098E+03   -0.25944E-01   -0.37489E-01 32790   0.388E+00    0.102E+00
DAV:   5    -0.472888471678E+03    0.10427E-01   -0.10338E-01 33150   0.216E+00    0.416E-01
DAV:   6    -0.472888799644E+03   -0.32797E-03   -0.24181E-02 32940   0.829E-01    0.140E-01
DAV:   7    -0.472888944012E+03   -0.14437E-03   -0.41592E-03 31485   0.429E-01    0.840E-02
DAV:   8    -0.472889034191E+03   -0.90179E-04   -0.10716E-03 32820   0.240E-01    0.574E-02
DAV:   9    -0.472889009404E+03    0.24787E-04   -0.26474E-04 32250   0.149E-01    0.269E-02
DAV:  10    -0.472889006463E+03    0.29419E-05   -0.10835E-04 32280   0.702E-02    0.169E-02
DAV:  11    -0.472889004046E+03    0.24161E-05   -0.23329E-05 22590   0.503E-02
```

For each point the next listing has VASP's last cycle, its energy in eV and its stress, and then the largest force. The stress is in kbar, in the order xx, yy, zz, xy, yz, zx, and is positive in compression. Below, stresses are multiplied by −0.1, to be in GPa and positive in tension, and are put in the order xx, yy, zz, yz, xz, xy.

```
point 1
DAV:  11    -0.472889004046E+03    0.24161E-05   -0.23329E-05 22590   0.503E-02
   1 F= -.47288900E+03 E0= -.47288900E+03  d E =0.000000E+00
  in kB     -10.83058   -10.03233    -8.36083     0.00000    -0.00000    -0.06452
  largest force 25.2 meV/Å
point 2
DAV:  11    -0.472877080529E+03   -0.29115E-05   -0.15256E-05 22860   0.382E-02
   1 F= -.47287708E+03 E0= -.47287708E+03  d E =0.000000E+00
  in kB      -4.40546    -3.57573    -1.82834     0.00000    -0.00000    -0.08872
  largest force 25.6 meV/Å
point 3
DAV:  11    -0.472889836763E+03    0.13129E-05   -0.11984E-05 21225   0.325E-02
   1 F= -.47288984E+03 E0= -.47288984E+03  d E =0.000000E+00
  in kB      -9.01466    -8.83657    -9.20304     0.00000    -0.00000     0.00045
  largest force 5.1 meV/Å
point 4
DAV:   5    -0.472889837974E+03   -0.22952E-06   -0.11268E-06 13995   0.111E-02
   1 F= -.47288984E+03 E0= -.47288984E+03  d E =0.000000E+00
  in kB      -8.94870    -8.77064    -9.17146     0.00000    -0.00000    -0.00070
  largest force 4.4 meV/Å
point 5
DAV:   5    -0.472889845199E+03    0.16422E-06   -0.27306E-06 13365   0.196E-02
   1 F= -.47288985E+03 E0= -.47288985E+03  d E =0.000000E+00
  in kB      -8.89639    -8.71705    -8.95117     0.00000    -0.00000     0.00927
  largest force 5.0 meV/Å
point 6
DAV:   6    -0.472889809299E+03   -0.12390E-05   -0.84965E-06 15855   0.235E-02
   1 F= -.47288981E+03 E0= -.47288981E+03  d E =0.000000E+00
  in kB      -8.87455    -8.69785    -8.74305     0.00000    -0.00000     0.02963
  largest force 11.1 meV/Å
point 7
DAV:   5    -0.472889828144E+03    0.12073E-05   -0.96209E-06 16365   0.250E-02
   1 F= -.47288983E+03 E0= -.47288983E+03  d E =0.000000E+00
  in kB      -8.88480    -8.68055    -8.84834     0.00000    -0.00000     0.02631
  largest force 6.8 meV/Å
point 8
DAV:  14    -0.472888770276E+03   -0.49196E-07   -0.80089E-07 11430   0.927E-03
   1 F= -.47288877E+03 E0= -.47288877E+03  d E =0.000000E+00
  in kB      -8.29070   -10.18821   -10.65652     0.00000    -0.00000    -0.07221
  largest force 53.7 meV/Å
point 9
DAV:  14    -0.472889821984E+03   -0.66484E-07   -0.66539E-07 11250   0.790E-03
   1 F= -.47288982E+03 E0= -.47288982E+03  d E =0.000000E+00
  in kB      -8.90248    -8.78433    -9.06862     0.00000    -0.00000     0.00280
  largest force 7.9 meV/Å
point 10
DAV:  14    -0.472889839063E+03   -0.31912E-07   -0.25952E-07 11250   0.475E-03
   1 F= -.47288984E+03 E0= -.47288984E+03  d E =0.000000E+00
  in kB      -8.92117    -8.76463    -9.05776     0.00000    -0.00000    -0.00264
  largest force 5.3 meV/Å
point 11
DAV:  14    -0.472889825855E+03   -0.30268E-07   -0.24446E-07 11250   0.538E-03
   1 F= -.47288983E+03 E0= -.47288983E+03  d E =0.000000E+00
  in kB      -8.91621    -8.69467    -8.90008     0.00000    -0.00000     0.01586
  largest force 9.1 meV/Å
point 12
DAV:  14    -0.472889848687E+03   -0.24836E-07   -0.15342E-07 11250   0.329E-03
   1 F= -.47288985E+03 E0= -.47288985E+03  d E =0.000000E+00
  in kB      -8.91512    -8.72822    -8.98031     0.00000    -0.00000     0.00923
  largest force 1.3 meV/Å
point 13
DAV:  14    -0.472889848766E+03   -0.25575E-08   -0.28442E-08 11250   0.148E-03
   1 F= -.47288985E+03 E0= -.47288985E+03  d E =0.000000E+00
  in kB      -8.91463    -8.72886    -8.97998     0.00000    -0.00000     0.00893
  largest force 0.7 meV/Å
```

The last point's cell, and its atoms' positions in Å and forces in eV/Å, follow. The atoms are in the order 24 H, 12 N, 12 Mg and 12 Ti.

```
  volume of cell :      531.93
      direct lattice vectors                 reciprocal lattice vectors
     4.526757362 -2.614621417 -0.000040579     0.110454474 -0.191232274  0.014833494
     4.526757362  2.614621417 -0.000040579     0.110454474  0.191232274  0.014833494
    -3.017766258  0.000000000 22.471158463     0.000000399 -0.000000000  0.044501542

 POSITION                                       TOTAL-FORCE (eV/Angst)
 -----------------------------------------------------------------------------------
      3.69725      0.41086     14.63713         0.000031      0.000068     -0.000043
      5.20617     -0.43637     19.32524         0.000051     -0.000054     -0.000044
      3.69769     -1.42643     15.75834         0.000044      0.000024     -0.000005
      3.69747      0.33152     17.40487         0.000053      0.000047      0.000052
      5.20613     -0.41086      3.40155         0.000031     -0.000068     -0.000043
      3.69741      0.43601      8.08970         0.000052      0.000055     -0.000054
      5.20657      1.42643      4.52276         0.000044     -0.000024     -0.000005
      5.20635     -0.33152      6.16929         0.000053     -0.000047      0.000052
      0.70060      0.44757     14.63631        -0.000033     -0.000046     -0.000090
      2.18852     -0.43601     19.32528         0.000052     -0.000055     -0.000054
      0.57672     -1.24772     15.75842         0.000029      0.000004      0.000016
      0.76992      0.48793     17.40505         0.000045      0.000022      0.000036
      2.20948     -0.44757      3.40073        -0.000033      0.000046     -0.000090
      0.67949      0.43620      7.97512         0.000054      0.000046     -0.000082
      2.08560      1.24772      4.52284         0.000029     -0.000004      0.000016
      2.27880     -0.48793      6.16948         0.000045     -0.000022      0.000036
      2.16713     -2.16706     14.63709         0.000084     -0.000029     -0.000061
     -0.82940     -0.43620     19.21070         0.000054     -0.000046     -0.000082
      2.29121      1.36649     15.75841         0.000073      0.000008      0.000011
      2.09827     -2.12669     17.40503         0.000066      0.000025      0.000039
      3.67601      2.16706      3.40151         0.000084      0.000029     -0.000061
      6.71505      0.43637      8.08966         0.000051      0.000054     -0.000044
      3.80009     -1.36649      4.52283         0.000073     -0.000008      0.000011
      3.60715      2.12669      6.16945         0.000066     -0.000025      0.000039
      0.67168     -1.30349     21.56846        -0.000185     -0.000007     -0.000310
      5.20622     -0.43463     12.68197        -0.000013      0.000137      0.000116
      3.70544     -1.31095     10.33295        -0.000261     -0.000163     -0.000228
      3.69846      0.43656      1.44638        -0.000178     -0.000219      0.000238
      2.19655      1.31095     21.56853        -0.000261      0.000163     -0.000228
      2.18958     -0.43656     12.68196        -0.000178      0.000219      0.000238
      5.20652      1.31720     10.33286        -0.000089     -0.000099     -0.000168
      0.67845      0.43650      1.45007        -0.000159     -0.000223      0.000295
      3.69764     -1.31720     21.56844        -0.000089      0.000099     -0.000168
     -0.83043     -0.43650     12.68565        -0.000159      0.000223      0.000295
      2.18056      1.30349     10.33288        -0.000185      0.000007     -0.000310
      6.71511      0.43463      1.44639        -0.000013     -0.000137      0.000116
      5.20636     -0.43579     16.49081         0.000051     -0.000010     -0.000018
      3.69746      0.41401     20.29522         0.000051     -0.000006      0.000013
      3.69746      0.43578      5.25524         0.000043      0.000016     -0.000022
      5.20635     -0.41401      9.05964         0.000051      0.000006      0.000013
      2.18857     -0.43578     16.49082         0.000043     -0.000016     -0.000022
      0.69802      0.44596     20.29519         0.000050     -0.000057      0.000033
      0.67967      0.43597      5.79051         0.000037      0.000011      0.000041
      2.20690     -0.44596      9.05961         0.000050      0.000057      0.000033
     -0.82921     -0.43597     17.02609         0.000037     -0.000011      0.000041
      2.17009     -2.16864     20.29199         0.000071     -0.000030      0.000012
      6.71524      0.43579      5.25523         0.000051      0.000010     -0.000018
      3.67898      2.16864      9.05641         0.000071      0.000030      0.000012
      5.20586     -0.43923      0.27878         0.000082      0.000304      0.000075
      3.69794     -1.31279     13.89583        -0.000111     -0.000232      0.000091
      3.69698      0.43923     11.51436         0.000082     -0.000304      0.000075
      5.20682      1.31279      2.66025        -0.000111      0.000232      0.000091
      2.18378     -0.43173      0.26495        -0.000004      0.000660      0.000219
      0.67521     -1.30433     13.89589        -0.000011     -0.000239     -0.000119
      0.67490      0.43173     11.50053        -0.000004     -0.000660      0.000219
      2.18409      1.30433      2.66031        -0.000011      0.000239     -0.000119
      8.22813     -0.43168      0.27874         0.000052      0.000504     -0.000084
      2.19185      1.30911     13.89588         0.000025     -0.000213      0.000041
      6.71925      0.43168     11.51432         0.000052     -0.000504     -0.000084
      3.70073     -1.30911      2.66030         0.000025      0.000213      0.000041
 -----------------------------------------------------------------------------------
    total drift:                               -0.000542      0.000000     -0.001284
```

This is the unstrained structure of polymorph S1. Reduced by its symmetry, with the conventional cell in Å and degrees and one atom of each site, it is:

```
Cc; a 9.054, b 5.229, c 22.673, α 90.0, β 97.6, γ 90.0
Mg 4a 0.320 0.417 0.734
Mg 4a 0.209 0.579 0.903
Mg 4a 0.986 0.583 0.234
Mg 4a 0.878 0.585 0.903
Mg 4a 0.661 0.583 0.258
Mg 4a 0.041 0.085 0.903
Ti 4a 0.079 0.416 0.012
Ti 4a 0.115 0.249 0.618
Ti 4a 0.745 0.417 0.012
Ti 4a 0.781 0.251 0.618
Ti 4a 0.413 0.417 0.012
Ti 4a 0.948 0.750 0.618
H 4a 0.125 0.579 0.651
H 4a 0.362 0.417 0.860
H 4a 0.142 0.227 0.701
H 4a 0.167 0.563 0.775
H 4a 0.028 0.583 0.360
H 4a 0.794 0.586 0.651
H 4a 0.797 0.261 0.701
H 4a 0.843 0.593 0.775
H 4a 0.693 0.583 0.355
H 4a 0.956 0.086 0.651
H 4a 0.987 0.761 0.701
H 4a 0.990 0.093 0.775
N 4a 0.894 0.251 0.960
N 4a 0.263 0.417 0.564
N 4a 0.063 0.249 0.460
N 4a 0.930 0.583 0.064
N 4a 0.228 0.752 0.460
N 4a 0.596 0.583 0.065
Mg has 6 or 7 H/N at 1.89–2.18 Å; Ti has 6 or 7 H/N at 1.87–2.13 Å; Ti–Ti contacts of 2.95–3.02 Å.
```

Tensors and directions refer to the frame that has x along a and y along b. In it the conventional cell's vectors, in Å, are:

```
a = 9.0535 0.0000 -0.0001
b = 0.0000 5.2292 0.0000
c = -3.0178 0.0000 22.4712
```

### The strained cells

Hooke's law in Voigt's notation is σ = C ε, where the indices 1 to 6 stand for xx, yy, zz, yz, xz and xy, and a shear is the engineering strain, twice the tensor's entry. The symmetry of this cell leaves 13 independent constants. Each strain gives six stresses, and 4 strains fix them all. Each is taken with both signs, and half the difference of the two stresses is used, which cancels the stress at rest and the term of second order. In each run the first point has the atoms carried along by the strain, and the later ones relax them at a fixed cell. Where a strain needed many points, the run of its opposite may take the atoms' whole moves in it, reversed, as its first step. The last geometry is calculated again, from its own orbitals, since the stress settles later than the energy. The forces' change between such repeats is their noise, and can take them a little over the limit.

Strain 1 is ε₃ = 2%, ε₄ = 3%.

```
point 1
DAV:  16    -0.472527221615E+03   -0.10524E-05   -0.22435E-05 43350   0.286E-02
   1 F= -.47252722E+03 E0= -.47252722E+03  d E =0.000000E+00
  in kB     -22.30575   -22.08186   -61.93459     0.03012   -35.92263     0.01929
  largest force 267.3 meV/Å
point 2
DAV:  13    -0.472762390716E+03   -0.23391E-05   -0.14462E-05 38685   0.336E-02
   1 F= -.47276239E+03 E0= -.47276239E+03  d E =0.000000E+00
  in kB     -13.66252   -14.72210   -13.04083     0.01897   -14.48032    -0.00313
  largest force 67.0 meV/Å
point 3
DAV:   9    -0.472768432644E+03    0.79278E-06   -0.25902E-05 34815   0.463E-02
   1 F= -.47276843E+03 E0= -.47276843E+03  d E =0.000000E+00
  in kB     -14.48041   -15.62183   -19.90020    -0.01200   -15.65877     0.01839
  largest force 18.5 meV/Å
point 4
DAV:   8    -0.472768799949E+03    0.90561E-06   -0.50459E-06 26415   0.248E-02
   1 F= -.47276880E+03 E0= -.47276880E+03  d E =0.000000E+00
  in kB     -14.77527   -15.99965   -19.81584    -0.00366   -15.38664     0.00944
  largest force 8.4 meV/Å
point 5
DAV:  14    -0.472768843613E+03    0.56079E-06   -0.10378E-06 19125   0.121E-02
   1 F= -.47276884E+03 E0= -.47276884E+03  d E =0.000000E+00
  in kB     -14.61647   -15.89328   -19.34658    -0.00162   -15.35513     0.00716
  largest force 6.9 meV/Å
point 6
DAV:  14    -0.472768894613E+03   -0.41047E-07   -0.40511E-07 18450   0.773E-03
   1 F= -.47276889E+03 E0= -.47276889E+03  d E =0.000000E+00
  in kB     -14.55175   -15.81212   -19.36451    -0.00350   -15.33524     0.00930
  largest force 4.9 meV/Å
point 7
DAV:  16    -0.472768848143E+03   -0.11776E-05   -0.75033E-07 18840   0.130E-02
   1 F= -.47276885E+03 E0= -.47276885E+03  d E =0.000000E+00
  in kB     -14.50550   -15.83814   -19.45167     0.00141   -15.32765     0.00065
  largest force 9.1 meV/Å
point 8
DAV:  14    -0.472768945778E+03   -0.42906E-07   -0.39079E-07 18450   0.589E-03
   1 F= -.47276895E+03 E0= -.47276895E+03  d E =0.000000E+00
  in kB     -14.57128   -15.89839   -19.46363     0.00095   -15.27464     0.00042
  largest force 2.2 meV/Å
point 9
DAV:  18    -0.472768948336E+03    0.59844E-06   -0.61328E-06 31845   0.232E-02
   1 F= -.47276895E+03 E0= -.47276895E+03  d E =0.000000E+00
  in kB     -14.54884   -15.87555   -19.43797     0.00034   -15.27704    -0.00006
  largest force 2.3 meV/Å
point 10
DAV:   5    -0.472768945483E+03   -0.19172E-08   -0.20900E-06 26010   0.117E-02
   1 F= -.47276895E+03 E0= -.47276895E+03  d E =0.000000E+00
  in kB     -14.56782   -15.89384   -19.46199     0.00046   -15.27790     0.00047
  largest force 2.1 meV/Å
```

The last point's cell, positions and forces are:

```
  volume of cell :      542.44
      direct lattice vectors                 reciprocal lattice vectors
     4.526757400 -2.614622000 -0.039260700     0.110454473 -0.191492656  0.017358709
     4.526757400  2.614620800  0.039177900     0.110454472  0.191056281  0.011732989
    -3.017766300  0.337067400 22.920581700     0.000000399 -0.000654578  0.043638589

 POSITION                                       TOTAL-FORCE (eV/Angst)
 -----------------------------------------------------------------------------------
      3.69661      0.57405     14.90093        -0.000067     -0.000160     -0.000698
      5.20603     -0.03823     19.78413        -0.000039      0.000421     -0.000762
      3.69734     -1.27366     16.01016        -0.000026      0.000215     -0.000481
      3.69716      0.49102     17.70572        -0.000034     -0.000065     -0.000846
      5.20676     -0.39264      3.42796        -0.000073     -0.000029      0.000050
      3.69755      0.63943      8.33331        -0.000048     -0.000247      0.000499
      5.20711      1.46813      4.58571         0.000015      0.000006      0.000771
      5.20694     -0.28476      6.23704        -0.000029      0.000682      0.000696
      0.70143      0.61252     14.89777        -0.000006     -0.000043     -0.000653
      2.18937     -0.03788     19.78413        -0.000015      0.000422     -0.000713
      0.56231     -1.06434     16.00496         0.000104     -0.000028     -0.000350
      0.78722      0.66663     17.70541        -0.000037     -0.000220     -0.000910
      2.21100     -0.43177      3.42978         0.000004     -0.000003     -0.000061
      0.67913      0.60293      8.18450        -0.000044     -0.000118      0.000167
      2.06851      1.26689      4.59131        -0.000055      0.000257      0.000460
      2.29078     -0.46996      6.23534         0.000287      0.000302      0.000570
      2.16518     -2.00205     14.85938         0.000016     -0.000141     -0.000684
     -0.82927     -0.07784     19.63487        -0.000026      0.000339     -0.000560
      2.30473      1.54982     16.04422        -0.000195     -0.000045     -0.000454
      2.08035     -1.94797     17.66609        -0.000007     -0.000224     -0.000875
      3.67548      2.18301      3.46977        -0.000030     -0.000000     -0.000053
      6.71388      0.63984      8.33328        -0.000032     -0.000240      0.000485
      3.81841     -1.34721      4.55209        -0.000013      0.000264      0.000449
      3.59620      2.14472      6.27449        -0.000315      0.000280      0.000573
      0.67168     -0.91006     22.02604         0.000029     -0.000012     -0.001642
      5.20513     -0.25212     12.92714         0.000729     -0.000061      0.000166
      3.70617     -1.11024     10.56022         0.000141     -0.000221      0.001753
      3.69851      0.47113      1.48368        -0.000293      0.000335      0.000409
      2.19737      1.70420     22.06547        -0.000276     -0.000149     -0.001787
      2.18962     -0.25424     12.92713        -0.000337     -0.000822      0.000390
      5.20595      1.51917     10.60220         0.000274     -0.000424      0.002070
      0.67887      0.47122      1.48882        -0.000033      0.000798      0.000451
      3.69808     -0.92666     22.02346        -0.000184      0.000043     -0.001597
     -0.83117     -0.25403     12.93230        -0.000390     -0.000461      0.000472
      2.17841      1.50416     10.59943         0.000044      0.000203      0.001646
      6.71623      0.46896      1.48364         0.000265      0.000392      0.000349
      5.20592     -0.25794     16.72446        -0.000015      0.000031     -0.000294
      3.69788      0.81057     20.77832        -0.000048      0.000256      0.000185
      3.69776      0.46774      5.28260        -0.000035      0.000143     -0.000312
      5.20578     -0.20283      9.29714        -0.000010     -0.000045      0.000010
      2.18831     -0.25798     16.72448        -0.000050      0.000032     -0.000345
      0.70113      0.84472     20.77353        -0.000065      0.000190      0.000042
      0.68020      0.46951      5.96098        -0.000034     -0.000107     -0.000441
      2.20750     -0.24010      9.29817         0.000019      0.000057      0.000262
     -0.82953     -0.25527     17.40723        -0.000036      0.000109     -0.000019
      2.16792     -1.77009     20.73079        -0.000004      0.000165      0.000002
      6.71607      0.46774      5.28242         0.000009      0.000148     -0.000232
      3.67724      2.37433      9.33389        -0.000117      0.000049      0.000236
      5.20576     -0.39528      0.30144         0.000059      0.000268     -0.000654
      3.69749     -1.13848     14.13142        -0.000174     -0.000611      0.001733
      3.69675      0.63501     11.77165         0.000899     -0.000901      0.000195
      5.20747      1.33873      2.71167        -0.000575      0.000341     -0.000668
      2.18412     -0.38663      0.28640         0.000190      0.000547     -0.000344
      0.67548     -1.12912     14.12966        -0.000352     -0.000852      0.001195
      0.67387      0.62673     11.75559         0.000354     -0.000794     -0.000062
      2.18418      1.33165      2.71361        -0.000065      0.000327     -0.000702
      8.22974     -0.38673      0.30188         0.000061      0.000351     -0.000329
      2.19031      1.48414     14.16898         0.000883      0.000053      0.001092
      6.71880      0.62671     11.77124        -0.000190     -0.001241      0.000830
      3.70169     -1.28158      2.67444        -0.000009      0.000239     -0.000679
 -----------------------------------------------------------------------------------
    total drift:                               -0.000003     -0.000995      0.003538
```

Strain 1 reversed is ε₃ = −2%, ε₄ = −3%.

```
point 1
DAV:  21    -0.472477758121E+03    0.17171E-05   -0.53405E-06 29415   0.126E-02
   1 F= -.47247776E+03 E0= -.47247776E+03  d E =0.000000E+00
  in kB       9.51261     9.96248    53.23846    -0.02749    43.02921     0.02691
  largest force 324.3 meV/Å
point 2
DAV:  13    -0.472723049245E+03    0.55163E-06   -0.67193E-06 31515   0.247E-02
   1 F= -.47272305E+03 E0= -.47272305E+03  d E =0.000000E+00
  in kB      -0.37535    -1.37217     2.42666     0.01829    23.21196     0.03152
  largest force 71.3 meV/Å
point 3
DAV:  10    -0.472727319791E+03    0.26493E-06   -0.89139E-06 28845   0.227E-02
   1 F= -.47272732E+03 E0= -.47272732E+03  d E =0.000000E+00
  in kB       0.72880    -0.58381     6.20166    -0.00443    24.10754     0.01237
  largest force 28.0 meV/Å
point 4
DAV:   8    -0.472727629100E+03    0.20229E-05   -0.13657E-05 35280   0.339E-02
   1 F= -.47272763E+03 E0= -.47272763E+03  d E =0.000000E+00
  in kB       0.87749    -0.27274     6.49881    -0.00166    24.12402     0.00552
  largest force 13.6 meV/Å
point 5
DAV:  19    -0.472727638495E+03    0.29423E-05   -0.32256E-06 30570   0.176E-02
   1 F= -.47272764E+03 E0= -.47272764E+03  d E =0.000000E+00
  in kB       0.98087    -0.16399     6.61325    -0.00160    24.13488     0.00548
  largest force 10.7 meV/Å
point 6
DAV:   9    -0.472727781696E+03    0.39361E-06   -0.58698E-06 26565   0.231E-02
   1 F= -.47272778E+03 E0= -.47272778E+03  d E =0.000000E+00
  in kB       0.93841    -0.35514     5.67417    -0.00291    24.05917     0.00630
  largest force 10.8 meV/Å
point 7
DAV:   9    -0.472727702739E+03   -0.29508E-07   -0.62795E-06 26640   0.232E-02
   1 F= -.47272770E+03 E0= -.47272770E+03  d E =0.000000E+00
  in kB       0.84841    -0.29882     5.53720    -0.00292    24.06978     0.00741
  largest force 15.1 meV/Å
point 8
DAV:   8    -0.472727682172E+03    0.16523E-05   -0.13679E-05 32595   0.292E-02
   1 F= -.47272768E+03 E0= -.47272768E+03  d E =0.000000E+00
  in kB       0.87026    -0.39149     6.18782    -0.00308    24.01474     0.00603
  largest force 17.9 meV/Å
point 9
DAV:  14    -0.472727787867E+03   -0.89014E-07   -0.61222E-07 19080   0.798E-03
   1 F= -.47272779E+03 E0= -.47272779E+03  d E =0.000000E+00
  in kB       0.91542    -0.33181     5.90955    -0.00220    24.05535     0.00680
  largest force 9.8 meV/Å
point 10
DAV:  14    -0.472727800030E+03   -0.43594E-07   -0.43558E-07 18450   0.700E-03
   1 F= -.47272780E+03 E0= -.47272780E+03  d E =0.000000E+00
  in kB       0.91459    -0.34144     5.76003    -0.00558    24.05893     0.00598
  largest force 5.0 meV/Å
point 11
DAV:  14    -0.472727802847E+03   -0.23556E-07   -0.33511E-07 18450   0.646E-03
   1 F= -.47272780E+03 E0= -.47272780E+03  d E =0.000000E+00
  in kB       0.89539    -0.35468     5.87693    -0.00054    24.04066     0.01021
  largest force 7.2 meV/Å
point 12
DAV:  14    -0.472727821324E+03   -0.39363E-07   -0.35510E-07 18450   0.671E-03
   1 F= -.47272782E+03 E0= -.47272782E+03  d E =0.000000E+00
  in kB       0.90582    -0.34973     5.93200    -0.01010    24.04175     0.00259
  largest force 4.1 meV/Å
point 13
DAV:  14    -0.472727780136E+03   -0.52569E-07   -0.52739E-07 18450   0.867E-03
   1 F= -.47272778E+03 E0= -.47272778E+03  d E =0.000000E+00
  in kB       0.92776    -0.33887     5.90414     0.01000    24.04824     0.01662
  largest force 8.8 meV/Å
point 14
DAV:  14    -0.472727824876E+03   -0.63326E-07   -0.47686E-07 18450   0.924E-03
   1 F= -.47272782E+03 E0= -.47272782E+03  d E =0.000000E+00
  in kB       0.91331    -0.34683     5.84363    -0.00366    24.04618     0.00806
  largest force 4.0 meV/Å
point 15
DAV:  14    -0.472727825064E+03   -0.48531E-08   -0.55427E-08 18450   0.245E-03
   1 F= -.47272783E+03 E0= -.47272783E+03  d E =0.000000E+00
  in kB       0.91277    -0.34751     5.84273    -0.00468    24.04620     0.00853
  largest force 1.6 meV/Å
```

The last point's cell, positions and forces are:

```
  volume of cell :      521.17
      direct lattice vectors                 reciprocal lattice vectors
     4.526757400 -2.614620800  0.039179500     0.110454472 -0.191049096  0.012211997
     4.526757400  2.614622000 -0.039259100     0.110454473  0.191503286  0.018067391
    -3.017766300 -0.337067400 22.021735300     0.000000399  0.000681302  0.045420165

 POSITION                                       TOTAL-FORCE (eV/Angst)
 -----------------------------------------------------------------------------------
      3.69715      0.23490     14.37369         0.000010     -0.000202     -0.000200
      5.20636     -0.78106     18.86789         0.000020     -0.000014     -0.000070
      3.69741     -1.59340     15.50643        -0.000062      0.000063     -0.000126
      3.69728      0.14765     17.09725        -0.000012     -0.000305     -0.000567
      5.20638     -0.42025      3.37256        -0.000011     -0.000022     -0.000045
      3.69810      0.24384      7.85039        -0.000002     -0.000009      0.000540
      5.20668      1.36483      4.45310        -0.000000      0.000069      0.000281
      5.20645     -0.39732      6.08990        -0.000005      0.000067      0.000089
      0.69480      0.26288     14.37483         0.000090     -0.000022     -0.000235
      2.18847     -0.78082     18.86797        -0.000029     -0.000019     -0.000077
      0.60966     -1.47627     15.50843        -0.000184      0.000044     -0.000286
      0.74021      0.25406     17.09332         0.000206      0.000079     -0.000509
      2.20539     -0.44822      3.37006         0.000020     -0.000078     -0.000029
      0.67945      0.26667      7.77422         0.000003     -0.000043      0.000373
      2.11782      1.23827      4.45150         0.000041      0.000089      0.000348
      2.25289     -0.50702      6.09298         0.000062     -0.000059      0.000095
      2.17257     -2.35182     14.41472        -0.000088      0.000024     -0.000249
     -0.82928     -0.76014     18.79531         0.000024      0.000046     -0.000429
      2.25793      1.13804     15.46917         0.000100      0.000023     -0.000237
      2.12763     -2.36059     17.13256        -0.000228      0.000074     -0.000535
      3.68073      2.16634      3.33150        -0.000035     -0.000067     -0.000031
      6.71414      0.24406      7.85040        -0.000027     -0.000015      0.000555
      3.76818     -1.37606      4.49079         0.000058      0.000004      0.000323
      3.63322      2.10756      6.05377        -0.000059     -0.000051      0.000090
      0.67384     -1.66804     21.11322         0.000322      0.000260     -0.000971
      5.20650     -0.62868     12.43920        -0.000340     -0.000308     -0.000012
      3.70267     -1.51689     10.10923        -0.000392     -0.000453      0.000971
      3.69879      0.42108      1.40936         0.000301      0.000196     -0.000143
      2.19446      0.94657     21.07395         0.000367      0.000365     -0.001099
      2.18862     -0.63014     12.43925        -0.000438     -0.000189      0.000002
      5.20612      1.10844     10.06868        -0.000335     -0.000342      0.000839
      0.67892      0.42092      1.41140         0.000519      0.000100     -0.000450
      3.69763     -1.67743     21.11462         0.000332      0.000205     -0.001048
     -0.83040     -0.63025     12.44120        -0.000380     -0.000236     -0.000529
      2.18284      1.09760     10.06993        -0.000283     -0.000216      0.000895
      6.71491      0.41970      1.40937         0.000242      0.000432     -0.000240
      5.20631     -0.65455     16.27440         0.000006     -0.000073      0.000848
      3.69751      0.05761     19.81805         0.000000      0.000041      0.000679
      3.69774      0.39887      5.23979         0.000010     -0.000086     -0.000677
      5.20615     -0.62510      8.82963        -0.000009     -0.000086     -0.000701
      2.18821     -0.65452     16.27441         0.000014     -0.000047      0.000846
      0.69220      0.08119     19.81933        -0.000096     -0.000103      0.000556
      0.67974      0.39813      5.58595        -0.000003      0.000221     -0.000414
      2.20223     -0.64794      8.82615        -0.000065     -0.000011     -0.000643
     -0.82942     -0.65501     16.60392         0.000003      0.000204      0.001475
      2.17605     -2.53322     19.85612         0.000097     -0.000087      0.000522
      6.71518      0.39888      5.23978        -0.000002     -0.000065     -0.000683
      3.68326      1.96687      8.78457         0.000039      0.000016     -0.000681
      5.20659     -0.46226      0.25684         0.000597      0.001146      0.000583
      3.69756     -1.50298     13.66225        -0.000531     -0.001307      0.000654
      3.69654      0.23807     11.26016        -0.000390     -0.000984     -0.000176
      5.20691      1.29933      2.60816         0.000306      0.000851     -0.000507
      2.18533     -0.45664      0.24659         0.000696      0.000975      0.000502
      0.67505     -1.49699     13.66376        -0.000647     -0.000803      0.000447
      0.67617      0.23253     11.25042        -0.000257     -0.000739     -0.000487
      2.18548      1.29110      2.60669         0.000392      0.000878      0.000053
      8.22725     -0.45672      0.25641         0.000400      0.001050      0.000468
      2.19188      1.11677     13.62451        -0.000294     -0.000770      0.000429
      6.71831      0.23258     11.26060        -0.000341     -0.000740     -0.000541
      3.70015     -1.32274      2.64599         0.000265      0.001027      0.000162
 -----------------------------------------------------------------------------------
    total drift:                                0.000526      0.001882     -0.000140
```

Strain 2 is ε₅ = 3%, ε₆ = 3%.

```
point 1
DAV:  17    -0.472524282763E+03    0.21022E-05   -0.49238E-06 31050   0.197E-02
   1 F= -.47252428E+03 E0= -.47252428E+03  d E =0.000000E+00
  in kB      -4.95589    -7.03428    -6.16984   -35.21841     1.51997   -39.61964
  largest force 260.3 meV/Å
point 2
DAV:  12    -0.472635477335E+03   -0.12655E-05   -0.54646E-06 29520   0.257E-02
   1 F= -.47263548E+03 E0= -.47263548E+03  d E =0.000000E+00
  in kB      -6.83988    -7.58134    -6.14873   -32.59000    -0.19460   -18.92152
  largest force 38.4 meV/Å
point 3
DAV:   9    -0.472635731381E+03    0.11109E-05   -0.19167E-05 37290   0.411E-02
   1 F= -.47263573E+03 E0= -.47263573E+03  d E =0.000000E+00
  in kB      -7.19097    -7.54374    -5.81893   -32.73264    -0.42893   -19.39674
  largest force 44.2 meV/Å
point 4
DAV:   9    -0.472636744985E+03    0.22694E-06   -0.95360E-06 30315   0.275E-02
   1 F= -.47263674E+03 E0= -.47263674E+03  d E =0.000000E+00
  in kB      -7.18134    -7.48267    -5.77858   -32.65346    -0.50550   -19.57324
  largest force 12.8 meV/Å
point 5
DAV:  14    -0.472636662215E+03   -0.17531E-06   -0.70664E-07 20925   0.101E-02
   1 F= -.47263666E+03 E0= -.47263666E+03  d E =0.000000E+00
  in kB      -7.19733    -7.49757    -5.90669   -32.68248    -0.46397   -19.32990
  largest force 16.0 meV/Å
point 6
DAV:  14    -0.472636930464E+03   -0.10156E-06   -0.62221E-07 20025   0.902E-03
   1 F= -.47263693E+03 E0= -.47263693E+03  d E =0.000000E+00
  in kB      -7.19350    -7.51124    -5.94197   -32.61059    -0.47406   -19.20922
  largest force 7.6 meV/Å
point 7
DAV:  14    -0.472636912677E+03   -0.56618E-07   -0.45235E-07 18450   0.622E-03
   1 F= -.47263691E+03 E0= -.47263691E+03  d E =0.000000E+00
  in kB      -7.22138    -7.49041    -5.85504   -32.65082    -0.50689   -19.35099
  largest force 6.5 meV/Å
point 8
DAV:  14    -0.472636952395E+03   -0.49498E-07   -0.58512E-07 18450   0.810E-03
   1 F= -.47263695E+03 E0= -.47263695E+03  d E =0.000000E+00
  in kB      -7.23999    -7.47042    -5.83721   -32.63150    -0.53910   -19.38374
  largest force 7.2 meV/Å
point 9
DAV:  14    -0.472636958687E+03   -0.51154E-07   -0.41263E-07 18450   0.742E-03
   1 F= -.47263696E+03 E0= -.47263696E+03  d E =0.000000E+00
  in kB      -7.19997    -7.50557    -5.89943   -32.61593    -0.50794   -19.30040
  largest force 4.5 meV/Å
point 10
DAV:  15    -0.472636962963E+03    0.22408E-05   -0.77480E-06 32280   0.244E-02
   1 F= -.47263696E+03 E0= -.47263696E+03  d E =0.000000E+00
  in kB      -7.16654    -7.47555    -5.86153   -32.61779    -0.50811   -19.30340
  largest force 3.5 meV/Å
point 11
DAV:   7    -0.472636999354E+03   -0.17744E-05   -0.27763E-05 39360   0.369E-02
   1 F= -.47263700E+03 E0= -.47263700E+03  d E =0.000000E+00
  in kB      -7.24840    -7.51946    -5.97182   -32.56758    -0.55350   -19.31249
  largest force 6.6 meV/Å
point 12
DAV:   7    -0.472637020621E+03   -0.12631E-05   -0.13812E-05 35820   0.301E-02
   1 F= -.47263702E+03 E0= -.47263702E+03  d E =0.000000E+00
  in kB      -7.24118    -7.49622    -5.91889   -32.54192    -0.58598   -19.30324
  largest force 4.2 meV/Å
point 13
DAV:   6    -0.472637027263E+03   -0.16519E-05   -0.26002E-05 30540   0.338E-02
   1 F= -.47263703E+03 E0= -.47263703E+03  d E =0.000000E+00
  in kB      -7.22679    -7.48691    -5.89244   -32.54972    -0.57574   -19.28720
  largest force 5.3 meV/Å
point 14
DAV:  14    -0.472637024499E+03   -0.33309E-07   -0.30669E-07 18450   0.530E-03
   1 F= -.47263702E+03 E0= -.47263702E+03  d E =0.000000E+00
  in kB      -7.18732    -7.46274    -5.83096   -32.55116    -0.57176   -19.27663
  largest force 3.6 meV/Å
point 15
DAV:  14    -0.472637032710E+03   -0.60405E-07   -0.45431E-07 18450   0.795E-03
   1 F= -.47263703E+03 E0= -.47263703E+03  d E =0.000000E+00
  in kB      -7.19729    -7.46664    -5.84175   -32.53458    -0.58772   -19.27893
  largest force 5.1 meV/Å
point 16
DAV:  14    -0.472637029231E+03   -0.36089E-07   -0.31033E-07 18450   0.536E-03
   1 F= -.47263703E+03 E0= -.47263703E+03  d E =0.000000E+00
  in kB      -7.21626    -7.48471    -5.88961   -32.55607    -0.57353   -19.30065
  largest force 3.8 meV/Å
point 17
DAV:  14    -0.472637034587E+03   -0.27048E-07   -0.24962E-07 18450   0.628E-03
   1 F= -.47263703E+03 E0= -.47263703E+03  d E =0.000000E+00
  in kB      -7.20737    -7.47528    -5.86260   -32.54565    -0.58280   -19.28669
  largest force 1.7 meV/Å
point 18
DAV:  14    -0.472637034690E+03   -0.25793E-08   -0.27875E-08 18450   0.178E-03
   1 F= -.47263703E+03 E0= -.47263703E+03  d E =0.000000E+00
  in kB      -7.20535    -7.47343    -5.86074   -32.54490    -0.58290   -19.28649
  largest force 1.2 meV/Å
```

The last point's cell, positions and forces are:

```
  volume of cell :      531.69
      direct lattice vectors                 reciprocal lattice vectors
     4.487537500 -2.546720000  0.067860800     0.113151374 -0.192929545  0.013136223
     4.565976100  2.682522800  0.067860800     0.107411820  0.189621099  0.013222316
    -2.680698900 -0.045266500 22.425892000    -0.000667425  0.000010011  0.044511553

 POSITION                                       TOTAL-FORCE (eV/Angst)
 -----------------------------------------------------------------------------------
      3.86822      0.47465     14.68913         0.000001      0.000055      0.000008
      5.59668     -0.37298     19.41007         0.000016     -0.000025     -0.000087
      3.85312     -1.36479     15.80849         0.000048     -0.000036     -0.000094
      3.86568      0.39737     17.45172        -0.000001     -0.000065     -0.000090
      5.21752     -0.33900      3.48395        -0.000031     -0.000025      0.000031
      3.88139      0.49758      8.14510         0.000042     -0.000014      0.000102
      5.27093      1.49898      4.60338        -0.000042      0.000021      0.000080
      5.25836     -0.25902      6.24550         0.000029     -0.000071      0.000157
      0.87220      0.46711     14.64095         0.000072     -0.000000      0.000018
      2.57786     -0.42143     19.36467         0.000011     -0.000022     -0.000090
      0.72226     -1.22120     15.76777         0.000088     -0.000068     -0.000091
      0.94526      0.51550     17.41229         0.000049      0.000014     -0.000086
      2.22174     -0.42179      3.43671        -0.000053     -0.000025      0.000065
      0.83898      0.45176      7.98410         0.000018     -0.000016      0.000189
      2.15089      1.27525      4.55749        -0.000006     -0.000017      0.000090
      2.33190     -0.46156      6.20021        -0.000023      0.000018      0.000155
      2.29841     -2.12524     14.66774         0.000037     -0.000050     -0.000003
     -0.48113     -0.46542     19.19720         0.000040     -0.000029     -0.000178
      2.48025      1.40635     15.78063         0.000042     -0.000031     -0.000179
      2.23021     -2.08222     17.42758        -0.000020     -0.000003     -0.000075
      3.72740      2.21617      3.46264        -0.000049     -0.000055      0.000032
      6.89991      0.54552      8.19032         0.000039     -0.000025      0.000096
      3.82699     -1.31814      4.58126        -0.000013     -0.000010      0.000120
      3.69900      2.17644      6.22395         0.000079      0.000015      0.000152
      1.05673     -1.30291     21.58266        -0.000662      0.000143     -0.000019
      5.36306     -0.34812     12.75647         0.000758     -0.000137     -0.000161
      3.86463     -1.24837     10.38661         0.000652     -0.000101     -0.000139
      3.75478      0.48426      1.50713        -0.000679      0.000144      0.000006
      2.62183      1.33377     21.60854        -0.000664      0.000054     -0.000048
      2.34624     -0.39710     12.71099         0.000725     -0.000191     -0.000144
      5.40582      1.40178     10.40813         0.000646     -0.000090     -0.000071
      0.73427      0.43870      1.46486        -0.000743      0.000143      0.000029
      4.08358     -1.27171     21.62963        -0.000716      0.000117      0.000046
     -0.67281     -0.44138     12.67002         0.000684     -0.000239     -0.000275
      2.37848      1.34191     10.36232         0.000738     -0.000115      0.000057
      6.77153      0.52689      1.55210        -0.000627      0.000194      0.000016
      5.37220     -0.34516     16.55706         0.000055     -0.000036      0.000209
      4.10495      0.45697     20.35502        -0.000025      0.000007      0.000200
      3.76191      0.48512      5.31077        -0.000002     -0.000019     -0.000173
      5.38623     -0.32962      9.13574         0.000060     -0.000036     -0.000264
      2.35472     -0.39288     16.51204         0.000059     -0.000008      0.000210
      1.11052      0.44678     20.31201        -0.000017     -0.000007      0.000207
      0.73447      0.44126      5.80161        -0.000015     -0.000032     -0.000137
      2.38582     -0.40621      9.08847         0.000074     -0.000043     -0.000258
     -0.65007     -0.43659     17.02174        -0.000000     -0.000007      0.000226
      2.54045     -2.14948     20.33300        -0.000006     -0.000008      0.000211
      6.77967      0.53171      5.35629        -0.000012     -0.000016     -0.000170
      3.89674      2.22966      9.11342         0.000066     -0.000040     -0.000289
      5.25375     -0.37137      0.36210         0.000464     -0.000252      0.000568
      3.83470     -1.24868     13.94707        -0.000016      0.000126     -0.000285
      3.87981      0.50231     11.56696        -0.000956      0.000431     -0.000642
      5.27476      1.38438      2.74377         0.000141     -0.000025      0.000434
      2.23032     -0.40998      0.30196         0.000416     -0.000191      0.000685
      0.81012     -1.28434     13.90395        -0.000097      0.000086     -0.000211
      0.85822      0.44956     11.50714        -0.000728      0.000384     -0.000688
      2.25131      1.33033      2.69862         0.000106     -0.000073      0.000428
      3.78824      2.22804      0.33975         0.000524     -0.000190      0.000710
      2.36609      1.34969     13.92312         0.000122      0.000185     -0.000284
      6.90128      0.54159     11.61250        -0.000836      0.000293     -0.000505
      3.72873     -1.25960      2.72039         0.000141      0.000018      0.000199
 -----------------------------------------------------------------------------------
    total drift:                               -0.000720      0.000422     -0.000769
```

Strain 2 reversed is ε₅ = −3%, ε₆ = −3%.

```
point 1
DAV:  21    -0.472523785788E+03   -0.17189E-06   -0.25746E-05 41535   0.248E-02
   1 F= -.47252379E+03 E0= -.47252379E+03  d E =0.000000E+00
  in kB      -4.94034    -7.01745    -6.15942    35.22524     1.51733    39.68254
  largest force 257.8 meV/Å
point 2
DAV:  12    -0.472635407113E+03   -0.56490E-06   -0.71030E-06 29550   0.318E-02
   1 F= -.47263541E+03 E0= -.47263541E+03  d E =0.000000E+00
  in kB      -6.77261    -7.54399    -6.05878    32.59458    -0.23481    18.90056
  largest force 39.8 meV/Å
point 3
DAV:   9    -0.472636102341E+03    0.11726E-05   -0.15662E-05 32445   0.422E-02
   1 F= -.47263610E+03 E0= -.47263610E+03  d E =0.000000E+00
  in kB      -7.21389    -7.55544    -5.81793    32.74428    -0.42328    19.49659
  largest force 30.5 meV/Å
point 4
DAV:   9    -0.472636585966E+03    0.56968E-06   -0.10328E-05 29910   0.318E-02
   1 F= -.47263659E+03 E0= -.47263659E+03  d E =0.000000E+00
  in kB      -7.24911    -7.51479    -5.80731    32.64813    -0.50916    19.60800
  largest force 17.8 meV/Å
point 5
DAV:  14    -0.472636576117E+03   -0.16061E-06   -0.11180E-06 18675   0.125E-02
   1 F= -.47263658E+03 E0= -.47263658E+03  d E =0.000000E+00
  in kB      -7.17112    -7.50266    -5.89315    32.68639    -0.46420    19.33956
  largest force 10.9 meV/Å
point 6
DAV:  14    -0.472636628101E+03   -0.11566E-06   -0.84457E-07 21690   0.984E-03
   1 F= -.47263663E+03 E0= -.47263663E+03  d E =0.000000E+00
  in kB      -7.14819    -7.51972    -5.95519    32.60516    -0.46791    19.18426
  largest force 18.2 meV/Å
point 7
DAV:  14    -0.472636824050E+03   -0.47567E-07   -0.44215E-07 18855   0.680E-03
   1 F= -.47263682E+03 E0= -.47263682E+03  d E =0.000000E+00
  in kB      -7.22102    -7.50006    -5.86101    32.62828    -0.51493    19.37574
  largest force 6.5 meV/Å
point 8
DAV:  14    -0.472636857148E+03   -0.43416E-07   -0.38513E-07 18450   0.705E-03
   1 F= -.47263686E+03 E0= -.47263686E+03  d E =0.000000E+00
  in kB      -7.19504    -7.48959    -5.84684    32.60264    -0.53385    19.32271
  largest force 3.9 meV/Å
point 9
DAV:  14    -0.472636853402E+03   -0.40647E-07   -0.44557E-07 18450   0.813E-03
   1 F= -.47263685E+03 E0= -.47263685E+03  d E =0.000000E+00
  in kB      -7.20586    -7.48295    -5.86204    32.60069    -0.53103    19.28776
  largest force 5.0 meV/Å
point 10
DAV:  14    -0.472636853573E+03   -0.51405E-08   -0.45580E-08 18450   0.181E-03
   1 F= -.47263685E+03 E0= -.47263685E+03  d E =0.000000E+00
  in kB      -7.20446    -7.47928    -5.85983    32.60084    -0.53055    19.28704
  largest force 3.8 meV/Å
```

The last point's cell, positions and forces are:

```
  volume of cell :      531.69
      direct lattice vectors                 reciprocal lattice vectors
     4.565977300 -2.682522800 -0.067942000     0.107857025 -0.189614421  0.016451349
     4.487538700  2.546720000 -0.067942000     0.113596580  0.192936223  0.016537443
    -3.354833700  0.045266500 22.516425000     0.000668223  0.000010023  0.044511565

 POSITION                                       TOTAL-FORCE (eV/Angst)
 -----------------------------------------------------------------------------------
      3.52289      0.36346     14.57985         0.000107      0.000077     -0.000023
      4.81960     -0.53224     19.25221        -0.000043     -0.000159      0.000326
      3.53974     -1.47573     15.69925        -0.000210     -0.000084     -0.000005
      3.52705      0.28649     17.34192         0.000025      0.000126      0.000035
      5.19821     -0.49525      3.32583        -0.000559      0.000288      0.001087
      3.50965      0.38910      8.03557        -0.000266      0.000167     -0.000049
      5.14516      1.34281      4.44560         0.000259     -0.000009     -0.000090
      5.15684     -0.41512      6.08837         0.000196     -0.000139     -0.000463
      0.52683      0.44626     14.62540         0.000014      0.000008     -0.000026
      1.80059     -0.48303     19.29771        -0.000083     -0.000131      0.000261
      0.42447     -1.25121     15.73900        -0.000227      0.000011      0.000010
      0.59652      0.48888     17.38561        -0.000005      0.000172      0.000037
      2.20084     -0.48669      3.37190        -0.000375      0.000440      0.000586
      0.51808      0.43135      7.96485        -0.000289      0.000131     -0.000140
      2.02262      1.20777      4.49175        -0.001723     -0.000438     -0.000863
      2.22876     -0.52671      6.13470         0.000186     -0.000088     -0.000349
      2.03135     -2.19050     14.60041        -0.000002      0.000100     -0.000061
     -1.17596     -0.44008     19.22152         0.000042     -0.000081      0.000169
      2.10349      1.34957     15.72594        -0.000120     -0.000001      0.000062
      1.96034     -2.14274     17.37033        -0.000117      0.000236      0.000072
      3.62806      2.10444      3.34743        -0.000364      0.000472      0.000688
      6.52809      0.34191      7.99031        -0.000250      0.000113     -0.000101
      3.77717     -1.42747      4.46795         0.000159     -0.000008     -0.000175
      3.51709      2.06449      6.11093         0.000215     -0.000224     -0.000279
      0.28868     -1.32347     21.56413        -0.000520     -0.000094     -0.000897
      5.04587     -0.50609     12.60176         0.000103     -0.000197      0.000834
      3.54261     -1.36074     10.27529         0.000935     -0.000057      0.000252
      3.64559      0.37278      1.39404        -0.000914      0.000510      0.000172
      1.77539      1.26865     21.53846        -0.000793      0.000224     -0.000593
      2.02908     -0.46104     12.64726         0.000114     -0.000192      0.000725
      5.00332      1.24533     10.25411         0.000849     -0.000288      0.000278
      0.62605      0.41834      1.44346        -0.001172      0.000196      0.000274
      3.31481     -1.38254     21.51680        -0.000621      0.000343     -0.000799
     -0.99172     -0.41658     12.69604        -0.000010     -0.000112      0.000986
      1.97838      1.27792     10.29954         0.001056     -0.000259      0.000028
      6.66230      0.32624      1.34907        -0.000553     -0.000269      0.000055
      5.03792     -0.50405     16.40312        -0.000059     -0.000039     -0.000244
      3.29288      0.34647     20.24271         0.000014     -0.000059      0.000101
      3.63573      0.37536      5.19830        -0.000230      0.000213     -0.000027
      5.02300     -0.48563      8.98102         0.000039      0.000048      0.000183
      2.02042     -0.45639     16.44803        -0.000069     -0.000012     -0.000202
      0.29097      0.42233     20.29158         0.000113      0.000005      0.000430
      0.62737      0.42075      5.78135        -0.000068      0.000090     -0.000217
      2.02485     -0.47327      9.02994         0.000004      0.000035      0.000317
     -1.01035     -0.41195     17.04613        -0.000231     -0.000180     -0.000521
      1.80026     -2.21078     20.26423         0.000131     -0.000125      0.000056
      6.65345      0.32884      5.15272        -0.000141     -0.000195      0.000031
      3.45751      2.12007      8.99832        -0.000053      0.000071      0.000328
      5.16228     -0.52781      0.20428        -0.000583      0.000309      0.000746
      3.55789     -1.35963     13.83814         0.000586     -0.000718     -0.001085
      3.51077      0.39296     11.45759         0.003304     -0.000118     -0.001821
      5.14243      1.22834      2.58554        -0.002551      0.001141      0.001368
      2.14103     -0.47485      0.23528        -0.001048      0.000707      0.001454
      0.53687     -1.30690     13.88145         0.000496     -0.000646     -0.000575
      0.48795      0.43030     11.48898         0.003213     -0.000297     -0.001478
      2.12026      1.26550      2.63067        -0.001449      0.000566      0.001307
      8.18360     -0.56515      0.15896        -0.000384      0.000007     -0.000386
      2.01429      1.28597     13.86231         0.000973     -0.000325     -0.001120
      6.53376      0.33783     11.41199         0.002854     -0.000231     -0.001749
      3.67621     -1.37129      2.60893         0.000093     -0.001033      0.001079
 -----------------------------------------------------------------------------------
    total drift:                               -0.000594      0.000929      0.000111
```

Strain 3 is ε₁ = 2%.

```
point 1
DAV:  12    -0.472689823014E+03   -0.14009E-05   -0.96166E-06 19395   0.267E-02
   1 F= -.47268982E+03 E0= -.47268982E+03  d E =0.000000E+00
  in kB     -69.41276   -28.00087   -23.54391     0.00000     0.00000     0.02796
  largest force 97.3 meV/Å
point 2
DAV:   9    -0.472705783834E+03   -0.49046E-06   -0.18043E-05 21555   0.421E-02
   1 F= -.47270578E+03 E0= -.47270578E+03  d E =0.000000E+00
  in kB     -64.86212   -26.11359   -15.04826     0.00000     0.00000     0.00591
  largest force 14.5 meV/Å
point 3
DAV:   9    -0.472705784351E+03   -0.13661E-06   -0.38031E-06 14985   0.207E-02
   1 F= -.47270578E+03 E0= -.47270578E+03  d E =0.000000E+00
  in kB     -65.29400   -26.31847   -16.00917     0.00000     0.00000     0.01003
  largest force 20.7 meV/Å
point 4
DAV:   9    -0.472705795964E+03    0.15728E-06   -0.66723E-06 18195   0.237E-02
   1 F= -.47270580E+03 E0= -.47270580E+03  d E =0.000000E+00
  in kB     -65.48838   -26.62935   -17.02405     0.00000     0.00000     0.01410
  largest force 16.7 meV/Å
point 5
DAV:  14    -0.472705983258E+03   -0.11314E-06   -0.46760E-07 11295   0.768E-03
   1 F= -.47270598E+03 E0= -.47270598E+03  d E =0.000000E+00
  in kB     -65.12268   -26.28606   -15.82271     0.00000     0.00000     0.00755
  largest force 6.9 meV/Å
point 6
DAV:  14    -0.472706036883E+03   -0.20591E-07   -0.18723E-07 11250   0.408E-03
   1 F= -.47270604E+03 E0= -.47270604E+03  d E =0.000000E+00
  in kB     -65.18708   -26.35899   -16.04903     0.00000     0.00000     0.01343
  largest force 1.6 meV/Å
point 7
DAV:  14    -0.472706036968E+03   -0.40200E-08   -0.26835E-08 11250   0.158E-03
   1 F= -.47270604E+03 E0= -.47270604E+03  d E =0.000000E+00
  in kB     -65.18734   -26.36024   -16.04948     0.00000     0.00000     0.01350
  largest force 2.4 meV/Å
```

The last point's cell, positions and forces are:

```
  volume of cell :      542.56
      direct lattice vectors                 reciprocal lattice vectors
     4.617292500 -2.614621400 -0.000040600     0.108288700 -0.191232276  0.014833494
     4.617292500  2.614621400 -0.000040600     0.108288700  0.191232276  0.014833494
    -3.078121600 -0.000000000 22.471158500     0.000000391  0.000000000  0.044501542

 POSITION                                       TOTAL-FORCE (eV/Angst)
 -----------------------------------------------------------------------------------
      3.77118      0.40963     14.62336        -0.000005      0.000004      0.000318
      5.30929     -0.42705     19.33772         0.000007      0.000050     -0.000297
      3.77182     -1.42720     15.75635         0.000010      0.000106     -0.000182
      3.77146      0.32456     17.38843         0.000003     -0.000044     -0.000069
      5.31024     -0.40963      3.38778        -0.000005     -0.000004      0.000318
      3.77211      0.42660      8.10221        -0.000015     -0.000060     -0.000313
      5.31088      1.42720      4.52078         0.000010     -0.000106     -0.000182
      5.31052     -0.32456      6.15285         0.000003      0.000044     -0.000069
      0.71237      0.44349     14.62194         0.000124     -0.000247      0.000267
      2.23305     -0.42660     19.33779        -0.000015      0.000060     -0.000313
      0.60243     -1.26363     15.75360         0.000034      0.000007     -0.000338
      0.77548      0.46522     17.39104         0.000067      0.000007     -0.000061
      2.25143     -0.44349      3.38636         0.000124      0.000247      0.000267
      0.69308      0.43054      7.98435         0.000004     -0.000063     -0.000120
      2.14149      1.26363      4.51802         0.000034     -0.000007     -0.000338
      2.31454     -0.46522      6.15546         0.000067     -0.000007     -0.000061
      2.21279     -2.17108     14.62316        -0.000136     -0.000231      0.000260
     -0.84598     -0.43054     19.21993         0.000004      0.000063     -0.000120
      2.32278      1.35046     15.75378         0.000000      0.000026     -0.000340
      2.15013     -2.14935     17.39099        -0.000063      0.000011     -0.000076
      3.75185      2.17108      3.38758        -0.000136      0.000231      0.000260
      6.84835      0.42705      8.10214         0.000007     -0.000050     -0.000297
      3.86184     -1.35046      4.51820         0.000000     -0.000026     -0.000340
      3.68920      2.14935      6.15542        -0.000063     -0.000011     -0.000076
      0.68473     -1.29015     21.57955        -0.000279      0.000064      0.000501
      5.31027     -0.44661     12.68282         0.000400     -0.000631      0.000191
      3.77979     -1.32468     10.34379         0.000106     -0.000419      0.000363
      3.77275      0.44891      1.44762        -0.000397      0.000544      0.000318
      2.24073      1.32468     21.57937         0.000106      0.000419      0.000363
      2.23369     -0.44891     12.68320        -0.000397     -0.000544      0.000318
      5.31039      1.30404     10.34394         0.000153      0.000054      0.000318
      0.69181      0.44844      1.45192         0.000087      0.000541      0.000205
      3.77133     -1.30404     21.57952         0.000153     -0.000054      0.000318
     -0.84725     -0.44844     12.68750         0.000087     -0.000541      0.000205
      2.22379      1.29015     10.34398        -0.000279     -0.000064      0.000501
      6.84933      0.44661      1.44724         0.000400      0.000631      0.000191
      5.31003     -0.45004     16.49628         0.000015     -0.000051     -0.000066
      3.77136      0.42427     20.30639         0.000005     -0.000030     -0.000627
      3.77193      0.45006      5.26068        -0.000020      0.000054     -0.000069
      5.31042     -0.42427      9.07081         0.000005      0.000030     -0.000627
      2.23287     -0.45006     16.49626        -0.000020     -0.000054     -0.000069
      0.71232      0.45471     20.30794        -0.000027     -0.000097     -0.000650
      0.69330      0.44365      5.75968         0.000005      0.000037     -0.000146
      2.25138     -0.45471      9.07236        -0.000027      0.000097     -0.000650
     -0.84576     -0.44365     16.99526         0.000005     -0.000037     -0.000146
      2.21295     -2.15998     20.30454         0.000038     -0.000125     -0.000636
      6.84909      0.45004      5.26070         0.000015      0.000051     -0.000066
      3.75201      2.15998      9.06896         0.000038      0.000125     -0.000636
      5.31036     -0.43301      0.28574        -0.000001      0.001638      0.001134
      3.77195     -1.32746     13.89361         0.000317     -0.002324     -0.000413
      3.77130      0.43301     11.52132        -0.000001     -0.001638      0.001134
      5.31101      1.32746      2.65803         0.000317      0.002324     -0.000413
      2.22759     -0.42713      0.26974        -0.000034      0.001628      0.000350
      0.68980     -1.31975     13.89261         0.000323     -0.001912     -0.000362
      0.68852      0.42713     11.50532        -0.000034     -0.001628      0.000350
      2.22886      1.31975      2.65703         0.000323      0.001912     -0.000362
      8.39259     -0.42585      0.28568        -0.000195      0.001580      0.000885
      2.23466      1.29343     13.89296        -0.000524     -0.002009     -0.000343
      6.85353      0.42585     11.52126        -0.000195     -0.001580      0.000885
      3.77372     -1.29343      2.65738        -0.000524      0.002009     -0.000343
 -----------------------------------------------------------------------------------
    total drift:                                0.000368     -0.000000      0.000515
```

Strain 3 reversed is ε₁ = −2%.

```
point 1
DAV:  12    -0.472660981952E+03   -0.66564E-06   -0.87863E-06 19710   0.252E-02
   1 F= -.47266098E+03 E0= -.47266098E+03  d E =0.000000E+00
  in kB      60.88595    11.87260     7.86796     0.00000    -0.00000     0.02355
  largest force 105.1 meV/Å
point 2
DAV:  10    -0.472679332716E+03    0.24752E-05   -0.11755E-05 20265   0.406E-02
   1 F= -.47267933E+03 E0= -.47267933E+03  d E =0.000000E+00
  in kB      55.44127     9.95606    -0.27066     0.00000    -0.00000     0.03586
  largest force 32.3 meV/Å
point 3
DAV:   9    -0.472679699999E+03   -0.20495E-06   -0.57905E-06 18000   0.262E-02
   1 F= -.47267970E+03 E0= -.47267970E+03  d E =0.000000E+00
  in kB      55.06483     9.66507    -0.84947     0.00000    -0.00000     0.01432
  largest force 25.9 meV/Å
point 4
DAV:   8    -0.472679761564E+03    0.17660E-05   -0.25368E-05 25035   0.503E-02
   1 F= -.47267976E+03 E0= -.47267976E+03  d E =0.000000E+00
  in kB      54.68526     9.79417    -1.16102     0.00000    -0.00000    -0.01630
  largest force 30.9 meV/Å
point 5
DAV:  14    -0.472680024974E+03   -0.76725E-07   -0.49885E-07 11385   0.812E-03
   1 F= -.47268002E+03 E0= -.47268002E+03  d E =0.000000E+00
  in kB      54.99617     9.81773    -0.80777     0.00000    -0.00000     0.00080
  largest force 10.2 meV/Å
point 6
DAV:  14    -0.472680066207E+03   -0.98989E-08   -0.19172E-07 11250   0.422E-03
   1 F= -.47268007E+03 E0= -.47268007E+03  d E =0.000000E+00
  in kB      54.90605     9.78132    -0.90286     0.00000    -0.00000     0.00221
  largest force 1.8 meV/Å
point 7
DAV:  14    -0.472680066278E+03   -0.41327E-08   -0.33180E-08 11250   0.164E-03
   1 F= -.47268007E+03 E0= -.47268007E+03  d E =0.000000E+00
  in kB      54.90471     9.78244    -0.90295     0.00000    -0.00000     0.00230
  largest force 1.9 meV/Å
```

The last point's cell, positions and forces are:

```
  volume of cell :      521.29
      direct lattice vectors                 reciprocal lattice vectors
     4.436222300 -2.614621400 -0.000040600     0.112708645 -0.191232276  0.014833494
     4.436222300  2.614621400 -0.000040600     0.112708645  0.191232276  0.014833494
    -2.957411000 -0.000000000 22.471158500     0.000000407  0.000000000  0.044501542

 POSITION                                       TOTAL-FORCE (eV/Angst)
 -----------------------------------------------------------------------------------
      3.62337      0.40862     14.65183        -0.000008     -0.000101      0.000057
      5.10325     -0.45158     19.31187         0.000011     -0.000032     -0.000157
      3.62361     -1.42953     15.76027         0.000015      0.000082      0.000001
      3.62359      0.33452     17.42201         0.000001      0.000074     -0.000050
      5.10207     -0.40862      3.41625        -0.000008      0.000101      0.000057
      3.62228      0.45123      8.07626         0.000000      0.000037     -0.000154
      5.10232      1.42953      4.52469         0.000015     -0.000082      0.000001
      5.10230     -0.33452      6.18643         0.000001     -0.000074     -0.000050
      0.68911      0.44852     14.65157         0.000025     -0.000140     -0.000072
      2.14358     -0.45123     19.31184         0.000000     -0.000037     -0.000154
      0.54986     -1.23436     15.76368        -0.000143     -0.000006     -0.000156
      0.76466      0.50859     17.41942         0.000045      0.000072     -0.000073
      2.16782     -0.44852      3.41599         0.000025      0.000140     -0.000072
      0.66580      0.44756      7.96632         0.000012      0.000035      0.000242
      2.02856      1.23436      4.52810        -0.000143      0.000006     -0.000156
      2.24336     -0.50859      6.18384         0.000045     -0.000072     -0.000073
      2.12124     -2.16621     14.65202        -0.000050     -0.000131     -0.000058
     -0.81291     -0.44756     19.20190         0.000012     -0.000035      0.000242
      2.26092      1.37992     15.76356         0.000091     -0.000017     -0.000119
      2.04617     -2.10610     17.41944        -0.000022      0.000067     -0.000064
      3.59994      2.16621      3.41644        -0.000050      0.000131     -0.000058
      6.58196      0.45158      8.07629         0.000011      0.000032     -0.000157
      3.73963     -1.37992      4.52798         0.000091      0.000017     -0.000119
      3.52487      2.10610      6.18386        -0.000022     -0.000067     -0.000064
      0.65819     -1.31940     21.55652        -0.000073      0.001147      0.000141
      5.10222     -0.42244     12.68079        -0.000073     -0.000408      0.000230
      3.63094     -1.29468     10.32137         0.000000     -0.001130      0.000221
      3.62418      0.42403      1.44496         0.000317      0.000583      0.000092
      2.15224      1.29468     21.55695         0.000000      0.001130      0.000221
      2.14547     -0.42403     12.68054         0.000317     -0.000583      0.000092
      5.10234      1.33289     10.32115         0.000071     -0.001061      0.000126
      0.66498      0.42442      1.44790        -0.000186      0.000627      0.000242
      3.62364     -1.33289     21.55672         0.000071      0.001061      0.000126
     -0.81373     -0.42442     12.68348        -0.000186     -0.000627      0.000242
      2.13690      1.31940     10.32095        -0.000073     -0.001147      0.000141
      6.58092      0.42244      1.44521        -0.000073      0.000408      0.000230
      5.10305     -0.42415     16.48451         0.000040      0.000054     -0.000127
      3.62341      0.39869     20.28288        -0.000006     -0.000121     -0.000095
      3.62274      0.42412      5.24915        -0.000052     -0.000038     -0.000132
      5.10211     -0.39869      9.04730        -0.000006      0.000121     -0.000095
      2.14404     -0.42412     16.48473        -0.000052      0.000038     -0.000132
      0.68373      0.43253     20.28179         0.000042     -0.000030     -0.000057
      0.66608      0.43214      5.82544        -0.000019      0.000213     -0.000614
      2.16243     -0.43253      9.04621         0.000042      0.000030     -0.000057
     -0.81262     -0.43214     17.06102        -0.000019     -0.000213     -0.000614
      2.12693     -2.18194     20.27876        -0.000041     -0.000017     -0.000046
      6.58176      0.42415      5.24893         0.000040     -0.000054     -0.000127
      3.60563      2.18194      9.04318        -0.000041      0.000017     -0.000046
      5.10180     -0.44984      0.27128        -0.000114     -0.001398      0.000218
      3.62393     -1.30013     13.89853        -0.000038      0.001948      0.000098
      3.62309      0.44984     11.50686        -0.000114      0.001398      0.000218
      5.10264      1.30013      2.66295        -0.000038     -0.001948      0.000098
      2.14027     -0.44097      0.25910        -0.000088     -0.001734     -0.000018
      0.66075     -1.29090     13.89956        -0.000409      0.001263      0.000370
      0.66156      0.44097     11.49468        -0.000088      0.001734     -0.000018
      2.13945      1.29090      2.66398        -0.000409     -0.001263      0.000370
      8.06393     -0.44170      0.27113         0.000090     -0.001681     -0.000020
      2.14905      1.32270     13.89935         0.000563      0.001597     -0.000026
      6.58523      0.44170     11.50671         0.000090      0.001681     -0.000020
      3.62775     -1.32270      2.66377         0.000563     -0.001597     -0.000026
 -----------------------------------------------------------------------------------
    total drift:                               -0.000281      0.000000      0.002482
```

Strain 4 is ε₂ = 2%.

```
point 1
DAV:  12    -0.472683685198E+03   -0.12123E-05   -0.10159E-05 19815   0.249E-02
   1 F= -.47268369E+03 E0= -.47268369E+03  d E =0.000000E+00
  in kB     -27.28728   -70.04741   -23.60744     0.00000    -0.00000     0.01832
  largest force 103.4 meV/Å
point 2
DAV:  10    -0.472698954717E+03    0.91612E-06   -0.10985E-05 19005   0.389E-02
   1 F= -.47269895E+03 E0= -.47269895E+03  d E =0.000000E+00
  in kB     -25.49399   -65.25495   -15.07851     0.00000    -0.00000     0.00452
  largest force 20.9 meV/Å
point 3
DAV:   8    -0.472698911670E+03    0.27616E-05   -0.79658E-06 18210   0.379E-02
   1 F= -.47269891E+03 E0= -.47269891E+03  d E =0.000000E+00
  in kB     -25.64176   -65.79860   -15.94834     0.00000    -0.00000     0.01122
  largest force 17.2 meV/Å
point 4
DAV:   8    -0.472699111467E+03    0.13173E-05   -0.11769E-05 20880   0.319E-02
   1 F= -.47269911E+03 E0= -.47269911E+03  d E =0.000000E+00
  in kB     -25.83430   -65.89284   -16.61877     0.00000    -0.00000     0.00983
  largest force 10.3 meV/Å
point 5
DAV:  14    -0.472699197527E+03   -0.28253E-07   -0.33777E-07 11250   0.641E-03
   1 F= -.47269920E+03 E0= -.47269920E+03  d E =0.000000E+00
  in kB     -25.69049   -65.61542   -16.00193     0.00000    -0.00000     0.00581
  largest force 7.2 meV/Å
point 6
DAV:  14    -0.472699239262E+03   -0.46864E-07   -0.36428E-07 11250   0.623E-03
   1 F= -.47269924E+03 E0= -.47269924E+03  d E =0.000000E+00
  in kB     -25.71461   -65.61323   -16.03265     0.00000    -0.00000     0.01047
  largest force 2.0 meV/Å
point 7
DAV:  14    -0.472699239450E+03   -0.39181E-08   -0.48520E-08 11250   0.231E-03
   1 F= -.47269924E+03 E0= -.47269924E+03  d E =0.000000E+00
  in kB     -25.71592   -65.61098   -16.03183     0.00000    -0.00000     0.01059
  largest force 2.0 meV/Å
```

The last point's cell, positions and forces are:

```
  volume of cell :      542.56
      direct lattice vectors                 reciprocal lattice vectors
     4.526757400 -2.666913800 -0.000040600     0.110454473 -0.187482625  0.014833494
     4.526757400  2.666913800 -0.000040600     0.110454473  0.187482625  0.014833494
    -3.017766300  0.000000000 22.471158500     0.000000399 -0.000000000  0.044501542

 POSITION                                       TOTAL-FORCE (eV/Angst)
 -----------------------------------------------------------------------------------
      3.69731      0.42733     14.62297         0.000012      0.000522      0.001062
      5.20681     -0.45315     19.33791        -0.000049     -0.000177     -0.000494
      3.69781     -1.42533     15.75259         0.000034     -0.000014     -0.000699
      3.69747      0.36834     17.39143        -0.000009     -0.000171      0.000284
      5.20619     -0.42733      3.38739         0.000012     -0.000522      0.001062
      3.69659      0.45261      8.10233         0.000032      0.000141     -0.000475
      5.20669      1.42533      4.51701         0.000034      0.000014     -0.000699
      5.20635     -0.36834      6.15586        -0.000009      0.000171      0.000284
      0.69896      0.46089     14.62177        -0.000092      0.000808      0.001364
      2.18771     -0.45261     19.33791         0.000032     -0.000141     -0.000475
      0.58536     -1.26711     15.75565         0.000356     -0.000021     -0.000527
      0.76087      0.51106     17.38937        -0.000053     -0.000093      0.000261
      2.20785     -0.46089      3.38619        -0.000092     -0.000808      0.001364
      0.67947      0.44889      7.98424         0.000028      0.000143      0.000176
      2.09424      1.26711      4.52008         0.000356      0.000021     -0.000527
      2.26975     -0.51106      6.15379        -0.000053      0.000093      0.000261
      2.16865     -2.20605     14.62307         0.000088      0.000779      0.001360
     -0.82941     -0.44889     19.21982         0.000028     -0.000143      0.000176
      2.28239      1.39910     15.75550        -0.000323     -0.000093     -0.000587
      2.10740     -2.15589     17.38932        -0.000023     -0.000079      0.000201
      3.67754      2.20605      3.38750         0.000088     -0.000779      0.001360
      6.71569      0.45315      8.10233        -0.000049      0.000177     -0.000494
      3.79127     -1.39910      4.51993        -0.000323      0.000093     -0.000587
      3.61628      2.15589      6.15374        -0.000023      0.000079      0.000201
      0.67168     -1.34290     21.57941         0.000013     -0.000084      0.000236
      5.20637     -0.42809     12.68333        -0.000293      0.000934     -0.000283
      3.70535     -1.32406     10.34417         0.000071      0.000171      0.000181
      3.69858      0.43033      1.44743        -0.000053      0.000074     -0.000488
      2.19647      1.32406     21.57975         0.000071     -0.000171      0.000181
      2.18970     -0.43033     12.68301        -0.000053     -0.000074     -0.000488
      5.20617      1.35766     10.34395        -0.000147      0.000162      0.000190
      0.67819      0.43073      1.45177         0.000353      0.000327     -0.000856
      3.69729     -1.35766     21.57953        -0.000147     -0.000162      0.000190
     -0.83069     -0.43073     12.68734         0.000353     -0.000327     -0.000856
      2.18056      1.34290     10.34383         0.000013      0.000084      0.000236
      6.71525      0.42809      1.44775        -0.000293     -0.000934     -0.000283
      5.20687     -0.42813     16.49614        -0.000052      0.000239      0.000247
      3.69733      0.41272     20.30882         0.000006      0.000195     -0.001272
      3.69698      0.42816      5.26053         0.000060     -0.000266      0.000240
      5.20621     -0.41272      9.07324         0.000006     -0.000195     -0.001272
      2.18809     -0.42816     16.49611         0.000060      0.000266      0.000240
      0.69708      0.44629     20.30689        -0.000027      0.000062     -0.001258
      0.67970      0.43536      5.75993         0.000141     -0.000252      0.000214
      2.20597     -0.44629      9.07132        -0.000027     -0.000062     -0.001258
     -0.82918     -0.43536     16.99551         0.000141      0.000252      0.000214
      2.17094     -2.22049     20.30349         0.000012      0.000061     -0.001231
      6.71575      0.42813      5.26056        -0.000052     -0.000239      0.000247
      3.67983      2.22049      9.06791         0.000012     -0.000061     -0.001231
      5.20579     -0.45903      0.28578        -0.000067     -0.000991      0.001515
      3.69809     -1.31954     13.89241         0.000112      0.001538     -0.000720
      3.69691      0.45903     11.52136        -0.000067      0.000991      0.001515
      5.20697      1.31954      2.65683         0.000112     -0.001538     -0.000720
      2.18434     -0.44998      0.26977        -0.000022     -0.001009      0.001130
      0.67584     -1.31263     13.89352        -0.000086      0.001717     -0.000862
      0.67546      0.44998     11.50535        -0.000022      0.001009      0.001130
      2.18473      1.31263      2.65794        -0.000086     -0.001717     -0.000862
      8.22843     -0.45118      0.28567        -0.000112     -0.001130      0.001653
      2.19111      1.35304     13.89327         0.000088      0.001363     -0.000563
      6.71954      0.45118     11.52125        -0.000112      0.001130      0.001653
      3.69999     -1.35304      2.65769         0.000088     -0.001363     -0.000563
 -----------------------------------------------------------------------------------
    total drift:                               -0.000159     -0.000000     -0.002248
```

Strain 4 reversed is ε₂ = −2%.

```
point 1
DAV:  12    -0.472667945278E+03   -0.37974E-06   -0.90728E-06 19620   0.263E-02
   1 F= -.47266795E+03 E0= -.47266795E+03  d E =0.000000E+00
  in kB      12.59467    60.03745     7.90851     0.00000    -0.00000     0.03433
  largest force 112.4 meV/Å
point 2
DAV:  10    -0.472686837276E+03    0.20009E-05   -0.14216E-05 22200   0.413E-02
   1 F= -.47268684E+03 E0= -.47268684E+03  d E =0.000000E+00
  in kB      10.72563    54.64955    -0.27972     0.00000     0.00000     0.04243
  largest force 39.4 meV/Å
point 3
DAV:   9    -0.472687836467E+03    0.20295E-05   -0.11183E-05 18300   0.352E-02
   1 F= -.47268784E+03 E0= -.47268784E+03  d E =0.000000E+00
  in kB      10.55198    54.20177    -0.61063     0.00000     0.00000     0.01604
  largest force 19.2 meV/Å
point 4
DAV:   9    -0.472688222335E+03    0.10858E-05   -0.10189E-05 19020   0.312E-02
   1 F= -.47268822E+03 E0= -.47268822E+03  d E =0.000000E+00
  in kB      10.69631    53.84452    -0.81776     0.00000     0.00000     0.00303
  largest force 12.5 meV/Å
point 5
DAV:  14    -0.472688273321E+03    0.66793E-08   -0.37601E-07 11295   0.644E-03
   1 F= -.47268827E+03 E0= -.47268827E+03  d E =0.000000E+00
  in kB      10.56607    54.06233    -0.82305     0.00000     0.00000     0.01044
  largest force 4.9 meV/Å
point 6
DAV:  14    -0.472688319089E+03   -0.32425E-07   -0.24054E-07 11250   0.541E-03
   1 F= -.47268832E+03 E0= -.47268832E+03  d E =0.000000E+00
  in kB      10.55895    53.98832    -0.84005     0.00000     0.00000     0.01015
  largest force 1.2 meV/Å
point 7
DAV:  14    -0.472688319166E+03   -0.56425E-08   -0.37446E-08 11250   0.168E-03
   1 F= -.47268832E+03 E0= -.47268832E+03  d E =0.000000E+00
  in kB      10.55736    53.98432    -0.84270     0.00000     0.00000     0.01017
  largest force 1.2 meV/Å
```

The last point's cell, positions and forces are:

```
  volume of cell :      521.29
      direct lattice vectors                 reciprocal lattice vectors
     4.526757400 -2.562329000 -0.000040600     0.110454473 -0.195134973  0.014833494
     4.526757400  2.562329000 -0.000040600     0.110454473  0.195134973  0.014833494
    -3.017766300 -0.000000000 22.471158500     0.000000399  0.000000000  0.044501542

 POSITION                                       TOTAL-FORCE (eV/Angst)
 -----------------------------------------------------------------------------------
      3.69725      0.40198     14.65202        -0.000047      0.000040      0.000042
      5.20498     -0.41175     19.31185         0.000000      0.000092     -0.000110
      3.69762     -1.42126     15.76448         0.000026     -0.000127     -0.000119
      3.69752      0.29939     17.41843         0.000004     -0.000050      0.000045
      5.20613     -0.40198      3.41644        -0.000047     -0.000040      0.000042
      3.69850      0.41158      8.07630         0.000016     -0.000088     -0.000103
      5.20650      1.42126      4.52890         0.000026      0.000127     -0.000119
      5.20641     -0.29939      6.18285         0.000004      0.000050      0.000045
      0.70248      0.44220     14.65146        -0.000000      0.000173      0.000111
      2.18962     -0.41158     19.31188         0.000016      0.000088     -0.000103
      0.56722     -1.21993     15.76142         0.000067      0.000103      0.000040
      0.77993      0.47042     17.42115        -0.000060     -0.000105      0.000058
      2.21137     -0.44220      3.41588        -0.000000     -0.000173      0.000111
      0.67944      0.41504      7.96635         0.000004     -0.000105      0.000371
      2.07610      1.21993      4.52584         0.000067     -0.000103      0.000040
      2.28882     -0.47042      6.18557        -0.000060      0.000105      0.000058
      2.16537     -2.12013     14.65183         0.000052      0.000076      0.000107
     -0.82944     -0.41504     19.20193         0.000004      0.000105      0.000371
      2.30096      1.34225     15.76158        -0.000061      0.000087     -0.000046
      2.08826     -2.09189     17.42117         0.000076     -0.000108      0.000064
      3.67425      2.12013      3.41626         0.000052     -0.000076      0.000107
      6.71387      0.41175      8.07627         0.000000     -0.000092     -0.000110
      3.80984     -1.34225      4.52600        -0.000061     -0.000087     -0.000046
      3.59715      2.09189      6.18559         0.000076      0.000108      0.000064
      0.67149     -1.26197     21.55688        -0.000198      0.000437      0.000047
      5.20612     -0.43611     12.68045         0.000035     -0.000156     -0.000056
      3.70511     -1.29999     10.32106         0.000109     -0.000474     -0.000052
      3.69835      0.43775      1.44517        -0.000001      0.000058     -0.000116
      2.19623      1.29999     21.55664         0.000109      0.000474     -0.000052
      2.18946     -0.43775     12.68075        -0.000001     -0.000058     -0.000116
      5.20660      1.27506     10.32118         0.000007     -0.000060     -0.000076
      0.67863      0.43730      1.44811        -0.000092     -0.000036     -0.000002
      3.69771     -1.27506     21.55676         0.000007      0.000060     -0.000076
     -0.83026     -0.43730     12.68369        -0.000092      0.000036     -0.000002
      2.18037      1.26197     10.32130        -0.000198     -0.000437      0.000047
      6.71500      0.43611      1.44487         0.000035      0.000156     -0.000056
      5.20564     -0.43702     16.48464        -0.000077     -0.000043     -0.000123
      3.69740      0.41989     20.28163        -0.000005      0.000003      0.000110
      3.69821      0.43700      5.24915         0.000064      0.000052     -0.000118
      5.20629     -0.41989      9.04605        -0.000005     -0.000003      0.000110
      2.18932     -0.43700     16.48473         0.000064     -0.000052     -0.000118
      0.69891      0.45074     20.28247         0.000072      0.000142      0.000074
      0.67967      0.42987      5.82514         0.000006     -0.000192     -0.000873
      2.20779     -0.45074      9.04689         0.000072     -0.000142      0.000074
     -0.82921     -0.42987     17.06072         0.000006      0.000192     -0.000873
      2.16901     -2.11167     20.27946        -0.000059      0.000142      0.000103
      6.71453      0.43702      5.24906        -0.000077      0.000043     -0.000123
      3.67789      2.11167      9.04388        -0.000059     -0.000142      0.000103
      5.20610     -0.42478      0.27124        -0.000049      0.000954     -0.000399
      3.69785     -1.29853     13.89966        -0.000022     -0.000858      0.000566
      3.69722      0.42478     11.50681        -0.000049     -0.000954     -0.000399
      5.20673      1.29853      2.66408        -0.000022      0.000858      0.000566
      2.18363     -0.41808      0.25919        -0.000051      0.000874     -0.000323
      0.67474     -1.28849     13.89873         0.000093     -0.001136      0.000420
      0.67475      0.41808     11.49477        -0.000051     -0.000874     -0.000323
      2.18362      1.28849      2.66315         0.000093      0.001136      0.000420
      8.22844     -0.41726      0.27124         0.000148      0.000752     -0.000203
      2.19251      1.27272     13.89901        -0.000059     -0.000754      0.000561
      6.71955      0.41726     11.50682         0.000148     -0.000752     -0.000203
      3.70139     -1.27272      2.66343        -0.000059      0.000754      0.000561
 -----------------------------------------------------------------------------------
    total drift:                               -0.000497      0.000000      0.003640
```

### From the stresses to their changes

With a finite basis, VASP's normal stresses carry an offset, which its energies don't, and which falls as one over the volume. It can be read from any strain that changes the volume, provided that both its cells settled and stayed in the same state. Between the two signs, Simpson's rule gives the work per volume as (σ₊ + 4σ₀ + σ₋)·ε/3, and the excess of that over the rise in energy per volume, divided by the change in relative volume, is the offset.

| strain | work (MPa) | rise in energy (MPa) | change in relative volume | offset (GPa) |
| --- | --- | --- | --- | --- |
| 1 | 24.26 | -12.39 | 0.040 | 0.916 |
| 3 | 30.63 | -7.82 | 0.040 | 0.961 |
| 4 | 31.03 | -3.29 | 0.040 | 0.858 |

Their median, 0.916 GPa, times the unstrained volume over the cell's own, is taken off every normal stress from here on. The values span 0.103 GPa. That leaves the unstrained cell with a stress of -0.025 -0.043 -0.018 0.000 -0.001 0.000 GPa.

Strain 1. Less the offset, the relaxed stress is 0.558 0.691 1.048 1.528 0.000 0.000 GPa, and the opposite strain's -1.026 -0.900 -1.519 -2.405 -0.001 0.000. Half their difference is 0.792 0.796 1.284 1.966 0.000 0.000 GPa. From the first points, with the atoms clamped, it is 1.609 1.621 5.777 3.948 0.000 -0.003 GPa. The atoms relaxed away from where the strain put them. Taking half the difference between the two signs, the root mean square and the largest shift of each element are, in mÅ: H 77.5 and 113.0; N 47.0 and 71.2; Mg 97.8 and 109.8; Ti 33.2 and 38.9.

Strain 2. Less the offset, the relaxed stress is -0.196 -0.169 -0.330 0.058 1.929 3.254 GPa, and the opposite strain's -0.196 -0.169 -0.331 0.053 -1.929 -3.260. Half their difference is 0.000 0.000 0.000 0.003 1.929 3.257 GPa. From the first points, with the atoms clamped, it is 0.001 0.001 0.001 0.000 3.965 3.522 GPa. The atoms relaxed away from where the strain put them. Taking half the difference between the two signs, the root mean square and the largest shift of each element are, in mÅ: H 61.9 and 105.3; N 45.9 and 80.6; Mg 67.5 and 98.7; Ti 35.5 and 52.3.

Strain 3. Less the offset, the relaxed stress is 5.621 1.738 0.707 0.000 -0.001 0.000 GPa, and the opposite strain's -6.425 -1.913 -0.844 0.000 0.000 0.000. Half their difference is 6.023 1.825 0.776 0.000 -0.001 0.000 GPa. From the first points, with the atoms clamped, it is 6.533 2.012 1.589 0.000 0.000 0.000 GPa. The atoms relaxed away from where the strain put them. Taking half the difference between the two signs, the root mean square and the largest shift of each element are, in mÅ: H 18.8 and 27.8; N 15.7 and 18.7; Mg 20.0 and 33.4; Ti 12.6 and 15.0.

Strain 4. Less the offset, the relaxed stress is 1.673 5.663 0.705 0.000 -0.001 0.000 GPa, and the opposite strain's -1.991 -6.333 -0.851 0.000 -0.001 0.000. Half their difference is 1.832 5.998 0.778 0.000 0.000 0.000 GPa. From the first points, with the atoms clamped, it is 2.012 6.523 1.594 0.000 0.001 0.000 GPa. The atoms relaxed away from where the strain put them. Taking half the difference between the two signs, the root mean square and the largest shift of each element are, in mÅ: H 18.8 and 30.9; N 15.8 and 18.8; Mg 19.9 and 33.1; Ti 12.9 and 16.2.

### Checks

The energies give a second estimate of each strain's stiffness, ε·Cε/|ε|², which owes nothing to the stresses. It can be much noisier, since the number of plane waves changes in steps with the cell, and so is only a check against gross errors. The sag is the work done on a cell, by the trapezoid rule, less its rise in energy, as a mean over the two signs. It is near zero if the response is linear, and large if the atoms or electrons fell into another state.

| strain | stiffness from the stresses (GPa) | from the energies (GPa) | mean sag (meV/atom) | largest shift of an atom (mÅ) | largest stress that the fit misses (GPa) |
| --- | --- | --- | --- | --- | --- |
| 1 | 65.1 | 65.6 | -0.016 | 134.0 | 0.009 |
| 2 | 86.4 | 84.6 | 0.089 | 108.4 | 0.001 |
| 3 | 301.1 | 296.4 | 0.053 | 35.1 | 0.008 |
| 4 | 299.9 | 295.3 | 0.051 | 34.7 | 0.009 |

To test the strain's size, strain 2 was repeated at half of it.

For ε₅ = 1.5%, ε₆ = 1.5%, the points were:

```
point 1
DAV:  16    -0.472801096129E+03    0.16269E-05   -0.81961E-06 32430   0.230E-02
   1 F= -.47280110E+03 E0= -.47280110E+03  d E =0.000000E+00
  in kB      -7.87852    -8.42613    -8.31226   -16.64490     0.41786   -19.67812
  largest force 128.3 meV/Å
point 2
DAV:  10    -0.472828832219E+03    0.33057E-06   -0.29706E-05 33240   0.414E-02
   1 F= -.47282883E+03 E0= -.47282883E+03  d E =0.000000E+00
  in kB      -8.30335    -8.33943    -8.12746   -15.32590    -0.05912    -9.65704
  largest force 14.3 meV/Å
point 3
DAV:   8    -0.472828840449E+03    0.82694E-06   -0.27972E-06 26505   0.211E-02
   1 F= -.47282884E+03 E0= -.47282884E+03  d E =0.000000E+00
  in kB      -8.48809    -8.47978    -8.24128   -15.37366    -0.08410   -10.00110
  largest force 13.0 meV/Å
point 4
DAV:   8    -0.472828975308E+03    0.14432E-05   -0.76218E-06 26880   0.261E-02
   1 F= -.47282898E+03 E0= -.47282898E+03  d E =0.000000E+00
  in kB      -8.48670    -8.45449    -8.22326   -15.33184    -0.11006   -10.03530
  largest force 8.0 meV/Å
point 5
DAV:  14    -0.472828944706E+03   -0.11528E-06   -0.57421E-07 18450   0.801E-03
   1 F= -.47282894E+03 E0= -.47282894E+03  d E =0.000000E+00
  in kB      -8.50318    -8.46008    -8.27433   -15.35003    -0.10661    -9.86018
  largest force 6.6 meV/Å
point 6
DAV:  14    -0.472828987947E+03   -0.68365E-07   -0.56320E-07 18450   0.854E-03
   1 F= -.47282899E+03 E0= -.47282899E+03  d E =0.000000E+00
  in kB      -8.49409    -8.46201    -8.28699   -15.32806    -0.10576    -9.82663
  largest force 3.5 meV/Å
point 7
DAV:  14    -0.472828989426E+03   -0.31749E-07   -0.37603E-07 18450   0.586E-03
   1 F= -.47282899E+03 E0= -.47282899E+03  d E =0.000000E+00
  in kB      -8.49377    -8.44882    -8.26026   -15.33419    -0.10643    -9.90005
  largest force 4.8 meV/Å
point 8
DAV:  14    -0.472828994445E+03   -0.27056E-07   -0.26138E-07 18450   0.467E-03
   1 F= -.47282899E+03 E0= -.47282899E+03  d E =0.000000E+00
  in kB      -8.49747    -8.45039    -8.26162   -15.33047    -0.11378    -9.88067
  largest force 1.9 meV/Å
point 9
DAV:  14    -0.472828994565E+03   -0.46166E-08   -0.40297E-08 18450   0.171E-03
   1 F= -.47282899E+03 E0= -.47282899E+03  d E =0.000000E+00
  in kB      -8.49853    -8.45232    -8.26300   -15.33018    -0.11411    -9.87941
  largest force 1.4 meV/Å
```

For ε₅ = −1.5%, ε₆ = −1.5%, the points were:

```
point 1
DAV:  19    -0.472800768508E+03    0.91505E-06   -0.95029E-06 31920   0.246E-02
   1 F= -.47280077E+03 E0= -.47280077E+03  d E =0.000000E+00
  in kB      -7.84170    -8.38855    -8.27260    16.64163     0.40914    19.73310
  largest force 127.6 meV/Å
point 2
DAV:  11    -0.472828688685E+03   -0.11928E-05   -0.85254E-06 31245   0.274E-02
   1 F= -.47282869E+03 E0= -.47282869E+03  d E =0.000000E+00
  in kB      -8.38005    -8.42488    -8.16481    15.32671    -0.06066     9.68306
  largest force 12.4 meV/Å
point 3
DAV:   8    -0.472828803815E+03    0.63616E-06   -0.53807E-06 25845   0.265E-02
   1 F= -.47282880E+03 E0= -.47282880E+03  d E =0.000000E+00
  in kB      -8.51526    -8.49315    -8.24713    15.34061    -0.09614     9.99051
  largest force 6.2 meV/Å
point 4
DAV:   7    -0.472828838985E+03    0.30869E-06   -0.20552E-05 34425   0.402E-02
   1 F= -.47282884E+03 E0= -.47282884E+03  d E =0.000000E+00
  in kB      -8.50953    -8.46990    -8.26283    15.31975    -0.12493     9.94549
  largest force 6.0 meV/Å
point 5
DAV:  14    -0.472828791675E+03   -0.66877E-07   -0.68585E-07 18450   0.983E-03
   1 F= -.47282879E+03 E0= -.47282879E+03  d E =0.000000E+00
  in kB      -8.50399    -8.44849    -8.30368    15.26974    -0.14572     9.86760
  largest force 8.4 meV/Å
point 6
DAV:  14    -0.472828840221E+03   -0.76616E-07   -0.74762E-07 18450   0.908E-03
   1 F= -.47282884E+03 E0= -.47282884E+03  d E =0.000000E+00
  in kB      -8.48780    -8.46109    -8.27933    15.30348    -0.12603     9.86401
  largest force 7.4 meV/Å
point 7
DAV:  14    -0.472828842902E+03   -0.50622E-07   -0.45409E-07 18450   0.610E-03
   1 F= -.47282884E+03 E0= -.47282884E+03  d E =0.000000E+00
  in kB      -8.49834    -8.44317    -8.26375    15.27533    -0.12624     9.90395
  largest force 3.5 meV/Å
point 8
DAV:  14    -0.472828840020E+03   -0.44238E-07   -0.43145E-07 18450   0.719E-03
   1 F= -.47282884E+03 E0= -.47282884E+03  d E =0.000000E+00
  in kB      -8.49658    -8.45131    -8.26361    15.28743    -0.12537     9.89657
  largest force 3.8 meV/Å
point 9
DAV:  14    -0.472828848337E+03   -0.42281E-07   -0.42751E-07 18450   0.691E-03
   1 F= -.47282885E+03 E0= -.47282885E+03  d E =0.000000E+00
  in kB      -8.49917    -8.44681    -8.26432    15.28484    -0.12869     9.88361
  largest force 3.1 meV/Å
point 10
DAV:  14    -0.472828848503E+03   -0.10845E-07   -0.48518E-08 18450   0.219E-03
   1 F= -.47282885E+03 E0= -.47282885E+03  d E =0.000000E+00
  in kB      -8.49956    -8.44625    -8.26360    15.28426    -0.12886     9.88318
  largest force 1.2 meV/Å
```

Less the offset, the relaxed stress is -0.066 -0.071 -0.090 0.011 0.988 1.533 GPa, and the opposite strain's -0.066 -0.072 -0.090 0.013 -0.988 -1.528. Half their difference is 0.000 0.000 0.000 -0.001 0.988 1.531 GPa. Doubled, that is 0.000 0.001 0.000 -0.001 1.976 3.061 GPa, against the whole strain's 0.000 0.000 0.000 0.003 1.929 3.257. The difference has a part of 0.0002 GPa that is common to the three normal stresses, and at most 0.1958 GPa besides. The first is read as noise in the pressure, which any strain would have, and over a normal strain of 2% it is 0.01 GPa in a constant. The second holds noise as well as any curvature, and over the whole strain's smallest component, 3%, it is 6.53 GPa.

### The tensor

A least-squares fit of a tensor with the crystal's symmetry to all these stresses has 7 to spare. It leaves at most 0.45 GPa unexplained in a constant, and a standard deviation of 0.34 GPa. With the atoms relaxed it is, in GPa:

```
   301.1     91.4     39.2      0.0      0.0      0.0
    91.4    299.9     39.3      0.0      0.0      0.0
    39.2     39.3     64.2      0.0      0.0      0.0
     0.0      0.0      0.0     65.5      0.0      0.0
     0.0      0.0      0.0      0.0     64.3      0.0
     0.0      0.0      0.0      0.0      0.0    108.6
```

With the atoms clamped it is:

```
   326.7    100.6     80.0      0.0      0.0      0.0
   100.6    326.1     80.4      0.0      0.0      0.0
    80.0     80.4    288.8      0.0      0.0      0.0
     0.0      0.0      0.0    131.6      0.0     -0.1
     0.0      0.0      0.0      0.0    132.2      0.0
     0.0      0.0      0.0     -0.1      0.0    117.4
```

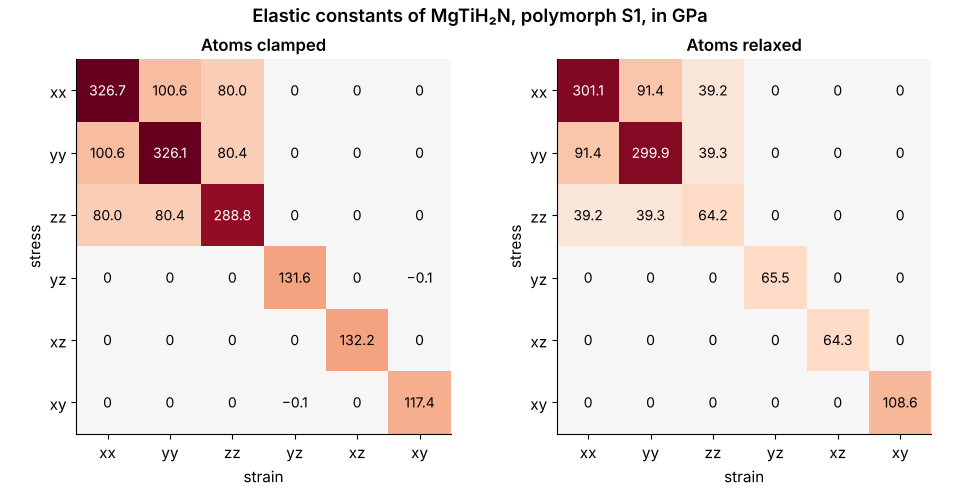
The elastic constants of polymorph S1 in GPa, with the atoms carried along by the strain (left) and after they relax (right). The atoms' own relaxation lowers the six diagonal constants by 8 to 78%.

The error bar of a constant is taken as the root of the summed squares of the fit's scatter and the change with the size of the strain, which is √(0.34² + 6.53²) = 6.54 GPa. A constant with an index of 1, 2 or 3 also has the noise in the pressure, which makes √(6.54² + 0.01²) = 6.54 GPa. It covers those alone, as far as the runs here test them. It leaves out the k-mesh, which wasn't tested, the cutoff, the Fourier grids, the limit on forces, the stress left in the unstrained cell, the functional's error and the effect of temperature.

A crystal is mechanically stable if every strain costs energy, which needs all six eigenvalues to be positive in Kelvin's form, where each shear's row and column is multiplied by √2. They are 55.0, 128.6, 131.1, 209.1, 217.2 and 401.1 GPa. It is mechanically stable, since the tensor's least eigenvalue is 55.0 GPa, for a strain in the proportions ε₁ = −0.12, ε₂ = −0.12, ε₃ = 1. This tests uniform strains only. The atoms relax within each strained cell's own size and symmetry, so an unstable vibration need not show.

A strain moves atoms by up to 0.13 Å, and one pair of cells lies 0.09 meV per atom below what a linear response would give, so the softer constants may depend on the strain's size.

### A polycrystal's moduli

The compliance is the tensor's inverse. In 1/TPa it is:

```
    3.84    -0.94    -1.77     0.00     0.00     0.00
   -0.94     3.86    -1.79     0.00     0.00     0.00
   -1.77    -1.79    17.76     0.00     0.00     0.00
    0.00     0.00     0.00    15.26     0.00    -0.01
    0.00     0.00     0.00     0.00    15.55     0.00
    0.00     0.00     0.00    -0.01     0.00     9.21
```

Voigt's bound gives every grain the same strain. With A = C₁₁ + C₂₂ + C₃₃ = 665.2, B = C₁₂ + C₁₃ + C₂₃ = 170.0 and D = C₄₄ + C₅₅ + C₆₆ = 238.4 GPa, the bulk modulus is (A + 2B)/9 = 111.7 GPa and the shear modulus (A − B + 3D)/15 = 80.7 GPa. Reuss's bound gives every grain the same stress. The same sums of the compliance are A′ = 25.45, B′ = -4.50 and D′ = 40.02 per TPa, so the bulk modulus is 1/(A′ + 2B′) = 60.8 GPa and the shear modulus 15/(4A′ − 4B′ + 3D′) = 62.5 GPa.

Hill's means of the two bounds are K = 86.2 GPa and G = 71.6 GPa. Young's modulus is then 9KG/(3K + G) = 168.3 GPa, and Poisson's ratio (3K − 2G)/(6K + 2G) = 0.175. The universal index of anisotropy comes from the ratios of the bounds, as 5 × 80.698/62.540 + 111.686/60.762 − 6 = 2.29, where an isotropic solid has 0. The bounds are so far apart that the means are only a rough guide.

Pugh's ratio K/G is 1.20. The larger it is, the more easily the crystal shears for its resistance to compression.

### How it depends on direction

Written with four indices, C_ijkl is the entry of Voigt's matrix, and S_ijkl is that of the compliance above, halved for each of its two pairs of indices that is a shear. Along a unit vector n, Young's modulus is 1/(S_ijkl n_i n_j n_k n_l), and the linear compressibility, by which a pressure shortens that direction, is S_ijkk n_i n_j. The shear modulus and Poisson's ratio also depend on a second direction at right angles, so the table has their ranges. The squares of the three sound speeds are the eigenvalues of C_ijkl n_j n_l over the density. The directions are those of the conventional cell.

| direction | Young's modulus (GPa) | linear compressibility (1/TPa) | shear modulus (GPa) | Poisson's ratio | sound speeds (km/s) |
| --- | --- | --- | --- | --- | --- |
| [1 0 0] | 260.7 | 1.13 | 64.3 to 108.6 | 0.24 to 0.46 | 4.41, 5.73, 9.55 |
| [0 1 0] | 259.4 | 1.13 | 65.5 to 108.6 | 0.24 to 0.46 | 4.45, 5.73, 9.53 |
| [0 0 1] | 57.7 | 13.97 | 61.7 to 66.0 | 0.09 to 0.10 | 3.99, 4.48, 4.93 |
| [1 1 0] | 265.0 | 1.13 | 64.6 to 105.5 | 0.23 to 0.47 | 4.42, 5.65, 9.59 |
| [1 0 1] | 61.7 | 13.32 | 55.7 to 67.3 | 0.07 to 0.11 | 3.69, 4.55, 5.48 |
| [1 0 −1] | 77.1 | 11.27 | 45.0 to 71.9 | 0.01 to 0.12 | 3.48, 4.77, 6.54 |
| [0 1 1] | 61.7 | 13.32 | 56.2 to 66.3 | 0.07 to 0.11 | 3.70, 4.52, 5.51 |
| [1 1 1] | 65.7 | 12.73 | 51.9 to 67.9 | 0.05 to 0.11 | 3.58, 4.58, 5.86 |
| [1 1 −1] | 80.8 | 10.86 | 43.9 to 72.5 | 0.00 to 0.13 | 3.49, 4.79, 6.72 |

Over all directions, given as Cartesian unit vectors, Young's modulus runs from 56.3 GPa along (0.00, 0.00, 1.00) to 266.2 GPa along (0.73, 0.69, 0.00), and the linear compressibility runs from 1.13 per TPa along (0.00, 1.00, 0.00) to 14.20 per TPa along (0.00, 0.00, 1.00). The shear modulus runs from 39.7 to 108.6 GPa, and Poisson's ratio from -0.09 to 0.47. For some directions of pull it widens sideways, with a negative Poisson's ratio.

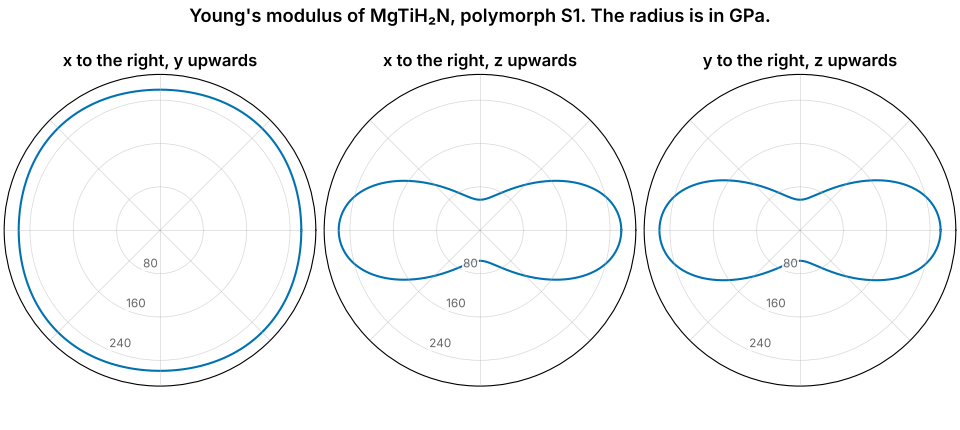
Young's modulus of polymorph S1 along each direction in the three Cartesian planes. An isotropic solid would give three equal circles. Over all directions, in these planes or not, it runs from 56.3 to 266.2 GPa.

### Sound and the Debye temperature

With the standard atomic masses, the cell's 1058.34 u in 531.93 Å³ make a density ρ of 3.304 g/cm³. In a polycrystal the longitudinal speed is √((K + 4G/3)/ρ) = 7.416 km/s and the transverse √(G/ρ) = 4.656 km/s. With these as v_l and v_t, Debye's mean speed is v = [(2/v_t³ + 1/v_l³)/3]^(−1/3) = 5.126 km/s. Averaging the single crystal's own 1/v³ over directions gives 4.912 km/s instead. With 60 atoms in the cell, Debye's wave number is k_D = (6π² N/V)^(1/3) = 1.8833 per Å, and the Debye temperature is ħ k_D v/k_B = 737 K. It governs the lattice's heat capacity at low temperatures, and ignores the optical branches.

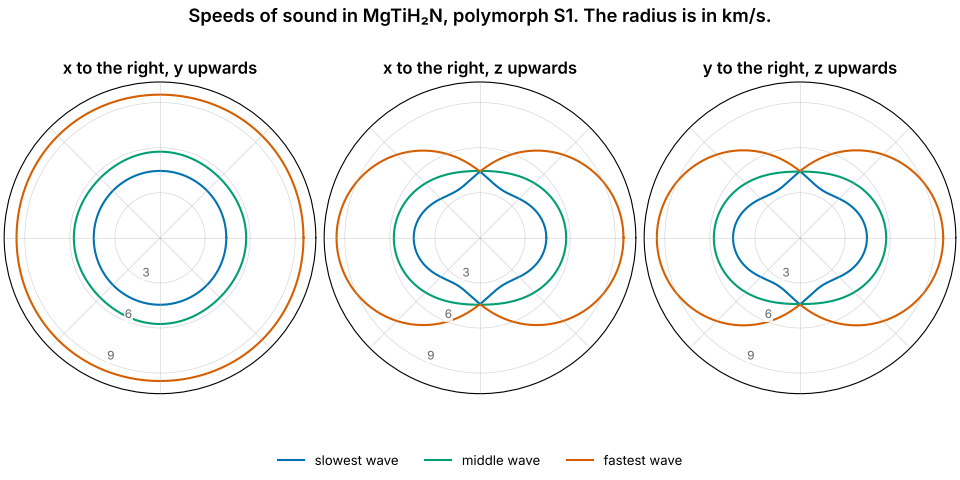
The phase speeds of the three sound waves of polymorph S1 along each direction in the three Cartesian planes. In these planes the slowest falls to 3.48 km/s, and the fastest reaches 9.60 km/s.

For error bars, the working above was repeated on 1,000 tensors. In each, every independent constant was shifted by a Gaussian draw with a standard deviation of 6.54 GPa. The noise in the pressure, 0.01 GPa, was drawn once for all the constants whose indices are both at most 3, and separately for each that has one such index. Half the range that holds the middle 68% of the results gives K = 86.2 ± 3.3 GPa, G = 71.6 ± 2.8 GPa, a Young's modulus of 168.3 ± 5.6 GPa, a Poisson's ratio of 0.175 ± 0.011, a longitudinal speed of 7.42 ± 0.12 km/s, a transverse speed of 4.66 ± 0.09 km/s and a Debye temperature of 737 ± 14 K. These leave out the uncertainty of Hill's mean itself, which the bounds put within ±25.5 GPa for K and ±9.1 GPa for G.

### Films

A film that is held to a substrate has an equal strain e in its plane and no stress on its faces. Its energy per volume is M e², where M is the plane's biaxial modulus, and its strain along the normal is proportional to e. The tensor gives these for the low-index planes:

| plane | biaxial modulus (GPa) | normal strain over e | energy at a misfit of 2% (meV/atom) |
| --- | --- | --- | --- |
| (1 0 0) | 194.2 | -0.43 | 4.3 |
| (0 1 0) | 193.4 | -0.44 | 4.3 |
| (0 0 1) | 343.9 | -1.22 | 7.6 |
| (1 1 0) | 196.6 | -0.42 | 4.4 |
| (1 0 1) | 211.0 | -0.36 | 4.7 |
| (1 0 −1) | 197.7 | -0.41 | 4.4 |
| (0 1 1) | 197.0 | -0.42 | 4.4 |
| (1 1 1) | 201.0 | -0.40 | 4.4 |
| (1 1 −1) | 197.5 | -0.41 | 4.4 |

### How far to trust it

These are the constants of a perfect crystal at 0 K without vibrations. Warming usually softens a crystal, and pores soften a polycrystal much more. No error bar here covers the functional's own error.

Further known sources of error: the size of the finite steps or strains.

## Vibrations at the zone centre, in DFT: polymorph S1 of MgTiH2N

### The relaxed cell

Frequencies are curvatures of the energy at its minimum, and a low one moves a lot with a small error in the structure. So the cell and the atoms were relaxed again with the settings that give the forces: r²SCAN+rVV10 in our DFT code, with projector-augmented waves up to 500 eV and a mesh of 8×8×2 k-points through Γ. All the runs here are without spin polarisation or spin–orbit coupling. Our DFT code's steps follow, between which the energy can also shift slightly as the basis follows the cell. The aim was forces under 0.004 eV/Å and stresses under 0.01 GPa.

| Step | Energy above the lowest (meV/atom) | Largest force component (eV/Å) | Pressure (GPa) |
| --- | --- | --- | --- |
| 1 | 0.026 | 0.0498 | 0.232 |
| 2 | 0.019 | 0.0276 | 0.016 |
| 3 | 0.011 | 0.0096 | 0.001 |
| 4 | 0.009 | 0.0033 | 0.004 |
| 5 | 0.000 | 0.0033 | 0.004 |

The volume went from 8.870 to 8.889 Å³ per atom. The total energy at rest is -970.1197 eV per atom, which compares only with runs of the same build and settings. The space group is Cc and the point group m. The gap on this mesh is 0.00 eV. The primitive cell that it returned, averaged over that symmetry, has these vectors, as rows in Å. They fix the Cartesian axes x, y and z of every tensor below:

```
 4.5308  -2.6159   0.0000
 4.5308   2.6159   0.0000
-3.0203   0.0000  22.4990
```

The conventional cell, to whose axes a, b and c the modes' labels refer, is:

```
 9.0617   0.0000  -0.0001
 0.0000   5.2318   0.0000
-3.0203   0.0000  22.4990
```

| Atom | Fractional coordinates in the primitive cell |
| --- | --- |
| H1 | 0.54690 0.70403 0.65126 |
| H2 | 0.94509 0.77837 0.86012 |
| H3 | 0.91529 0.36898 0.70119 |
| H4 | 0.60348 0.72959 0.77447 |
| H5 | 0.70403 0.54690 0.15126 |
| H6 | 0.44517 0.61170 0.36012 |
| H7 | 0.36898 0.91529 0.20119 |
| H8 | 0.72959 0.60348 0.27447 |
| H9 | 0.20880 0.38018 0.65122 |
| H10 | 0.61170 0.44517 0.86012 |
| H11 | 0.53559 0.05886 0.70119 |
| H12 | 0.24985 0.43685 0.77448 |
| H13 | 0.38018 0.20880 0.15122 |
| H14 | 0.11004 0.27669 0.35495 |
| H15 | 0.05886 0.53559 0.20119 |
| H16 | 0.43685 0.24985 0.27448 |
| H17 | 0.87074 0.04211 0.65126 |
| H18 | 0.27669 0.11004 0.85495 |
| H19 | 0.22542 0.74853 0.70119 |
| H20 | 0.89622 0.08322 0.77449 |
| H21 | 0.04211 0.87074 0.15126 |
| H22 | 0.77837 0.94509 0.36012 |
| H23 | 0.74853 0.22542 0.20119 |
| H24 | 0.08322 0.89622 0.27449 |
| N1 | 0.64327 0.14504 0.95995 |
| N2 | 0.84628 0.68007 0.56436 |
| N3 | 0.81346 0.31171 0.45996 |
| N4 | 0.34649 0.51343 0.06436 |
| N5 | 0.31171 0.81346 0.95996 |
| N6 | 0.51343 0.34649 0.56436 |
| N7 | 0.47663 0.98013 0.45996 |
| N8 | 0.01299 0.17990 0.06453 |
| N9 | 0.98013 0.47663 0.95996 |
| N10 | 0.17990 0.01299 0.56453 |
| N11 | 0.14504 0.64327 0.45995 |
| N12 | 0.68007 0.84628 0.06436 |
| Mg1 | 0.90292 0.73630 0.73369 |
| Mg2 | 0.63026 0.78867 0.90324 |
| Mg3 | 0.40297 0.56960 0.23369 |
| Mg4 | 0.78867 0.63026 0.40324 |
| Mg5 | 0.56960 0.40297 0.73369 |
| Mg6 | 0.29280 0.46360 0.90324 |
| Mg7 | 0.07774 0.24438 0.25801 |
| Mg8 | 0.46360 0.29280 0.40324 |
| Mg9 | 0.24438 0.07774 0.75801 |
| Mg10 | 0.95526 0.12609 0.90308 |
| Mg11 | 0.73630 0.90292 0.23369 |
| Mg12 | 0.12609 0.95526 0.40308 |
| Ti1 | 0.66349 0.49489 0.01247 |
| Ti2 | 0.86558 0.36355 0.61834 |
| Ti3 | 0.49489 0.66349 0.51247 |
| Ti4 | 0.36355 0.86558 0.11834 |
| Ti5 | 0.32796 0.16235 0.01184 |
| Ti6 | 0.53010 0.03130 0.61834 |
| Ti7 | 0.16235 0.32796 0.51184 |
| Ti8 | 0.03130 0.53010 0.11834 |
| Ti9 | 0.99582 0.83025 0.01247 |
| Ti10 | 0.19783 0.69858 0.61834 |
| Ti11 | 0.83025 0.99582 0.51247 |
| Ti12 | 0.69858 0.19783 0.11834 |

On the 8×8×2 k-mesh, r²SCAN+rVV10 gives this structure no gap. The levels are filled as a metal's, with a Gaussian smearing of 0.1 eV, and the frequencies can depend on both that width and the mesh. The response to an electric field wasn't calculated, as that is done here only for gaps above 0.3 eV.

### Displaced cells and force constants

Each atom that symmetry doesn't relate to an earlier one was moved by 0.015 Å, in as many directions as its site's symmetry needs, and in both senses unless symmetry turns one into the other. That takes 180 cells, where there would be 360 without symmetry. Our DFT code returned these energies in eV (at zero smearing) and forces along x, y and z in eV/Å, with the shifts in Å:

```
at rest; energy -58207.184305
H1 -0.00019 -0.00034 0.00043
H2 -0.00015 0.00002 0.00256
H3 0.00039 0.00038 -0.00170
H4 0.00025 0.00055 -0.00063
H5 -0.00019 0.00034 0.00043
H6 -0.00016 -0.00014 0.00273
H7 0.00039 -0.00038 -0.00170
H8 0.00025 -0.00055 -0.00063
H9 0.00021 0.00024 0.00079
H10 -0.00016 0.00014 0.00273
H11 0.00078 -0.00021 -0.00172
H12 -0.00022 -0.00033 -0.00062
H13 0.00021 -0.00024 0.00079
H14 -0.00009 0.00004 0.00003
H15 0.00078 0.00021 -0.00172
H16 -0.00022 0.00033 -0.00062
H17 -0.00057 0.00032 0.00037
H18 -0.00009 -0.00004 0.00003
H19 -0.00002 -0.00025 -0.00158
H20 0.00074 -0.00036 -0.00102
H21 -0.00057 -0.00032 0.00037
H22 -0.00015 -0.00002 0.00256
H23 -0.00002 0.00025 -0.00158
H24 0.00074 0.00036 -0.00102
N1 -0.00003 0.00067 0.00258
N2 -0.00003 0.00037 0.00008
N3 -0.00059 0.00038 0.00212
N4 0.00018 -0.00026 0.00002
N5 -0.00059 -0.00038 0.00212
N6 0.00018 0.00026 0.00002
N7 0.00042 -0.00075 0.00250
N8 0.00040 0.00051 -0.00012
N9 0.00042 0.00075 0.00250
N10 0.00040 -0.00051 -0.00012
N11 -0.00003 -0.00067 0.00258
N12 -0.00003 -0.00037 0.00008
Mg1 -0.00028 -0.00004 0.00060
Mg2 0.00013 -0.00074 -0.00331
Mg3 -0.00021 0.00005 0.00058
Mg4 0.00013 0.00074 -0.00331
Mg5 -0.00021 -0.00005 0.00058
Mg6 0.00059 0.00053 -0.00283
Mg7 0.00007 -0.00002 0.00267
Mg8 0.00059 -0.00053 -0.00283
Mg9 0.00007 0.00002 0.00267
Mg10 -0.00041 0.00011 -0.00193
Mg11 -0.00028 0.00004 0.00060
Mg12 -0.00041 -0.00011 -0.00193
Ti1 -0.00029 0.00009 -0.00067
Ti2 -0.00042 -0.00039 0.00033
Ti3 -0.00029 -0.00009 -0.00067
Ti4 -0.00042 0.00039 0.00033
Ti5 0.00139 -0.00095 -0.00192
Ti6 -0.00089 -0.00005 0.00019
Ti7 0.00139 0.00095 -0.00192
Ti8 -0.00089 0.00005 0.00019
Ti9 -0.00111 -0.00053 -0.00069
Ti10 0.00012 -0.00011 0.00003
Ti11 -0.00111 0.00053 -0.00069
Ti12 0.00012 0.00011 0.00003

H1 moved by 0.01299 -0.00750 0.00000; energy -58207.183643
H1 -0.07342 0.04736 0.00475
H2 -0.00013 0.00001 0.00257
H3 -0.00113 -0.00290 -0.00070
H4 0.00107 0.00014 -0.00053
H5 -0.00019 0.00034 0.00043
H6 -0.00023 -0.00010 0.00272
H7 0.00039 -0.00038 -0.00171
H8 0.00025 -0.00055 -0.00063
H9 0.00130 0.00146 0.00096
H10 -0.00013 0.00009 0.00272
H11 0.00221 0.00322 -0.00080
H12 0.00040 0.00003 -0.00065
H13 0.00021 -0.00024 0.00079
H14 -0.00010 0.00000 0.00003
H15 0.00078 0.00022 -0.00172
H16 -0.00022 0.00033 -0.00062
H17 -0.00108 -0.00121 0.00049
H18 -0.00002 -0.00004 0.00002
H19 0.00553 -0.00393 -0.00357
H20 0.00072 -0.00111 -0.00111
H21 -0.00058 -0.00033 0.00037
H22 -0.00012 0.00004 0.00255
H23 -0.00002 0.00025 -0.00158
H24 0.00073 0.00036 -0.00102
N1 -0.00003 0.00067 0.00257
N2 0.00953 -0.00555 0.00314
N3 -0.00090 0.00089 0.00204
N4 0.00018 -0.00026 0.00003
N5 -0.00059 -0.00038 0.00211
N6 0.00491 0.00255 -0.00118
N7 -0.00001 -0.00068 0.00237
N8 0.00040 0.00051 -0.00011
N9 0.00042 0.00075 0.00249
N10 0.00086 -0.00651 -0.00108
N11 -0.00063 -0.00022 0.00274
N12 -0.00003 -0.00037 0.00008
Mg1 -0.00222 0.00082 -0.00092
Mg2 0.00015 -0.00076 -0.00332
Mg3 -0.00021 0.00005 0.00060
Mg4 0.00016 0.00073 -0.00322
Mg5 -0.00052 -0.00113 0.00128
Mg6 0.00060 0.00054 -0.00282
Mg7 0.00007 -0.00002 0.00269
Mg8 0.00061 -0.00057 -0.00286
Mg9 0.00055 0.00034 0.00216
Mg10 -0.00042 0.00010 -0.00192
Mg11 -0.00028 0.00004 0.00062
Mg12 -0.00035 -0.00012 -0.00195
Ti1 -0.00029 0.00008 -0.00068
Ti2 0.00262 -0.02276 -0.00376
Ti3 -0.00408 0.00202 -0.00068
Ti4 -0.00041 0.00039 0.00032
Ti5 0.00139 -0.00094 -0.00192
Ti6 0.01754 0.00679 -0.00153
Ti7 0.00169 -0.00428 -0.00192
Ti8 -0.00088 0.00004 0.00018
Ti9 -0.00111 -0.00053 -0.00069
Ti10 0.03143 -0.01834 0.00192
Ti11 0.00351 0.00291 -0.00087
Ti12 0.00012 0.00011 0.00002

H1 moved by -0.01299 0.00750 0.00000; energy -58207.183629
H1 0.07638 -0.04989 -0.00173
H2 -0.00018 0.00004 0.00255
H3 0.00187 0.00373 -0.00271
H4 -0.00058 0.00096 -0.00072
H5 -0.00019 0.00034 0.00043
H6 -0.00008 -0.00017 0.00274
H7 0.00039 -0.00038 -0.00169
H8 0.00025 -0.00055 -0.00062
H9 -0.00089 -0.00101 0.00063
H10 -0.00018 0.00018 0.00273
H11 -0.00073 -0.00365 -0.00265
H12 -0.00084 -0.00069 -0.00059
H13 0.00021 -0.00024 0.00079
H14 -0.00007 0.00007 0.00004
H15 0.00078 0.00021 -0.00171
H16 -0.00022 0.00033 -0.00061
H17 -0.00007 0.00188 0.00025
H18 -0.00015 -0.00003 0.00004
H19 -0.00561 0.00348 0.00037
H20 0.00074 0.00040 -0.00093
H21 -0.00057 -0.00032 0.00037
H22 -0.00019 -0.00009 0.00257
H23 -0.00002 0.00025 -0.00157
H24 0.00074 0.00036 -0.00101
N1 -0.00004 0.00067 0.00257
N2 -0.00973 0.00636 -0.00332
N3 -0.00030 -0.00012 0.00217
N4 0.00018 -0.00026 0.00003
N5 -0.00060 -0.00038 0.00213
N6 -0.00446 -0.00207 0.00128
N7 0.00083 -0.00082 0.00259
N8 0.00040 0.00051 -0.00011
N9 0.00042 0.00076 0.00250
N10 0.00003 0.00542 0.00093
N11 0.00056 -0.00112 0.00241
N12 -0.00003 -0.00037 0.00009
Mg1 0.00165 -0.00090 0.00211
Mg2 0.00011 -0.00073 -0.00331
Mg3 -0.00020 0.00005 0.00057
Mg4 0.00010 0.00076 -0.00341
Mg5 0.00010 0.00102 -0.00013
Mg6 0.00060 0.00053 -0.00284
Mg7 0.00007 -0.00001 0.00265
Mg8 0.00059 -0.00050 -0.00280
Mg9 -0.00040 -0.00032 0.00318
Mg10 -0.00041 0.00011 -0.00194
Mg11 -0.00028 0.00004 0.00059
Mg12 -0.00048 -0.00009 -0.00191
Ti1 -0.00029 0.00009 -0.00067
Ti2 -0.00384 0.02162 0.00413
Ti3 0.00354 -0.00222 -0.00065
Ti4 -0.00042 0.00040 0.00031
Ti5 0.00138 -0.00095 -0.00192
Ti6 -0.01925 -0.00646 0.00169
Ti7 0.00108 0.00617 -0.00190
Ti8 -0.00088 0.00005 0.00018
Ti9 -0.00111 -0.00053 -0.00069
Ti10 -0.03404 0.01982 -0.00332
Ti11 -0.00574 -0.00183 -0.00051
Ti12 0.00012 0.00011 0.00002

H1 moved by 0.01299 0.00750 0.00000; energy -58207.183624
H1 -0.07673 -0.04986 -0.00172
H2 -0.00013 0.00007 0.00257
H3 -0.00108 0.00376 -0.00269
H4 0.00108 0.00097 -0.00072
H5 -0.00019 0.00034 0.00043
H6 -0.00023 -0.00017 0.00273
H7 0.00039 -0.00038 -0.00169
H8 0.00025 -0.00055 -0.00062
H9 -0.00031 0.00183 0.00068
H10 -0.00013 0.00015 0.00272
H11 0.00637 0.00351 0.00023
H12 -0.00023 0.00042 -0.00053
H13 0.00021 -0.00024 0.00079
H14 -0.00006 0.00000 0.00004
H15 0.00078 0.00022 -0.00171
H16 -0.00022 0.00033 -0.00061
H17 0.00051 -0.00089 0.00022
H18 -0.00002 -0.00003 0.00004
H19 0.00147 -0.00367 -0.00253
H20 0.00135 -0.00072 -0.00099
H21 -0.00058 -0.00032 0.00037
H22 -0.00018 0.00003 0.00257
H23 -0.00002 0.00025 -0.00157
H24 0.00073 0.00036 -0.00101
N1 -0.00003 0.00068 0.00258
N2 0.00452 -0.00193 0.00141
N3 -0.00093 -0.00008 0.00213
N4 0.00018 -0.00026 0.00002
N5 -0.00059 -0.00038 0.00212
N6 0.00992 0.00621 -0.00336
N7 -0.00021 -0.00113 0.00234
N8 0.00040 0.00051 -0.00012
N9 0.00042 0.00076 0.00250
N10 0.00078 0.00553 0.00085
N11 -0.00046 -0.00069 0.00271
N12 -0.00004 -0.00037 0.00008
Mg1 -0.00059 0.00103 -0.00010
Mg2 0.00015 -0.00073 -0.00331
Mg3 -0.00021 0.00005 0.00056
Mg4 0.00014 0.00078 -0.00328
Mg5 -0.00213 -0.00092 0.00210
Mg6 0.00059 0.00054 -0.00284
Mg7 0.00007 -0.00002 0.00265
Mg8 0.00063 -0.00051 -0.00293
Mg9 0.00054 -0.00031 0.00317
Mg10 -0.00041 0.00010 -0.00194
Mg11 -0.00028 0.00004 0.00058
Mg12 -0.00035 -0.00009 -0.00192
Ti1 -0.00029 0.00008 -0.00067
Ti2 0.00288 0.02121 0.00409
Ti3 -0.00418 -0.00211 -0.00067
Ti4 -0.00041 0.00040 0.00032
Ti5 0.00139 -0.00095 -0.00191
Ti6 0.03315 0.02003 -0.00318
Ti7 0.00591 -0.00161 -0.00173
Ti8 -0.00088 0.00005 0.00019
Ti9 -0.00111 -0.00053 -0.00069
Ti10 0.01886 -0.00662 0.00155
Ti11 -0.00057 0.00575 -0.00065
Ti12 0.00012 0.00011 0.00003

H1 moved by -0.01299 -0.00750 0.00000; energy -58207.183648
H1 0.07303 0.04731 0.00475
H2 -0.00018 -0.00002 0.00255
H3 0.00191 -0.00294 -0.00072
H4 -0.00057 0.00013 -0.00053
H5 -0.00019 0.00034 0.00043
H6 -0.00008 -0.00010 0.00272
H7 0.00040 -0.00038 -0.00171
H8 0.00025 -0.00055 -0.00063
H9 0.00073 -0.00133 0.00091
H10 -0.00018 0.00012 0.00273
H11 -0.00477 -0.00390 -0.00371
H12 -0.00021 -0.00108 -0.00071
H13 0.00021 -0.00024 0.00079
H14 -0.00011 0.00007 0.00002
H15 0.00078 0.00021 -0.00173
H16 -0.00022 0.00033 -0.00062
H17 -0.00165 0.00152 0.00053
H18 -0.00015 -0.00004 0.00002
H19 -0.00141 0.00318 -0.00063
H20 0.00012 0.00001 -0.00105
H21 -0.00057 -0.00033 0.00037
H22 -0.00013 -0.00008 0.00256
H23 -0.00002 0.00025 -0.00158
H24 0.00073 0.00036 -0.00103
N1 -0.00004 0.00067 0.00256
N2 -0.00468 0.00262 -0.00119
N3 -0.00024 0.00085 0.00209
N4 0.00018 -0.00026 0.00002
N5 -0.00060 -0.00038 0.00212
N6 -0.00943 -0.00562 0.00308
N7 0.00106 -0.00037 0.00267
N8 0.00040 0.00051 -0.00011
N9 0.00042 0.00075 0.00249
N10 -0.00007 -0.00662 -0.00100
N11 0.00041 -0.00065 0.00241
N12 -0.00003 -0.00037 0.00008
Mg1 0.00004 -0.00112 0.00129
Mg2 0.00011 -0.00076 -0.00332
Mg3 -0.00020 0.00005 0.00060
Mg4 0.00012 0.00070 -0.00336
Mg5 0.00173 0.00082 -0.00093
Mg6 0.00061 0.00053 -0.00282
Mg7 0.00007 -0.00001 0.00269
Mg8 0.00057 -0.00056 -0.00274
Mg9 -0.00042 0.00034 0.00217
Mg10 -0.00042 0.00012 -0.00192
Mg11 -0.00028 0.00004 0.00061
Mg12 -0.00048 -0.00012 -0.00195
Ti1 -0.00028 0.00009 -0.00067
Ti2 -0.00332 -0.02234 -0.00373
Ti3 0.00358 0.00191 -0.00067
Ti4 -0.00042 0.00039 0.00032
Ti5 0.00138 -0.00094 -0.00191
Ti6 -0.03208 -0.01840 0.00210
Ti7 -0.00312 0.00351 -0.00211
Ti8 -0.00089 0.00004 0.00019
Ti9 -0.00111 -0.00054 -0.00069
Ti10 -0.01870 0.00683 -0.00171
Ti11 -0.00165 -0.00469 -0.00073
Ti12 0.00012 0.00011 0.00002

H1 moved by -0.00200 0.00000 0.01487; energy -58207.183850
H1 0.01105 -0.00678 -0.06096
H2 -0.00024 0.00006 0.00260
H3 0.00064 -0.00826 -0.00040
H4 0.00012 0.00077 -0.00113
H5 -0.00019 0.00034 0.00043
H6 -0.00014 -0.00014 0.00273
H7 0.00040 -0.00038 -0.00172
H8 0.00025 -0.00055 -0.00064
H9 0.00042 0.00014 0.00044
H10 -0.00008 0.00018 0.00277
H11 0.00687 0.00366 -0.00076
H12 -0.00015 -0.00033 -0.00011
H13 0.00021 -0.00024 0.00079
H14 -0.00009 0.00004 0.00004
H15 0.00078 0.00022 -0.00174
H16 -0.00022 0.00033 -0.00063
H17 -0.00087 0.00066 0.00002
H18 -0.00010 -0.00012 0.00009
H19 -0.00723 0.00475 -0.00016
H20 0.00057 -0.00018 -0.00050
H21 -0.00057 -0.00033 0.00037
H22 -0.00015 -0.00003 0.00257
H23 -0.00002 0.00025 -0.00159
H24 0.00074 0.00036 -0.00104
N1 -0.00002 0.00068 0.00269
N2 -0.00484 0.00329 0.00578
N3 -0.00056 0.00007 0.00226
N4 0.00018 -0.00026 0.00003
N5 -0.00061 -0.00037 0.00224
N6 0.00280 0.00202 0.00645
N7 0.00079 -0.00051 0.00249
N8 0.00040 0.00051 -0.00011
N9 0.00042 0.00074 0.00262
N10 0.00037 -0.00503 0.00485
N11 -0.00023 -0.00046 0.00253
N12 -0.00003 -0.00037 0.00009
Mg1 -0.00030 -0.00034 0.00066
Mg2 0.00013 -0.00073 -0.00338
Mg3 -0.00020 0.00005 0.00060
Mg4 0.00015 0.00073 -0.00328
Mg5 0.00014 -0.00005 0.00031
Mg6 0.00059 0.00053 -0.00308
Mg7 0.00007 -0.00001 0.00269
Mg8 0.00057 -0.00053 -0.00277
Mg9 0.00000 0.00139 0.00322
Mg10 -0.00041 0.00010 -0.00217
Mg11 -0.00028 0.00004 0.00062
Mg12 -0.00042 -0.00011 -0.00189
Ti1 -0.00029 0.00009 -0.00073
Ti2 -0.00085 0.01597 0.01606
Ti3 0.00031 0.00030 0.00186
Ti4 -0.00042 0.00039 0.00035
Ti5 0.00139 -0.00094 -0.00199
Ti6 -0.01512 -0.00796 0.01291
Ti7 0.00092 0.00132 -0.00332
Ti8 -0.00088 0.00004 0.00022
Ti9 -0.00111 -0.00053 -0.00075
Ti10 0.00669 -0.00432 0.01221
Ti11 -0.00142 -0.00029 -0.00210
Ti12 0.00012 0.00011 0.00006

H1 moved by 0.00200 0.00000 -0.01487; energy -58207.183827
H1 -0.01197 0.00612 0.06133
H2 -0.00007 -0.00002 0.00254
H3 0.00016 0.00889 -0.00302
H4 0.00038 0.00034 -0.00006
H5 -0.00018 0.00035 0.00043
H6 -0.00017 -0.00014 0.00273
H7 0.00039 -0.00038 -0.00169
H8 0.00025 -0.00055 -0.00062
H9 0.00001 0.00034 0.00117
H10 -0.00023 0.00009 0.00271
H11 -0.00529 -0.00409 -0.00273
H12 -0.00029 -0.00034 -0.00113
H13 0.00021 -0.00024 0.00079
H14 -0.00008 0.00003 0.00003
H15 0.00078 0.00021 -0.00171
H16 -0.00022 0.00033 -0.00061
H17 -0.00027 0.00000 0.00074
H18 -0.00008 0.00005 -0.00001
H19 0.00710 -0.00517 -0.00303
H20 0.00089 -0.00053 -0.00154
H21 -0.00058 -0.00033 0.00037
H22 -0.00016 -0.00002 0.00256
H23 -0.00002 0.00025 -0.00156
H24 0.00074 0.00036 -0.00101
N1 -0.00005 0.00067 0.00248
N2 0.00499 -0.00268 -0.00576
N3 -0.00063 0.00070 0.00199
N4 0.00018 -0.00027 0.00000
N5 -0.00058 -0.00039 0.00203
N6 -0.00258 -0.00159 -0.00648
N7 0.00004 -0.00100 0.00251
N8 0.00040 0.00051 -0.00013
N9 0.00042 0.00077 0.00241
N10 0.00044 0.00422 -0.00518
N11 0.00017 -0.00089 0.00263
N12 -0.00003 -0.00036 0.00006
Mg1 -0.00027 0.00025 0.00059
Mg2 0.00013 -0.00075 -0.00328
Mg3 -0.00021 0.00005 0.00056
Mg4 0.00011 0.00075 -0.00335
Mg5 -0.00056 -0.00007 0.00092
Mg6 0.00060 0.00054 -0.00262
Mg7 0.00007 -0.00002 0.00264
Mg8 0.00062 -0.00054 -0.00289
Mg9 0.00014 -0.00136 0.00212
Mg10 -0.00042 0.00011 -0.00171
Mg11 -0.00028 0.00004 0.00058
Mg12 -0.00041 -0.00010 -0.00197
Ti1 -0.00028 0.00009 -0.00062
Ti2 0.00000 -0.01712 -0.01513
Ti3 -0.00087 -0.00047 -0.00323
Ti4 -0.00042 0.00039 0.00031
Ti5 0.00138 -0.00095 -0.00187
Ti6 0.01395 0.00824 -0.01247
Ti7 0.00184 0.00057 -0.00049
Ti8 -0.00088 0.00005 0.00017
Ti9 -0.00111 -0.00053 -0.00064
Ti10 -0.00650 0.00415 -0.01186
Ti11 -0.00080 0.00134 0.00076
Ti12 0.00012 0.00011 0.00001

H2 moved by 0.01299 -0.00750 0.00000; energy -58207.183893
H1 -0.00017 -0.00037 0.00034
H2 -0.04727 0.02716 0.00187
H3 0.00045 0.00075 -0.00189
H4 0.00291 -0.00069 0.00279
H5 -0.00015 0.00040 0.00044
H6 -0.00016 -0.00014 0.00274
H7 0.00038 -0.00036 -0.00173
H8 0.00025 -0.00055 -0.00064
H9 0.00025 0.00022 0.00084
H10 0.00451 -0.00261 0.00274
H11 0.00053 -0.00046 -0.00192
H12 -0.00072 -0.00185 -0.00245
H13 0.00017 -0.00030 0.00079
H14 -0.00009 0.00004 0.00003
H15 0.00080 0.00018 -0.00171
H16 -0.00022 0.00033 -0.00063
H17 -0.00053 0.00028 0.00041
H18 0.00439 -0.00239 0.00003
H19 0.00041 -0.00045 -0.00122
H20 0.00156 0.00098 -0.00266
H21 -0.00064 -0.00028 0.00037
H22 -0.00016 -0.00002 0.00257
H23 0.00003 0.00026 -0.00157
H24 0.00073 0.00036 -0.00103
N1 -0.00195 -0.00293 -0.00444
N2 -0.00001 0.00035 0.00007
N3 -0.00060 0.00038 0.00213
N4 0.00001 -0.00037 -0.00017
N5 0.00551 -0.00393 0.01557
N6 0.00015 0.00024 0.00002
N7 0.00042 -0.00075 0.00250
N8 0.00043 0.00067 -0.00028
N9 0.00261 0.00418 -0.00392
N10 0.00041 -0.00048 -0.00012
N11 -0.00004 -0.00067 0.00258
N12 0.00013 -0.00045 0.00043
Mg1 0.00168 -0.00116 0.00059
Mg2 0.01129 -0.00714 -0.01046
Mg3 -0.00019 0.00006 0.00057
Mg4 0.00013 0.00074 -0.00331
Mg5 -0.00172 -0.00108 0.00059
Mg6 0.00719 -0.00646 0.00107
Mg7 0.00007 -0.00002 0.00266
Mg8 0.00060 -0.00053 -0.00283
Mg9 -0.00002 0.00160 0.00269
Mg10 0.00905 -0.00195 0.00198
Mg11 -0.00029 0.00005 0.00060
Mg12 -0.00041 -0.00011 -0.00193
Ti1 0.00017 0.00424 -0.00058
Ti2 -0.00038 -0.00023 0.00041
Ti3 -0.00030 -0.00008 -0.00067
Ti4 -0.00031 0.00032 0.00022
Ti5 -0.00230 -0.00333 -0.00198
Ti6 -0.00101 -0.00016 0.00029
Ti7 0.00140 0.00095 -0.00193
Ti8 -0.00073 -0.00007 0.00027
Ti9 0.00235 -0.00271 -0.00070
Ti10 0.00032 -0.00022 -0.00014
Ti11 -0.00111 0.00052 -0.00069
Ti12 0.00024 0.00005 0.00010

H2 moved by -0.01299 0.00750 0.00000; energy -58207.183889
H1 -0.00020 -0.00031 0.00052
H2 0.04828 -0.02781 0.00191
H3 0.00034 0.00001 -0.00153
H4 -0.00241 0.00179 -0.00411
H5 -0.00023 0.00029 0.00042
H6 -0.00016 -0.00014 0.00273
H7 0.00041 -0.00040 -0.00168
H8 0.00025 -0.00055 -0.00064
H9 0.00017 0.00025 0.00075
H10 -0.00487 0.00281 0.00274
H11 0.00104 0.00003 -0.00153
H12 0.00025 0.00121 0.00120
H13 0.00025 -0.00018 0.00080
H14 -0.00009 0.00004 0.00004
H15 0.00077 0.00025 -0.00174
H16 -0.00022 0.00034 -0.00063
H17 -0.00061 0.00037 0.00033
H18 -0.00452 0.00239 0.00004
H19 -0.00046 -0.00004 -0.00195
H20 -0.00012 -0.00170 0.00061
H21 -0.00050 -0.00037 0.00037
H22 -0.00015 -0.00002 0.00257
H23 -0.00007 0.00023 -0.00160
H24 0.00074 0.00035 -0.00103
N1 0.00191 0.00421 0.00956
N2 -0.00006 0.00038 0.00007
N3 -0.00059 0.00038 0.00213
N4 0.00035 -0.00016 0.00019
N5 -0.00670 0.00316 -0.01118
N6 0.00021 0.00028 0.00002
N7 0.00042 -0.00075 0.00251
N8 0.00039 0.00035 0.00003
N9 -0.00169 -0.00266 0.00888
N10 0.00040 -0.00054 -0.00012
N11 -0.00003 -0.00067 0.00258
N12 -0.00020 -0.00029 -0.00028
Mg1 -0.00225 0.00108 0.00058
Mg2 -0.01250 0.00648 0.00485
Mg3 -0.00022 0.00004 0.00057
Mg4 0.00013 0.00074 -0.00332
Mg5 0.00132 0.00099 0.00058
Mg6 -0.00611 0.00715 -0.00657
Mg7 0.00007 -0.00001 0.00267
Mg8 0.00059 -0.00053 -0.00283
Mg9 0.00015 -0.00158 0.00268
Mg10 -0.00966 0.00244 -0.00571
Mg11 -0.00027 0.00003 0.00058
Mg12 -0.00041 -0.00011 -0.00193
Ti1 -0.00074 -0.00404 -0.00074
Ti2 -0.00045 -0.00056 0.00026
Ti3 -0.00028 -0.00009 -0.00068
Ti4 -0.00053 0.00046 0.00045
Ti5 0.00505 0.00142 -0.00185
Ti6 -0.00076 0.00007 0.00011
Ti7 0.00137 0.00094 -0.00192
Ti8 -0.00103 0.00016 0.00012
Ti9 -0.00455 0.00164 -0.00066
Ti10 -0.00008 0.00000 0.00021
Ti11 -0.00111 0.00055 -0.00069
Ti12 0.00000 0.00017 -0.00002

H2 moved by 0.01299 0.00750 0.00000; energy -58207.183885
H1 -0.00015 -0.00032 0.00038
H2 -0.04866 -0.02803 0.00180
H3 0.00079 0.00066 -0.00208
H4 0.00135 -0.00063 0.00119
H5 -0.00021 0.00039 0.00043
H6 -0.00016 -0.00014 0.00273
H7 0.00041 -0.00033 -0.00172
H8 0.00025 -0.00055 -0.00063
H9 0.00027 0.00025 0.00075
H10 0.00452 0.00289 0.00274
H11 0.00049 0.00002 -0.00155
H12 -0.00095 0.00108 0.00101
H13 0.00024 -0.00029 0.00080
H14 -0.00009 0.00004 0.00003
H15 0.00077 0.00021 -0.00169
H16 -0.00022 0.00033 -0.00062
H17 -0.00054 0.00032 0.00046
H18 0.00424 0.00258 0.00003
H19 0.00007 -0.00059 -0.00139
H20 0.00314 0.00133 -0.00450
H21 -0.00063 -0.00036 0.00037
H22 -0.00016 -0.00002 0.00257
H23 0.00003 0.00023 -0.00159
H24 0.00073 0.00035 -0.00102
N1 -0.00188 0.00413 0.00892
N2 -0.00001 0.00038 0.00007
N3 -0.00060 0.00038 0.00213
N4 0.00004 -0.00018 0.00021
N5 0.00147 -0.00376 0.00910
N6 0.00018 0.00023 0.00002
N7 0.00042 -0.00075 0.00250
N8 0.00061 0.00062 -0.00043
N9 0.00666 0.00428 -0.01087
N10 0.00038 -0.00049 -0.00012
N11 -0.00004 -0.00067 0.00258
N12 -0.00001 -0.00055 0.00028
Mg1 0.00168 0.00110 0.00060
Mg2 0.00921 0.00175 -0.00707
Mg3 -0.00019 0.00004 0.00058
Mg4 0.00013 0.00074 -0.00332
Mg5 -0.00007 -0.00189 0.00060
Mg6 0.00723 0.00726 -0.00657
Mg7 0.00006 -0.00002 0.00265
Mg8 0.00060 -0.00053 -0.00284
Mg9 -0.00135 0.00074 0.00270
Mg10 0.01236 0.00757 0.00633
Mg11 -0.00028 0.00006 0.00060
Mg12 -0.00041 -0.00011 -0.00193
Ti1 -0.00368 0.00253 -0.00064
Ti2 -0.00022 -0.00028 0.00051
Ti3 -0.00028 -0.00007 -0.00067
Ti4 -0.00033 0.00047 0.00024
Ti5 0.00155 -0.00530 -0.00189
Ti6 -0.00101 0.00007 0.00012
Ti7 0.00140 0.00094 -0.00192
Ti8 -0.00079 0.00010 0.00032
Ti9 0.00241 0.00136 -0.00073
Ti10 0.00016 -0.00027 -0.00005
Ti11 -0.00112 0.00053 -0.00070
Ti12 0.00023 0.00018 -0.00005

H2 moved by -0.01299 -0.00750 0.00000; energy -58207.183895
H1 -0.00022 -0.00037 0.00048
H2 0.04708 0.02726 0.00197
H3 0.00000 0.00011 -0.00133
H4 -0.00081 0.00174 -0.00245
H5 -0.00016 0.00029 0.00042
H6 -0.00016 -0.00014 0.00273
H7 0.00038 -0.00043 -0.00169
H8 0.00025 -0.00055 -0.00063
H9 0.00015 0.00023 0.00084
H10 -0.00487 -0.00254 0.00274
H11 0.00108 -0.00045 -0.00190
H12 0.00052 -0.00172 -0.00225
H13 0.00018 -0.00019 0.00079
H14 -0.00009 0.00004 0.00003
H15 0.00080 0.00022 -0.00176
H16 -0.00023 0.00033 -0.00062
H17 -0.00061 0.00033 0.00028
H18 -0.00436 -0.00273 0.00004
H19 -0.00011 0.00010 -0.00178
H20 -0.00167 -0.00204 0.00241
H21 -0.00051 -0.00029 0.00037
H22 -0.00015 -0.00002 0.00257
H23 -0.00007 0.00026 -0.00157
H24 0.00074 0.00036 -0.00103
N1 0.00177 -0.00286 -0.00382
N2 -0.00006 0.00035 0.00007
N3 -0.00059 0.00038 0.00213
N4 0.00032 -0.00035 -0.00017
N5 -0.00273 0.00301 -0.00490
N6 0.00018 0.00029 0.00001
N7 0.00042 -0.00075 0.00251
N8 0.00020 0.00040 0.00020
N9 -0.00581 -0.00278 0.01600
N10 0.00043 -0.00052 -0.00012
N11 -0.00003 -0.00067 0.00258
N12 -0.00007 -0.00018 -0.00013
Mg1 -0.00224 -0.00118 0.00058
Mg2 -0.00922 -0.00295 0.00061
Mg3 -0.00022 0.00006 0.00057
Mg4 0.00013 0.00074 -0.00332
Mg5 -0.00034 0.00178 0.00058
Mg6 -0.00592 -0.00652 0.00105
Mg7 0.00008 -0.00001 0.00268
Mg8 0.00060 -0.00053 -0.00283
Mg9 0.00149 -0.00070 0.00268
Mg10 -0.01173 -0.00649 -0.00916
Mg11 -0.00028 0.00003 0.00059
Mg12 -0.00042 -0.00011 -0.00193
Ti1 0.00313 -0.00238 -0.00068
Ti2 -0.00061 -0.00051 0.00017
Ti3 -0.00029 -0.00010 -0.00067
Ti4 -0.00051 0.00031 0.00041
Ti5 0.00122 0.00344 -0.00194
Ti6 -0.00076 -0.00016 0.00028
Ti7 0.00137 0.00095 -0.00193
Ti8 -0.00098 -0.00001 0.00005
Ti9 -0.00464 -0.00243 -0.00064
Ti10 0.00008 0.00006 0.00013
Ti11 -0.00110 0.00054 -0.00069
Ti12 0.00001 0.00003 0.00011

H2 moved by -0.00200 0.00000 0.01487; energy -58207.183907
H1 -0.00018 -0.00034 0.00047
H2 0.00731 -0.00002 -0.05510
H3 0.00019 0.00006 0.00100
H4 0.00342 -0.00124 0.00291
H5 -0.00019 0.00032 0.00043
H6 -0.00016 -0.00014 0.00285
H7 0.00039 -0.00037 -0.00162
H8 0.00025 -0.00056 -0.00052
H9 0.00020 0.00024 0.00082
H10 -0.00088 0.00013 0.00153
H11 0.00067 0.00007 0.00094
H12 -0.00014 0.00365 0.00333
H13 0.00020 -0.00022 0.00079
H14 -0.00009 0.00004 0.00019
H15 0.00079 0.00022 -0.00166
H16 -0.00023 0.00034 -0.00051
H17 -0.00058 0.00032 0.00039
H18 -0.00076 -0.00006 -0.00152
H19 0.00026 -0.00021 0.00105
H20 -0.00295 -0.00259 0.00331
H21 -0.00055 -0.00032 0.00037
H22 -0.00015 -0.00002 0.00268
H23 -0.00002 0.00023 -0.00150
H24 0.00074 0.00036 -0.00091
N1 0.00030 0.00637 0.00989
N2 -0.00003 0.00035 0.00018
N3 -0.00058 0.00037 0.00255
N4 0.00022 0.00011 0.00069
N5 0.00368 -0.00269 0.00780
N6 0.00017 0.00027 0.00010
N7 0.00042 -0.00074 0.00293
N8 0.00006 0.00033 0.00046
N9 -0.00516 -0.00260 0.01136
N10 0.00041 -0.00051 -0.00024
N11 -0.00004 -0.00067 0.00300
N12 0.00026 -0.00054 0.00070
Mg1 -0.00058 -0.00004 -0.00749
Mg2 -0.00644 0.00228 0.00971
Mg3 -0.00021 0.00005 0.00032
Mg4 0.00013 0.00073 -0.00352
Mg5 -0.00010 0.00017 -0.00281
Mg6 -0.00025 -0.00498 0.00925
Mg7 0.00007 -0.00002 0.00234
Mg8 0.00059 -0.00053 -0.00304
Mg9 0.00019 -0.00016 0.00079
Mg10 0.00263 0.00262 0.00925
Mg11 -0.00028 0.00004 0.00034
Mg12 -0.00041 -0.00010 -0.00214
Ti1 -0.00008 -0.00037 -0.00375
Ti2 -0.00041 -0.00030 -0.00013
Ti3 -0.00027 -0.00009 -0.00068
Ti4 -0.00038 0.00030 0.00123
Ti5 0.00170 -0.00048 -0.00520
Ti6 -0.00077 -0.00011 -0.00025
Ti7 0.00138 0.00095 -0.00198
Ti8 -0.00089 0.00005 0.00104
Ti9 -0.00172 -0.00055 -0.00251
Ti10 -0.00001 -0.00013 -0.00039
Ti11 -0.00112 0.00052 -0.00070
Ti12 0.00003 0.00020 0.00091

H2 moved by 0.00200 0.00000 -0.01487; energy -58207.183833
H1 -0.00019 -0.00034 0.00039
H2 -0.00726 0.00004 0.05997
H3 0.00060 0.00071 -0.00442
H4 -0.00298 0.00238 -0.00420
H5 -0.00018 0.00036 0.00043
H6 -0.00016 -0.00014 0.00261
H7 0.00040 -0.00039 -0.00178
H8 0.00025 -0.00054 -0.00074
H9 0.00022 0.00023 0.00077
H10 0.00057 0.00013 0.00392
H11 0.00090 -0.00050 -0.00440
H12 -0.00031 -0.00440 -0.00462
H13 0.00022 -0.00025 0.00080
H14 -0.00009 0.00004 -0.00012
H15 0.00078 0.00021 -0.00179
H16 -0.00021 0.00033 -0.00073
H17 -0.00057 0.00033 0.00036
H18 0.00059 -0.00001 0.00159
H19 -0.00031 -0.00028 -0.00420
H20 0.00450 0.00193 -0.00541
H21 -0.00060 -0.00034 0.00038
H22 -0.00015 -0.00002 0.00245
H23 -0.00002 0.00026 -0.00165
H24 0.00073 0.00035 -0.00114
N1 -0.00036 -0.00494 -0.00470
N2 -0.00003 0.00038 -0.00003
N3 -0.00061 0.00039 0.00170
N4 0.00014 -0.00063 -0.00065
N5 -0.00482 0.00191 -0.00356
N6 0.00019 0.00025 -0.00007
N7 0.00043 -0.00076 0.00207
N8 0.00073 0.00069 -0.00069
N9 0.00590 0.00404 -0.00627
N10 0.00038 -0.00051 0.00000
N11 -0.00003 -0.00068 0.00215
N12 -0.00032 -0.00019 -0.00055
Mg1 0.00002 -0.00004 0.00874
Mg2 0.00614 -0.00344 -0.01616
Mg3 -0.00020 0.00006 0.00084
Mg4 0.00013 0.00075 -0.00310
Mg5 -0.00031 -0.00028 0.00396
Mg6 0.00146 0.00564 -0.01485
Mg7 0.00007 -0.00002 0.00300
Mg8 0.00060 -0.00054 -0.00262
Mg9 -0.00005 0.00020 0.00451
Mg10 -0.00327 -0.00230 -0.01313
Mg11 -0.00028 0.00004 0.00086
Mg12 -0.00042 -0.00011 -0.00171
Ti1 -0.00048 0.00053 0.00242
Ti2 -0.00042 -0.00048 0.00078
Ti3 -0.00029 -0.00008 -0.00066
Ti4 -0.00046 0.00049 -0.00058
Ti5 0.00108 -0.00140 0.00136
Ti6 -0.00100 0.00002 0.00063
Ti7 0.00139 0.00093 -0.00187
Ti8 -0.00088 0.00004 -0.00067
Ti9 -0.00051 -0.00051 0.00120
Ti10 0.00025 -0.00008 0.00045
Ti11 -0.00110 0.00054 -0.00067
Ti12 0.00021 0.00001 -0.00086

H3 moved by 0.01299 -0.00750 0.00000; energy -58207.183788
H1 -0.00166 -0.00366 0.00475
H2 -0.00011 0.00037 0.00256
H3 -0.06288 0.02790 -0.00159
H4 -0.00072 -0.00290 -0.00319
H5 -0.00019 0.00034 0.00043
H6 -0.00012 -0.00013 0.00273
H7 0.00040 -0.00038 -0.00170
H8 0.00025 -0.00055 -0.00063
H9 0.00623 -0.00276 -0.00727
H10 0.00026 -0.00011 0.00302
H11 -0.00014 -0.00005 -0.00166
H12 0.00635 -0.00350 0.00410
H13 0.00021 -0.00024 0.00079
H14 -0.00010 0.00005 0.00006
H15 0.00078 0.00021 -0.00172
H16 -0.00023 0.00033 -0.00062
H17 0.00172 0.00372 0.00482
H18 -0.00034 -0.00032 -0.00003
H19 -0.00101 0.00048 -0.00175
H20 0.00337 0.00201 -0.00343
H21 -0.00057 -0.00033 0.00037
H22 -0.00014 -0.00007 0.00257
H23 -0.00002 0.00025 -0.00157
H24 0.00074 0.00036 -0.00102
N1 -0.00006 0.00069 0.00273
N2 -0.00016 0.00092 -0.00011
N3 -0.00048 0.00033 0.00230
N4 0.00018 -0.00026 0.00003
N5 -0.00062 -0.00036 0.00226
N6 -0.00045 0.00056 0.00092
N7 0.00104 -0.00082 0.00250
N8 0.00040 0.00051 -0.00011
N9 0.00048 0.00071 0.00266
N10 -0.00035 -0.00051 0.00008
N11 0.00037 -0.00137 0.00257
N12 -0.00004 -0.00037 0.00009
Mg1 0.00974 0.00459 0.00592
Mg2 0.00001 -0.00082 -0.00324
Mg3 -0.00020 0.00005 0.00057
Mg4 0.00014 0.00072 -0.00332
Mg5 0.01829 -0.01281 -0.00889
Mg6 0.00075 0.00047 -0.00351
Mg7 0.00007 -0.00001 0.00265
Mg8 0.00052 -0.00051 -0.00280
Mg9 0.00279 -0.00280 0.00576
Mg10 -0.00041 0.00025 -0.00188
Mg11 -0.00028 0.00004 0.00059
Mg12 -0.00040 -0.00008 -0.00194
Ti1 -0.00029 0.00008 -0.00074
Ti2 0.01588 -0.00916 0.00095
Ti3 0.00122 0.00133 -0.00093
Ti4 -0.00042 0.00039 0.00036
Ti5 0.00140 -0.00094 -0.00201
Ti6 0.00350 0.00186 0.00008
Ti7 -0.00099 0.00251 -0.00247
Ti8 -0.00088 0.00005 0.00022
Ti9 -0.00111 -0.00054 -0.00077
Ti10 -0.00009 -0.00463 -0.00030
Ti11 -0.00173 -0.00121 -0.00054
Ti12 0.00012 0.00011 0.00006

H3 moved by -0.01299 0.00750 0.00000; energy -58207.183780
H1 0.00136 0.00300 -0.00391
H2 -0.00020 -0.00032 0.00258
H3 0.06504 -0.02826 -0.00352
H4 0.00126 0.00398 0.00192
H5 -0.00019 0.00034 0.00043
H6 -0.00020 -0.00014 0.00274
H7 0.00039 -0.00038 -0.00171
H8 0.00025 -0.00055 -0.00064
H9 -0.00571 0.00319 0.00875
H10 -0.00057 0.00038 0.00245
H11 0.00175 -0.00039 -0.00178
H12 -0.00673 0.00281 -0.00526
H13 0.00021 -0.00024 0.00079
H14 -0.00007 0.00003 0.00001
H15 0.00078 0.00022 -0.00173
H16 -0.00022 0.00033 -0.00063
H17 -0.00286 -0.00316 -0.00411
H18 0.00017 0.00025 0.00011
H19 0.00096 -0.00099 -0.00142
H20 -0.00189 -0.00275 0.00139
H21 -0.00057 -0.00032 0.00037
H22 -0.00017 0.00002 0.00257
H23 -0.00002 0.00025 -0.00159
H24 0.00073 0.00036 -0.00103
N1 -0.00001 0.00066 0.00244
N2 0.00010 -0.00018 0.00027
N3 -0.00071 0.00043 0.00197
N4 0.00018 -0.00026 0.00001
N5 -0.00057 -0.00040 0.00200
N6 0.00081 -0.00004 -0.00084
N7 -0.00021 -0.00068 0.00252
N8 0.00041 0.00050 -0.00013
N9 0.00036 0.00079 0.00236
N10 0.00116 -0.00053 -0.00030
N11 -0.00045 0.00002 0.00260
N12 -0.00003 -0.00036 0.00006
Mg1 -0.01020 -0.00435 -0.00453
Mg2 0.00025 -0.00067 -0.00340
Mg3 -0.00021 0.00005 0.00058
Mg4 0.00012 0.00077 -0.00330
Mg5 -0.02034 0.01382 0.01109
Mg6 0.00044 0.00060 -0.00217
Mg7 0.00007 -0.00002 0.00268
Mg8 0.00067 -0.00056 -0.00286
Mg9 -0.00275 0.00275 -0.00028
Mg10 -0.00042 -0.00003 -0.00199
Mg11 -0.00028 0.00004 0.00060
Mg12 -0.00043 -0.00014 -0.00192
Ti1 -0.00028 0.00009 -0.00060
Ti2 -0.01672 0.00833 0.00023
Ti3 -0.00178 -0.00151 -0.00043
Ti4 -0.00042 0.00040 0.00030
Ti5 0.00137 -0.00095 -0.00184
Ti6 -0.00535 -0.00199 0.00024
Ti7 0.00377 -0.00063 -0.00143
Ti8 -0.00089 0.00005 0.00016
Ti9 -0.00111 -0.00052 -0.00061
Ti10 0.00033 0.00450 0.00030
Ti11 -0.00047 0.00228 -0.00084
Ti12 0.00012 0.00010 0.00000

H3 moved by 0.01299 0.00750 0.00000; energy -58207.183789
H1 -0.00171 0.00300 -0.00389
H2 0.00026 0.00027 0.00228
H3 -0.06430 -0.02834 -0.00359
H4 -0.00075 0.00397 0.00192
H5 -0.00019 0.00034 0.00043
H6 -0.00012 -0.00015 0.00273
H7 0.00039 -0.00038 -0.00170
H8 0.00025 -0.00055 -0.00064
H9 0.00250 -0.00324 -0.00368
H10 -0.00012 -0.00021 0.00274
H11 -0.00021 -0.00095 -0.00155
H12 0.00240 -0.00273 0.00180
H13 0.00021 -0.00024 0.00080
H14 -0.00008 0.00007 0.00003
H15 0.00078 0.00021 -0.00172
H16 -0.00022 0.00033 -0.00062
H17 0.00536 0.00329 0.00834
H18 -0.00034 0.00025 0.00010
H19 -0.00098 -0.00043 -0.00163
H20 0.00724 0.00278 -0.00566
H21 -0.00058 -0.00033 0.00037
H22 -0.00017 -0.00004 0.00255
H23 -0.00002 0.00025 -0.00157
H24 0.00074 0.00036 -0.00102
N1 -0.00006 0.00065 0.00245
N2 -0.00066 0.00007 -0.00075
N3 -0.00048 0.00042 0.00202
N4 0.00018 -0.00027 0.00001
N5 -0.00062 -0.00040 0.00198
N6 0.00003 -0.00031 0.00023
N7 0.00080 -0.00009 0.00248
N8 0.00040 0.00051 -0.00012
N9 0.00048 0.00079 0.00236
N10 -0.00035 -0.00055 -0.00031
N11 0.00058 -0.00065 0.00257
N12 -0.00004 -0.00036 0.00007
Mg1 0.01989 0.01386 0.01112
Mg2 0.00001 -0.00067 -0.00339
Mg3 -0.00020 0.00005 0.00059
Mg4 0.00006 0.00072 -0.00333
Mg5 0.00970 -0.00434 -0.00455
Mg6 0.00060 0.00039 -0.00289
Mg7 0.00007 -0.00001 0.00268
Mg8 0.00060 -0.00051 -0.00281
Mg9 0.00289 0.00274 -0.00028
Mg10 -0.00026 0.00017 -0.00126
Mg11 -0.00028 0.00004 0.00061
Mg12 -0.00040 -0.00015 -0.00191
Ti1 -0.00028 0.00010 -0.00059
Ti2 0.01591 0.00841 0.00021
Ti3 0.00127 -0.00148 -0.00046
Ti4 -0.00042 0.00039 0.00029
Ti5 0.00140 -0.00095 -0.00184
Ti6 -0.00109 0.00456 0.00046
Ti7 0.00078 0.00270 -0.00209
Ti8 -0.00089 0.00005 0.00015
Ti9 -0.00111 -0.00053 -0.00062
Ti10 0.00459 -0.00202 0.00003
Ti11 -0.00355 -0.00101 -0.00014
Ti12 0.00012 0.00011 -0.00001

H3 moved by -0.01299 -0.00750 0.00000; energy -58207.183777
H1 0.00126 -0.00366 0.00474
H2 -0.00057 -0.00023 0.00286
H3 0.06372 0.02798 -0.00152
H4 0.00123 -0.00289 -0.00319
H5 -0.00019 0.00034 0.00043
H6 -0.00020 -0.00013 0.00273
H7 0.00039 -0.00038 -0.00171
H8 0.00025 -0.00055 -0.00063
H9 -0.00208 0.00362 0.00523
H10 -0.00020 0.00048 0.00273
H11 0.00178 0.00051 -0.00189
H12 -0.00286 0.00203 -0.00303
H13 0.00021 -0.00024 0.00079
H14 -0.00010 0.00000 0.00003
H15 0.00078 0.00022 -0.00173
H16 -0.00022 0.00033 -0.00063
H17 -0.00660 -0.00269 -0.00770
H18 0.00017 -0.00032 -0.00003
H19 0.00090 -0.00007 -0.00153
H20 -0.00584 -0.00352 0.00369
H21 -0.00057 -0.00032 0.00037
H22 -0.00014 -0.00001 0.00258
H23 -0.00002 0.00025 -0.00158
H24 0.00073 0.00036 -0.00103
N1 -0.00001 0.00069 0.00272
N2 0.00059 0.00066 0.00095
N3 -0.00071 0.00034 0.00224
N4 0.00018 -0.00026 0.00003
N5 -0.00057 -0.00036 0.00229
N6 0.00032 0.00084 -0.00016
N7 0.00005 -0.00141 0.00253
N8 0.00040 0.00051 -0.00012
N9 0.00036 0.00071 0.00267
N10 0.00115 -0.00049 0.00010
N11 -0.00065 -0.00069 0.00258
N12 -0.00003 -0.00037 0.00008
Mg1 -0.01881 -0.01283 -0.00889
Mg2 0.00025 -0.00082 -0.00325
Mg3 -0.00021 0.00005 0.00057
Mg4 0.00020 0.00077 -0.00329
Mg5 -0.01021 0.00456 0.00590
Mg6 0.00059 0.00067 -0.00279
Mg7 0.00007 -0.00002 0.00266
Mg8 0.00059 -0.00056 -0.00285
Mg9 -0.00265 -0.00279 0.00575
Mg10 -0.00057 0.00004 -0.00262
Mg11 -0.00028 0.00004 0.00059
Mg12 -0.00043 -0.00007 -0.00195
Ti1 -0.00029 0.00008 -0.00075
Ti2 -0.01675 -0.00923 0.00095
Ti3 -0.00185 0.00129 -0.00089
Ti4 -0.00042 0.00039 0.00037
Ti5 0.00137 -0.00094 -0.00202
Ti6 -0.00068 -0.00457 -0.00015
Ti7 0.00197 -0.00080 -0.00177
Ti8 -0.00088 0.00005 0.00023
Ti9 -0.00111 -0.00054 -0.00076
Ti10 -0.00426 0.00178 -0.00005
Ti11 0.00133 0.00207 -0.00127
Ti12 0.00012 0.00011 0.00007

H3 moved by -0.00200 0.00000 0.01487; energy -58207.183525
H1 0.00005 -0.00238 0.00180
H2 -0.00051 -0.00022 0.00525
H3 0.01041 -0.00161 -0.10127
H4 0.00041 0.01145 0.00323
H5 -0.00019 0.00033 0.00042
H6 -0.00017 -0.00010 0.00280
H7 0.00040 -0.00038 -0.00169
H8 0.00025 -0.00056 -0.00057
H9 -0.00218 0.00168 0.00302
H10 0.00012 -0.00001 0.00537
H11 0.00109 -0.00011 -0.00595
H12 0.00861 -0.00490 0.00249
H13 0.00020 -0.00023 0.00078
H14 -0.00007 0.00003 0.00013
H15 0.00078 0.00021 -0.00171
H16 -0.00023 0.00034 -0.00056
H17 0.00059 0.00079 0.00069
H18 -0.00004 0.00042 0.00332
H19 -0.00003 -0.00022 -0.00578
H20 -0.00954 -0.00579 0.00321
H21 -0.00056 -0.00032 0.00036
H22 -0.00018 -0.00003 0.00264
H23 -0.00002 0.00025 -0.00157
H24 0.00074 0.00036 -0.00097
N1 -0.00002 0.00067 0.00705
N2 -0.00290 -0.00116 0.00180
N3 -0.00060 0.00047 0.00204
N4 0.00019 -0.00025 0.00046
N5 -0.00059 -0.00036 0.00660
N6 0.00314 -0.00115 0.00160
N7 0.00034 -0.00080 0.00299
N8 0.00039 0.00052 0.00018
N9 0.00039 0.00073 0.00716
N10 0.00058 0.00183 0.00160
N11 -0.00011 -0.00060 0.00306
N12 -0.00003 -0.00039 0.00051
Mg1 0.00178 0.00132 0.01330
Mg2 0.00015 -0.00070 -0.00869
Mg3 -0.00021 0.00005 0.00043
Mg4 0.00010 0.00071 -0.00344
Mg5 -0.00693 0.00415 0.01565
Mg6 0.00045 0.00052 -0.00819
Mg7 0.00007 -0.00002 0.00247
Mg8 0.00064 -0.00057 -0.00297
Mg9 -0.00036 -0.00011 0.01179
Mg10 -0.00029 0.00006 -0.00741
Mg11 -0.00028 0.00004 0.00044
Mg12 -0.00041 -0.00005 -0.00206
Ti1 -0.00023 0.00010 -0.00307
Ti2 -0.00294 -0.00455 0.04422
Ti3 -0.00051 -0.00093 -0.00097
Ti4 -0.00042 0.00034 0.00126
Ti5 0.00142 -0.00091 -0.00455
Ti6 -0.00123 -0.00043 0.00242
Ti7 0.00065 0.00112 -0.00188
Ti8 -0.00085 0.00008 0.00112
Ti9 -0.00119 -0.00058 -0.00309
Ti10 -0.00028 0.00048 0.00229
Ti11 0.00011 0.00123 -0.00071
Ti12 0.00009 0.00012 0.00096

H3 moved by 0.00200 0.00000 -0.01487; energy -58207.183553
H1 -0.00043 0.00155 -0.00081
H2 0.00019 0.00026 -0.00012
H3 -0.00916 0.00226 0.10219
H4 0.00010 -0.01027 -0.00451
H5 -0.00019 0.00036 0.00044
H6 -0.00015 -0.00017 0.00267
H7 0.00039 -0.00038 -0.00170
H8 0.00025 -0.00054 -0.00069
H9 0.00248 -0.00114 -0.00134
H10 -0.00043 0.00028 0.00009
H11 0.00047 -0.00031 0.00254
H12 -0.00900 0.00421 -0.00377
H13 0.00022 -0.00025 0.00081
H14 -0.00010 0.00005 -0.00006
H15 0.00078 0.00022 -0.00172
H16 -0.00022 0.00033 -0.00068
H17 -0.00158 -0.00006 0.00018
H18 -0.00013 -0.00049 -0.00327
H19 0.00000 -0.00026 0.00265
H20 0.01086 0.00501 -0.00523
H21 -0.00059 -0.00033 0.00038
H22 -0.00013 -0.00002 0.00249
H23 -0.00002 0.00025 -0.00158
H24 0.00073 0.00035 -0.00109
N1 -0.00005 0.00067 -0.00191
N2 0.00289 0.00192 -0.00163
N3 -0.00059 0.00029 0.00222
N4 0.00017 -0.00027 -0.00041
N5 -0.00060 -0.00040 -0.00236
N6 -0.00286 0.00171 -0.00153
N7 0.00050 -0.00071 0.00204
N8 0.00042 0.00049 -0.00040
N9 0.00045 0.00078 -0.00216
N10 0.00023 -0.00290 -0.00182
N11 0.00004 -0.00075 0.00211
N12 -0.00004 -0.00034 -0.00035
Mg1 -0.00228 -0.00138 -0.01216
Mg2 0.00011 -0.00079 0.00208
Mg3 -0.00020 0.00005 0.00073
Mg4 0.00016 0.00078 -0.00318
Mg5 0.00610 -0.00399 -0.01447
Mg6 0.00074 0.00054 0.00255
Mg7 0.00007 -0.00001 0.00285
Mg8 0.00056 -0.00050 -0.00270
Mg9 0.00049 -0.00034 -0.00617
Mg10 -0.00054 0.00015 0.00357
Mg11 -0.00028 0.00004 0.00075
Mg12 -0.00042 -0.00016 -0.00180
Ti1 -0.00034 0.00008 0.00174
Ti2 0.00208 0.00405 -0.04862
Ti3 -0.00006 0.00075 -0.00036
Ti4 -0.00041 0.00044 -0.00062
Ti5 0.00135 -0.00098 0.00070
Ti6 -0.00053 0.00034 -0.00198
Ti7 0.00211 0.00077 -0.00199
Ti8 -0.00092 0.00002 -0.00075
Ti9 -0.00103 -0.00048 0.00172
Ti10 0.00052 -0.00071 -0.00218
Ti11 -0.00232 -0.00017 -0.00067
Ti12 0.00015 0.00009 -0.00092

H4 moved by 0.01299 -0.00750 0.00000; energy -58207.183749
H1 0.00063 -0.00076 0.00032
H2 0.00242 -0.00137 0.00664
H3 -0.00061 -0.00303 -0.00717
H4 -0.06165 0.04198 0.00314
H5 -0.00019 0.00034 0.00043
H6 -0.00016 -0.00013 0.00273
H7 0.00040 -0.00038 -0.00171
H8 0.00025 -0.00055 -0.00064
H9 0.00084 0.00062 0.00085
H10 0.00102 0.00147 0.00070
H11 0.00301 0.00216 -0.00672
H12 0.00356 -0.00295 -0.00048
H13 0.00021 -0.00024 0.00079
H14 -0.00009 0.00003 0.00003
H15 0.00079 0.00022 -0.00173
H16 -0.00022 0.00033 -0.00063
H17 -0.00056 -0.00043 0.00047
H18 -0.00090 -0.00228 -0.00296
H19 0.00634 -0.00370 0.00916
H20 0.00400 -0.00078 -0.00109
H21 -0.00057 -0.00032 0.00037
H22 -0.00015 -0.00002 0.00256
H23 -0.00002 0.00024 -0.00159
H24 0.00073 0.00036 -0.00103
N1 -0.00002 0.00126 0.00220
N2 0.00005 0.00036 0.00028
N3 -0.00059 0.00040 0.00211
N4 0.00017 -0.00020 -0.00001
N5 -0.00004 -0.00066 0.00240
N6 0.00020 0.00025 -0.00001
N7 0.00041 -0.00077 0.00247
N8 0.00036 0.00048 -0.00014
N9 -0.00004 0.00041 0.00209
N10 0.00047 -0.00052 -0.00007
N11 -0.00008 -0.00066 0.00261
N12 0.00000 -0.00039 0.00005
Mg1 0.02064 -0.00992 -0.01278
Mg2 0.00192 -0.00194 -0.00301
Mg3 -0.00020 0.00005 0.00059
Mg4 0.00013 0.00075 -0.00330
Mg5 0.01353 -0.00090 0.00730
Mg6 0.00112 0.00260 -0.00258
Mg7 0.00007 -0.00002 0.00268
Mg8 0.00060 -0.00054 -0.00282
Mg9 0.00558 -0.01811 0.00636
Mg10 -0.00216 -0.00102 -0.00185
Mg11 -0.00028 0.00004 0.00061
Mg12 -0.00041 -0.00011 -0.00192
Ti1 -0.00028 0.00027 -0.00061
Ti2 -0.00013 -0.00114 0.00162
Ti3 -0.00055 0.00004 -0.00068
Ti4 -0.00041 0.00039 0.00030
Ti5 0.00123 -0.00108 -0.00184
Ti6 -0.00019 0.00011 0.00139
Ti7 0.00154 0.00091 -0.00194
Ti8 -0.00088 0.00003 0.00017
Ti9 -0.00090 -0.00064 -0.00054
Ti10 0.00103 -0.00111 -0.00313
Ti11 -0.00104 0.00045 -0.00072
Ti12 0.00013 0.00011 0.00001

H4 moved by -0.01299 0.00750 0.00000; energy -58207.183760
H1 -0.00101 0.00008 0.00054
H2 -0.00272 0.00142 -0.00147
H3 0.00137 0.00384 0.00378
H4 0.06037 -0.04020 -0.00269
H5 -0.00019 0.00034 0.00043
H6 -0.00015 -0.00014 0.00274
H7 0.00039 -0.00038 -0.00170
H8 0.00025 -0.00055 -0.00063
H9 -0.00042 -0.00014 0.00074
H10 -0.00131 -0.00121 0.00477
H11 -0.00152 -0.00261 0.00333
H12 -0.00403 0.00221 -0.00078
H13 0.00021 -0.00024 0.00079
H14 -0.00009 0.00004 0.00004
H15 0.00078 0.00021 -0.00172
H16 -0.00022 0.00033 -0.00062
H17 -0.00059 0.00108 0.00028
H18 0.00076 0.00218 0.00303
H19 -0.00640 0.00323 -0.01246
H20 -0.00247 0.00011 -0.00097
H21 -0.00057 -0.00032 0.00037
H22 -0.00016 -0.00002 0.00257
H23 -0.00002 0.00025 -0.00158
H24 0.00074 0.00036 -0.00102
N1 -0.00005 0.00009 0.00297
N2 -0.00012 0.00038 -0.00013
N3 -0.00060 0.00036 0.00215
N4 0.00019 -0.00032 0.00003
N5 -0.00114 -0.00010 0.00187
N6 0.00015 0.00026 0.00005
N7 0.00043 -0.00073 0.00255
N8 0.00045 0.00054 -0.00011
N9 0.00088 0.00110 0.00293
N10 0.00035 -0.00049 -0.00017
N11 0.00001 -0.00069 0.00256
N12 -0.00007 -0.00035 0.00009
Mg1 -0.01931 0.00888 0.01263
Mg2 -0.00166 0.00045 -0.00362
Mg3 -0.00021 0.00005 0.00056
Mg4 0.00013 0.00074 -0.00333
Mg5 -0.01425 0.00043 -0.00638
Mg6 0.00008 -0.00152 -0.00310
Mg7 0.00007 -0.00001 0.00265
Mg8 0.00060 -0.00053 -0.00285
Mg9 -0.00515 0.01877 -0.00113
Mg10 0.00133 0.00123 -0.00202
Mg11 -0.00028 0.00004 0.00058
Mg12 -0.00042 -0.00011 -0.00194
Ti1 -0.00029 -0.00010 -0.00073
Ti2 -0.00073 0.00036 -0.00096
Ti3 -0.00002 -0.00022 -0.00066
Ti4 -0.00043 0.00039 0.00037
Ti5 0.00154 -0.00081 -0.00201
Ti6 -0.00160 -0.00019 -0.00103
Ti7 0.00123 0.00098 -0.00191
Ti8 -0.00089 0.00006 0.00023
Ti9 -0.00132 -0.00042 -0.00084
Ti10 -0.00080 0.00090 0.00322
Ti11 -0.00118 0.00062 -0.00066
Ti12 0.00012 0.00011 0.00007

H4 moved by 0.01299 0.00750 0.00000; energy -58207.183766
H1 0.00064 0.00007 0.00054
H2 0.00100 -0.00132 0.00460
H3 -0.00058 0.00384 0.00378
H4 -0.05987 -0.04021 -0.00269
H5 -0.00019 0.00034 0.00043
H6 -0.00016 -0.00014 0.00274
H7 0.00040 -0.00038 -0.00170
H8 0.00025 -0.00055 -0.00063
H9 0.00023 0.00099 0.00071
H10 0.00241 0.00153 -0.00130
H11 0.00716 0.00326 -0.01260
H12 0.00299 0.00013 -0.00057
H13 0.00021 -0.00024 0.00079
H14 -0.00008 0.00004 0.00004
H15 0.00078 0.00021 -0.00172
H16 -0.00022 0.00033 -0.00062
H17 0.00006 -0.00006 0.00032
H18 -0.00093 0.00218 0.00303
H19 0.00228 -0.00264 0.00347
H20 0.00454 0.00219 -0.00118
H21 -0.00057 -0.00033 0.00037
H22 -0.00016 -0.00002 0.00257
H23 -0.00002 0.00025 -0.00158
H24 0.00074 0.00036 -0.00102
N1 0.00051 0.00096 0.00232
N2 0.00000 0.00036 0.00010
N3 -0.00058 0.00037 0.00215
N4 0.00013 -0.00024 0.00003
N5 -0.00058 -0.00096 0.00251
N6 0.00027 0.00026 -0.00019
N7 0.00038 -0.00077 0.00248
N8 0.00040 0.00045 -0.00011
N9 -0.00004 0.00110 0.00294
N10 0.00047 -0.00050 -0.00017
N11 -0.00005 -0.00065 0.00262
N12 0.00000 -0.00034 0.00009
Mg1 0.01376 0.00044 -0.00636
Mg2 0.00192 0.00045 -0.00362
Mg3 -0.00020 0.00005 0.00056
Mg4 0.00013 0.00075 -0.00333
Mg5 0.01883 0.00888 0.01262
Mg6 -0.00115 0.00166 -0.00293
Mg7 0.00007 -0.00002 0.00265
Mg8 0.00059 -0.00054 -0.00285
Mg9 0.00530 0.01877 -0.00113
Mg10 0.00011 -0.00195 -0.00219
Mg11 -0.00028 0.00004 0.00058
Mg12 -0.00041 -0.00011 -0.00194
Ti1 -0.00008 0.00019 -0.00082
Ti2 -0.00012 0.00038 -0.00096
Ti3 -0.00054 -0.00021 -0.00066
Ti4 -0.00041 0.00039 0.00037
Ti5 0.00124 -0.00082 -0.00201
Ti6 0.00002 0.00098 0.00338
Ti7 0.00145 0.00102 -0.00190
Ti8 -0.00088 0.00005 0.00023
Ti9 -0.00110 -0.00072 -0.00075
Ti10 0.00083 -0.00023 -0.00119
Ti11 -0.00095 0.00057 -0.00067
Ti12 0.00013 0.00011 0.00008

H4 moved by -0.01299 -0.00750 0.00000; energy -58207.183742
H1 -0.00101 -0.00076 0.00032
H2 -0.00134 0.00136 0.00053
H3 0.00140 -0.00303 -0.00717
H4 0.06216 0.04199 0.00314
H5 -0.00019 0.00034 0.00043
H6 -0.00015 -0.00013 0.00273
H7 0.00039 -0.00038 -0.00171
H8 0.00025 -0.00055 -0.00064
H9 0.00020 -0.00051 0.00089
H10 -0.00273 -0.00126 0.00681
H11 -0.00557 -0.00367 0.00902
H12 -0.00348 -0.00076 -0.00069
H13 0.00022 -0.00024 0.00079
H14 -0.00009 0.00004 0.00003
H15 0.00078 0.00022 -0.00173
H16 -0.00022 0.00033 -0.00063
H17 -0.00120 0.00071 0.00043
H18 0.00073 -0.00228 -0.00296
H19 -0.00225 0.00213 -0.00658
H20 -0.00305 -0.00297 -0.00089
H21 -0.00057 -0.00032 0.00037
H22 -0.00015 -0.00003 0.00256
H23 -0.00002 0.00025 -0.00159
H24 0.00074 0.00036 -0.00103
N1 -0.00058 0.00038 0.00285
N2 -0.00006 0.00037 0.00004
N3 -0.00060 0.00040 0.00211
N4 0.00023 -0.00028 -0.00001
N5 -0.00060 0.00020 0.00175
N6 0.00009 0.00026 0.00023
N7 0.00046 -0.00074 0.00253
N8 0.00040 0.00056 -0.00014
N9 0.00089 0.00040 0.00208
N10 0.00034 -0.00051 -0.00007
N11 -0.00002 -0.00069 0.00254
N12 -0.00007 -0.00039 0.00005
Mg1 -0.01401 -0.00090 0.00731
Mg2 -0.00166 -0.00194 -0.00301
Mg3 -0.00021 0.00005 0.00059
Mg4 0.00013 0.00074 -0.00330
Mg5 -0.02113 -0.00993 -0.01280
Mg6 0.00234 -0.00059 -0.00275
Mg7 0.00007 -0.00001 0.00268
Mg8 0.00060 -0.00053 -0.00282
Mg9 -0.00545 -0.01811 0.00636
Mg10 -0.00094 0.00217 -0.00168
Mg11 -0.00028 0.00004 0.00061
Mg12 -0.00042 -0.00011 -0.00192
Ti1 -0.00050 -0.00002 -0.00052
Ti2 -0.00070 -0.00115 0.00161
Ti3 -0.00003 0.00004 -0.00068
Ti4 -0.00043 0.00040 0.00031
Ti5 0.00153 -0.00107 -0.00184
Ti6 -0.00179 -0.00106 -0.00297
Ti7 0.00132 0.00087 -0.00195
Ti8 -0.00089 0.00004 0.00017
Ti9 -0.00112 -0.00034 -0.00063
Ti10 -0.00057 0.00003 0.00124
Ti11 -0.00126 0.00049 -0.00071
Ti12 0.00011 0.00010 0.00001

H4 moved by -0.00200 0.00000 0.01487; energy -58207.183900
H1 -0.00031 -0.00053 -0.00013
H2 0.00259 -0.00140 0.00607
H3 0.00054 0.00541 0.00216
H4 0.00937 -0.00489 -0.05266
H5 -0.00018 0.00033 0.00042
H6 -0.00016 -0.00014 0.00284
H7 0.00039 -0.00037 -0.00163
H8 0.00025 -0.00056 -0.00052
H9 0.00007 0.00006 0.00131
H10 -0.00349 -0.00171 0.00718
H11 -0.00382 -0.00304 0.00314
H12 -0.00063 -0.00023 -0.00178
H13 0.00020 -0.00023 0.00079
H14 -0.00009 0.00004 0.00018
H15 0.00078 0.00021 -0.00165
H16 -0.00023 0.00034 -0.00051
H17 -0.00054 0.00033 0.00089
H18 0.00004 0.00472 0.00489
H19 0.00328 -0.00218 0.00089
H20 0.00006 -0.00057 -0.00215
H21 -0.00057 -0.00032 0.00037
H22 -0.00016 -0.00002 0.00267
H23 -0.00001 0.00024 -0.00150
H24 0.00074 0.00036 -0.00091
N1 -0.00025 0.00047 0.00721
N2 0.00012 0.00025 0.00011
N3 -0.00059 0.00037 0.00252
N4 0.00020 -0.00026 0.00050
N5 -0.00046 -0.00043 0.00665
N6 0.00001 0.00017 0.00009
N7 0.00042 -0.00074 0.00290
N8 0.00038 0.00053 0.00022
N9 0.00048 0.00104 0.00708
N10 0.00040 -0.00035 -0.00024
N11 -0.00003 -0.00068 0.00297
N12 -0.00004 -0.00038 0.00051
Mg1 -0.01203 0.00566 0.01531
Mg2 -0.00015 -0.00048 -0.01029
Mg3 -0.00021 0.00005 0.00033
Mg4 0.00012 0.00074 -0.00351
Mg5 0.00660 0.00445 0.01241
Mg6 0.00036 0.00012 -0.00688
Mg7 0.00007 -0.00002 0.00235
Mg8 0.00060 -0.00053 -0.00303
Mg9 -0.00076 -0.00613 0.01112
Mg10 0.00001 0.00019 -0.00594
Mg11 -0.00028 0.00004 0.00035
Mg12 -0.00041 -0.00011 -0.00213
Ti1 -0.00021 0.00015 -0.00310
Ti2 -0.00046 0.00106 0.00009
Ti3 -0.00024 -0.00009 -0.00065
Ti4 -0.00042 0.00033 0.00123
Ti5 0.00145 -0.00105 -0.00458
Ti6 -0.00203 -0.00078 -0.00044
Ti7 0.00136 0.00094 -0.00200
Ti8 -0.00084 0.00009 0.00108
Ti9 -0.00125 -0.00049 -0.00313
Ti10 0.00102 -0.00068 0.00007
Ti11 -0.00112 0.00054 -0.00072
Ti12 0.00008 0.00012 0.00093

H4 moved by 0.00200 0.00000 -0.01487; energy -58207.183918
H1 -0.00005 -0.00015 0.00095
H2 -0.00286 0.00142 -0.00092
H3 0.00024 -0.00471 -0.00556
H4 -0.00937 0.00662 0.05128
H5 -0.00019 0.00036 0.00044
H6 -0.00016 -0.00014 0.00262
H7 0.00040 -0.00039 -0.00176
H8 0.00025 -0.00054 -0.00074
H9 0.00034 0.00041 0.00028
H10 0.00312 0.00195 -0.00168
H11 0.00544 0.00264 -0.00661
H12 0.00018 -0.00044 0.00056
H13 0.00022 -0.00024 0.00080
H14 -0.00009 0.00004 -0.00012
H15 0.00079 0.00022 -0.00178
H16 -0.00022 0.00033 -0.00073
H17 -0.00061 0.00033 -0.00014
H18 -0.00021 -0.00472 -0.00480
H19 -0.00333 0.00169 -0.00399
H20 0.00141 -0.00013 0.00012
H21 -0.00058 -0.00034 0.00038
H22 -0.00015 -0.00002 0.00245
H23 -0.00003 0.00025 -0.00163
H24 0.00073 0.00035 -0.00113
N1 0.00017 0.00087 -0.00205
N2 -0.00018 0.00047 0.00005
N3 -0.00060 0.00039 0.00172
N4 0.00016 -0.00026 -0.00044
N5 -0.00072 -0.00033 -0.00241
N6 0.00036 0.00036 -0.00004
N7 0.00042 -0.00076 0.00209
N8 0.00042 0.00049 -0.00044
N9 0.00036 0.00047 -0.00208
N10 0.00040 -0.00068 0.00002
N11 -0.00004 -0.00067 0.00218
N12 -0.00003 -0.00035 -0.00034
Mg1 0.01216 -0.00613 -0.01425
Mg2 0.00040 -0.00100 0.00365
Mg3 -0.00020 0.00005 0.00083
Mg4 0.00014 0.00075 -0.00311
Mg5 -0.00720 -0.00466 -0.01116
Mg6 0.00082 0.00094 0.00123
Mg7 0.00007 -0.00002 0.00299
Mg8 0.00060 -0.00054 -0.00263
Mg9 0.00089 0.00598 -0.00560
Mg10 -0.00083 0.00003 0.00209
Mg11 -0.00028 0.00004 0.00085
Mg12 -0.00042 -0.00011 -0.00172
Ti1 -0.00035 0.00002 0.00176
Ti2 -0.00038 -0.00186 0.00051
Ti3 -0.00032 -0.00008 -0.00069
Ti4 -0.00042 0.00045 -0.00059
Ti5 0.00132 -0.00084 0.00072
Ti6 0.00029 0.00070 0.00076
Ti7 0.00141 0.00095 -0.00186
Ti8 -0.00093 0.00000 -0.00072
Ti9 -0.00097 -0.00058 0.00175
Ti10 -0.00079 0.00047 -0.00007
Ti11 -0.00110 0.00053 -0.00066
Ti12 0.00017 0.00009 -0.00089

H6 moved by 0.01299 -0.00750 0.00000; energy -58207.183886
H1 -0.00027 -0.00031 0.00043
H2 -0.00016 0.00002 0.00257
H3 0.00044 0.00039 -0.00172
H4 0.00025 0.00055 -0.00064
H5 -0.00017 0.00031 0.00052
H6 -0.04852 0.02785 0.00208
H7 0.00045 -0.00001 -0.00153
H8 0.00291 -0.00179 -0.00411
H9 0.00018 0.00017 0.00078
H10 -0.00016 0.00014 0.00273
H11 0.00079 -0.00026 -0.00173
H12 -0.00022 -0.00034 -0.00062
H13 0.00025 -0.00028 0.00075
H14 0.00433 -0.00239 0.00004
H15 0.00122 0.00001 -0.00210
H16 0.00063 0.00167 0.00101
H17 -0.00055 0.00038 0.00037
H18 -0.00009 -0.00004 0.00003
H19 -0.00004 -0.00024 -0.00156
H20 0.00074 -0.00036 -0.00103
H21 -0.00053 -0.00034 0.00032
H22 0.00457 -0.00270 0.00257
H23 -0.00028 0.00000 -0.00139
H24 0.00026 -0.00118 0.00080
N1 -0.00004 0.00067 0.00258
N2 0.00011 0.00025 -0.00029
N3 -0.00256 -0.00318 0.00914
N4 0.00021 -0.00028 0.00001
N5 -0.00060 -0.00038 0.00213
N6 0.00015 0.00043 0.00017
N7 0.00252 0.00263 0.00885
N8 0.00041 0.00054 -0.00013
N9 0.00042 0.00075 0.00251
N10 0.00027 -0.00064 0.00005
N11 0.00603 -0.00430 -0.01072
N12 -0.00006 -0.00038 0.00007
Mg1 -0.00029 -0.00003 0.00058
Mg2 0.00013 -0.00074 -0.00332
Mg3 0.00176 -0.00108 0.00056
Mg4 0.01278 -0.00646 0.00484
Mg5 -0.00021 -0.00006 0.00057
Mg6 0.00059 0.00053 -0.00283
Mg7 -0.00001 0.00158 0.00268
Mg8 0.00974 -0.00293 -0.00656
Mg9 0.00008 0.00002 0.00267
Mg10 -0.00041 0.00011 -0.00193
Mg11 -0.00180 -0.00100 0.00060
Mg12 0.00629 -0.00684 -0.00574
Ti1 -0.00030 0.00009 -0.00067
Ti2 -0.00025 -0.00043 0.00026
Ti3 0.00319 -0.00218 -0.00064
Ti4 -0.00038 0.00056 0.00026
Ti5 0.00139 -0.00096 -0.00192
Ti6 -0.00074 -0.00010 0.00015
Ti7 -0.00225 -0.00137 -0.00200
Ti8 -0.00069 -0.00007 0.00038
Ti9 -0.00109 -0.00053 -0.00069
Ti10 0.00024 -0.00017 0.00016
Ti11 -0.00064 0.00470 -0.00062
Ti12 0.00000 -0.00001 -0.00005

H6 moved by -0.01299 0.00750 0.00000; energy -58207.183896
H1 -0.00011 -0.00038 0.00043
H2 -0.00015 0.00002 0.00257
H3 0.00035 0.00037 -0.00169
H4 0.00026 0.00055 -0.00064
H5 -0.00020 0.00037 0.00034
H6 0.04688 -0.02744 0.00203
H7 0.00034 -0.00075 -0.00189
H8 -0.00240 0.00069 0.00280
H9 0.00024 0.00031 0.00080
H10 -0.00016 0.00014 0.00273
H11 0.00077 -0.00017 -0.00171
H12 -0.00022 -0.00033 -0.00063
H13 0.00017 -0.00019 0.00084
H14 -0.00455 0.00239 0.00003
H15 0.00035 0.00042 -0.00136
H16 -0.00105 -0.00101 -0.00226
H17 -0.00060 0.00026 0.00037
H18 -0.00009 -0.00004 0.00003
H19 0.00000 -0.00026 -0.00161
H20 0.00073 -0.00036 -0.00103
H21 -0.00061 -0.00031 0.00042
H22 -0.00483 0.00273 0.00257
H23 0.00023 0.00049 -0.00178
H24 0.00123 0.00188 -0.00285
N1 -0.00003 0.00067 0.00258
N2 -0.00018 0.00048 0.00043
N3 0.00134 0.00400 -0.00492
N4 0.00015 -0.00024 0.00001
N5 -0.00059 -0.00038 0.00213
N6 0.00020 0.00008 -0.00015
N7 -0.00176 -0.00415 -0.00389
N8 0.00040 0.00048 -0.00013
N9 0.00042 0.00075 0.00251
N10 0.00054 -0.00037 -0.00030
N11 -0.00610 0.00295 0.01602
N12 -0.00001 -0.00035 0.00007
Mg1 -0.00027 -0.00005 0.00060
Mg2 0.00013 -0.00074 -0.00332
Mg3 -0.00217 0.00117 0.00057
Mg4 -0.01105 0.00712 -0.01046
Mg5 -0.00020 -0.00004 0.00057
Mg6 0.00060 0.00053 -0.00284
Mg7 0.00016 -0.00160 0.00268
Mg8 -0.00878 0.00160 0.00103
Mg9 0.00006 0.00001 0.00266
Mg10 -0.00041 0.00011 -0.00193
Mg11 0.00123 0.00107 0.00060
Mg12 -0.00700 0.00700 0.00203
Ti1 -0.00028 0.00008 -0.00067
Ti2 -0.00059 -0.00036 0.00042
Ti3 -0.00378 0.00202 -0.00069
Ti4 -0.00045 0.00023 0.00043
Ti5 0.00138 -0.00093 -0.00193
Ti6 -0.00103 0.00001 0.00025
Ti7 0.00504 0.00328 -0.00183
Ti8 -0.00108 0.00016 0.00003
Ti9 -0.00112 -0.00054 -0.00069
Ti10 0.00000 -0.00004 -0.00008
Ti11 -0.00158 -0.00366 -0.00075
Ti12 0.00024 0.00022 0.00014

H6 moved by 0.01299 0.00750 0.00000; energy -58207.183892
H1 -0.00026 -0.00038 0.00043
H2 -0.00016 0.00002 0.00257
H3 0.00044 0.00037 -0.00169
H4 0.00025 0.00055 -0.00063
H5 -0.00015 0.00037 0.00048
H6 -0.04722 -0.02737 0.00203
H7 0.00079 -0.00011 -0.00134
H8 0.00132 -0.00174 -0.00246
H9 0.00024 0.00017 0.00079
H10 -0.00016 0.00014 0.00273
H11 0.00076 -0.00022 -0.00175
H12 -0.00022 -0.00033 -0.00062
H13 0.00025 -0.00024 0.00070
H14 0.00418 0.00273 0.00003
H15 0.00087 -0.00013 -0.00192
H16 0.00218 0.00201 0.00281
H17 -0.00060 0.00039 0.00038
H18 -0.00009 -0.00004 0.00003
H19 -0.00001 -0.00020 -0.00157
H20 0.00073 -0.00035 -0.00103
H21 -0.00052 -0.00031 0.00041
H22 0.00456 0.00264 0.00257
H23 -0.00031 0.00048 -0.00176
H24 -0.00002 0.00174 -0.00266
N1 -0.00004 0.00067 0.00258
N2 -0.00002 0.00016 -0.00011
N3 -0.00246 0.00399 -0.00429
N4 0.00021 -0.00025 0.00001
N5 -0.00060 -0.00038 0.00213
N6 0.00033 0.00036 0.00037
N7 0.00654 0.00276 0.01595
N8 0.00038 0.00053 -0.00012
N9 0.00042 0.00075 0.00250
N10 0.00027 -0.00041 -0.00028
N11 0.00213 -0.00413 -0.00444
N12 -0.00004 -0.00040 0.00007
Mg1 -0.00028 -0.00003 0.00059
Mg2 0.00013 -0.00074 -0.00331
Mg3 0.00175 0.00119 0.00057
Mg4 0.00948 0.00296 0.00058
Mg5 -0.00022 -0.00006 0.00058
Mg6 0.00059 0.00053 -0.00283
Mg7 -0.00135 0.00070 0.00269
Mg8 0.01172 0.00593 -0.00998
Mg9 0.00008 0.00001 0.00266
Mg10 -0.00041 0.00011 -0.00193
Mg11 -0.00014 -0.00179 0.00060
Mg12 0.00610 0.00706 0.00198
Ti1 -0.00028 0.00010 -0.00067
Ti2 -0.00024 -0.00032 0.00041
Ti3 0.00333 0.00182 -0.00069
Ti4 -0.00022 0.00051 0.00016
Ti5 0.00138 -0.00095 -0.00192
Ti6 -0.00077 0.00001 0.00008
Ti7 0.00161 -0.00344 -0.00198
Ti8 -0.00085 -0.00012 0.00029
Ti9 -0.00109 -0.00054 -0.00069
Ti10 0.00023 -0.00003 0.00010
Ti11 -0.00448 0.00300 -0.00060
Ti12 -0.00001 0.00022 0.00012

H6 moved by -0.01299 -0.00750 0.00000; energy -58207.183890
H1 -0.00011 -0.00031 0.00043
H2 -0.00015 0.00002 0.00257
H3 0.00035 0.00039 -0.00172
H4 0.00026 0.00055 -0.00064
H5 -0.00022 0.00032 0.00038
H6 0.04816 0.02790 0.00209
H7 0.00000 -0.00066 -0.00208
H8 -0.00084 0.00063 0.00118
H9 0.00018 0.00030 0.00080
H10 -0.00016 0.00014 0.00274
H11 0.00081 -0.00021 -0.00170
H12 -0.00022 -0.00033 -0.00063
H13 0.00018 -0.00024 0.00088
H14 -0.00440 -0.00259 0.00004
H15 0.00070 0.00056 -0.00153
H16 -0.00263 -0.00135 -0.00410
H17 -0.00055 0.00026 0.00036
H18 -0.00009 -0.00004 0.00003
H19 -0.00003 -0.00029 -0.00160
H20 0.00074 -0.00036 -0.00103
H21 -0.00063 -0.00034 0.00033
H22 -0.00483 -0.00277 0.00257
H23 0.00027 0.00001 -0.00141
H24 0.00147 -0.00105 0.00061
N1 -0.00003 0.00067 0.00258
N2 -0.00004 0.00056 0.00025
N3 0.00131 -0.00316 0.00850
N4 0.00015 -0.00027 0.00001
N5 -0.00059 -0.00038 0.00213
N6 0.00003 0.00016 -0.00034
N7 -0.00570 -0.00427 -0.01080
N8 0.00043 0.00049 -0.00012
N9 0.00042 0.00075 0.00251
N10 0.00053 -0.00060 0.00003
N11 -0.00212 0.00278 0.00956
N12 -0.00003 -0.00033 0.00007
Mg1 -0.00028 -0.00006 0.00059
Mg2 0.00013 -0.00074 -0.00332
Mg3 -0.00216 -0.00109 0.00056
Mg4 -0.00896 -0.00176 -0.00706
Mg5 -0.00019 -0.00004 0.00057
Mg6 0.00060 0.00053 -0.00283
Mg7 0.00149 -0.00074 0.00268
Mg8 -0.01197 -0.00786 0.00533
Mg9 0.00006 0.00002 0.00267
Mg10 -0.00042 0.00011 -0.00193
Mg11 -0.00042 0.00188 0.00060
Mg12 -0.00705 -0.00694 -0.00571
Ti1 -0.00029 0.00007 -0.00067
Ti2 -0.00059 -0.00047 0.00026
Ti3 -0.00389 -0.00198 -0.00064
Ti4 -0.00062 0.00028 0.00051
Ti5 0.00140 -0.00094 -0.00193
Ti6 -0.00100 -0.00011 0.00031
Ti7 0.00117 0.00530 -0.00185
Ti8 -0.00092 0.00021 0.00011
Ti9 -0.00112 -0.00053 -0.00069
Ti10 0.00001 -0.00018 -0.00002
Ti11 0.00224 -0.00192 -0.00076
Ti12 0.00025 0.00000 -0.00004

H6 moved by -0.00200 0.00000 0.01487; energy -58207.183909
H1 -0.00017 -0.00033 0.00042
H2 -0.00015 0.00002 0.00268
H3 0.00039 0.00038 -0.00163
H4 0.00025 0.00056 -0.00052
H5 -0.00020 0.00034 0.00044
H6 0.00735 -0.00019 -0.05494
H7 0.00052 -0.00015 0.00092
H8 -0.00348 0.00161 0.00371
H9 0.00020 0.00024 0.00079
H10 -0.00016 0.00014 0.00285
H11 0.00077 -0.00021 -0.00164
H12 -0.00023 -0.00034 -0.00051
H13 0.00021 -0.00023 0.00083
H14 -0.00076 0.00002 -0.00152
H15 0.00042 0.00026 0.00098
H16 0.00297 0.00210 0.00294
H17 -0.00057 0.00031 0.00037
H18 -0.00009 -0.00004 0.00019
H19 -0.00001 -0.00025 -0.00150
H20 0.00074 -0.00036 -0.00091
H21 -0.00058 -0.00034 0.00040
H22 -0.00088 -0.00003 0.00136
H23 0.00018 -0.00004 0.00109
H24 0.00084 -0.00362 0.00291
N1 -0.00004 0.00068 0.00300
N2 -0.00036 0.00059 0.00079
N3 -0.00033 -0.00529 0.00938
N4 0.00017 -0.00027 0.00013
N5 -0.00059 -0.00037 0.00255
N6 0.00050 0.00041 0.00065
N7 0.00471 0.00154 0.00823
N8 0.00041 0.00050 -0.00024
N9 0.00042 0.00074 0.00293
N10 0.00040 -0.00086 0.00042
N11 -0.00558 0.00276 0.01143
N12 -0.00003 -0.00035 0.00016
Mg1 -0.00028 -0.00004 0.00034
Mg2 0.00013 -0.00073 -0.00352
Mg3 -0.00050 0.00005 -0.00750
Mg4 0.00328 -0.00148 0.00785
Mg5 -0.00021 -0.00005 0.00032
Mg6 0.00059 0.00053 -0.00304
Mg7 0.00019 -0.00019 0.00079
Mg8 -0.00582 -0.00384 0.01019
Mg9 0.00007 0.00001 0.00234
Mg10 -0.00041 0.00010 -0.00214
Mg11 -0.00018 0.00026 -0.00279
Mg12 -0.00158 0.00548 0.01019
Ti1 -0.00030 0.00009 -0.00068
Ti2 -0.00044 -0.00039 0.00120
Ti3 -0.00083 -0.00015 -0.00249
Ti4 -0.00045 0.00026 -0.00009
Ti5 0.00139 -0.00093 -0.00198
Ti6 -0.00079 -0.00005 0.00109
Ti7 0.00172 0.00147 -0.00519
Ti8 -0.00079 0.00010 -0.00026
Ti9 -0.00111 -0.00054 -0.00070
Ti10 -0.00001 -0.00012 0.00090
Ti11 -0.00095 0.00003 -0.00377
Ti12 0.00004 0.00018 -0.00041

H6 moved by 0.00200 0.00000 -0.01487; energy -58207.183830
H1 -0.00019 -0.00036 0.00043
H2 -0.00016 0.00002 0.00245
H3 0.00040 0.00038 -0.00177
H4 0.00025 0.00054 -0.00075
H5 -0.00017 0.00034 0.00041
H6 -0.00730 -0.00005 0.06015
H7 0.00026 -0.00061 -0.00433
H8 0.00407 -0.00276 -0.00503
H9 0.00022 0.00023 0.00079
H10 -0.00016 0.00014 0.00261
H11 0.00080 -0.00022 -0.00180
H12 -0.00021 -0.00033 -0.00073
H13 0.00021 -0.00025 0.00076
H14 0.00058 0.00006 0.00159
H15 0.00115 0.00016 -0.00444
H16 -0.00348 -0.00147 -0.00421
H17 -0.00058 0.00035 0.00037
H18 -0.00009 -0.00004 -0.00012
H19 -0.00004 -0.00024 -0.00165
H20 0.00073 -0.00035 -0.00113
H21 -0.00057 -0.00032 0.00035
H22 0.00057 -0.00002 0.00376
H23 -0.00022 0.00053 -0.00425
H24 0.00062 0.00441 -0.00500
N1 -0.00003 0.00067 0.00215
N2 0.00029 0.00015 -0.00064
N3 -0.00085 0.00596 -0.00510
N4 0.00020 -0.00026 -0.00009
N5 -0.00060 -0.00039 0.00170
N6 -0.00013 0.00012 -0.00062
N7 -0.00381 -0.00302 -0.00323
N8 0.00039 0.00052 0.00000
N9 0.00042 0.00077 0.00207
N10 0.00040 -0.00016 -0.00065
N11 0.00541 -0.00405 -0.00619
N12 -0.00003 -0.00038 -0.00001
Mg1 -0.00029 -0.00004 0.00086
Mg2 0.00013 -0.00075 -0.00310
Mg3 0.00010 0.00006 0.00872
Mg4 -0.00283 0.00286 -0.01449
Mg5 -0.00020 -0.00005 0.00084
Mg6 0.00060 0.00054 -0.00262
Mg7 -0.00005 0.00016 0.00451
Mg8 0.00646 0.00244 -0.01567
Mg9 0.00007 0.00002 0.00300
Mg10 -0.00042 0.00011 -0.00171
Mg11 -0.00039 -0.00018 0.00398
Mg12 0.00077 -0.00529 -0.01398
Ti1 -0.00027 0.00009 -0.00066
Ti2 -0.00040 -0.00040 -0.00054
Ti3 0.00025 -0.00002 0.00123
Ti4 -0.00039 0.00053 0.00075
Ti5 0.00138 -0.00096 -0.00187
Ti6 -0.00098 -0.00005 -0.00071
Ti7 0.00105 0.00043 0.00136
Ti8 -0.00097 -0.00001 0.00065
Ti9 -0.00111 -0.00052 -0.00067
Ti10 0.00026 -0.00009 -0.00085
Ti11 -0.00126 0.00103 0.00240
Ti12 0.00020 0.00003 0.00047

H9 moved by 0.01299 -0.00750 0.00000; energy -58207.183640
H1 -0.00071 -0.00190 0.00060
H2 -0.00010 0.00003 0.00255
H3 0.00635 -0.00257 -0.00366
H4 0.00024 -0.00016 -0.00066
H5 -0.00019 0.00034 0.00043
H6 -0.00012 -0.00009 0.00272
H7 0.00040 -0.00038 -0.00171
H8 0.00025 -0.00055 -0.00063
H9 -0.07808 0.04002 0.00514
H10 -0.00013 0.00012 0.00273
H11 -0.00149 -0.00315 -0.00079
H12 0.00055 -0.00084 -0.00052
H13 0.00021 -0.00024 0.00079
H14 -0.00014 0.00007 0.00002
H15 0.00078 0.00021 -0.00173
H16 -0.00022 0.00033 -0.00062
H17 0.00053 0.00155 0.00049
H18 -0.00005 -0.00009 0.00001
H19 0.00207 0.00272 -0.00059
H20 0.00138 0.00003 -0.00111
H21 -0.00058 -0.00032 0.00037
H22 -0.00019 -0.00009 0.00255
H23 -0.00002 0.00025 -0.00159
H24 0.00073 0.00036 -0.00103
N1 -0.00003 0.00067 0.00256
N2 0.00040 -0.00485 -0.00114
N3 -0.00121 0.00067 0.00228
N4 0.00018 -0.00026 0.00000
N5 -0.00059 -0.00038 0.00210
N6 0.01009 -0.00511 0.00312
N7 0.00018 -0.00043 0.00238
N8 0.00040 0.00051 -0.00013
N9 0.00043 0.00075 0.00248
N10 0.00591 0.00208 -0.00101
N11 -0.00059 -0.00064 0.00254
N12 -0.00004 -0.00037 0.00006
Mg1 0.00048 0.00076 0.00130
Mg2 0.00012 -0.00075 -0.00330
Mg3 -0.00020 0.00005 0.00059
Mg4 0.00017 0.00076 -0.00336
Mg5 -0.00191 0.00119 -0.00092
Mg6 0.00062 0.00052 -0.00284
Mg7 0.00007 -0.00001 0.00269
Mg8 0.00063 -0.00055 -0.00274
Mg9 0.00003 -0.00056 0.00217
Mg10 -0.00041 0.00012 -0.00192
Mg11 -0.00028 0.00004 0.00061
Mg12 -0.00037 -0.00016 -0.00196
Ti1 -0.00029 0.00009 -0.00065
Ti2 0.03138 -0.01850 0.00237
Ti3 0.00446 0.00229 -0.00072
Ti4 -0.00042 0.00039 0.00034
Ti5 0.00139 -0.00095 -0.00190
Ti6 0.00233 -0.01977 -0.00165
Ti7 -0.00234 0.00326 -0.00195
Ti8 -0.00088 0.00004 0.00020
Ti9 -0.00111 -0.00053 -0.00067
Ti10 0.02090 0.00859 -0.00415
Ti11 -0.00104 -0.00473 -0.00089
Ti12 0.00012 0.00011 0.00004

H9 moved by -0.01299 0.00750 0.00000; energy -58207.183625
H1 0.00035 0.00124 0.00027
H2 -0.00020 0.00002 0.00257
H3 -0.00561 0.00335 0.00022
H4 0.00026 0.00126 -0.00060
H5 -0.00019 0.00034 0.00043
H6 -0.00019 -0.00019 0.00273
H7 0.00039 -0.00038 -0.00169
H8 0.00025 -0.00055 -0.00062
H9 0.08180 -0.04151 -0.00137
H10 -0.00018 0.00015 0.00272
H11 0.00301 0.00280 -0.00265
H12 -0.00100 0.00018 -0.00071
H13 0.00022 -0.00024 0.00080
H14 -0.00004 0.00000 0.00004
H15 0.00078 0.00022 -0.00170
H16 -0.00022 0.00033 -0.00061
H17 -0.00169 -0.00092 0.00025
H18 -0.00013 0.00002 0.00004
H19 -0.00219 -0.00320 -0.00256
H20 0.00009 -0.00074 -0.00094
H21 -0.00057 -0.00032 0.00037
H22 -0.00012 0.00004 0.00257
H23 -0.00002 0.00025 -0.00157
H24 0.00074 0.00036 -0.00101
N1 -0.00004 0.00068 0.00258
N2 -0.00038 0.00553 0.00138
N3 0.00001 0.00009 0.00198
N4 0.00018 -0.00026 0.00003
N5 -0.00060 -0.00038 0.00213
N6 -0.00985 0.00570 -0.00339
N7 0.00065 -0.00107 0.00260
N8 0.00041 0.00051 -0.00011
N9 0.00041 0.00076 0.00251
N10 -0.00500 -0.00314 0.00088
N11 0.00050 -0.00070 0.00258
N12 -0.00004 -0.00037 0.00008
Mg1 -0.00105 -0.00083 -0.00011
Mg2 0.00014 -0.00074 -0.00332
Mg3 -0.00021 0.00005 0.00057
Mg4 0.00009 0.00073 -0.00327
Mg5 0.00149 -0.00129 0.00209
Mg6 0.00058 0.00055 -0.00283
Mg7 0.00007 -0.00002 0.00265
Mg8 0.00056 -0.00052 -0.00293
Mg9 0.00012 0.00058 0.00317
Mg10 -0.00042 0.00010 -0.00194
Mg11 -0.00028 0.00004 0.00059
Mg12 -0.00046 -0.00006 -0.00190
Ti1 -0.00028 0.00008 -0.00068
Ti2 -0.03513 0.01933 -0.00320
Ti3 -0.00504 -0.00246 -0.00062
Ti4 -0.00042 0.00039 0.00032
Ti5 0.00139 -0.00094 -0.00192
Ti6 -0.00443 0.01941 0.00179
Ti7 0.00515 -0.00139 -0.00189
Ti8 -0.00089 0.00005 0.00018
Ti9 -0.00111 -0.00053 -0.00069
Ti10 -0.02056 -0.00830 0.00390
Ti11 -0.00119 0.00580 -0.00050
Ti12 0.00012 0.00011 0.00002

H9 moved by 0.01299 0.00750 0.00000; energy -58207.183561
H1 0.00091 -0.00157 0.00071
H2 -0.00011 0.00005 0.00256
H3 0.00272 -0.00303 -0.00272
H4 0.00090 0.00020 -0.00075
H5 -0.00019 0.00034 0.00043
H6 -0.00020 -0.00008 0.00272
H7 0.00040 -0.00038 -0.00172
H8 0.00025 -0.00055 -0.00065
H9 -0.08619 -0.04965 0.00856
H10 -0.00011 0.00016 0.00273
H11 -0.00101 0.00351 -0.00274
H12 0.00050 0.00009 -0.00043
H13 0.00021 -0.00024 0.00079
H14 -0.00013 0.00001 0.00001
H15 0.00078 0.00021 -0.00173
H16 -0.00022 0.00033 -0.00064
H17 -0.00109 0.00189 0.00066
H18 -0.00007 -0.00003 0.00001
H19 0.00577 0.00310 0.00039
H20 0.00076 0.00038 -0.00115
H21 -0.00057 -0.00032 0.00037
H22 -0.00013 -0.00008 0.00255
H23 -0.00002 0.00025 -0.00160
H24 0.00073 0.00036 -0.00104
N1 -0.00003 0.00068 0.00256
N2 0.00060 0.00646 0.00211
N3 -0.00104 0.00031 0.00215
N4 0.00018 -0.00026 0.00001
N5 -0.00059 -0.00038 0.00211
N6 0.00578 -0.00223 0.00205
N7 0.00014 -0.00110 0.00253
N8 0.00040 0.00051 -0.00012
N9 0.00043 0.00075 0.00249
N10 0.01091 0.00556 -0.00218
N11 -0.00082 -0.00113 0.00254
N12 -0.00004 -0.00037 0.00007
Mg1 0.00071 -0.00133 -0.00021
Mg2 0.00013 -0.00076 -0.00329
Mg3 -0.00021 0.00005 0.00061
Mg4 0.00017 0.00079 -0.00325
Mg5 -0.00083 0.00145 -0.00023
Mg6 0.00062 0.00055 -0.00284
Mg7 0.00007 -0.00002 0.00271
Mg8 0.00066 -0.00052 -0.00277
Mg9 -0.00049 -0.00031 0.00166
Mg10 -0.00042 0.00012 -0.00190
Mg11 -0.00028 0.00004 0.00062
Mg12 -0.00039 -0.00009 -0.00198
Ti1 -0.00029 0.00009 -0.00066
Ti2 0.01746 -0.00635 0.00125
Ti3 -0.00006 0.00498 -0.00090
Ti4 -0.00042 0.00039 0.00033
Ti5 0.00139 -0.00095 -0.00192
Ti6 0.00289 0.01842 0.00111
Ti7 -0.00224 -0.00115 -0.00199
Ti8 -0.00089 0.00005 0.00019
Ti9 -0.00111 -0.00053 -0.00068
Ti10 0.04019 0.02303 -0.00889
Ti11 0.00339 -0.00180 -0.00091
Ti12 0.00012 0.00011 0.00003

H9 moved by -0.01299 -0.00750 0.00000; energy -58207.183583
H1 -0.00129 0.00087 0.00015
H2 -0.00020 -0.00001 0.00256
H3 -0.00184 0.00381 -0.00069
H4 -0.00039 0.00090 -0.00052
H5 -0.00019 0.00034 0.00043
H6 -0.00012 -0.00019 0.00275
H7 0.00039 -0.00038 -0.00168
H8 0.00025 -0.00055 -0.00062
H9 0.08303 0.04806 -0.00455
H10 -0.00021 0.00011 0.00273
H11 0.00264 -0.00387 -0.00071
H12 -0.00095 -0.00075 -0.00082
H13 0.00021 -0.00024 0.00080
H14 -0.00004 0.00006 0.00005
H15 0.00078 0.00021 -0.00170
H16 -0.00022 0.00034 -0.00061
H17 -0.00007 -0.00124 0.00009
H18 -0.00010 -0.00004 0.00005
H19 -0.00574 -0.00355 -0.00356
H20 0.00071 -0.00109 -0.00091
H21 -0.00057 -0.00033 0.00037
H22 -0.00018 0.00003 0.00258
H23 -0.00002 0.00024 -0.00156
H24 0.00074 0.00036 -0.00101
N1 -0.00004 0.00067 0.00258
N2 -0.00077 -0.00583 -0.00184
N3 -0.00013 0.00045 0.00209
N4 0.00018 -0.00026 0.00003
N5 -0.00060 -0.00038 0.00213
N6 -0.00556 0.00272 -0.00190
N7 0.00072 -0.00039 0.00246
N8 0.00040 0.00051 -0.00011
N9 0.00042 0.00075 0.00251
N10 -0.00999 -0.00651 0.00165
N11 0.00077 -0.00021 0.00264
N12 -0.00003 -0.00036 0.00009
Mg1 -0.00126 0.00125 0.00141
Mg2 0.00013 -0.00073 -0.00332
Mg3 -0.00020 0.00005 0.00055
Mg4 0.00008 0.00070 -0.00337
Mg5 0.00043 -0.00155 0.00139
Mg6 0.00058 0.00052 -0.00281
Mg7 0.00007 -0.00001 0.00263
Mg8 0.00053 -0.00055 -0.00289
Mg9 0.00064 0.00034 0.00368
Mg10 -0.00041 0.00010 -0.00194
Mg11 -0.00028 0.00004 0.00057
Mg12 -0.00044 -0.00012 -0.00188
Ti1 -0.00028 0.00008 -0.00067
Ti2 -0.01843 0.00600 -0.00088
Ti3 -0.00051 -0.00517 -0.00045
Ti4 -0.00042 0.00039 0.00032
Ti5 0.00139 -0.00094 -0.00193
Ti6 -0.00436 -0.01884 -0.00102
Ti7 0.00498 0.00302 -0.00188
Ti8 -0.00088 0.00005 0.00018
Ti9 -0.00111 -0.00053 -0.00069
Ti10 -0.03669 -0.02136 0.00723
Ti11 -0.00562 0.00288 -0.00047
Ti12 0.00012 0.00011 0.00002

H9 moved by -0.00200 0.00000 0.01487; energy -58207.183843
H1 -0.00020 -0.00040 0.00004
H2 -0.00016 -0.00007 0.00259
H3 -0.00742 0.00442 -0.00026
H4 0.00018 0.00049 -0.00010
H5 -0.00018 0.00034 0.00043
H6 -0.00016 -0.00014 0.00273
H7 0.00039 -0.00038 -0.00172
H8 0.00025 -0.00055 -0.00064
H9 0.01811 0.00402 -0.06121
H10 -0.00024 0.00018 0.00276
H11 0.00059 -0.00825 -0.00051
H12 -0.00053 -0.00044 -0.00115
H13 0.00021 -0.00024 0.00079
H14 -0.00008 0.00004 0.00001
H15 0.00078 0.00022 -0.00174
H16 -0.00022 0.00033 -0.00063
H17 -0.00085 0.00027 -0.00001
H18 -0.00002 0.00001 0.00008
H19 0.00682 0.00356 -0.00050
H20 0.00055 -0.00039 -0.00049
H21 -0.00057 -0.00033 0.00037
H22 -0.00015 -0.00002 0.00256
H23 -0.00002 0.00025 -0.00159
H24 0.00073 0.00036 -0.00103
N1 -0.00003 0.00066 0.00268
N2 -0.00029 -0.00420 0.00611
N3 -0.00082 0.00047 0.00207
N4 0.00018 -0.00026 0.00003
N5 -0.00058 -0.00037 0.00224
N6 -0.00498 0.00295 0.00569
N7 0.00040 -0.00107 0.00247
N8 0.00040 0.00051 -0.00010
N9 0.00041 0.00076 0.00261
N10 0.00322 0.00116 0.00509
N11 0.00031 -0.00050 0.00271
N12 -0.00003 -0.00036 0.00009
Mg1 -0.00019 -0.00008 0.00051
Mg2 0.00013 -0.00074 -0.00355
Mg3 -0.00021 0.00005 0.00060
Mg4 0.00011 0.00076 -0.00327
Mg5 0.00001 -0.00003 0.00066
Mg6 0.00058 0.00053 -0.00289
Mg7 0.00007 -0.00002 0.00270
Mg8 0.00061 -0.00056 -0.00280
Mg9 -0.00108 -0.00060 0.00335
Mg10 -0.00041 0.00010 -0.00217
Mg11 -0.00028 0.00004 0.00062
Mg12 -0.00042 -0.00010 -0.00188
Ti1 -0.00028 0.00009 -0.00072
Ti2 0.00640 -0.00464 0.01253
Ti3 -0.00051 -0.00047 -0.00209
Ti4 -0.00042 0.00039 0.00035
Ti5 0.00138 -0.00094 -0.00198
Ti6 -0.00140 0.01229 0.01270
Ti7 0.00163 0.00073 0.00055
Ti8 -0.00089 0.00005 0.00021
Ti9 -0.00111 -0.00053 -0.00074
Ti10 -0.01857 -0.01062 0.01662
Ti11 -0.00122 0.00116 -0.00210
Ti12 0.00012 0.00011 0.00005

H9 moved by 0.00200 0.00000 -0.01487; energy -58207.183811
H1 -0.00017 -0.00028 0.00083
H2 -0.00015 0.00012 0.00255
H3 0.00811 -0.00361 -0.00317
H4 0.00032 0.00061 -0.00116
H5 -0.00019 0.00034 0.00043
H6 -0.00015 -0.00013 0.00273
H7 0.00039 -0.00038 -0.00169
H8 0.00025 -0.00055 -0.00062
H9 -0.01839 -0.00370 0.06232
H10 -0.00007 0.00009 0.00271
H11 0.00099 0.00775 -0.00298
H12 0.00007 -0.00024 -0.00002
H13 0.00021 -0.00024 0.00079
H14 -0.00009 0.00004 0.00006
H15 0.00078 0.00021 -0.00171
H16 -0.00022 0.00033 -0.00061
H17 -0.00030 0.00038 0.00077
H18 -0.00016 -0.00008 -0.00001
H19 -0.00679 -0.00402 -0.00267
H20 0.00092 -0.00033 -0.00155
H21 -0.00057 -0.00033 0.00037
H22 -0.00016 -0.00002 0.00257
H23 -0.00002 0.00024 -0.00157
H24 0.00074 0.00036 -0.00102
N1 -0.00004 0.00069 0.00249
N2 0.00024 0.00514 -0.00606
N3 -0.00036 0.00028 0.00218
N4 0.00018 -0.00026 0.00000
N5 -0.00061 -0.00039 0.00204
N6 0.00556 -0.00254 -0.00579
N7 0.00044 -0.00042 0.00254
N8 0.00040 0.00051 -0.00014
N9 0.00044 0.00074 0.00242
N10 -0.00256 -0.00226 -0.00541
N11 -0.00039 -0.00085 0.00243
N12 -0.00003 -0.00037 0.00005
Mg1 -0.00035 0.00001 0.00074
Mg2 0.00013 -0.00075 -0.00311
Mg3 -0.00020 0.00005 0.00055
Mg4 0.00015 0.00072 -0.00337
Mg5 -0.00042 -0.00006 0.00055
Mg6 0.00061 0.00054 -0.00281
Mg7 0.00007 -0.00002 0.00263
Mg8 0.00059 -0.00051 -0.00287
Mg9 0.00122 0.00063 0.00200
Mg10 -0.00042 0.00011 -0.00172
Mg11 -0.00028 0.00004 0.00057
Mg12 -0.00041 -0.00011 -0.00198
Ti1 -0.00029 0.00009 -0.00062
Ti2 -0.00729 0.00388 -0.01158
Ti3 -0.00006 0.00030 0.00079
Ti4 -0.00042 0.00039 0.00032
Ti5 0.00139 -0.00094 -0.00187
Ti6 -0.00038 -0.01272 -0.01211
Ti7 0.00116 0.00115 -0.00443
Ti8 -0.00088 0.00005 0.00019
Ti9 -0.00111 -0.00053 -0.00064
Ti10 0.01950 0.01082 -0.01642
Ti11 -0.00099 -0.00009 0.00076
Ti12 0.00012 0.00011 0.00002

H11 moved by 0.01299 -0.00750 0.00000; energy -58207.183900
H1 0.00129 0.00305 0.00399
H2 -0.00042 -0.00025 0.00229
H3 -0.00042 0.00081 -0.00159
H4 0.00289 0.00355 -0.00289
H5 -0.00018 0.00034 0.00043
H6 -0.00015 -0.00019 0.00272
H7 0.00039 -0.00038 -0.00169
H8 0.00025 -0.00055 -0.00064
H9 -0.00200 -0.00273 0.00436
H10 -0.00005 0.00051 0.00246
H11 -0.04780 0.02777 -0.00449
H12 -0.00150 -0.00412 -0.00288
H13 0.00021 -0.00024 0.00080
H14 -0.00005 0.00005 0.00001
H15 0.00078 0.00022 -0.00171
H16 -0.00022 0.00033 -0.00063
H17 0.00526 -0.00302 -0.00835
H18 0.00041 -0.00032 0.00018
H19 -0.00081 0.00025 -0.00146
H20 0.00671 -0.00380 0.00413
H21 -0.00058 -0.00033 0.00038
H22 -0.00017 -0.00002 0.00257
H23 -0.00002 0.00025 -0.00156
H24 0.00074 0.00036 -0.00102
N1 0.00003 0.00064 0.00229
N2 -0.00055 0.00121 -0.00060
N3 -0.00009 -0.00020 0.00210
N4 0.00017 -0.00026 0.00001
N5 -0.00063 -0.00037 0.00186
N6 -0.00079 0.00027 -0.00063
N7 0.00050 -0.00080 0.00222
N8 0.00040 0.00051 -0.00011
N9 0.00039 0.00078 0.00223
N10 0.00036 -0.00048 -0.00049
N11 0.00069 -0.00085 0.00258
N12 -0.00004 -0.00036 0.00007
Mg1 0.00262 -0.01278 0.00549
Mg2 0.00014 -0.00058 -0.00271
Mg3 -0.00020 0.00005 0.00061
Mg4 0.00017 0.00081 -0.00331
Mg5 0.01230 0.00383 0.00549
Mg6 0.00046 0.00044 -0.00223
Mg7 0.00007 -0.00001 0.00270
Mg8 0.00056 -0.00060 -0.00284
Mg9 0.00458 -0.00259 -0.00303
Mg10 -0.00029 0.00003 -0.00210
Mg11 -0.00028 0.00004 0.00062
Mg12 -0.00048 -0.00007 -0.00190
Ti1 -0.00027 0.00007 -0.00054
Ti2 -0.00045 -0.00570 0.00069
Ti3 -0.00100 -0.00176 -0.00026
Ti4 -0.00042 0.00040 0.00025
Ti5 0.00138 -0.00094 -0.00177
Ti6 0.01436 -0.00881 -0.00033
Ti7 0.00244 0.00239 -0.00157
Ti8 -0.00089 0.00005 0.00012
Ti9 -0.00109 -0.00053 -0.00055
Ti10 0.00473 0.00256 0.00034
Ti11 -0.00351 0.00199 -0.00025
Ti12 0.00012 0.00010 -0.00005

H11 moved by -0.01299 0.00750 0.00000; energy -58207.183865
H1 -0.00163 -0.00379 -0.00312
H2 0.00011 0.00030 0.00285
H3 0.00119 0.00000 -0.00182
H4 -0.00236 -0.00247 0.00163
H5 -0.00019 0.00034 0.00043
H6 -0.00017 -0.00009 0.00275
H7 0.00039 -0.00038 -0.00170
H8 0.00025 -0.00055 -0.00062
H9 0.00249 0.00320 -0.00276
H10 -0.00026 -0.00023 0.00302
H11 0.04961 -0.02835 -0.00057
H12 0.00108 0.00344 0.00164
H13 0.00021 -0.00024 0.00079
H14 -0.00012 0.00002 0.00006
H15 0.00078 0.00021 -0.00172
H16 -0.00022 0.00034 -0.00061
H17 -0.00630 0.00361 0.00895
H18 -0.00058 0.00025 -0.00009
H19 0.00072 -0.00074 -0.00169
H20 -0.00519 0.00306 -0.00609
H21 -0.00057 -0.00033 0.00037
H22 -0.00014 -0.00003 0.00256
H23 -0.00002 0.00025 -0.00157
H24 0.00074 0.00036 -0.00102
N1 -0.00010 0.00071 0.00289
N2 0.00049 -0.00051 0.00077
N3 -0.00111 0.00096 0.00214
N4 0.00019 -0.00026 0.00004
N5 -0.00056 -0.00039 0.00242
N6 0.00117 0.00027 0.00069
N7 0.00035 -0.00070 0.00278
N8 0.00040 0.00051 -0.00010
N9 0.00045 0.00073 0.00280
N10 0.00043 -0.00053 0.00031
N11 -0.00076 -0.00049 0.00257
N12 -0.00003 -0.00037 0.00010
Mg1 -0.00337 0.01226 -0.00402
Mg2 0.00012 -0.00091 -0.00394
Mg3 -0.00021 0.00005 0.00056
Mg4 0.00009 0.00068 -0.00331
Mg5 -0.01243 -0.00354 -0.00405
Mg6 0.00073 0.00062 -0.00346
Mg7 0.00007 -0.00002 0.00264
Mg8 0.00063 -0.00046 -0.00282
Mg9 -0.00502 0.00295 0.00906
Mg10 -0.00054 0.00018 -0.00179
Mg11 -0.00028 0.00004 0.00058
Mg12 -0.00035 -0.00014 -0.00195
Ti1 -0.00029 0.00010 -0.00082
Ti2 -0.00040 0.00496 -0.00006
Ti3 0.00045 0.00158 -0.00109
Ti4 -0.00042 0.00039 0.00039
Ti5 0.00139 -0.00095 -0.00210
Ti6 -0.01610 0.00870 0.00116
Ti7 0.00035 -0.00052 -0.00229
Ti8 -0.00088 0.00005 0.00025
Ti9 -0.00112 -0.00053 -0.00084
Ti10 -0.00453 -0.00279 -0.00031
Ti11 0.00129 -0.00092 -0.00119
Ti12 0.00012 0.00011 0.00009

H11 moved by 0.01299 0.00750 0.00000; energy -58207.183790
H1 0.00535 0.00332 0.00840
H2 -0.00043 0.00023 0.00258
H3 -0.00074 -0.00011 -0.00153
H4 0.00623 0.00462 -0.00526
H5 -0.00019 0.00034 0.00043
H6 -0.00018 -0.00015 0.00272
H7 0.00039 -0.00038 -0.00170
H8 0.00025 -0.00055 -0.00063
H9 -0.00166 0.00396 -0.00368
H10 0.00026 0.00037 0.00245
H11 -0.05645 -0.04189 -0.00361
H12 -0.00099 0.00313 0.00180
H13 0.00021 -0.00024 0.00080
H14 -0.00005 0.00003 0.00004
H15 0.00078 0.00022 -0.00172
H16 -0.00022 0.00033 -0.00063
H17 0.00156 -0.00266 -0.00395
H18 0.00003 -0.00040 0.00010
H19 -0.00066 -0.00099 -0.00163
H20 0.00320 -0.00294 0.00153
H21 -0.00057 -0.00033 0.00037
H22 -0.00014 0.00002 0.00257
H23 -0.00002 0.00025 -0.00157
H24 0.00074 0.00036 -0.00102
N1 0.00003 0.00071 0.00243
N2 -0.00060 0.00052 0.00028
N3 0.00017 0.00038 0.00210
N4 0.00017 -0.00026 0.00001
N5 -0.00062 -0.00040 0.00198
N6 -0.00039 -0.00013 -0.00081
N7 0.00051 -0.00067 0.00239
N8 0.00040 0.00050 -0.00012
N9 0.00039 0.00074 0.00237
N10 -0.00001 -0.00114 -0.00032
N11 0.00030 -0.00015 0.00257
N12 -0.00003 -0.00036 0.00007
Mg1 0.00096 0.01068 -0.00453
Mg2 0.00026 -0.00064 -0.00265
Mg3 -0.00021 0.00005 0.00059
Mg4 0.00015 0.00073 -0.00329
Mg5 0.02193 0.01047 0.01111
Mg6 0.00048 0.00061 -0.00289
Mg7 0.00007 -0.00002 0.00268
Mg8 0.00054 -0.00058 -0.00285
Mg9 0.00384 0.00110 -0.00028
Mg10 -0.00041 -0.00003 -0.00201
Mg11 -0.00028 0.00004 0.00061
Mg12 -0.00044 -0.00007 -0.00191
Ti1 -0.00028 0.00008 -0.00060
Ti2 0.00347 -0.00288 0.00059
Ti3 -0.00285 -0.00143 -0.00013
Ti4 -0.00042 0.00040 0.00029
Ti5 0.00139 -0.00093 -0.00184
Ti6 0.01490 0.00970 0.00007
Ti7 0.00260 -0.00046 -0.00209
Ti8 -0.00088 0.00005 0.00016
Ti9 -0.00110 -0.00053 -0.00061
Ti10 0.00069 0.00472 0.00003
Ti11 -0.00154 0.00257 -0.00048
Ti12 0.00012 0.00011 -0.00001

H11 moved by -0.01299 -0.00750 0.00000; energy -58207.183776
H1 -0.00581 -0.00406 -0.00764
H2 0.00012 -0.00018 0.00256
H3 0.00152 0.00088 -0.00187
H4 -0.00578 -0.00357 0.00408
H5 -0.00019 0.00034 0.00043
H6 -0.00014 -0.00013 0.00274
H7 0.00039 -0.00038 -0.00170
H8 0.00025 -0.00055 -0.00063
H9 0.00200 -0.00344 0.00523
H10 -0.00058 -0.00010 0.00302
H11 0.05635 0.04083 -0.00154
H12 0.00051 -0.00380 -0.00303
H13 0.00021 -0.00024 0.00079
H14 -0.00012 0.00004 0.00003
H15 0.00078 0.00021 -0.00172
H16 -0.00022 0.00033 -0.00062
H17 -0.00272 0.00324 0.00468
H18 -0.00021 0.00032 -0.00003
H19 0.00059 0.00047 -0.00152
H20 -0.00176 0.00221 -0.00358
H21 -0.00057 -0.00033 0.00037
H22 -0.00017 -0.00006 0.00256
H23 -0.00002 0.00025 -0.00158
H24 0.00073 0.00036 -0.00102
N1 -0.00010 0.00064 0.00273
N2 0.00054 0.00020 -0.00010
N3 -0.00135 0.00039 0.00215
N4 0.00019 -0.00026 0.00004
N5 -0.00057 -0.00036 0.00228
N6 0.00075 0.00065 0.00090
N7 0.00033 -0.00083 0.00261
N8 0.00040 0.00051 -0.00010
N9 0.00045 0.00076 0.00264
N10 0.00079 0.00013 0.00011
N11 -0.00036 -0.00119 0.00258
N12 -0.00003 -0.00037 0.00009
Mg1 -0.00129 -0.01101 0.00592
Mg2 0.00000 -0.00084 -0.00399
Mg3 -0.00020 0.00005 0.00057
Mg4 0.00011 0.00075 -0.00333
Mg5 -0.02055 -0.00970 -0.00890
Mg6 0.00071 0.00046 -0.00278
Mg7 0.00007 -0.00001 0.00266
Mg8 0.00065 -0.00049 -0.00281
Mg9 -0.00372 -0.00094 0.00576
Mg10 -0.00042 0.00025 -0.00186
Mg11 -0.00028 0.00004 0.00059
Mg12 -0.00039 -0.00014 -0.00194
Ti1 -0.00029 0.00009 -0.00074
Ti2 -0.00424 0.00205 -0.00002
Ti3 0.00226 0.00125 -0.00125
Ti4 -0.00042 0.00039 0.00035
Ti5 0.00138 -0.00096 -0.00202
Ti6 -0.01670 -0.00977 0.00081
Ti7 0.00016 0.00232 -0.00177
Ti8 -0.00088 0.00005 0.00022
Ti9 -0.00112 -0.00053 -0.00077
Ti10 -0.00044 -0.00484 -0.00005
Ti11 -0.00070 -0.00151 -0.00091
Ti12 0.00012 0.00011 0.00006

H11 moved by -0.00200 0.00000 0.01487; energy -58207.183528
H1 0.00099 0.00019 0.00082
H2 -0.00013 0.00040 0.00525
H3 0.00067 0.00049 -0.00595
H4 -0.00953 -0.00578 0.00358
H5 -0.00019 0.00033 0.00042
H6 -0.00018 -0.00015 0.00282
H7 0.00040 -0.00038 -0.00170
H8 0.00025 -0.00056 -0.00058
H9 0.00046 -0.00182 0.00214
H10 -0.00053 -0.00008 0.00544
H11 0.00733 0.00175 -0.10106
H12 0.00038 0.01047 0.00303
H13 0.00020 -0.00023 0.00078
H14 -0.00009 0.00005 0.00014
H15 0.00078 0.00021 -0.00172
H16 -0.00023 0.00034 -0.00057
H17 -0.00293 0.00183 0.00273
H18 0.00027 -0.00022 0.00331
H19 0.00006 -0.00039 -0.00581
H20 0.00950 -0.00533 0.00223
H21 -0.00056 -0.00032 0.00036
H22 -0.00013 -0.00004 0.00264
H23 -0.00002 0.00025 -0.00157
H24 0.00074 0.00036 -0.00097
N1 -0.00004 0.00067 0.00728
N2 0.00026 0.00352 0.00177
N3 -0.00069 0.00042 0.00260
N4 0.00020 -0.00026 0.00046
N5 -0.00058 -0.00037 0.00664
N6 -0.00246 -0.00149 0.00178
N7 0.00049 -0.00079 0.00244
N8 0.00038 0.00052 0.00017
N9 0.00042 0.00074 0.00702
N10 0.00249 -0.00158 0.00164
N11 -0.00009 -0.00070 0.00305
N12 -0.00003 -0.00038 0.00052
Mg1 -0.00040 -0.00508 0.01450
Mg2 0.00016 -0.00063 -0.00884
Mg3 -0.00021 0.00005 0.00043
Mg4 0.00012 0.00078 -0.00344
Mg5 0.00173 0.00127 0.01330
Mg6 0.00052 0.00043 -0.00830
Mg7 0.00007 -0.00001 0.00248
Mg8 0.00055 -0.00054 -0.00295
Mg9 -0.00076 0.00025 0.01253
Mg10 -0.00038 0.00010 -0.00730
Mg11 -0.00028 0.00004 0.00045
Mg12 -0.00035 -0.00014 -0.00206
Ti1 -0.00033 0.00010 -0.00310
Ti2 -0.00063 0.00013 0.00252
Ti3 0.00084 0.00077 -0.00070
Ti4 -0.00043 0.00035 0.00128
Ti5 0.00147 -0.00100 -0.00458
Ti6 -0.00689 0.00196 0.04413
Ti7 0.00111 -0.00011 -0.00193
Ti8 -0.00085 0.00008 0.00114
Ti9 -0.00114 -0.00049 -0.00312
Ti10 -0.00023 -0.00079 0.00224
Ti11 -0.00161 0.00069 -0.00104
Ti12 0.00009 0.00013 0.00098

H11 moved by 0.00200 0.00000 -0.01487; energy -58207.183559
H1 -0.00123 -0.00078 0.00017
H2 -0.00018 -0.00035 -0.00012
H3 0.00012 0.00026 0.00256
H4 0.00992 0.00678 -0.00482
H5 -0.00019 0.00036 0.00044
H6 -0.00014 -0.00012 0.00266
H7 0.00039 -0.00038 -0.00171
H8 0.00025 -0.00054 -0.00069
H9 -0.00006 0.00215 -0.00045
H10 0.00020 0.00035 0.00002
H11 -0.00541 -0.00215 0.10197
H12 -0.00081 -0.01103 -0.00428
H13 0.00022 -0.00025 0.00081
H14 -0.00008 0.00002 -0.00007
H15 0.00079 0.00022 -0.00173
H16 -0.00022 0.00033 -0.00068
H17 0.00168 -0.00112 -0.00188
H18 -0.00044 0.00014 -0.00325
H19 -0.00009 -0.00009 0.00266
H20 -0.00801 0.00460 -0.00433
H21 -0.00059 -0.00033 0.00038
H22 -0.00018 0.00000 0.00250
H23 -0.00002 0.00025 -0.00159
H24 0.00073 0.00035 -0.00108
N1 -0.00003 0.00067 -0.00213
N2 -0.00033 -0.00286 -0.00161
N3 -0.00050 0.00034 0.00166
N4 0.00016 -0.00026 -0.00042
N5 -0.00061 -0.00040 -0.00240
N6 0.00288 0.00204 -0.00173
N7 0.00035 -0.00072 0.00256
N8 0.00042 0.00050 -0.00041
N9 0.00043 0.00077 -0.00202
N10 -0.00173 0.00059 -0.00187
N11 0.00002 -0.00064 0.00212
N12 -0.00004 -0.00035 -0.00037
Mg1 -0.00017 0.00475 -0.01335
Mg2 0.00010 -0.00085 0.00221
Mg3 -0.00020 0.00005 0.00072
Mg4 0.00015 0.00070 -0.00319
Mg5 -0.00210 -0.00133 -0.01222
Mg6 0.00067 0.00063 0.00264
Mg7 0.00007 -0.00002 0.00285
Mg8 0.00064 -0.00053 -0.00271
Mg9 0.00035 0.00010 -0.00681
Mg10 -0.00045 0.00012 0.00345
Mg11 -0.00028 0.00004 0.00074
Mg12 -0.00047 -0.00008 -0.00180
Ti1 -0.00024 0.00007 0.00176
Ti2 -0.00020 -0.00091 -0.00180
Ti3 -0.00142 -0.00094 -0.00063
Ti4 -0.00041 0.00044 -0.00062
Ti5 0.00130 -0.00089 0.00074
Ti6 0.00532 -0.00218 -0.04887
Ti7 0.00167 0.00200 -0.00191
Ti8 -0.00092 0.00001 -0.00076
Ti9 -0.00107 -0.00057 0.00174
Ti10 0.00046 0.00058 -0.00213
Ti11 -0.00061 0.00038 -0.00033
Ti12 0.00015 0.00009 -0.00091

H12 moved by 0.01299 -0.00750 0.00000; energy -58207.183749
H1 -0.00021 -0.00108 0.00049
H2 -0.00072 -0.00167 0.00053
H3 0.00656 -0.00339 0.00905
H4 0.00441 -0.00142 -0.00049
H5 -0.00019 0.00034 0.00043
H6 -0.00016 -0.00013 0.00273
H7 0.00039 -0.00038 -0.00171
H8 0.00025 -0.00055 -0.00064
H9 0.00099 -0.00027 0.00069
H10 0.00234 -0.00140 0.00681
H11 -0.00016 -0.00333 -0.00672
H12 -0.06703 0.03252 0.00314
H13 0.00021 -0.00024 0.00079
H14 -0.00009 0.00004 0.00003
H15 0.00078 0.00021 -0.00173
H16 -0.00022 0.00033 -0.00063
H17 0.00008 0.00069 0.00047
H18 0.00145 0.00179 -0.00296
H19 0.00243 0.00232 -0.00705
H20 0.00273 -0.00297 -0.00109
H21 -0.00058 -0.00032 0.00037
H22 -0.00015 -0.00003 0.00256
H23 -0.00002 0.00025 -0.00158
H24 0.00073 0.00036 -0.00103
N1 -0.00054 0.00037 0.00220
N2 -0.00001 0.00034 0.00004
N3 -0.00062 0.00040 0.00216
N4 0.00021 -0.00028 0.00000
N5 -0.00053 0.00019 0.00171
N6 0.00023 0.00018 0.00023
N7 0.00043 -0.00074 0.00246
N8 0.00040 0.00056 -0.00013
N9 0.00094 0.00042 0.00277
N10 0.00045 -0.00056 -0.00007
N11 -0.00004 -0.00069 0.00256
N12 -0.00009 -0.00039 0.00006
Mg1 0.00732 -0.01149 0.00731
Mg2 -0.00140 -0.00223 -0.00306
Mg3 -0.00021 0.00005 0.00059
Mg4 0.00013 0.00075 -0.00330
Mg5 0.01878 -0.01321 -0.01278
Mg6 0.00253 -0.00042 -0.00252
Mg7 0.00007 -0.00001 0.00268
Mg8 0.00059 -0.00053 -0.00282
Mg9 0.01852 0.00430 0.00637
Mg10 -0.00031 0.00218 -0.00185
Mg11 -0.00028 0.00004 0.00061
Mg12 -0.00041 -0.00011 -0.00192
Ti1 -0.00009 -0.00004 -0.00052
Ti2 0.00090 -0.00067 -0.00284
Ti3 -0.00017 -0.00019 -0.00069
Ti4 -0.00041 0.00040 0.00030
Ti5 0.00142 -0.00075 -0.00184
Ti6 -0.00068 -0.00072 0.00140
Ti7 0.00115 0.00110 -0.00193
Ti8 -0.00088 0.00004 0.00016
Ti9 -0.00126 -0.00063 -0.00062
Ti10 0.00090 0.00003 0.00132
Ti11 -0.00101 0.00051 -0.00072
Ti12 0.00012 0.00010 0.00000

H12 moved by -0.01299 0.00750 0.00000; energy -58207.183760
H1 -0.00017 0.00040 0.00038
H2 0.00043 0.00170 0.00461
H3 -0.00580 0.00416 -0.01259
H4 -0.00386 0.00257 -0.00079
H5 -0.00019 0.00034 0.00043
H6 -0.00016 -0.00014 0.00274
H7 0.00039 -0.00038 -0.00170
H8 0.00025 -0.00055 -0.00063
H9 -0.00056 0.00075 0.00090
H10 -0.00265 0.00166 -0.00130
H11 0.00170 0.00297 0.00333
H12 0.06511 -0.03198 -0.00267
H13 0.00021 -0.00024 0.00079
H14 -0.00008 0.00003 0.00004
H15 0.00078 0.00022 -0.00172
H16 -0.00022 0.00033 -0.00062
H17 -0.00123 -0.00004 0.00028
H18 -0.00158 -0.00187 0.00303
H19 -0.00253 -0.00282 0.00391
H20 -0.00127 0.00219 -0.00097
H21 -0.00057 -0.00032 0.00037
H22 -0.00016 -0.00002 0.00257
H23 -0.00002 0.00025 -0.00158
H24 0.00074 0.00036 -0.00102
N1 0.00047 0.00098 0.00297
N2 -0.00005 0.00039 0.00011
N3 -0.00056 0.00036 0.00210
N4 0.00015 -0.00024 0.00003
N5 -0.00066 -0.00095 0.00256
N6 0.00013 0.00034 -0.00019
N7 0.00041 -0.00077 0.00255
N8 0.00040 0.00045 -0.00011
N9 -0.00010 0.00109 0.00224
N10 0.00036 -0.00046 -0.00017
N11 -0.00003 -0.00066 0.00261
N12 0.00002 -0.00034 0.00009
Mg1 -0.00772 0.01186 -0.00636
Mg2 0.00165 0.00074 -0.00358
Mg3 -0.00020 0.00005 0.00056
Mg4 0.00013 0.00074 -0.00333
Mg5 -0.01743 0.01195 0.01260
Mg6 -0.00134 0.00149 -0.00313
Mg7 0.00007 -0.00002 0.00265
Mg8 0.00060 -0.00053 -0.00285
Mg9 -0.01879 -0.00484 -0.00114
Mg10 -0.00052 -0.00196 -0.00202
Mg11 -0.00028 0.00004 0.00058
Mg12 -0.00042 -0.00010 -0.00194
Ti1 -0.00049 0.00021 -0.00082
Ti2 -0.00175 -0.00011 0.00352
Ti3 -0.00039 0.00002 -0.00065
Ti4 -0.00043 0.00039 0.00037
Ti5 0.00135 -0.00115 -0.00201
Ti6 -0.00111 0.00064 -0.00103
Ti7 0.00162 0.00079 -0.00192
Ti8 -0.00089 0.00006 0.00024
Ti9 -0.00095 -0.00043 -0.00075
Ti10 -0.00068 -0.00024 -0.00126
Ti11 -0.00120 0.00055 -0.00066
Ti12 0.00012 0.00011 0.00008

H12 moved by 0.01299 0.00750 0.00000; energy -58207.183691
H1 0.00044 -0.00069 0.00058
H2 -0.00081 0.00126 0.00458
H3 0.00341 -0.00262 0.00411
H4 0.00317 0.00155 -0.00055
H5 -0.00019 0.00034 0.00043
H6 -0.00016 -0.00013 0.00272
H7 0.00039 -0.00038 -0.00171
H8 0.00025 -0.00055 -0.00064
H9 0.00094 0.00066 0.00058
H10 0.00058 -0.00105 0.00474
H11 -0.00031 0.00390 0.00409
H12 -0.06991 -0.04057 0.00572
H13 0.00021 -0.00024 0.00080
H14 -0.00009 0.00003 0.00002
H15 0.00079 0.00022 -0.00173
H16 -0.00022 0.00033 -0.00063
H17 -0.00056 0.00104 0.00052
H18 0.00376 0.00218 -0.00593
H19 0.00594 0.00320 -0.01261
H20 0.00306 0.00167 -0.00094
H21 -0.00058 -0.00033 0.00037
H22 -0.00015 -0.00003 0.00256
H23 -0.00002 0.00025 -0.00158
H24 0.00073 0.00036 -0.00103
N1 -0.00056 0.00099 0.00246
N2 -0.00006 0.00042 0.00025
N3 -0.00061 0.00041 0.00212
N4 0.00022 -0.00024 -0.00001
N5 0.00001 -0.00004 0.00127
N6 0.00022 0.00021 0.00019
N7 0.00044 -0.00078 0.00249
N8 0.00036 0.00054 -0.00014
N9 0.00043 0.00014 0.00239
N10 0.00042 -0.00050 -0.00002
N11 -0.00006 -0.00069 0.00253
N12 -0.00004 -0.00042 0.00004
Mg1 0.00530 0.01037 -0.00531
Mg2 0.00045 -0.00317 -0.00297
Mg3 -0.00021 0.00005 0.00060
Mg4 0.00013 0.00074 -0.00329
Mg5 0.01160 -0.00042 -0.00533
Mg6 0.00267 0.00173 -0.00222
Mg7 0.00007 -0.00001 0.00270
Mg8 0.00060 -0.00053 -0.00281
Mg9 0.03049 0.01758 0.00980
Mg10 -0.00235 0.00160 -0.00159
Mg11 -0.00028 0.00004 0.00062
Mg12 -0.00041 -0.00011 -0.00191
Ti1 -0.00026 -0.00013 -0.00046
Ti2 0.00044 -0.00014 -0.00164
Ti3 -0.00015 -0.00010 -0.00072
Ti4 -0.00040 0.00041 0.00026
Ti5 0.00160 -0.00081 -0.00176
Ti6 -0.00024 0.00057 -0.00178
Ti7 0.00117 0.00082 -0.00194
Ti8 -0.00089 0.00004 0.00011
Ti9 -0.00128 -0.00039 -0.00047
Ti10 0.00143 0.00065 0.00263
Ti11 -0.00105 0.00066 -0.00074
Ti12 0.00012 0.00011 -0.00005

H12 moved by -0.01299 -0.00750 0.00000; energy -58207.183685
H1 -0.00081 0.00001 0.00029
H2 0.00049 -0.00123 0.00055
H3 -0.00256 0.00339 -0.00749
H4 -0.00262 -0.00050 -0.00073
H5 -0.00019 0.00034 0.00043
H6 -0.00016 -0.00014 0.00275
H7 0.00040 -0.00038 -0.00170
H8 0.00025 -0.00055 -0.00063
H9 -0.00051 -0.00018 0.00101
H10 -0.00092 0.00132 0.00071
H11 0.00191 -0.00428 -0.00750
H12 0.07247 0.04164 -0.00585
H13 0.00021 -0.00024 0.00079
H14 -0.00008 0.00004 0.00005
H15 0.00078 0.00021 -0.00171
H16 -0.00022 0.00033 -0.00061
H17 -0.00058 -0.00039 0.00023
H18 -0.00396 -0.00227 0.00606
H19 -0.00595 -0.00367 0.00931
H20 -0.00161 -0.00232 -0.00113
H21 -0.00057 -0.00032 0.00037
H22 -0.00016 -0.00002 0.00258
H23 -0.00002 0.00025 -0.00158
H24 0.00074 0.00036 -0.00102
N1 0.00049 0.00036 0.00271
N2 -0.00001 0.00031 -0.00010
N3 -0.00058 0.00035 0.00214
N4 0.00014 -0.00028 0.00006
N5 -0.00120 -0.00072 0.00299
N6 0.00014 0.00030 -0.00016
N7 0.00040 -0.00073 0.00252
N8 0.00045 0.00048 -0.00009
N9 0.00041 0.00137 0.00263
N10 0.00039 -0.00052 -0.00021
N11 -0.00001 -0.00066 0.00263
N12 -0.00003 -0.00031 0.00012
Mg1 -0.00605 -0.01019 0.00638
Mg2 -0.00019 0.00169 -0.00367
Mg3 -0.00020 0.00005 0.00055
Mg4 0.00013 0.00074 -0.00334
Mg5 -0.01188 0.00002 0.00636
Mg6 -0.00148 -0.00067 -0.00345
Mg7 0.00007 -0.00002 0.00264
Mg8 0.00060 -0.00054 -0.00285
Mg9 -0.03345 -0.01934 -0.00524
Mg10 0.00153 -0.00139 -0.00228
Mg11 -0.00028 0.00004 0.00057
Mg12 -0.00042 -0.00011 -0.00195
Ti1 -0.00031 0.00030 -0.00089
Ti2 -0.00126 -0.00064 0.00228
Ti3 -0.00042 -0.00008 -0.00062
Ti4 -0.00043 0.00038 0.00039
Ti5 0.00117 -0.00108 -0.00210
Ti6 -0.00152 -0.00065 0.00214
Ti7 0.00160 0.00107 -0.00191
Ti8 -0.00088 0.00005 0.00026
Ti9 -0.00094 -0.00067 -0.00091
Ti10 -0.00118 -0.00086 -0.00255
Ti11 -0.00117 0.00041 -0.00064
Ti12 0.00012 0.00010 0.00010

H12 moved by -0.00200 0.00000 0.01487; energy -58207.183891
H1 -0.00020 -0.00014 0.00093
H2 -0.00017 0.00351 0.00654
H3 0.00374 -0.00134 0.00071
H4 -0.00017 0.00054 -0.00180
H5 -0.00019 0.00033 0.00042
H6 -0.00016 -0.00014 0.00284
H7 0.00040 -0.00037 -0.00163
H8 0.00025 -0.00056 -0.00052
H9 0.00025 0.00034 0.00025
H10 0.00252 -0.00147 0.00624
H11 0.00102 0.00433 0.00189
H12 0.01487 0.00314 -0.05326
H13 0.00020 -0.00023 0.00079
H14 -0.00009 0.00004 0.00018
H15 0.00077 0.00021 -0.00165
H16 -0.00023 0.00034 -0.00051
H17 -0.00051 0.00022 0.00087
H18 -0.00463 -0.00273 0.00559
H19 -0.00502 -0.00322 0.00354
H20 0.00038 -0.00017 -0.00217
H21 -0.00056 -0.00032 0.00037
H22 -0.00015 -0.00002 0.00267
H23 -0.00002 0.00024 -0.00150
H24 0.00074 0.00036 -0.00091
N1 0.00008 0.00089 0.00720
N2 -0.00002 0.00054 0.00011
N3 -0.00058 0.00037 0.00252
N4 0.00019 -0.00026 0.00046
N5 -0.00090 -0.00059 0.00681
N6 0.00033 0.00019 0.00004
N7 0.00042 -0.00074 0.00290
N8 0.00039 0.00051 0.00022
N9 0.00057 0.00073 0.00707
N10 0.00027 -0.00058 -0.00026
N11 -0.00003 -0.00067 0.00298
N12 -0.00003 -0.00038 0.00056
Mg1 -0.00109 -0.01053 0.01380
Mg2 0.00020 -0.00007 -0.00740
Mg3 -0.00021 0.00005 0.00033
Mg4 0.00013 0.00073 -0.00352
Mg5 -0.01144 0.00633 0.01522
Mg6 0.00005 0.00038 -0.00988
Mg7 0.00007 -0.00002 0.00235
Mg8 0.00058 -0.00053 -0.00303
Mg9 0.00155 0.00135 0.01023
Mg10 0.00004 -0.00037 -0.00598
Mg11 -0.00028 0.00004 0.00035
Mg12 -0.00040 -0.00010 -0.00213
Ti1 -0.00038 0.00021 -0.00314
Ti2 0.00050 -0.00096 0.00042
Ti3 -0.00031 -0.00007 -0.00069
Ti4 -0.00044 0.00033 0.00123
Ti5 0.00148 -0.00095 -0.00460
Ti6 -0.00090 0.00118 -0.00005
Ti7 0.00142 0.00094 -0.00192
Ti8 -0.00083 0.00008 0.00110
Ti9 -0.00112 -0.00066 -0.00315
Ti10 -0.00130 -0.00090 -0.00051
Ti11 -0.00112 0.00052 -0.00071
Ti12 0.00008 0.00014 0.00094

H12 moved by 0.00200 0.00000 -0.01487; energy -58207.183905
H1 -0.00017 -0.00055 -0.00007
H2 -0.00014 -0.00341 -0.00138
H3 -0.00296 0.00210 -0.00407
H4 0.00067 0.00056 0.00055
H5 -0.00018 0.00036 0.00044
H6 -0.00016 -0.00014 0.00262
H7 0.00039 -0.00039 -0.00176
H8 0.00025 -0.00054 -0.00074
H9 0.00016 0.00013 0.00130
H10 -0.00280 0.00172 -0.00076
H11 0.00054 -0.00479 -0.00532
H12 -0.01616 -0.00396 0.05203
H13 0.00021 -0.00024 0.00081
H14 -0.00009 0.00004 -0.00012
H15 0.00079 0.00022 -0.00178
H16 -0.00022 0.00033 -0.00073
H17 -0.00064 0.00044 -0.00012
H18 0.00438 0.00261 -0.00548
H19 0.00505 0.00277 -0.00672
H20 0.00108 -0.00055 0.00014
H21 -0.00059 -0.00034 0.00038
H22 -0.00015 -0.00002 0.00245
H23 -0.00002 0.00025 -0.00163
H24 0.00073 0.00035 -0.00113
N1 -0.00015 0.00047 -0.00204
N2 -0.00004 0.00018 0.00005
N3 -0.00060 0.00039 0.00172
N4 0.00017 -0.00028 -0.00040
N5 -0.00030 -0.00018 -0.00255
N6 0.00003 0.00034 0.00001
N7 0.00043 -0.00076 0.00209
N8 0.00041 0.00051 -0.00044
N9 0.00028 0.00077 -0.00207
N10 0.00053 -0.00044 0.00004
N11 -0.00004 -0.00068 0.00217
N12 -0.00004 -0.00035 -0.00039
Mg1 0.00049 0.01090 -0.01261
Mg2 0.00006 -0.00140 0.00078
Mg3 -0.00020 0.00005 0.00084
Mg4 0.00013 0.00076 -0.00311
Mg5 0.01167 -0.00685 -0.01419
Mg6 0.00113 0.00068 0.00420
Mg7 0.00007 -0.00001 0.00300
Mg8 0.00061 -0.00054 -0.00262
Mg9 -0.00117 -0.00117 -0.00477
Mg10 -0.00086 0.00058 0.00214
Mg11 -0.00028 0.00004 0.00085
Mg12 -0.00043 -0.00012 -0.00172
Ti1 -0.00018 -0.00003 0.00179
Ti2 -0.00135 0.00019 0.00017
Ti3 -0.00026 -0.00010 -0.00065
Ti4 -0.00040 0.00045 -0.00059
Ti5 0.00129 -0.00094 0.00074
Ti6 -0.00087 -0.00130 0.00037
Ti7 0.00135 0.00094 -0.00193
Ti8 -0.00093 0.00002 -0.00074
Ti9 -0.00110 -0.00041 0.00176
Ti10 0.00157 0.00070 0.00051
Ti11 -0.00110 0.00055 -0.00067
Ti12 0.00016 0.00008 -0.00090

H14 moved by 0.01299 -0.00750 0.00000; energy -58207.183965
H1 -0.00016 -0.00031 0.00042
H2 -0.00016 0.00002 0.00257
H3 0.00038 0.00039 -0.00169
H4 0.00025 0.00055 -0.00063
H5 -0.00012 0.00034 0.00038
H6 0.00415 -0.00276 0.00274
H7 0.00014 -0.00067 -0.00147
H8 -0.00057 -0.00279 0.00175
H9 0.00016 0.00027 0.00079
H10 -0.00016 0.00014 0.00273
H11 0.00081 -0.00020 -0.00173
H12 -0.00023 -0.00033 -0.00062
H13 0.00022 -0.00025 0.00088
H14 -0.03925 0.02257 -0.00043
H15 0.00091 0.00058 -0.00149
H16 0.00364 -0.00190 -0.00541
H17 -0.00060 0.00029 0.00037
H18 -0.00009 -0.00004 0.00003
H19 -0.00001 -0.00027 -0.00159
H20 0.00074 -0.00036 -0.00103
H21 -0.00053 -0.00038 0.00033
H22 0.00428 -0.00245 0.00257
H23 0.00047 -0.00004 -0.00204
H24 0.00227 0.00219 0.00137
N1 -0.00004 0.00068 0.00257
N2 -0.00014 0.00032 0.00017
N3 0.00376 -0.00209 -0.00755
N4 0.00015 -0.00028 0.00001
N5 -0.00060 -0.00038 0.00213
N6 0.00028 0.00022 -0.00019
N7 -0.00090 -0.00326 0.00737
N8 0.00043 0.00049 -0.00012
N9 0.00042 0.00076 0.00250
N10 0.00042 -0.00040 -0.00003
N11 0.00149 0.00174 0.00746
N12 -0.00003 -0.00032 0.00007
Mg1 -0.00027 -0.00004 0.00060
Mg2 0.00013 -0.00074 -0.00331
Mg3 -0.00193 -0.00152 0.00057
Mg4 0.00571 -0.00182 -0.00426
Mg5 -0.00022 -0.00004 0.00057
Mg6 0.00060 0.00053 -0.00283
Mg7 0.00541 -0.00310 0.00265
Mg8 0.00570 -0.00349 -0.00046
Mg9 0.00007 0.00001 0.00267
Mg10 -0.00042 0.00011 -0.00193
Mg11 0.00021 0.00232 0.00059
Mg12 0.00467 -0.00362 -0.00292
Ti1 -0.00027 0.00009 -0.00067
Ti2 -0.00034 -0.00044 0.00046
Ti3 -0.00001 0.00303 -0.00073
Ti4 -0.00055 0.00023 0.00025
Ti5 0.00138 -0.00094 -0.00192
Ti6 -0.00082 -0.00010 0.00015
Ti7 0.00417 -0.00070 -0.00191
Ti8 -0.00081 0.00024 0.00011
Ti9 -0.00110 -0.00055 -0.00068
Ti10 0.00021 -0.00019 -0.00003
Ti11 -0.00369 -0.00129 -0.00064
Ti12 0.00040 -0.00005 0.00021

H14 moved by -0.01299 0.00750 0.00000; energy -58207.183973
H1 -0.00022 -0.00038 0.00043
H2 -0.00015 0.00002 0.00257
H3 0.00041 0.00037 -0.00172
H4 0.00025 0.00055 -0.00063
H5 -0.00025 0.00035 0.00047
H6 -0.00442 0.00255 0.00273
H7 0.00065 -0.00010 -0.00194
H8 0.00110 0.00166 -0.00301
H9 0.00026 0.00020 0.00079
H10 -0.00016 0.00014 0.00273
H11 0.00075 -0.00023 -0.00171
H12 -0.00022 -0.00034 -0.00062
H13 0.00020 -0.00023 0.00071
H14 0.03825 -0.02201 -0.00050
H15 0.00066 -0.00014 -0.00195
H16 -0.00408 0.00256 0.00412
H17 -0.00055 0.00036 0.00037
H18 -0.00009 -0.00004 0.00003
H19 -0.00003 -0.00022 -0.00157
H20 0.00073 -0.00036 -0.00103
H21 -0.00061 -0.00027 0.00041
H22 -0.00463 0.00233 0.00257
H23 -0.00051 0.00053 -0.00112
H24 -0.00076 -0.00148 -0.00341
N1 -0.00003 0.00067 0.00258
N2 0.00007 0.00042 -0.00003
N3 -0.00495 0.00286 0.01191
N4 0.00022 -0.00024 0.00001
N5 -0.00059 -0.00038 0.00212
N6 0.00008 0.00030 0.00022
N7 0.00172 0.00179 -0.00236
N8 0.00038 0.00052 -0.00012
N9 0.00043 0.00075 0.00250
N10 0.00038 -0.00062 -0.00022
N11 -0.00161 -0.00309 -0.00231
N12 -0.00004 -0.00041 0.00007
Mg1 -0.00029 -0.00005 0.00059
Mg2 0.00013 -0.00074 -0.00331
Mg3 0.00152 0.00161 0.00058
Mg4 -0.00539 0.00354 -0.00225
Mg5 -0.00019 -0.00006 0.00058
Mg6 0.00059 0.00053 -0.00283
Mg7 -0.00527 0.00306 0.00266
Mg8 -0.00359 0.00189 -0.00452
Mg9 0.00007 0.00002 0.00266
Mg10 -0.00041 0.00011 -0.00193
Mg11 -0.00077 -0.00223 0.00060
Mg12 -0.00568 0.00323 -0.00082
Ti1 -0.00030 0.00008 -0.00067
Ti2 -0.00049 -0.00034 0.00022
Ti3 -0.00056 -0.00322 -0.00061
Ti4 -0.00028 0.00055 0.00042
Ti5 0.00139 -0.00095 -0.00192
Ti6 -0.00096 0.00001 0.00026
Ti7 -0.00140 0.00260 -0.00195
Ti8 -0.00096 -0.00015 0.00028
Ti9 -0.00112 -0.00051 -0.00069
Ti10 0.00003 -0.00003 0.00011
Ti11 0.00149 0.00236 -0.00074
Ti12 -0.00016 0.00027 -0.00013

H14 moved by 0.01299 0.00750 0.00000; energy -58207.183970
H1 -0.00020 -0.00031 0.00043
H2 -0.00016 0.00002 0.00257
H3 0.00040 0.00042 -0.00169
H4 0.00025 0.00055 -0.00063
H5 -0.00012 0.00035 0.00047
H6 0.00431 0.00223 0.00273
H7 0.00014 -0.00010 -0.00193
H8 -0.00059 0.00166 -0.00300
H9 0.00017 0.00021 0.00079
H10 -0.00016 0.00014 0.00273
H11 0.00082 -0.00022 -0.00171
H12 -0.00023 -0.00034 -0.00062
H13 0.00025 -0.00019 0.00084
H14 -0.03848 -0.02213 -0.00038
H15 0.00127 0.00050 -0.00126
H16 0.00127 -0.00150 -0.00300
H17 -0.00055 0.00030 0.00037
H18 -0.00009 -0.00004 0.00003
H19 -0.00003 -0.00025 -0.00160
H20 0.00074 -0.00036 -0.00102
H21 -0.00056 -0.00032 0.00029
H22 0.00412 0.00266 0.00257
H23 0.00010 -0.00011 -0.00181
H24 0.00459 0.00258 0.00373
N1 -0.00004 0.00067 0.00257
N2 -0.00013 0.00043 -0.00003
N3 0.00094 -0.00196 -0.00274
N4 0.00018 -0.00030 0.00002
N5 -0.00060 -0.00038 0.00212
N6 0.00019 0.00015 -0.00009
N7 -0.00084 0.00175 -0.00237
N8 0.00043 0.00052 -0.00011
N9 0.00042 0.00075 0.00250
N10 0.00052 -0.00044 0.00007
N11 0.00438 0.00188 0.01240
N12 -0.00007 -0.00034 0.00008
Mg1 -0.00027 -0.00005 0.00060
Mg2 0.00013 -0.00074 -0.00331
Mg3 0.00028 -0.00222 0.00057
Mg4 0.00565 0.00354 -0.00224
Mg5 -0.00021 -0.00004 0.00058
Mg6 0.00060 0.00054 -0.00283
Mg7 0.00541 0.00307 0.00265
Mg8 0.00578 0.00284 -0.00175
Mg9 0.00006 0.00001 0.00268
Mg10 -0.00042 0.00011 -0.00192
Mg11 -0.00200 0.00160 0.00059
Mg12 0.00393 0.00240 -0.00370
Ti1 -0.00027 0.00008 -0.00067
Ti2 -0.00036 -0.00035 0.00040
Ti3 -0.00290 0.00172 -0.00069
Ti4 -0.00055 0.00055 0.00041
Ti5 0.00139 -0.00093 -0.00192
Ti6 -0.00082 -0.00001 0.00026
Ti7 0.00414 0.00254 -0.00189
Ti8 -0.00061 0.00021 0.00001
Ti9 -0.00111 -0.00054 -0.00069
Ti10 0.00019 -0.00007 -0.00010
Ti11 -0.00085 -0.00263 -0.00071
Ti12 0.00019 -0.00009 0.00011

H14 moved by -0.01299 -0.00750 0.00000; energy -58207.183967
H1 -0.00017 -0.00037 0.00043
H2 -0.00015 0.00002 0.00257
H3 0.00039 0.00035 -0.00171
H4 0.00025 0.00055 -0.00063
H5 -0.00025 0.00034 0.00039
H6 -0.00459 -0.00257 0.00273
H7 0.00065 -0.00067 -0.00147
H8 0.00107 -0.00280 0.00175
H9 0.00025 0.00026 0.00079
H10 -0.00016 0.00014 0.00273
H11 0.00075 -0.00021 -0.00173
H12 -0.00022 -0.00033 -0.00062
H13 0.00017 -0.00029 0.00075
H14 0.03916 0.02269 -0.00055
H15 0.00029 -0.00007 -0.00218
H16 -0.00176 0.00217 0.00176
H17 -0.00060 0.00035 0.00038
H18 -0.00009 -0.00004 0.00003
H19 -0.00001 -0.00024 -0.00156
H20 0.00073 -0.00036 -0.00103
H21 -0.00058 -0.00033 0.00046
H22 -0.00448 -0.00264 0.00257
H23 -0.00014 0.00061 -0.00135
H24 -0.00313 -0.00188 -0.00582
N1 -0.00003 0.00068 0.00258
N2 0.00006 0.00031 0.00018
N3 -0.00209 0.00272 0.00699
N4 0.00018 -0.00022 0.00002
N5 -0.00059 -0.00038 0.00212
N6 0.00018 0.00037 0.00013
N7 0.00170 -0.00322 0.00737
N8 0.00038 0.00049 -0.00012
N9 0.00042 0.00075 0.00250
N10 0.00029 -0.00058 -0.00030
N11 -0.00445 -0.00322 -0.00714
N12 0.00000 -0.00039 0.00007
Mg1 -0.00029 -0.00004 0.00060
Mg2 0.00013 -0.00074 -0.00331
Mg3 -0.00070 0.00233 0.00058
Mg4 -0.00545 -0.00182 -0.00427
Mg5 -0.00020 -0.00006 0.00058
Mg6 0.00060 0.00053 -0.00283
Mg7 -0.00527 -0.00310 0.00267
Mg8 -0.00441 -0.00408 -0.00379
Mg9 0.00008 0.00002 0.00266
Mg10 -0.00041 0.00011 -0.00193
Mg11 0.00145 -0.00152 0.00060
Mg12 -0.00569 -0.00315 0.00053
Ti1 -0.00031 0.00009 -0.00067
Ti2 -0.00048 -0.00043 0.00027
Ti3 0.00231 -0.00188 -0.00066
Ti4 -0.00029 0.00023 0.00024
Ti5 0.00138 -0.00096 -0.00192
Ti6 -0.00095 -0.00008 0.00013
Ti7 -0.00136 -0.00064 -0.00196
Ti8 -0.00116 -0.00012 0.00036
Ti9 -0.00110 -0.00053 -0.00069
Ti10 0.00006 -0.00015 0.00018
Ti11 -0.00136 0.00368 -0.00068
Ti12 0.00005 0.00030 -0.00006

H14 moved by -0.00200 0.00000 0.01487; energy -58207.183863
H1 -0.00018 -0.00033 0.00043
H2 -0.00015 0.00002 0.00272
H3 0.00041 0.00036 -0.00160
H4 0.00025 0.00056 -0.00048
H5 -0.00020 0.00032 0.00048
H6 -0.00083 -0.00012 0.00118
H7 0.00043 -0.00051 0.00160
H8 0.00038 -0.00644 0.00420
H9 0.00020 0.00023 0.00076
H10 -0.00016 0.00014 0.00289
H11 0.00077 -0.00019 -0.00162
H12 -0.00023 -0.00034 -0.00047
H13 0.00019 -0.00023 0.00083
H14 0.00607 0.00009 -0.05865
H15 0.00085 0.00023 0.00153
H16 -0.00573 0.00359 0.00475
H17 -0.00056 0.00033 0.00038
H18 -0.00009 -0.00004 0.00024
H19 -0.00003 -0.00025 -0.00148
H20 0.00075 -0.00036 -0.00087
H21 -0.00056 -0.00031 0.00043
H22 -0.00083 -0.00004 0.00101
H23 -0.00018 0.00036 0.00178
H24 0.00544 0.00300 0.00327
N1 -0.00003 0.00067 0.00314
N2 -0.00001 0.00013 0.00085
N3 -0.00557 0.00335 0.01158
N4 0.00017 -0.00026 0.00012
N5 -0.00058 -0.00036 0.00268
N6 -0.00003 0.00040 0.00082
N7 0.00061 -0.00595 0.01082
N8 0.00041 0.00050 -0.00030
N9 0.00041 0.00073 0.00306
N10 0.00058 -0.00041 0.00046
N11 0.00398 0.00153 0.00979
N12 -0.00003 -0.00036 0.00018
Mg1 -0.00028 -0.00004 0.00024
Mg2 0.00013 -0.00073 -0.00360
Mg3 -0.00011 0.00034 -0.00364
Mg4 -0.00073 0.00110 0.00616
Mg5 -0.00020 -0.00006 0.00022
Mg6 0.00059 0.00053 -0.00312
Mg7 -0.00075 -0.00001 0.00038
Mg8 0.00010 -0.00075 0.00638
Mg9 0.00007 0.00002 0.00222
Mg10 -0.00040 0.00010 -0.00222
Mg11 -0.00019 -0.00025 -0.00362
Mg12 -0.00165 -0.00033 0.00790
Ti1 -0.00029 0.00007 -0.00069
Ti2 -0.00056 -0.00023 0.00148
Ti3 -0.00007 -0.00054 -0.00425
Ti4 -0.00039 0.00028 -0.00018
Ti5 0.00137 -0.00094 -0.00200
Ti6 -0.00082 -0.00024 0.00136
Ti7 0.00104 0.00100 -0.00514
Ti8 -0.00081 0.00007 -0.00030
Ti9 -0.00109 -0.00052 -0.00071
Ti10 0.00016 -0.00007 0.00120
Ti11 -0.00097 0.00098 -0.00427
Ti12 -0.00001 0.00020 -0.00050

H14 moved by 0.00200 0.00000 -0.01487; energy -58207.183858
H1 -0.00019 -0.00035 0.00042
H2 -0.00016 0.00002 0.00241
H3 0.00038 0.00041 -0.00180
H4 0.00025 0.00054 -0.00078
H5 -0.00018 0.00037 0.00038
H6 0.00051 -0.00015 0.00428
H7 0.00036 -0.00024 -0.00501
H8 0.00012 0.00543 -0.00549
H9 0.00022 0.00025 0.00082
H10 -0.00016 0.00014 0.00257
H11 0.00080 -0.00024 -0.00182
H12 -0.00021 -0.00033 -0.00077
H13 0.00023 -0.00024 0.00076
H14 -0.00598 0.00000 0.05927
H15 0.00071 0.00020 -0.00497
H16 0.00538 -0.00298 -0.00604
H17 -0.00059 0.00033 0.00037
H18 -0.00009 -0.00004 -0.00018
H19 -0.00001 -0.00024 -0.00166
H20 0.00072 -0.00035 -0.00117
H21 -0.00059 -0.00034 0.00031
H22 0.00052 0.00000 0.00411
H23 0.00014 0.00013 -0.00494
H24 -0.00403 -0.00232 -0.00533
N1 -0.00004 0.00068 0.00201
N2 -0.00006 0.00060 -0.00070
N3 0.00430 -0.00254 -0.00726
N4 0.00019 -0.00026 -0.00009
N5 -0.00061 -0.00041 0.00156
N6 0.00038 0.00013 -0.00078
N7 0.00024 0.00438 -0.00579
N8 0.00039 0.00052 0.00007
N9 0.00044 0.00078 0.00194
N10 0.00022 -0.00060 -0.00069
N11 -0.00401 -0.00286 -0.00464
N12 -0.00004 -0.00037 -0.00003
Mg1 -0.00028 -0.00005 0.00096
Mg2 0.00013 -0.00075 -0.00302
Mg3 -0.00030 -0.00024 0.00481
Mg4 0.00099 0.00073 -0.01263
Mg5 -0.00021 -0.00005 0.00094
Mg6 0.00061 0.00054 -0.00254
Mg7 0.00088 -0.00002 0.00401
Mg8 0.00128 -0.00043 -0.01196
Mg9 0.00007 0.00001 0.00312
Mg10 -0.00042 0.00011 -0.00163
Mg11 -0.00038 0.00034 0.00483
Mg12 0.00038 -0.00015 -0.01151
Ti1 -0.00028 0.00010 -0.00065
Ti2 -0.00027 -0.00055 -0.00084
Ti3 -0.00049 0.00036 0.00291
Ti4 -0.00044 0.00050 0.00083
Ti5 0.00140 -0.00095 -0.00185
Ti6 -0.00095 0.00015 -0.00099
Ti7 0.00172 0.00089 0.00136
Ti8 -0.00096 0.00002 0.00067
Ti9 -0.00112 -0.00055 -0.00067
Ti10 0.00008 -0.00014 -0.00115
Ti11 -0.00124 0.00010 0.00290
Ti12 0.00025 0.00002 0.00056

H17 moved by 0.01299 -0.00750 0.00000; energy -58207.183581
H1 0.00089 0.00085 0.00015
H2 -0.00010 0.00000 0.00256
H3 0.00263 0.00381 -0.00067
H4 0.00090 0.00090 -0.00051
H5 -0.00019 0.00034 0.00043
H6 -0.00019 -0.00018 0.00274
H7 0.00039 -0.00038 -0.00168
H8 0.00025 -0.00055 -0.00062
H9 -0.00029 -0.00132 0.00052
H10 -0.00011 0.00010 0.00273
H11 0.00651 -0.00352 -0.00371
H12 -0.00020 -0.00107 -0.00050
H13 0.00021 -0.00024 0.00080
H14 -0.00007 0.00007 0.00005
H15 0.00078 0.00021 -0.00170
H16 -0.00023 0.00033 -0.00061
H17 -0.08296 0.04792 -0.00495
H18 -0.00007 -0.00004 0.00005
H19 -0.00188 -0.00393 -0.00056
H20 0.00145 -0.00078 -0.00122
H21 -0.00058 -0.00033 0.00037
H22 -0.00022 0.00001 0.00258
H23 -0.00002 0.00024 -0.00156
H24 0.00074 0.00036 -0.00101
N1 -0.00003 0.00067 0.00258
N2 0.00565 0.00286 -0.00186
N3 -0.00110 0.00043 0.00206
N4 0.00018 -0.00026 0.00003
N5 -0.00059 -0.00039 0.00213
N6 0.00090 -0.00598 -0.00185
N7 -0.00045 -0.00030 0.00260
N8 0.00040 0.00051 -0.00011
N9 0.00043 0.00075 0.00251
N10 0.01078 -0.00649 0.00166
N11 -0.00036 -0.00030 0.00255
N12 -0.00003 -0.00036 0.00009
Mg1 -0.00092 -0.00155 0.00141
Mg2 0.00013 -0.00073 -0.00332
Mg3 -0.00021 0.00005 0.00055
Mg4 0.00019 0.00073 -0.00337
Mg5 0.00079 0.00125 0.00140
Mg6 0.00059 0.00053 -0.00284
Mg7 0.00007 -0.00001 0.00263
Mg8 0.00064 -0.00058 -0.00288
Mg9 -0.00050 0.00035 0.00368
Mg10 -0.00040 0.00010 -0.00191
Mg11 -0.00028 0.00004 0.00057
Mg12 -0.00039 -0.00012 -0.00188
Ti1 -0.00028 0.00009 -0.00067
Ti2 0.01763 0.00583 -0.00082
Ti3 0.00014 -0.00506 -0.00046
Ti4 -0.00042 0.00039 0.00032
Ti5 0.00138 -0.00094 -0.00193
Ti6 0.03554 -0.02122 0.00721
Ti7 0.00581 0.00326 -0.00173
Ti8 -0.00088 0.00005 0.00018
Ti9 -0.00111 -0.00053 -0.00069
Ti10 0.00369 -0.01850 -0.00108
Ti11 -0.00470 0.00253 -0.00069
Ti12 0.00012 0.00011 0.00002

H17 moved by -0.01299 0.00750 0.00000; energy -58207.183570
H1 -0.00127 -0.00155 0.00071
H2 -0.00021 0.00005 0.00256
H3 -0.00193 -0.00303 -0.00274
H4 -0.00040 0.00020 -0.00076
H5 -0.00019 0.00034 0.00043
H6 -0.00012 -0.00009 0.00272
H7 0.00039 -0.00038 -0.00172
H8 0.00025 -0.00055 -0.00065
H9 0.00073 0.00181 0.00108
H10 -0.00021 0.00017 0.00273
H11 -0.00502 0.00314 0.00026
H12 -0.00025 0.00040 -0.00075
H13 0.00021 -0.00024 0.00079
H14 -0.00010 0.00000 0.00002
H15 0.00078 0.00021 -0.00173
H16 -0.00022 0.00033 -0.00063
H17 0.08537 -0.04934 0.00810
H18 -0.00010 -0.00003 0.00001
H19 0.00177 0.00351 -0.00260
H20 0.00001 0.00006 -0.00083
H21 -0.00057 -0.00032 0.00037
H22 -0.00009 -0.00006 0.00255
H23 -0.00002 0.00025 -0.00160
H24 0.00073 0.00036 -0.00104
N1 -0.00004 0.00068 0.00256
N2 -0.00558 -0.00217 0.00212
N3 -0.00011 0.00034 0.00218
N4 0.00018 -0.00026 0.00001
N5 -0.00060 -0.00038 0.00211
N6 -0.00044 0.00640 0.00200
N7 0.00128 -0.00119 0.00244
N8 0.00040 0.00051 -0.00012
N9 0.00042 0.00075 0.00248
N10 -0.01009 0.00554 -0.00219
N11 0.00028 -0.00104 0.00259
N12 -0.00003 -0.00037 0.00007
Mg1 0.00035 0.00147 -0.00021
Mg2 0.00013 -0.00075 -0.00329
Mg3 -0.00020 0.00005 0.00061
Mg4 0.00007 0.00075 -0.00325
Mg5 -0.00121 -0.00134 -0.00024
Mg6 0.00060 0.00054 -0.00280
Mg7 0.00007 -0.00002 0.00270
Mg8 0.00056 -0.00049 -0.00278
Mg9 0.00063 -0.00031 0.00166
Mg10 -0.00043 0.00012 -0.00193
Mg11 -0.00028 0.00004 0.00063
Mg12 -0.00044 -0.00009 -0.00197
Ti1 -0.00029 0.00008 -0.00066
Ti2 -0.01833 -0.00619 0.00119
Ti3 -0.00071 0.00487 -0.00088
Ti4 -0.00042 0.00039 0.00033
Ti5 0.00139 -0.00095 -0.00192
Ti6 -0.04055 0.02301 -0.00855
Ti7 -0.00302 -0.00136 -0.00213
Ti8 -0.00089 0.00005 0.00019
Ti9 -0.00111 -0.00053 -0.00068
Ti10 -0.00376 0.01796 0.00086
Ti11 0.00251 -0.00148 -0.00071
Ti12 0.00012 0.00011 0.00003

H17 moved by 0.01299 0.00750 0.00000; energy -58207.183624
H1 -0.00070 0.00120 0.00027
H2 -0.00013 0.00004 0.00255
H3 0.00642 0.00336 0.00024
H4 0.00024 0.00127 -0.00060
H5 -0.00019 0.00034 0.00043
H6 -0.00012 -0.00018 0.00273
H7 0.00039 -0.00038 -0.00169
H8 0.00025 -0.00055 -0.00062
H9 0.00133 -0.00101 0.00068
H10 -0.00011 0.00013 0.00273
H11 0.00298 -0.00318 -0.00270
H12 0.00043 -0.00071 -0.00053
H13 0.00021 -0.00024 0.00079
H14 -0.00011 0.00008 0.00004
H15 0.00078 0.00021 -0.00171
H16 -0.00023 0.00033 -0.00061
H17 -0.08173 -0.04122 -0.00178
H18 -0.00005 0.00002 0.00004
H19 -0.00225 0.00276 -0.00253
H20 0.00151 0.00015 -0.00112
H21 -0.00058 -0.00033 0.00037
H22 -0.00022 -0.00007 0.00257
H23 -0.00002 0.00025 -0.00157
H24 0.00074 0.00036 -0.00101
N1 -0.00003 0.00067 0.00257
N2 0.00999 0.00582 -0.00330
N3 -0.00123 0.00003 0.00196
N4 0.00018 -0.00026 0.00003
N5 -0.00059 -0.00038 0.00212
N6 0.00047 0.00536 0.00136
N7 -0.00014 -0.00082 0.00250
N8 0.00040 0.00051 -0.00011
N9 0.00043 0.00076 0.00250
N10 0.00582 -0.00320 0.00085
N11 -0.00026 -0.00103 0.00271
N12 -0.00004 -0.00037 0.00008
Mg1 -0.00199 -0.00128 0.00212
Mg2 0.00012 -0.00074 -0.00332
Mg3 -0.00020 0.00005 0.00057
Mg4 0.00017 0.00076 -0.00341
Mg5 0.00057 -0.00085 -0.00012
Mg6 0.00060 0.00052 -0.00284
Mg7 0.00007 -0.00001 0.00265
Mg8 0.00063 -0.00055 -0.00279
Mg9 0.00002 0.00059 0.00317
Mg10 -0.00040 0.00012 -0.00192
Mg11 -0.00028 0.00004 0.00058
Mg12 -0.00037 -0.00006 -0.00191
Ti1 -0.00028 0.00008 -0.00067
Ti2 0.03399 0.01906 -0.00304
Ti3 0.00451 -0.00223 -0.00063
Ti4 -0.00041 0.00040 0.00032
Ti5 0.00139 -0.00094 -0.00192
Ti6 0.01947 -0.00800 0.00395
Ti7 0.00143 0.00614 -0.00173
Ti8 -0.00088 0.00005 0.00018
Ti9 -0.00111 -0.00053 -0.00069
Ti10 0.00385 0.01939 0.00155
Ti11 -0.00481 -0.00183 -0.00069
Ti12 0.00012 0.00011 0.00002

H17 moved by -0.01299 -0.00750 0.00000; energy -58207.183648
H1 0.00031 -0.00187 0.00060
H2 -0.00018 0.00001 0.00257
H3 -0.00557 -0.00259 -0.00368
H4 0.00026 -0.00017 -0.00066
H5 -0.00019 0.00034 0.00042
H6 -0.00019 -0.00009 0.00272
H7 0.00039 -0.00038 -0.00171
H8 0.00025 -0.00055 -0.00063
H9 -0.00089 0.00147 0.00091
H10 -0.00021 0.00014 0.00272
H11 -0.00133 0.00276 -0.00073
H12 -0.00087 0.00005 -0.00071
H13 0.00022 -0.00024 0.00079
H14 -0.00007 -0.00001 0.00002
H15 0.00078 0.00022 -0.00173
H16 -0.00022 0.00033 -0.00062
H17 0.07730 0.03992 0.00469
H18 -0.00012 -0.00009 0.00001
H19 0.00225 -0.00317 -0.00062
H20 -0.00004 -0.00086 -0.00092
H21 -0.00057 -0.00032 0.00037
H22 -0.00009 0.00003 0.00255
H23 -0.00002 0.00025 -0.00159
H24 0.00073 0.00036 -0.00103
N1 -0.00004 0.00067 0.00256
N2 -0.00993 -0.00502 0.00316
N3 0.00006 0.00074 0.00231
N4 0.00018 -0.00026 -0.00001
N5 -0.00060 -0.00038 0.00211
N6 -0.00019 -0.00489 -0.00123
N7 0.00100 -0.00068 0.00248
N8 0.00040 0.00051 -0.00015
N9 0.00041 0.00075 0.00248
N10 -0.00512 0.00214 -0.00098
N11 0.00020 -0.00030 0.00242
N12 -0.00003 -0.00037 0.00005
Mg1 0.00144 0.00120 -0.00090
Mg2 0.00014 -0.00075 -0.00330
Mg3 -0.00021 0.00005 0.00058
Mg4 0.00010 0.00073 -0.00323
Mg5 -0.00097 0.00076 0.00128
Mg6 0.00060 0.00055 -0.00282
Mg7 0.00007 -0.00002 0.00268
Mg8 0.00056 -0.00052 -0.00289
Mg9 0.00011 -0.00057 0.00217
Mg10 -0.00044 0.00010 -0.00193
Mg11 -0.00028 0.00004 0.00060
Mg12 -0.00046 -0.00016 -0.00196
Ti1 -0.00029 0.00009 -0.00065
Ti2 -0.03192 -0.01824 0.00222
Ti3 -0.00508 0.00206 -0.00072
Ti4 -0.00042 0.00039 0.00034
Ti5 0.00139 -0.00095 -0.00190
Ti6 -0.02134 0.00841 -0.00388
Ti7 0.00135 -0.00424 -0.00212
Ti8 -0.00089 0.00004 0.00021
Ti9 -0.00110 -0.00053 -0.00067
Ti10 -0.00329 -0.01989 -0.00173
Ti11 0.00255 0.00288 -0.00070
Ti12 0.00012 0.00011 0.00005

H17 moved by -0.00200 0.00000 0.01487; energy -58207.183859
H1 -0.00025 -0.00083 0.00011
H2 -0.00009 0.00007 0.00260
H3 0.00691 0.00341 -0.00075
H4 0.00022 0.00032 -0.00013
H5 -0.00019 0.00034 0.00043
H6 -0.00015 -0.00012 0.00273
H7 0.00039 -0.00038 -0.00172
H8 0.00025 -0.00055 -0.00064
H9 0.00040 0.00062 0.00047
H10 -0.00017 0.00005 0.00276
H11 -0.00732 0.00462 -0.00019
H12 -0.00014 -0.00019 -0.00012
H13 0.00021 -0.00024 0.00079
H14 -0.00009 0.00002 0.00004
H15 0.00078 0.00021 -0.00174
H16 -0.00022 0.00033 -0.00063
H17 0.00616 0.00289 -0.06028
H18 -0.00016 0.00000 0.00008
H19 0.00081 -0.00817 -0.00039
H20 0.00081 -0.00047 -0.00150
H21 -0.00057 -0.00033 0.00037
H22 -0.00014 -0.00002 0.00256
H23 -0.00002 0.00025 -0.00159
H24 0.00073 0.00036 -0.00104
N1 -0.00005 0.00068 0.00269
N2 0.00271 0.00178 0.00656
N3 -0.00017 0.00055 0.00211
N4 0.00018 -0.00026 0.00003
N5 -0.00059 -0.00040 0.00224
N6 0.00023 -0.00404 0.00614
N7 0.00026 -0.00064 0.00262
N8 0.00040 0.00051 -0.00011
N9 0.00043 0.00076 0.00262
N10 -0.00470 0.00244 0.00462
N11 0.00008 -0.00103 0.00254
N12 -0.00003 -0.00037 0.00009
Mg1 -0.00014 0.00039 0.00032
Mg2 0.00013 -0.00074 -0.00356
Mg3 -0.00021 0.00005 0.00060
Mg4 0.00011 0.00072 -0.00325
Mg5 -0.00056 -0.00017 0.00047
Mg6 0.00059 0.00053 -0.00307
Mg7 0.00007 -0.00002 0.00270
Mg8 0.00060 -0.00051 -0.00278
Mg9 0.00131 -0.00074 0.00310
Mg10 -0.00041 0.00010 -0.00199
Mg11 -0.00028 0.00004 0.00062
Mg12 -0.00042 -0.00010 -0.00189
Ti1 -0.00029 0.00009 -0.00073
Ti2 -0.01462 -0.00825 0.01300
Ti3 -0.00085 0.00065 -0.00211
Ti4 -0.00042 0.00039 0.00035
Ti5 0.00139 -0.00095 -0.00199
Ti6 0.00894 -0.00591 0.01507
Ti7 0.00080 0.00040 -0.00334
Ti8 -0.00088 0.00005 0.00022
Ti9 -0.00111 -0.00053 -0.00075
Ti10 -0.00055 0.01187 0.01244
Ti11 -0.00020 0.00036 0.00184
Ti12 0.00012 0.00011 0.00005

H17 moved by 0.00200 0.00000 -0.01487; energy -58207.183838
H1 -0.00012 0.00014 0.00077
H2 -0.00023 -0.00003 0.00255
H3 -0.00611 -0.00265 -0.00271
H4 0.00028 0.00077 -0.00114
H5 -0.00019 0.00034 0.00043
H6 -0.00016 -0.00015 0.00273
H7 0.00039 -0.00038 -0.00169
H8 0.00025 -0.00055 -0.00063
H9 0.00004 -0.00014 0.00113
H10 -0.00015 0.00023 0.00271
H11 0.00872 -0.00494 -0.00326
H12 -0.00031 -0.00047 -0.00113
H13 0.00021 -0.00024 0.00079
H14 -0.00009 0.00005 0.00003
H15 0.00078 0.00021 -0.00171
H16 -0.00022 0.00033 -0.00062
H17 -0.00783 -0.00232 0.06051
H18 -0.00001 -0.00008 0.00000
H19 -0.00083 0.00761 -0.00281
H20 0.00067 -0.00025 -0.00048
H21 -0.00057 -0.00032 0.00037
H22 -0.00017 -0.00002 0.00257
H23 -0.00002 0.00025 -0.00157
H24 0.00074 0.00036 -0.00102
N1 -0.00002 0.00067 0.00249
N2 -0.00292 -0.00113 -0.00649
N3 -0.00102 0.00021 0.00214
N4 0.00018 -0.00026 0.00000
N5 -0.00059 -0.00037 0.00204
N6 0.00013 0.00478 -0.00621
N7 0.00059 -0.00087 0.00238
N8 0.00040 0.00051 -0.00014
N9 0.00041 0.00075 0.00241
N10 0.00571 -0.00358 -0.00498
N11 -0.00015 -0.00030 0.00262
N12 -0.00003 -0.00037 0.00005
Mg1 -0.00044 -0.00048 0.00093
Mg2 0.00013 -0.00074 -0.00311
Mg3 -0.00021 0.00005 0.00055
Mg4 0.00015 0.00076 -0.00338
Mg5 0.00015 0.00008 0.00075
Mg6 0.00060 0.00053 -0.00262
Mg7 0.00007 -0.00001 0.00263
Mg8 0.00059 -0.00056 -0.00289
Mg9 -0.00117 0.00077 0.00223
Mg10 -0.00042 0.00011 -0.00190
Mg11 -0.00028 0.00004 0.00056
Mg12 -0.00040 -0.00011 -0.00197
Ti1 -0.00029 0.00008 -0.00062
Ti2 0.01441 0.00781 -0.01228
Ti3 0.00027 -0.00082 0.00081
Ti4 -0.00042 0.00040 0.00032
Ti5 0.00138 -0.00094 -0.00187
Ti6 -0.01075 0.00584 -0.01430
Ti7 0.00196 0.00148 -0.00047
Ti8 -0.00089 0.00004 0.00019
Ti9 -0.00111 -0.00053 -0.00064
Ti10 0.00079 -0.01242 -0.01218
Ti11 -0.00200 0.00070 -0.00325
Ti12 0.00012 0.00011 0.00003

H19 moved by 0.01299 -0.00750 0.00000; energy -58207.183786
H1 0.00542 -0.00409 -0.00764
H2 0.00027 -0.00021 0.00285
H3 -0.00073 0.00088 -0.00187
H4 0.00628 -0.00357 0.00409
H5 -0.00019 0.00034 0.00043
H6 -0.00018 -0.00012 0.00274
H7 0.00039 -0.00038 -0.00170
H8 0.00025 -0.00055 -0.00063
H9 0.00234 0.00316 0.00510
H10 -0.00044 -0.00007 0.00273
H11 0.00017 0.00050 -0.00166
H12 0.00227 0.00223 -0.00318
H13 0.00021 -0.00024 0.00079
H14 -0.00008 0.00001 0.00003
H15 0.00078 0.00021 -0.00172
H16 -0.00022 0.00033 -0.00062
H17 -0.00235 -0.00336 0.00481
H18 0.00003 0.00032 -0.00003
H19 -0.05555 0.04091 -0.00140
H20 0.00000 -0.00382 -0.00342
H21 -0.00057 -0.00033 0.00037
H22 -0.00011 -0.00001 0.00257
H23 -0.00002 0.00025 -0.00157
H24 0.00074 0.00036 -0.00102
N1 -0.00006 0.00069 0.00273
N2 -0.00061 0.00076 0.00097
N3 0.00019 0.00043 0.00213
N4 0.00018 -0.00026 0.00004
N5 -0.00053 -0.00041 0.00228
N6 -0.00037 0.00009 -0.00013
N7 0.00075 -0.00122 0.00254
N8 0.00040 0.00051 -0.00010
N9 0.00039 0.00076 0.00264
N10 0.00003 0.00017 0.00010
N11 0.00006 -0.00075 0.00270
N12 -0.00003 -0.00037 0.00009
Mg1 0.02008 -0.00971 -0.00889
Mg2 0.00026 -0.00084 -0.00399
Mg3 -0.00021 0.00005 0.00057
Mg4 0.00008 0.00079 -0.00329
Mg5 0.00080 -0.01105 0.00592
Mg6 0.00060 0.00067 -0.00276
Mg7 0.00007 -0.00002 0.00267
Mg8 0.00062 -0.00052 -0.00285
Mg9 0.00385 -0.00095 0.00575
Mg10 -0.00053 0.00003 -0.00188
Mg11 -0.00028 0.00004 0.00059
Mg12 -0.00044 -0.00014 -0.00194
Ti1 -0.00028 0.00009 -0.00075
Ti2 0.00340 0.00204 0.00001
Ti3 -0.00288 0.00116 -0.00126
Ti4 -0.00042 0.00039 0.00035
Ti5 0.00139 -0.00096 -0.00202
Ti6 -0.00033 -0.00480 0.00006
Ti7 0.00097 -0.00106 -0.00222
Ti8 -0.00088 0.00005 0.00022
Ti9 -0.00111 -0.00053 -0.00076
Ti10 0.01588 -0.00991 0.00068
Ti11 0.00014 0.00191 -0.00052
Ti12 0.00012 0.00011 0.00005

H19 moved by -0.01299 0.00750 0.00000; energy -58207.183780
H1 -0.00571 0.00335 0.00840
H2 -0.00057 0.00025 0.00228
H3 0.00153 -0.00011 -0.00154
H4 -0.00572 0.00462 -0.00527
H5 -0.00019 0.00034 0.00043
H6 -0.00014 -0.00015 0.00272
H7 0.00039 -0.00038 -0.00170
H8 0.00025 -0.00055 -0.00064
H9 -0.00191 -0.00276 -0.00353
H10 0.00012 0.00034 0.00274
H11 0.00142 -0.00096 -0.00178
H12 -0.00269 -0.00291 0.00193
H13 0.00021 -0.00024 0.00079
H14 -0.00009 0.00007 0.00004
H15 0.00078 0.00022 -0.00172
H16 -0.00023 0.00033 -0.00063
H17 0.00129 0.00405 -0.00410
H18 -0.00021 -0.00040 0.00011
H19 0.05717 -0.04204 -0.00346
H20 0.00150 0.00311 0.00138
H21 -0.00057 -0.00032 0.00037
H22 -0.00020 -0.00003 0.00257
H23 -0.00002 0.00025 -0.00158
H24 0.00074 0.00036 -0.00103
N1 -0.00001 0.00066 0.00244
N2 0.00055 -0.00003 -0.00077
N3 -0.00139 0.00034 0.00213
N4 0.00018 -0.00027 0.00001
N5 -0.00066 -0.00035 0.00198
N6 0.00073 0.00042 0.00019
N7 0.00008 -0.00028 0.00247
N8 0.00041 0.00051 -0.00012
N9 0.00045 0.00074 0.00237
N10 0.00080 -0.00118 -0.00031
N11 -0.00013 -0.00060 0.00246
N12 -0.00004 -0.00037 0.00007
Mg1 -0.02243 0.01050 0.01113
Mg2 0.00000 -0.00064 -0.00265
Mg3 -0.00020 0.00005 0.00058
Mg4 0.00019 0.00070 -0.00334
Mg5 -0.00144 0.01070 -0.00456
Mg6 0.00059 0.00040 -0.00291
Mg7 0.00007 -0.00001 0.00267
Mg8 0.00057 -0.00055 -0.00281
Mg9 -0.00369 0.00111 -0.00027
Mg10 -0.00030 0.00018 -0.00199
Mg11 -0.00028 0.00004 0.00060
Mg12 -0.00039 -0.00008 -0.00192
Ti1 -0.00030 0.00008 -0.00059
Ti2 -0.00431 -0.00287 0.00057
Ti3 0.00232 -0.00133 -0.00012
Ti4 -0.00042 0.00040 0.00030
Ti5 0.00138 -0.00093 -0.00184
Ti6 -0.00145 0.00479 0.00026
Ti7 0.00182 0.00295 -0.00165
Ti8 -0.00089 0.00005 0.00016
Ti9 -0.00111 -0.00053 -0.00062
Ti10 -0.01561 0.00972 -0.00011
Ti11 -0.00235 -0.00087 -0.00087
Ti12 0.00012 0.00011 0.00000

H19 moved by 0.01299 0.00750 0.00000; energy -58207.183876
H1 0.00125 -0.00381 -0.00313
H2 -0.00005 -0.00035 0.00285
H3 -0.00040 -0.00001 -0.00181
H4 0.00287 -0.00247 0.00164
H5 -0.00018 0.00034 0.00043
H6 -0.00014 -0.00009 0.00275
H7 0.00039 -0.00038 -0.00170
H8 0.00025 -0.00055 -0.00062
H9 0.00591 0.00353 0.00936
H10 -0.00043 0.00041 0.00302
H11 0.00004 -0.00070 -0.00183
H12 0.00570 0.00309 -0.00569
H13 0.00021 -0.00024 0.00079
H14 -0.00010 0.00003 0.00002
H15 0.00078 0.00021 -0.00172
H16 -0.00022 0.00033 -0.00061
H17 -0.00287 0.00331 -0.00319
H18 0.00040 0.00025 -0.00009
H19 -0.04874 -0.02837 -0.00035
H20 -0.00057 0.00342 0.00125
H21 -0.00057 -0.00033 0.00037
H22 -0.00011 -0.00004 0.00258
H23 -0.00002 0.00025 -0.00157
H24 0.00073 0.00036 -0.00102
N1 -0.00007 0.00066 0.00287
N2 -0.00104 0.00037 0.00080
N3 -0.00004 0.00095 0.00217
N4 0.00018 -0.00026 0.00004
N5 -0.00053 -0.00034 0.00244
N6 -0.00032 -0.00061 0.00074
N7 0.00119 -0.00056 0.00254
N8 0.00039 0.00051 -0.00010
N9 0.00039 0.00073 0.00279
N10 0.00041 -0.00050 0.00033
N11 0.00004 -0.00063 0.00282
N12 -0.00003 -0.00037 0.00010
Mg1 0.01195 -0.00354 -0.00402
Mg2 0.00014 -0.00091 -0.00394
Mg3 -0.00021 0.00005 0.00057
Mg4 0.00010 0.00081 -0.00331
Mg5 0.00288 0.01228 -0.00403
Mg6 0.00072 0.00061 -0.00270
Mg7 0.00007 -0.00002 0.00266
Mg8 0.00064 -0.00059 -0.00283
Mg9 0.00513 0.00293 0.00904
Mg10 -0.00055 0.00020 -0.00256
Mg11 -0.00028 0.00004 0.00058
Mg12 -0.00048 -0.00014 -0.00195
Ti1 -0.00027 0.00009 -0.00082
Ti2 -0.00042 0.00496 -0.00006
Ti3 -0.00107 0.00154 -0.00108
Ti4 -0.00042 0.00039 0.00039
Ti5 0.00138 -0.00095 -0.00210
Ti6 0.00375 -0.00273 -0.00020
Ti7 -0.00100 -0.00043 -0.00253
Ti8 -0.00088 0.00005 0.00025
Ti9 -0.00110 -0.00052 -0.00084
Ti10 0.01523 0.00862 0.00105
Ti11 -0.00010 -0.00096 -0.00110
Ti12 0.00012 0.00011 0.00009

H19 moved by -0.01299 -0.00750 0.00000; energy -58207.183891
H1 -0.00165 0.00307 0.00400
H2 -0.00026 0.00039 0.00229
H3 0.00121 0.00082 -0.00159
H4 -0.00239 0.00355 -0.00290
H5 -0.00018 0.00034 0.00043
H6 -0.00017 -0.00018 0.00272
H7 0.00039 -0.00038 -0.00170
H8 0.00025 -0.00055 -0.00064
H9 -0.00560 -0.00312 -0.00791
H10 0.00011 -0.00014 0.00245
H11 0.00157 0.00027 -0.00162
H12 -0.00620 -0.00378 0.00453
H13 0.00021 -0.00024 0.00080
H14 -0.00007 0.00004 0.00004
H15 0.00078 0.00022 -0.00172
H16 -0.00023 0.00033 -0.00063
H17 0.00165 -0.00265 0.00395
H18 -0.00058 -0.00032 0.00017
H19 0.04846 0.02774 -0.00440
H20 0.00202 -0.00414 -0.00329
H21 -0.00058 -0.00033 0.00037
H22 -0.00020 -0.00001 0.00255
H23 -0.00002 0.00024 -0.00157
H24 0.00074 0.00036 -0.00102
N1 0.00000 0.00069 0.00230
N2 0.00096 0.00037 -0.00061
N3 -0.00114 -0.00019 0.00209
N4 0.00018 -0.00027 0.00000
N5 -0.00066 -0.00042 0.00183
N6 0.00068 0.00112 -0.00067
N7 -0.00034 -0.00094 0.00247
N8 0.00041 0.00051 -0.00013
N9 0.00045 0.00078 0.00222
N10 0.00040 -0.00051 -0.00048
N11 -0.00012 -0.00072 0.00234
N12 -0.00003 -0.00036 0.00006
Mg1 -0.01280 0.00385 0.00550
Mg2 0.00012 -0.00058 -0.00270
Mg3 -0.00021 0.00005 0.00060
Mg4 0.00016 0.00068 -0.00332
Mg5 -0.00310 -0.01283 0.00548
Mg6 0.00047 0.00046 -0.00299
Mg7 0.00007 -0.00001 0.00268
Mg8 0.00056 -0.00048 -0.00283
Mg9 -0.00442 -0.00257 -0.00301
Mg10 -0.00027 0.00002 -0.00132
Mg11 -0.00028 0.00004 0.00061
Mg12 -0.00035 -0.00007 -0.00190
Ti1 -0.00030 0.00008 -0.00052
Ti2 -0.00040 -0.00570 0.00067
Ti3 0.00048 -0.00171 -0.00028
Ti4 -0.00042 0.00040 0.00026
Ti5 0.00139 -0.00094 -0.00176
Ti6 -0.00547 0.00262 0.00054
Ti7 0.00377 0.00232 -0.00139
Ti8 -0.00088 0.00005 0.00012
Ti9 -0.00112 -0.00054 -0.00054
Ti10 -0.01501 -0.00884 -0.00056
Ti11 -0.00214 0.00201 -0.00030
Ti12 0.00012 0.00011 -0.00004

H19 moved by -0.00200 0.00000 0.01487; energy -58207.183526
H1 -0.00245 0.00125 0.00258
H2 0.00013 -0.00011 0.00518
H3 0.00042 0.00048 -0.00589
H4 0.00868 -0.00466 0.00249
H5 -0.00019 0.00033 0.00042
H6 -0.00013 -0.00015 0.00281
H7 0.00040 -0.00038 -0.00169
H8 0.00025 -0.00056 -0.00057
H9 0.00136 0.00077 0.00119
H10 -0.00010 0.00050 0.00537
H11 0.00092 -0.00040 -0.00593
H12 -0.01034 -0.00626 0.00385
H13 0.00020 -0.00023 0.00078
H14 -0.00010 0.00003 0.00013
H15 0.00078 0.00021 -0.00171
H16 -0.00023 0.00034 -0.00056
H17 -0.00022 -0.00165 0.00158
H18 -0.00053 -0.00032 0.00334
H19 0.01003 -0.00027 -0.10138
H20 0.00045 0.01039 0.00266
H21 -0.00056 -0.00032 0.00036
H22 -0.00016 0.00000 0.00264
H23 -0.00002 0.00025 -0.00157
H24 0.00074 0.00036 -0.00096
N1 -0.00003 0.00067 0.00702
N2 0.00278 -0.00154 0.00161
N3 -0.00071 0.00034 0.00261
N4 0.00020 -0.00025 0.00045
N5 -0.00059 -0.00035 0.00674
N6 -0.00001 0.00362 0.00163
N7 0.00034 -0.00075 0.00298
N8 0.00038 0.00051 0.00017
N9 0.00041 0.00074 0.00694
N10 -0.00154 -0.00170 0.00156
N11 -0.00015 -0.00073 0.00247
N12 -0.00004 -0.00038 0.00051
Mg1 -0.00758 0.00350 0.01565
Mg2 0.00007 -0.00059 -0.00863
Mg3 -0.00020 0.00005 0.00043
Mg4 0.00019 0.00071 -0.00345
Mg5 -0.00073 -0.00538 0.01443
Mg6 0.00054 0.00049 -0.00823
Mg7 0.00007 -0.00002 0.00248
Mg8 0.00059 -0.00048 -0.00296
Mg9 -0.00056 -0.00010 0.01104
Mg10 -0.00030 0.00000 -0.00731
Mg11 -0.00028 0.00004 0.00045
Mg12 -0.00045 -0.00013 -0.00206
Ti1 -0.00029 0.00018 -0.00306
Ti2 -0.00073 -0.00101 0.00262
Ti3 -0.00093 0.00033 -0.00056
Ti4 -0.00043 0.00035 0.00125
Ti5 0.00137 -0.00099 -0.00453
Ti6 -0.00130 0.00052 0.00247
Ti7 0.00230 0.00161 -0.00222
Ti8 -0.00085 0.00008 0.00111
Ti9 -0.00109 -0.00058 -0.00308
Ti10 0.00135 0.00207 0.04384
Ti11 -0.00118 -0.00056 -0.00063
Ti12 0.00009 0.00013 0.00095

H19 moved by 0.00200 0.00000 -0.01487; energy -58207.183548
H1 0.00196 -0.00187 -0.00163
H2 -0.00043 0.00015 -0.00006
H3 0.00037 0.00027 0.00252
H4 -0.00812 0.00572 -0.00378
H5 -0.00019 0.00036 0.00044
H6 -0.00018 -0.00012 0.00266
H7 0.00039 -0.00038 -0.00171
H8 0.00025 -0.00054 -0.00069
H9 -0.00081 -0.00022 0.00055
H10 -0.00021 -0.00023 0.00008
H11 0.00064 -0.00003 0.00251
H12 0.00978 0.00553 -0.00507
H13 0.00022 -0.00025 0.00081
H14 -0.00007 0.00004 -0.00006
H15 0.00079 0.00022 -0.00173
H16 -0.00022 0.00033 -0.00068
H17 -0.00093 0.00215 -0.00072
H18 0.00035 0.00024 -0.00328
H19 -0.00955 -0.00021 0.10253
H20 0.00101 -0.01099 -0.00471
H21 -0.00059 -0.00033 0.00038
H22 -0.00015 -0.00005 0.00249
H23 -0.00002 0.00025 -0.00158
H24 0.00073 0.00035 -0.00108
N1 -0.00004 0.00068 -0.00188
N2 -0.00293 0.00232 -0.00144
N3 -0.00047 0.00042 0.00166
N4 0.00016 -0.00027 -0.00041
N5 -0.00060 -0.00041 -0.00251
N6 0.00038 -0.00317 -0.00158
N7 0.00051 -0.00076 0.00204
N8 0.00042 0.00050 -0.00041
N9 0.00043 0.00077 -0.00195
N10 0.00238 0.00070 -0.00181
N11 0.00008 -0.00062 0.00270
N12 -0.00003 -0.00035 -0.00036
Mg1 0.00658 -0.00334 -0.01442
Mg2 0.00018 -0.00089 0.00202
Mg3 -0.00021 0.00005 0.00072
Mg4 0.00008 0.00077 -0.00319
Mg5 0.00032 0.00502 -0.01330
Mg6 0.00065 0.00057 0.00258
Mg7 0.00007 -0.00001 0.00285
Mg8 0.00060 -0.00059 -0.00271
Mg9 0.00100 0.00031 -0.00551
Mg10 -0.00052 0.00021 0.00346
Mg11 -0.00028 0.00004 0.00074
Mg12 -0.00038 -0.00009 -0.00181
Ti1 -0.00029 -0.00001 0.00172
Ti2 -0.00010 0.00023 -0.00191
Ti3 0.00035 -0.00050 -0.00079
Ti4 -0.00041 0.00044 -0.00060
Ti5 0.00140 -0.00090 0.00070
Ti6 -0.00045 -0.00062 -0.00203
Ti7 0.00047 0.00028 -0.00161
Ti8 -0.00092 0.00002 -0.00074
Ti9 -0.00112 -0.00048 0.00170
Ti10 -0.00140 -0.00243 -0.04876
Ti11 -0.00104 0.00162 -0.00075
Ti12 0.00015 0.00009 -0.00090

H20 moved by 0.01299 -0.00750 0.00000; energy -58207.183692
H1 0.00044 0.00001 0.00029
H2 0.00061 0.00121 0.00055
H3 0.00335 0.00339 -0.00748
H4 0.00312 -0.00050 -0.00073
H5 -0.00019 0.00034 0.00043
H6 -0.00016 -0.00014 0.00275
H7 0.00040 -0.00038 -0.00170
H8 0.00025 -0.00055 -0.00063
H9 0.00022 -0.00047 0.00065
H10 -0.00080 -0.00112 0.00071
H11 0.00671 -0.00364 0.00915
H12 0.00212 -0.00229 -0.00072
H13 0.00021 -0.00024 0.00079
H14 -0.00008 0.00004 0.00005
H15 0.00078 0.00021 -0.00172
H16 -0.00022 0.00033 -0.00062
H17 0.00015 -0.00009 0.00059
H18 0.00379 -0.00227 0.00607
H19 -0.00115 -0.00431 -0.00736
H20 -0.07191 0.04158 -0.00626
H21 -0.00057 -0.00032 0.00037
H22 -0.00016 -0.00002 0.00258
H23 -0.00002 0.00025 -0.00158
H24 0.00074 0.00036 -0.00102
N1 0.00058 0.00032 0.00345
N2 0.00000 0.00042 -0.00010
N3 -0.00061 0.00035 0.00214
N4 0.00013 -0.00029 0.00006
N5 -0.00113 -0.00070 0.00225
N6 0.00016 0.00021 -0.00016
N7 0.00039 -0.00073 0.00255
N8 0.00044 0.00049 -0.00009
N9 0.00043 0.00137 0.00263
N10 0.00042 -0.00051 -0.00022
N11 -0.00002 -0.00065 0.00260
N12 -0.00004 -0.00031 0.00012
Mg1 0.01139 0.00003 0.00637
Mg2 0.00045 0.00170 -0.00367
Mg3 -0.00020 0.00005 0.00055
Mg4 0.00013 0.00074 -0.00334
Mg5 0.00557 -0.01019 0.00635
Mg6 -0.00135 -0.00097 -0.00318
Mg7 0.00007 -0.00001 0.00263
Mg8 0.00059 -0.00053 -0.00286
Mg9 0.03354 -0.01931 -0.00523
Mg10 0.00168 -0.00110 -0.00254
Mg11 -0.00028 0.00004 0.00057
Mg12 -0.00041 -0.00011 -0.00195
Ti1 -0.00045 -0.00004 -0.00089
Ti2 0.00042 -0.00066 0.00228
Ti3 -0.00014 -0.00007 -0.00062
Ti4 -0.00043 0.00039 0.00041
Ti5 0.00161 -0.00108 -0.00210
Ti6 0.00041 -0.00081 -0.00237
Ti7 0.00144 0.00081 -0.00188
Ti8 -0.00088 0.00006 0.00027
Ti9 -0.00108 -0.00032 -0.00090
Ti10 0.00076 -0.00072 0.00198
Ti11 -0.00133 0.00066 -0.00067
Ti12 0.00013 0.00010 0.00010

H20 moved by -0.01299 0.00750 0.00000; energy -58207.183685
H1 -0.00082 -0.00069 0.00058
H2 -0.00089 -0.00117 0.00458
H3 -0.00262 -0.00262 0.00410
H4 -0.00267 0.00155 -0.00055
H5 -0.00019 0.00034 0.00043
H6 -0.00016 -0.00013 0.00272
H7 0.00039 -0.00038 -0.00171
H8 0.00025 -0.00055 -0.00064
H9 0.00020 0.00095 0.00094
H10 0.00050 0.00137 0.00475
H11 -0.00518 0.00323 -0.01275
H12 -0.00255 0.00170 -0.00054
H13 0.00021 -0.00024 0.00079
H14 -0.00009 0.00003 0.00002
H15 0.00078 0.00022 -0.00173
H16 -0.00022 0.00033 -0.00063
H17 -0.00130 0.00074 0.00016
H18 -0.00394 0.00219 -0.00593
H19 0.00108 0.00387 0.00422
H20 0.07038 -0.04056 0.00532
H21 -0.00058 -0.00033 0.00037
H22 -0.00015 -0.00003 0.00256
H23 -0.00002 0.00025 -0.00158
H24 0.00073 0.00036 -0.00104
N1 -0.00064 0.00102 0.00172
N2 -0.00007 0.00030 0.00025
N3 -0.00058 0.00041 0.00212
N4 0.00023 -0.00023 -0.00002
N5 -0.00007 -0.00006 0.00201
N6 0.00020 0.00032 0.00019
N7 0.00045 -0.00077 0.00247
N8 0.00036 0.00053 -0.00014
N9 0.00041 0.00014 0.00239
N10 0.00038 -0.00050 -0.00002
N11 -0.00005 -0.00070 0.00256
N12 -0.00003 -0.00042 0.00004
Mg1 -0.01209 -0.00041 -0.00531
Mg2 -0.00019 -0.00317 -0.00297
Mg3 -0.00021 0.00005 0.00060
Mg4 0.00013 0.00074 -0.00329
Mg5 -0.00579 0.01036 -0.00532
Mg6 0.00254 0.00203 -0.00249
Mg7 0.00007 -0.00002 0.00270
Mg8 0.00060 -0.00054 -0.00281
Mg9 -0.03031 0.01755 0.00979
Mg10 -0.00250 0.00131 -0.00132
Mg11 -0.00028 0.00004 0.00062
Mg12 -0.00042 -0.00011 -0.00191
Ti1 -0.00012 0.00022 -0.00046
Ti2 -0.00128 -0.00012 -0.00164
Ti3 -0.00043 -0.00010 -0.00072
Ti4 -0.00041 0.00040 0.00025
Ti5 0.00116 -0.00081 -0.00176
Ti6 -0.00219 0.00072 0.00278
Ti7 0.00133 0.00108 -0.00198
Ti8 -0.00089 0.00004 0.00011
Ti9 -0.00114 -0.00074 -0.00047
Ti10 -0.00054 0.00052 -0.00193
Ti11 -0.00089 0.00040 -0.00071
Ti12 0.00011 0.00011 -0.00003

H20 moved by 0.01299 0.00750 0.00000; energy -58207.183766
H1 -0.00020 0.00040 0.00038
H2 0.00234 0.00155 -0.00148
H3 0.00659 0.00416 -0.01258
H4 0.00436 0.00257 -0.00079
H5 -0.00019 0.00034 0.00043
H6 -0.00016 -0.00014 0.00274
H7 0.00040 -0.00038 -0.00170
H8 0.00025 -0.00055 -0.00063
H9 0.00087 -0.00012 0.00071
H10 -0.00074 0.00181 0.00477
H11 0.00329 -0.00279 0.00376
H12 0.00178 0.00221 -0.00057
H13 0.00021 -0.00024 0.00079
H14 -0.00009 0.00004 0.00004
H15 0.00078 0.00021 -0.00172
H16 -0.00022 0.00033 -0.00062
H17 0.00020 0.00083 0.00048
H18 0.00141 -0.00188 0.00303
H19 -0.00094 0.00294 0.00347
H20 -0.06458 -0.03202 -0.00308
H21 -0.00057 -0.00032 0.00037
H22 -0.00016 -0.00003 0.00257
H23 -0.00002 0.00025 -0.00158
H24 0.00074 0.00036 -0.00102
N1 0.00003 0.00009 0.00302
N2 0.00001 0.00045 -0.00013
N3 -0.00063 0.00036 0.00210
N4 0.00018 -0.00032 0.00003
N5 -0.00110 -0.00008 0.00252
N6 0.00019 0.00029 0.00005
N7 0.00041 -0.00074 0.00253
N8 0.00044 0.00053 -0.00011
N9 0.00095 0.00109 0.00224
N10 0.00044 -0.00046 -0.00017
N11 -0.00002 -0.00069 0.00262
N12 -0.00009 -0.00034 0.00009
Mg1 0.01694 0.01196 0.01262
Mg2 -0.00140 0.00074 -0.00358
Mg3 -0.00020 0.00005 0.00056
Mg4 0.00013 0.00074 -0.00333
Mg5 0.00723 0.01185 -0.00637
Mg6 0.00070 -0.00154 -0.00292
Mg7 0.00007 -0.00001 0.00265
Mg8 0.00060 -0.00054 -0.00284
Mg9 0.01890 -0.00482 -0.00113
Mg10 0.00153 0.00107 -0.00223
Mg11 -0.00028 0.00004 0.00058
Mg12 -0.00041 -0.00011 -0.00194
Ti1 -0.00044 0.00019 -0.00073
Ti2 0.00092 -0.00012 0.00352
Ti3 -0.00018 0.00003 -0.00065
Ti4 -0.00042 0.00040 0.00037
Ti5 0.00143 -0.00114 -0.00201
Ti6 -0.00007 -0.00017 -0.00110
Ti7 0.00149 0.00096 -0.00190
Ti8 -0.00088 0.00005 0.00024
Ti9 -0.00091 -0.00041 -0.00084
Ti10 0.00037 0.00057 -0.00119
Ti11 -0.00135 0.00037 -0.00068
Ti12 0.00013 0.00011 0.00007

H20 moved by -0.01299 -0.00750 0.00000; energy -58207.183743
H1 -0.00017 -0.00108 0.00049
H2 -0.00265 -0.00151 0.00665
H3 -0.00577 -0.00339 0.00904
H4 -0.00390 -0.00142 -0.00050
H5 -0.00019 0.00034 0.00043
H6 -0.00016 -0.00013 0.00273
H7 0.00039 -0.00038 -0.00171
H8 0.00025 -0.00055 -0.00064
H9 -0.00044 0.00060 0.00089
H10 0.00041 -0.00155 0.00069
H11 -0.00166 0.00236 -0.00719
H12 -0.00222 -0.00295 -0.00069
H13 0.00021 -0.00024 0.00079
H14 -0.00009 0.00003 0.00003
H15 0.00078 0.00021 -0.00173
H16 -0.00022 0.00033 -0.00063
H17 -0.00135 -0.00018 0.00026
H18 -0.00162 0.00180 -0.00297
H19 0.00092 -0.00336 -0.00657
H20 0.06752 0.03251 0.00274
H21 -0.00057 -0.00032 0.00037
H22 -0.00015 -0.00002 0.00256
H23 -0.00002 0.00024 -0.00159
H24 0.00074 0.00036 -0.00103
N1 -0.00011 0.00126 0.00215
N2 -0.00008 0.00028 0.00028
N3 -0.00056 0.00041 0.00215
N4 0.00018 -0.00020 0.00000
N5 -0.00009 -0.00069 0.00175
N6 0.00017 0.00023 -0.00002
N7 0.00043 -0.00077 0.00249
N8 0.00037 0.00049 -0.00013
N9 -0.00011 0.00042 0.00278
N10 0.00037 -0.00056 -0.00007
N11 -0.00005 -0.00066 0.00254
N12 0.00002 -0.00039 0.00005
Mg1 -0.01927 -0.01321 -0.01276
Mg2 0.00166 -0.00223 -0.00307
Mg3 -0.00021 0.00005 0.00059
Mg4 0.00013 0.00074 -0.00330
Mg5 -0.00781 -0.01150 0.00729
Mg6 0.00049 0.00261 -0.00275
Mg7 0.00007 -0.00002 0.00268
Mg8 0.00059 -0.00053 -0.00282
Mg9 -0.01836 0.00428 0.00636
Mg10 -0.00236 -0.00085 -0.00162
Mg11 -0.00028 0.00004 0.00061
Mg12 -0.00042 -0.00011 -0.00192
Ti1 -0.00013 -0.00002 -0.00061
Ti2 -0.00175 -0.00066 -0.00283
Ti3 -0.00040 -0.00020 -0.00069
Ti4 -0.00042 0.00039 0.00030
Ti5 0.00135 -0.00075 -0.00185
Ti6 -0.00168 0.00009 0.00147
Ti7 0.00129 0.00092 -0.00195
Ti8 -0.00089 0.00004 0.00016
Ti9 -0.00130 -0.00066 -0.00054
Ti10 -0.00011 -0.00077 0.00124
Ti11 -0.00087 0.00069 -0.00070
Ti12 0.00012 0.00011 0.00001

H20 moved by -0.00200 0.00000 0.01487; energy -58207.183901
H1 -0.00026 -0.00031 0.00096
H2 -0.00335 -0.00201 0.00702
H3 -0.00434 -0.00237 0.00323
H4 -0.00041 0.00038 -0.00176
H5 -0.00018 0.00033 0.00042
H6 -0.00016 -0.00014 0.00284
H7 0.00040 -0.00038 -0.00164
H8 0.00025 -0.00056 -0.00052
H9 0.00004 0.00029 0.00133
H10 0.00005 0.00356 0.00671
H11 0.00451 -0.00228 0.00090
H12 -0.00054 -0.00023 -0.00176
H13 0.00019 -0.00023 0.00078
H14 -0.00009 0.00004 0.00018
H15 0.00078 0.00021 -0.00166
H16 -0.00023 0.00034 -0.00051
H17 -0.00085 0.00042 -0.00021
H18 0.00362 -0.00210 0.00420
H19 0.00006 0.00444 0.00216
H20 0.00637 0.00167 -0.05246
H21 -0.00056 -0.00032 0.00037
H22 -0.00015 -0.00002 0.00268
H23 -0.00002 0.00025 -0.00150
H24 0.00074 0.00036 -0.00091
N1 0.00018 0.00059 0.00706
N2 -0.00020 0.00026 0.00016
N3 -0.00059 0.00038 0.00252
N4 0.00020 -0.00025 0.00049
N5 -0.00054 -0.00015 0.00667
N6 0.00016 0.00046 0.00009
N7 0.00042 -0.00075 0.00289
N8 0.00038 0.00052 0.00017
N9 0.00016 0.00059 0.00710
N10 0.00054 -0.00059 -0.00023
N11 -0.00004 -0.00067 0.00297
N12 -0.00003 -0.00039 0.00055
Mg1 0.00658 0.00453 0.01250
Mg2 0.00024 -0.00068 -0.00730
Mg3 -0.00021 0.00005 0.00033
Mg4 0.00014 0.00074 -0.00351
Mg5 -0.00145 -0.01073 0.01393
Mg6 0.00043 0.00061 -0.00683
Mg7 0.00007 -0.00002 0.00235
Mg8 0.00059 -0.00054 -0.00303
Mg9 -0.00904 0.00479 0.01201
Mg10 -0.00049 -0.00001 -0.00886
Mg11 -0.00028 0.00004 0.00035
Mg12 -0.00042 -0.00010 -0.00213
Ti1 -0.00026 0.00002 -0.00309
Ti2 -0.00166 -0.00096 -0.00037
Ti3 -0.00030 -0.00009 -0.00071
Ti4 -0.00043 0.00035 0.00122
Ti5 0.00132 -0.00089 -0.00457
Ti6 0.00021 -0.00070 0.00025
Ti7 0.00137 0.00095 -0.00200
Ti8 -0.00085 0.00007 0.00108
Ti9 -0.00107 -0.00053 -0.00310
Ti10 0.00000 0.00110 -0.00033
Ti11 -0.00108 0.00054 -0.00067
Ti12 0.00010 0.00012 0.00092

H20 moved by 0.00200 0.00000 -0.01487; energy -58207.183934
H1 -0.00010 -0.00038 -0.00010
H2 0.00298 0.00202 -0.00185
H3 0.00518 0.00316 -0.00665
H4 0.00091 0.00071 0.00051
H5 -0.00018 0.00036 0.00044
H6 -0.00016 -0.00014 0.00262
H7 0.00039 -0.00038 -0.00176
H8 0.00025 -0.00054 -0.00074
H9 0.00038 0.00018 0.00027
H10 -0.00036 -0.00323 -0.00122
H11 -0.00297 0.00187 -0.00431
H12 0.00010 -0.00043 0.00054
H13 0.00022 -0.00025 0.00080
H14 -0.00009 0.00004 -0.00011
H15 0.00079 0.00022 -0.00178
H16 -0.00021 0.00033 -0.00073
H17 -0.00029 0.00024 0.00092
H18 -0.00374 0.00200 -0.00412
H19 -0.00010 -0.00497 -0.00529
H20 -0.00475 -0.00272 0.05014
H21 -0.00059 -0.00034 0.00038
H22 -0.00016 -0.00002 0.00245
H23 -0.00002 0.00025 -0.00163
H24 0.00073 0.00035 -0.00113
N1 -0.00024 0.00075 -0.00192
N2 0.00014 0.00047 0.00001
N3 -0.00060 0.00038 0.00172
N4 0.00016 -0.00028 -0.00044
N5 -0.00065 -0.00061 -0.00243
N6 0.00020 0.00007 -0.00003
N7 0.00042 -0.00076 0.00211
N8 0.00042 0.00050 -0.00039
N9 0.00067 0.00092 -0.00210
N10 0.00026 -0.00043 0.00001
N11 -0.00003 -0.00067 0.00218
N12 -0.00004 -0.00034 -0.00038
Mg1 -0.00735 -0.00471 -0.01121
Mg2 0.00002 -0.00081 0.00069
Mg3 -0.00020 0.00005 0.00083
Mg4 0.00012 0.00075 -0.00311
Mg5 0.00102 0.01111 -0.01278
Mg6 0.00076 0.00046 0.00118
Mg7 0.00007 -0.00002 0.00299
Mg8 0.00060 -0.00053 -0.00263
Mg9 0.00920 -0.00478 -0.00645
Mg10 -0.00034 0.00022 0.00500
Mg11 -0.00028 0.00004 0.00085
Mg12 -0.00042 -0.00011 -0.00172
Ti1 -0.00031 0.00015 0.00175
Ti2 0.00084 0.00019 0.00096
Ti3 -0.00027 -0.00008 -0.00064
Ti4 -0.00041 0.00043 -0.00058
Ti5 0.00145 -0.00099 0.00071
Ti6 -0.00199 0.00061 0.00008
Ti7 0.00140 0.00094 -0.00185
Ti8 -0.00091 0.00002 -0.00072
Ti9 -0.00115 -0.00054 0.00172
Ti10 0.00024 -0.00134 0.00032
Ti11 -0.00114 0.00053 -0.00071
Ti12 0.00015 0.00009 -0.00088

N1 moved by 0.01299 -0.00750 0.00000; energy -58207.182729
H1 -0.00018 -0.00034 0.00044
H2 -0.00202 -0.00335 -0.00022
H3 0.00037 0.00040 -0.00168
H4 0.00028 0.00116 -0.00069
H5 -0.00057 0.00042 0.00030
H6 -0.00016 -0.00013 0.00273
H7 0.00071 -0.00092 -0.00169
H8 0.00024 -0.00058 -0.00063
H9 0.00021 0.00023 0.00080
H10 0.00183 0.00344 -0.00005
H11 0.00085 -0.00025 -0.00171
H12 -0.00074 -0.00066 -0.00068
H13 -0.00059 0.00022 0.00107
H14 -0.00009 0.00004 0.00004
H15 0.00141 0.00021 -0.00171
H16 -0.00025 0.00035 -0.00062
H17 -0.00057 0.00032 0.00036
H18 0.00435 -0.00260 0.00521
H19 -0.00005 -0.00023 -0.00156
H20 0.00134 -0.00071 -0.00071
H21 -0.00083 -0.00003 0.00025
H22 -0.00016 -0.00002 0.00256
H23 0.00005 0.00020 -0.00169
H24 0.00075 0.00038 -0.00102
N1 -0.18162 0.10552 0.00912
N2 -0.00004 0.00036 0.00008
N3 -0.00060 0.00038 0.00213
N4 -0.00255 -0.01144 -0.00194
N5 0.03361 -0.01943 0.00140
N6 0.00018 0.00027 0.00002
N7 0.00042 -0.00075 0.00250
N8 0.02010 -0.01086 0.00227
N9 0.03402 -0.01935 0.00178
N10 0.00041 -0.00051 -0.00012
N11 -0.00003 -0.00067 0.00258
N12 0.00828 0.00759 -0.00189
Mg1 -0.00040 -0.00013 0.00095
Mg2 0.01302 -0.00414 0.00026
Mg3 -0.00016 0.00008 0.00074
Mg4 0.00013 0.00074 -0.00331
Mg5 -0.00019 0.00010 0.00094
Mg6 0.00999 -0.00892 0.00074
Mg7 0.00003 0.00001 0.00253
Mg8 0.00059 -0.00053 -0.00283
Mg9 0.00031 -0.00012 0.00073
Mg10 0.02031 -0.01186 -0.01375
Mg11 -0.00028 -0.00001 0.00075
Mg12 -0.00041 -0.00010 -0.00193
Ti1 0.01026 -0.01810 -0.00803
Ti2 -0.00044 -0.00040 0.00032
Ti3 -0.00028 -0.00009 -0.00067
Ti4 0.00347 0.00240 0.00056
Ti5 0.00220 -0.00142 0.01532
Ti6 -0.00086 -0.00006 0.00019
Ti7 0.00139 0.00094 -0.00192
Ti8 -0.00067 -0.00433 0.00042
Ti9 0.01992 -0.00058 -0.00804
Ti10 0.00012 -0.00009 0.00002
Ti11 -0.00111 0.00053 -0.00068
Ti12 0.00472 -0.00255 -0.00063

N1 moved by -0.01299 0.00750 0.00000; energy -58207.182746
H1 -0.00019 -0.00034 0.00042
H2 0.00169 0.00353 0.00540
H3 0.00042 0.00036 -0.00169
H4 0.00022 -0.00006 -0.00054
H5 0.00020 0.00023 0.00054
H6 -0.00016 -0.00014 0.00274
H7 0.00008 0.00015 -0.00172
H8 0.00027 -0.00052 -0.00063
H9 0.00021 0.00024 0.00079
H10 -0.00227 -0.00321 0.00557
H11 0.00072 -0.00018 -0.00170
H12 0.00029 0.00000 -0.00053
H13 0.00100 -0.00069 0.00050
H14 -0.00008 0.00003 0.00003
H15 0.00016 0.00022 -0.00174
H16 -0.00020 0.00032 -0.00062
H17 -0.00058 0.00033 0.00039
H18 -0.00448 0.00250 -0.00517
H19 0.00001 -0.00026 -0.00157
H20 0.00013 0.00000 -0.00131
H21 -0.00028 -0.00061 0.00048
H22 -0.00015 -0.00002 0.00257
H23 -0.00011 0.00030 -0.00146
H24 0.00072 0.00033 -0.00102
N1 0.18188 -0.10436 -0.00493
N2 -0.00003 0.00037 0.00007
N3 -0.00059 0.00038 0.00214
N4 0.00299 0.01100 0.00193
N5 -0.03530 0.01804 0.00276
N6 0.00018 0.00026 0.00002
N7 0.00042 -0.00075 0.00251
N8 -0.01946 0.01198 -0.00198
N9 -0.03289 0.02160 0.00313
N10 0.00040 -0.00051 -0.00012
N11 -0.00004 -0.00067 0.00259
N12 -0.00838 -0.00842 0.00199
Mg1 -0.00016 0.00005 0.00017
Mg2 -0.01330 0.00223 -0.00725
Mg3 -0.00025 0.00002 0.00042
Mg4 0.00013 0.00075 -0.00333
Mg5 -0.00022 -0.00020 0.00016
Mg6 -0.00869 0.01067 -0.00676
Mg7 0.00011 -0.00004 0.00279
Mg8 0.00060 -0.00054 -0.00284
Mg9 -0.00017 0.00015 0.00453
Mg10 -0.01886 0.01076 0.00791
Mg11 -0.00028 0.00009 0.00043
Mg12 -0.00042 -0.00011 -0.00194
Ti1 -0.01017 0.01898 0.00730
Ti2 -0.00040 -0.00038 0.00034
Ti3 -0.00029 -0.00009 -0.00067
Ti4 -0.00433 -0.00160 0.00018
Ti5 -0.00157 0.00076 -0.01729
Ti6 -0.00090 -0.00004 0.00020
Ti7 0.00138 0.00095 -0.00193
Ti8 -0.00111 0.00444 0.00005
Ti9 -0.02242 -0.00141 0.00727
Ti10 0.00012 -0.00013 0.00004
Ti11 -0.00111 0.00053 -0.00070
Ti12 -0.00445 0.00275 0.00085

N1 moved by 0.01299 0.00750 0.00000; energy -58207.182775
H1 -0.00018 -0.00034 0.00045
H2 -0.00204 0.00371 0.00548
H3 0.00037 0.00037 -0.00167
H4 0.00079 0.00087 -0.00083
H5 -0.00082 -0.00002 0.00006
H6 -0.00016 -0.00014 0.00273
H7 0.00110 -0.00019 -0.00170
H8 0.00022 -0.00058 -0.00063
H9 0.00021 0.00024 0.00079
H10 0.00595 0.00361 -0.00299
H11 0.00084 -0.00018 -0.00170
H12 -0.00073 -0.00004 -0.00047
H13 -0.00033 -0.00028 0.00093
H14 -0.00009 0.00003 0.00004
H15 0.00121 0.00091 -0.00170
H16 -0.00023 0.00035 -0.00062
H17 -0.00057 0.00033 0.00037
H18 0.00151 -0.00247 0.00266
H19 -0.00005 -0.00026 -0.00156
H20 0.00081 -0.00094 -0.00085
H21 -0.00087 -0.00076 0.00062
H22 -0.00016 -0.00002 0.00256
H23 0.00008 0.00032 -0.00163
H24 0.00075 0.00034 -0.00102
N1 -0.17916 -0.09957 0.00565
N2 -0.00004 0.00037 0.00008
N3 -0.00060 0.00038 0.00213
N4 -0.00240 0.01106 0.00250
N5 0.03375 0.01844 0.00144
N6 0.00019 0.00027 0.00002
N7 0.00042 -0.00075 0.00250
N8 0.00939 -0.00685 0.00094
N9 0.03285 0.01910 0.00241
N10 0.00040 -0.00051 -0.00011
N11 -0.00004 -0.00067 0.00258
N12 0.01942 0.01113 -0.00409
Mg1 -0.00041 0.00003 0.00012
Mg2 0.01610 0.00887 0.00387
Mg3 -0.00015 0.00004 0.00043
Mg4 0.00013 0.00074 -0.00331
Mg5 -0.00006 0.00003 0.00139
Mg6 0.01025 0.01099 -0.00735
Mg7 0.00004 -0.00003 0.00260
Mg8 0.00060 -0.00053 -0.00283
Mg9 0.00012 -0.00018 0.00168
Mg10 0.01459 0.00277 -0.00753
Mg11 -0.00033 0.00003 0.00090
Mg12 -0.00041 -0.00011 -0.00193
Ti1 0.00033 -0.00033 -0.01734
Ti2 -0.00042 -0.00041 0.00032
Ti3 -0.00028 -0.00009 -0.00067
Ti4 -0.00044 0.00415 0.00028
Ti5 0.01221 0.01656 0.00656
Ti6 -0.00087 -0.00004 0.00018
Ti7 0.00139 0.00094 -0.00192
Ti8 0.00263 -0.00248 0.00049
Ti9 0.01953 -0.00136 0.00944
Ti10 0.00010 -0.00010 0.00002
Ti11 -0.00111 0.00053 -0.00069
Ti12 0.00470 0.00275 -0.00026

N1 moved by -0.01299 -0.00750 0.00000; energy -58207.182772
H1 -0.00019 -0.00035 0.00041
H2 0.00175 -0.00354 -0.00030
H3 0.00042 0.00039 -0.00169
H4 -0.00028 0.00024 -0.00041
H5 0.00046 0.00072 0.00079
H6 -0.00016 -0.00014 0.00273
H7 -0.00032 -0.00056 -0.00170
H8 0.00029 -0.00053 -0.00063
H9 0.00021 0.00023 0.00080
H10 -0.00632 -0.00338 0.00841
H11 0.00072 -0.00025 -0.00170
H12 0.00028 -0.00062 -0.00074
H13 0.00075 -0.00023 0.00065
H14 -0.00008 0.00004 0.00003
H15 0.00035 -0.00049 -0.00174
H16 -0.00022 0.00032 -0.00062
H17 -0.00058 0.00033 0.00038
H18 -0.00159 0.00236 -0.00253
H19 0.00001 -0.00023 -0.00156
H20 0.00067 0.00022 -0.00116
H21 -0.00031 0.00013 0.00012
H22 -0.00015 -0.00002 0.00257
H23 -0.00011 0.00018 -0.00152
H24 0.00072 0.00037 -0.00102
N1 0.17882 0.10075 -0.00124
N2 -0.00003 0.00036 0.00007
N3 -0.00059 0.00038 0.00213
N4 0.00269 -0.01148 -0.00249
N5 -0.03526 -0.01852 0.00271
N6 0.00018 0.00026 0.00001
N7 0.00042 -0.00075 0.00251
N8 -0.00853 0.00776 -0.00119
N9 -0.03156 -0.01820 0.00250
N10 0.00040 -0.00051 -0.00012
N11 -0.00004 -0.00067 0.00259
N12 -0.01933 -0.01175 0.00478
Mg1 -0.00016 -0.00012 0.00101
Mg2 -0.01801 -0.01166 -0.01235
Mg3 -0.00026 0.00007 0.00072
Mg4 0.00013 0.00074 -0.00332
Mg5 -0.00035 -0.00013 -0.00028
Mg6 -0.00916 -0.00916 0.00129
Mg7 0.00010 -0.00001 0.00273
Mg8 0.00060 -0.00054 -0.00284
Mg9 0.00002 0.00020 0.00357
Mg10 -0.01485 -0.00303 0.00328
Mg11 -0.00024 0.00005 0.00028
Mg12 -0.00042 -0.00011 -0.00194
Ti1 0.00107 0.00163 0.01763
Ti2 -0.00042 -0.00037 0.00034
Ti3 -0.00029 -0.00009 -0.00067
Ti4 -0.00035 -0.00337 0.00044
Ti5 -0.01007 -0.01773 -0.00978
Ti6 -0.00090 -0.00005 0.00020
Ti7 0.00139 0.00094 -0.00193
Ti8 -0.00436 0.00260 -0.00003
Ti9 -0.02147 -0.00056 -0.01024
Ti10 0.00014 -0.00012 0.00004
Ti11 -0.00111 0.00053 -0.00069
Ti12 -0.00449 -0.00257 0.00048

N1 moved by -0.00200 0.00000 0.01487; energy -58207.182510
H1 -0.00018 -0.00033 0.00053
H2 -0.00023 0.01319 0.00978
H3 0.00040 0.00010 0.00277
H4 -0.00016 0.00060 0.00396
H5 0.00007 0.00038 0.00043
H6 -0.00016 -0.00014 0.00316
H7 0.00031 -0.00036 -0.00123
H8 0.00029 -0.00056 -0.00022
H9 0.00021 0.00023 0.00089
H10 -0.01237 -0.00666 0.01058
H11 0.00051 -0.00006 0.00293
H12 -0.00044 -0.00007 0.00394
H13 0.00028 -0.00025 0.00089
H14 -0.00009 0.00004 0.00059
H15 0.00071 0.00017 -0.00125
H16 -0.00026 0.00035 -0.00021
H17 -0.00057 0.00032 0.00048
H18 0.00780 -0.00447 0.00775
H19 0.00024 -0.00011 0.00289
H20 0.00142 -0.00071 0.00352
H21 -0.00046 -0.00047 0.00032
H22 -0.00015 -0.00002 0.00300
H23 0.00017 0.00013 -0.00166
H24 0.00077 0.00033 -0.00061
N1 0.03375 -0.00314 -0.23570
N2 -0.00003 0.00035 0.00028
N3 -0.00058 0.00036 0.00329
N4 0.00090 0.00265 0.01034
N5 -0.00551 -0.00099 -0.02851
N6 0.00016 0.00027 0.00022
N7 0.00041 -0.00073 0.00367
N8 0.00083 0.00043 0.00896
N9 -0.00388 0.00087 -0.02817
N10 0.00042 -0.00050 -0.00031
N11 -0.00004 -0.00067 0.00375
N12 -0.00460 -0.00362 0.01097
Mg1 -0.00026 -0.00007 -0.00894
Mg2 -0.00022 0.00060 0.02018
Mg3 -0.00023 -0.00014 -0.00026
Mg4 0.00013 0.00072 -0.00417
Mg5 -0.00019 -0.00006 -0.00905
Mg6 -0.00152 -0.00193 0.02148
Mg7 -0.00003 0.00004 0.00159
Mg8 0.00058 -0.00052 -0.00369
Mg9 0.00030 -0.00010 -0.00941
Mg10 -0.00591 0.00240 0.02478
Mg11 -0.00012 0.00015 -0.00028
Mg12 -0.00039 -0.00009 -0.00279
Ti1 0.00219 0.00337 0.05634
Ti2 -0.00041 -0.00022 -0.00027
Ti3 -0.00028 -0.00008 -0.00091
Ti4 -0.00112 -0.00009 0.00374
Ti5 -0.00521 0.00107 0.05332
Ti6 -0.00073 -0.00013 -0.00049
Ti7 0.00138 0.00094 -0.00226
Ti8 -0.00135 0.00094 0.00357
Ti9 -0.00422 -0.00444 0.05436
Ti10 -0.00004 -0.00020 -0.00058
Ti11 -0.00111 0.00053 -0.00093
Ti12 -0.00115 0.00042 0.00240

N1 moved by 0.00200 0.00000 -0.01487; energy -58207.182494
H1 -0.00019 -0.00035 0.00033
H2 -0.00009 -0.01329 -0.00471
H3 0.00038 0.00067 -0.00619
H4 0.00067 0.00050 -0.00523
H5 -0.00045 0.00030 0.00041
H6 -0.00016 -0.00014 0.00230
H7 0.00048 -0.00039 -0.00218
H8 0.00021 -0.00054 -0.00105
H9 0.00022 0.00025 0.00070
H10 0.01221 0.00702 -0.00522
H11 0.00106 -0.00037 -0.00639
H12 -0.00001 -0.00060 -0.00519
H13 0.00017 -0.00024 0.00068
H14 -0.00008 0.00003 -0.00052
H15 0.00085 0.00025 -0.00220
H16 -0.00019 0.00031 -0.00103
H17 -0.00058 0.00033 0.00027
H18 -0.00806 0.00445 -0.00774
H19 -0.00028 -0.00038 -0.00606
H20 0.00004 0.00000 -0.00557
H21 -0.00069 -0.00017 0.00040
H22 -0.00016 -0.00002 0.00214
H23 -0.00021 0.00036 -0.00153
H24 0.00071 0.00038 -0.00144
N1 -0.03367 0.00450 0.23991
N2 -0.00004 0.00039 -0.00012
N3 -0.00061 0.00040 0.00096
N4 -0.00051 -0.00276 -0.01002
N5 0.00431 0.00023 0.03270
N6 0.00020 0.00025 -0.00018
N7 0.00043 -0.00078 0.00133
N8 0.00022 0.00046 -0.00894
N9 0.00474 0.00063 0.03313
N10 0.00039 -0.00052 0.00008
N11 -0.00003 -0.00067 0.00141
N12 0.00407 0.00260 -0.01047
Mg1 -0.00031 -0.00001 0.01018
Mg2 -0.00041 -0.00259 -0.02753
Mg3 -0.00018 0.00024 0.00142
Mg4 0.00013 0.00077 -0.00246
Mg5 -0.00022 -0.00004 0.01027
Mg6 0.00270 0.00442 -0.02813
Mg7 0.00017 -0.00007 0.00375
Mg8 0.00061 -0.00054 -0.00197
Mg9 -0.00017 0.00014 0.01481
Mg10 0.00682 -0.00321 -0.03002
Mg11 -0.00044 -0.00007 0.00147
Mg12 -0.00043 -0.00012 -0.00106
Ti1 -0.00156 -0.00252 -0.05695
Ti2 -0.00043 -0.00057 0.00093
Ti3 -0.00029 -0.00009 -0.00043
Ti4 0.00026 0.00086 -0.00296
Ti5 0.00595 -0.00176 -0.05590
Ti6 -0.00104 0.00003 0.00087
Ti7 0.00140 0.00095 -0.00160
Ti8 -0.00044 -0.00083 -0.00307
Ti9 0.00205 0.00160 -0.05476
Ti10 0.00028 -0.00001 0.00064
Ti11 -0.00111 0.00053 -0.00045
Ti12 0.00135 -0.00020 -0.00212

N2 moved by 0.01299 -0.00750 0.00000; energy -58207.182492
H1 0.00931 -0.00655 -0.00402
H2 -0.00013 0.00001 0.00258
H3 -0.00005 0.00038 -0.00351
H4 0.00032 0.00050 -0.00043
H5 -0.00019 0.00034 0.00043
H6 0.00003 -0.00022 0.00236
H7 0.00039 -0.00038 -0.00172
H8 0.00029 -0.00057 -0.00064
H9 0.00043 -0.00521 0.00294
H10 -0.00019 0.00012 0.00275
H11 -0.00006 0.00008 -0.00318
H12 -0.00024 -0.00041 -0.00069
H13 0.00021 -0.00024 0.00079
H14 -0.00019 -0.00001 0.00015
H15 0.00078 0.00021 -0.00173
H16 -0.00028 0.00031 -0.00063
H17 0.00494 0.00270 0.00281
H18 -0.00008 0.00001 0.00006
H19 -0.00095 -0.00039 0.00183
H20 0.00073 -0.00036 -0.00111
H21 -0.00058 -0.00032 0.00037
H22 -0.00013 0.00016 0.00273
H23 -0.00002 0.00025 -0.00159
H24 0.00073 0.00042 -0.00104
N1 -0.00004 0.00067 0.00261
N2 -0.20953 0.12002 0.00023
N3 0.00848 0.00851 0.00346
N4 0.00018 -0.00026 0.00003
N5 -0.00059 -0.00038 0.00216
N6 0.01399 -0.00802 0.00009
N7 -0.00241 -0.01202 0.00394
N8 0.00040 0.00051 -0.00011
N9 0.00042 0.00076 0.00254
N10 0.01302 -0.00782 0.00032
N11 0.01924 -0.01184 -0.00032
N12 -0.00003 -0.00037 0.00008
Mg1 -0.00036 0.00002 0.00058
Mg2 0.00013 -0.00074 -0.00338
Mg3 -0.00020 0.00005 0.00067
Mg4 0.00016 0.00080 -0.00329
Mg5 -0.00045 -0.00032 0.00058
Mg6 0.00059 0.00053 -0.00286
Mg7 0.00007 -0.00002 0.00265
Mg8 0.00133 0.00034 -0.00281
Mg9 -0.00007 -0.00014 0.00266
Mg10 -0.00041 0.00011 -0.00196
Mg11 -0.00028 0.00004 0.00060
Mg12 -0.00080 -0.00124 -0.00185
Ti1 -0.00028 0.00009 -0.00069
Ti2 0.02274 -0.00557 -0.00866
Ti3 0.02334 -0.01386 0.00582
Ti4 -0.00042 0.00039 0.00034
Ti5 0.00138 -0.00095 -0.00195
Ti6 0.01763 -0.01898 -0.00958
Ti7 0.02299 -0.01236 -0.00618
Ti8 -0.00089 0.00005 0.00020
Ti9 -0.00111 -0.00053 -0.00071
Ti10 0.03426 -0.01662 0.01958
Ti11 0.02237 -0.01181 -0.00458
Ti12 0.00012 0.00011 0.00004

N2 moved by -0.01299 0.00750 0.00000; energy -58207.182498
H1 -0.00967 0.00583 0.00503
H2 -0.00018 0.00004 0.00257
H3 0.00085 0.00038 0.00011
H4 0.00019 0.00060 -0.00082
H5 -0.00019 0.00034 0.00043
H6 -0.00032 -0.00006 0.00309
H7 0.00040 -0.00038 -0.00169
H8 0.00022 -0.00053 -0.00063
H9 -0.00010 0.00560 -0.00138
H10 -0.00013 0.00015 0.00274
H11 0.00162 -0.00052 -0.00026
H12 -0.00022 -0.00026 -0.00053
H13 0.00021 -0.00024 0.00079
H14 0.00001 0.00007 -0.00010
H15 0.00078 0.00021 -0.00172
H16 -0.00017 0.00036 -0.00062
H17 -0.00605 -0.00192 -0.00211
H18 -0.00009 -0.00008 0.00004
H19 0.00086 -0.00005 -0.00486
H20 0.00074 -0.00035 -0.00092
H21 -0.00057 -0.00033 0.00037
H22 -0.00017 -0.00019 0.00240
H23 -0.00002 0.00024 -0.00157
H24 0.00074 0.00030 -0.00102
N1 -0.00003 0.00068 0.00259
N2 0.20980 -0.11968 0.00057
N3 -0.00931 -0.00770 0.00107
N4 0.00018 -0.00026 0.00003
N5 -0.00060 -0.00038 0.00214
N6 -0.01394 0.00791 0.00016
N7 0.00341 0.01021 0.00134
N8 0.00040 0.00051 -0.00011
N9 0.00042 0.00075 0.00251
N10 -0.01183 0.00741 -0.00032
N11 -0.01969 0.01072 0.00516
N12 -0.00003 -0.00037 0.00008
Mg1 -0.00019 -0.00012 0.00056
Mg2 0.00013 -0.00074 -0.00330
Mg3 -0.00021 0.00005 0.00051
Mg4 0.00014 0.00066 -0.00330
Mg5 0.00005 0.00022 0.00057
Mg6 0.00060 0.00053 -0.00285
Mg7 0.00007 -0.00001 0.00271
Mg8 -0.00014 -0.00138 -0.00283
Mg9 0.00019 0.00016 0.00265
Mg10 -0.00042 0.00011 -0.00195
Mg11 -0.00028 0.00004 0.00062
Mg12 -0.00006 0.00101 -0.00197
Ti1 -0.00029 0.00008 -0.00068
Ti2 -0.02433 0.00452 0.00983
Ti3 -0.02696 0.01543 -0.00983
Ti4 -0.00042 0.00039 0.00032
Ti5 0.00139 -0.00094 -0.00193
Ti6 -0.01948 0.01970 0.01044
Ti7 -0.02020 0.01305 0.00141
Ti8 -0.00088 0.00004 0.00018
Ti9 -0.00110 -0.00054 -0.00069
Ti10 -0.03172 0.01510 -0.01762
Ti11 -0.02352 0.01350 0.00225
Ti12 0.00012 0.00011 0.00002

N2 moved by 0.01299 0.00750 0.00000; energy -58207.182499
H1 0.00454 -0.00280 -0.00173
H2 -0.00013 0.00004 0.00257
H3 0.00012 -0.00046 -0.00498
H4 0.00031 0.00051 -0.00054
H5 -0.00019 0.00034 0.00043
H6 -0.00017 -0.00029 0.00256
H7 0.00039 -0.00038 -0.00169
H8 0.00028 -0.00053 -0.00063
H9 0.00108 0.00612 -0.00170
H10 -0.00016 0.00010 0.00274
H11 0.00053 -0.00062 0.00011
H12 -0.00021 -0.00033 -0.00052
H13 0.00021 -0.00024 0.00079
H14 -0.00018 0.00010 -0.00008
H15 0.00078 0.00021 -0.00171
H16 -0.00023 0.00027 -0.00062
H17 0.00948 0.00554 0.00499
H18 -0.00012 -0.00001 0.00004
H19 -0.00070 -0.00080 -0.00015
H20 0.00081 -0.00034 -0.00121
H21 -0.00058 -0.00032 0.00037
H22 0.00001 0.00004 0.00293
H23 -0.00002 0.00025 -0.00158
H24 0.00068 0.00039 -0.00102
N1 -0.00004 0.00068 0.00259
N2 -0.20994 -0.11957 0.00068
N3 0.01916 0.01157 0.00472
N4 0.00018 -0.00026 0.00003
N5 -0.00059 -0.00038 0.00214
N6 0.01406 0.00868 -0.00016
N7 -0.00246 0.01087 0.00134
N8 0.00040 0.00051 -0.00011
N9 0.00043 0.00075 0.00252
N10 0.01324 0.00597 0.00003
N11 0.00803 -0.00851 0.00160
N12 -0.00004 -0.00037 0.00008
Mg1 -0.00040 -0.00007 0.00056
Mg2 0.00013 -0.00074 -0.00334
Mg3 -0.00021 0.00005 0.00060
Mg4 0.00004 0.00080 -0.00328
Mg5 -0.00010 -0.00043 0.00057
Mg6 0.00059 0.00053 -0.00286
Mg7 0.00007 -0.00001 0.00271
Mg8 0.00027 0.00054 -0.00287
Mg9 0.00015 -0.00017 0.00266
Mg10 -0.00041 0.00011 -0.00191
Mg11 -0.00028 0.00004 0.00053
Mg12 0.00036 -0.00099 -0.00191
Ti1 -0.00029 0.00009 -0.00068
Ti2 0.02881 0.01920 -0.01731
Ti3 0.02265 0.01255 0.00317
Ti4 -0.00042 0.00039 0.00032
Ti5 0.00139 -0.00095 -0.00193
Ti6 0.01515 0.01806 0.00978
Ti7 0.02303 0.01245 0.00034
Ti8 -0.00088 0.00005 0.00018
Ti9 -0.00111 -0.00053 -0.00070
Ti10 0.02671 0.00622 0.01018
Ti11 0.02570 0.01599 -0.00995
Ti12 0.00012 0.00011 0.00003

N2 moved by -0.01299 -0.00750 0.00000; energy -58207.182491
H1 -0.00494 0.00223 0.00257
H2 -0.00018 0.00001 0.00258
H3 0.00073 0.00124 0.00170
H4 0.00020 0.00060 -0.00071
H5 -0.00019 0.00034 0.00043
H6 -0.00015 0.00003 0.00290
H7 0.00040 -0.00038 -0.00172
H8 0.00022 -0.00057 -0.00065
H9 -0.00056 -0.00574 0.00325
H10 -0.00016 0.00017 0.00275
H11 0.00103 0.00017 -0.00355
H12 -0.00023 -0.00034 -0.00071
H13 0.00021 -0.00024 0.00079
H14 0.00001 -0.00004 0.00014
H15 0.00079 0.00022 -0.00174
H16 -0.00022 0.00039 -0.00064
H17 -0.01067 -0.00489 -0.00410
H18 -0.00005 -0.00006 0.00005
H19 0.00065 0.00032 -0.00301
H20 0.00065 -0.00038 -0.00082
H21 -0.00057 -0.00033 0.00037
H22 -0.00034 -0.00010 0.00219
H23 -0.00002 0.00025 -0.00158
H24 0.00079 0.00033 -0.00104
N1 -0.00003 0.00067 0.00261
N2 0.20939 0.12012 0.00012
N3 -0.01995 -0.01061 -0.00078
N4 0.00018 -0.00026 0.00003
N5 -0.00059 -0.00038 0.00216
N6 -0.01410 -0.00755 0.00041
N7 0.00315 -0.01271 0.00395
N8 0.00040 0.00051 -0.00011
N9 0.00042 0.00075 0.00254
N10 -0.01212 -0.00761 -0.00003
N11 -0.00844 0.00719 0.00382
N12 -0.00003 -0.00037 0.00008
Mg1 -0.00018 -0.00002 0.00058
Mg2 0.00013 -0.00074 -0.00334
Mg3 -0.00021 0.00005 0.00058
Mg4 0.00019 0.00066 -0.00330
Mg5 -0.00030 0.00032 0.00058
Mg6 0.00059 0.00053 -0.00286
Mg7 0.00007 -0.00002 0.00265
Mg8 0.00096 -0.00162 -0.00276
Mg9 -0.00002 0.00021 0.00265
Mg10 -0.00041 0.00011 -0.00199
Mg11 -0.00028 0.00004 0.00069
Mg12 -0.00119 0.00082 -0.00191
Ti1 -0.00029 0.00008 -0.00069
Ti2 -0.03194 -0.02129 0.01986
Ti3 -0.02430 -0.01213 -0.00542
Ti4 -0.00042 0.00040 0.00033
Ti5 0.00139 -0.00094 -0.00195
Ti6 -0.01677 -0.01739 -0.00892
Ti7 -0.02025 -0.01176 -0.00514
Ti8 -0.00088 0.00004 0.00020
Ti9 -0.00110 -0.00053 -0.00071
Ti10 -0.02570 -0.00678 -0.00961
Ti11 -0.02487 -0.01317 0.00591
Ti12 0.00012 0.00011 0.00004

N2 moved by -0.00200 0.00000 0.01487; energy -58207.182320
H1 0.00124 -0.00153 0.00715
H2 -0.00016 0.00002 0.00267
H3 -0.00015 -0.00021 0.00039
H4 0.00038 0.00039 -0.00059
H5 -0.00018 0.00034 0.00044
H6 -0.00047 0.00006 0.00342
H7 0.00040 -0.00036 -0.00129
H8 0.00025 -0.00058 -0.00021
H9 0.00055 0.00338 0.00702
H10 -0.00016 0.00014 0.00282
H11 0.00058 0.00067 -0.00007
H12 -0.00014 -0.00012 -0.00057
H13 0.00021 -0.00023 0.00080
H14 -0.00008 -0.00017 0.00079
H15 0.00076 0.00020 -0.00130
H16 -0.00025 0.00036 -0.00016
H17 -0.00478 -0.00149 0.00602
H18 -0.00008 -0.00004 0.00013
H19 0.00100 -0.00035 -0.00028
H20 0.00051 -0.00039 -0.00094
H21 -0.00057 -0.00033 0.00038
H22 0.00014 0.00012 0.00317
H23 0.00000 0.00023 -0.00115
H24 0.00077 0.00037 -0.00056
N1 -0.00004 0.00068 0.00277
N2 0.03215 0.00070 -0.25870
N3 0.00082 0.00122 0.01182
N4 0.00018 -0.00026 0.00007
N5 -0.00059 -0.00038 0.00232
N6 -0.00228 0.00024 -0.00658
N7 0.00079 -0.00404 0.01227
N8 0.00040 0.00051 -0.00011
N9 0.00042 0.00075 0.00270
N10 -0.00118 -0.00044 -0.00669
N11 -0.00555 0.00311 0.01286
N12 -0.00003 -0.00036 0.00012
Mg1 -0.00026 -0.00004 0.00533
Mg2 0.00014 -0.00075 -0.00346
Mg3 -0.00020 0.00005 -0.00021
Mg4 0.00013 0.00075 -0.00299
Mg5 -0.00020 0.00000 0.00125
Mg6 0.00060 0.00054 -0.00298
Mg7 0.00007 -0.00001 0.00165
Mg8 0.00050 -0.00069 -0.00327
Mg9 0.00008 0.00004 0.00295
Mg10 -0.00042 0.00010 -0.00208
Mg11 -0.00028 0.00004 -0.00018
Mg12 -0.00038 0.00004 -0.00245
Ti1 -0.00028 0.00009 -0.00076
Ti2 -0.02054 -0.01067 0.03404
Ti3 -0.00488 0.00102 0.03773
Ti4 -0.00041 0.00037 0.00028
Ti5 0.00139 -0.00094 -0.00203
Ti6 -0.00335 0.01872 0.03210
Ti7 -0.00255 -0.00241 0.03625
Ti8 -0.00087 0.00005 0.00014
Ti9 -0.00111 -0.00054 -0.00078
Ti10 0.01100 -0.00857 0.02907
Ti11 -0.00307 0.00048 0.03926
Ti12 0.00010 0.00012 -0.00002

N2 moved by 0.00200 0.00000 -0.01487; energy -58207.182378
H1 -0.00175 0.00092 -0.00615
H2 -0.00015 0.00002 0.00245
H3 0.00093 0.00096 -0.00371
H4 0.00013 0.00071 -0.00065
H5 -0.00019 0.00035 0.00042
H6 0.00017 -0.00034 0.00200
H7 0.00039 -0.00041 -0.00213
H8 0.00026 -0.00051 -0.00106
H9 -0.00010 -0.00296 -0.00532
H10 -0.00016 0.00013 0.00264
H11 0.00097 -0.00109 -0.00332
H12 -0.00030 -0.00054 -0.00066
H13 0.00021 -0.00024 0.00079
H14 -0.00009 0.00025 -0.00077
H15 0.00080 0.00023 -0.00215
H16 -0.00019 0.00031 -0.00109
H17 0.00358 0.00213 -0.00518
H18 -0.00009 -0.00003 -0.00007
H19 -0.00103 -0.00013 -0.00283
H20 0.00095 -0.00032 -0.00109
H21 -0.00058 -0.00033 0.00036
H22 -0.00046 -0.00017 0.00192
H23 -0.00004 0.00026 -0.00201
H24 0.00070 0.00034 -0.00149
N1 -0.00003 0.00067 0.00237
N2 -0.03240 0.00000 0.25889
N3 -0.00224 -0.00059 -0.00795
N4 0.00018 -0.00026 -0.00002
N5 -0.00060 -0.00038 0.00192
N6 0.00264 0.00035 0.00671
N7 0.00000 0.00295 -0.00767
N8 0.00040 0.00051 -0.00012
N9 0.00042 0.00076 0.00229
N10 0.00200 -0.00062 0.00651
N11 0.00600 -0.00478 -0.00818
N12 -0.00003 -0.00037 0.00003
Mg1 -0.00030 -0.00004 -0.00402
Mg2 0.00013 -0.00074 -0.00317
Mg3 -0.00021 0.00005 0.00142
Mg4 0.00013 0.00074 -0.00364
Mg5 -0.00021 -0.00010 -0.00009
Mg6 0.00060 0.00053 -0.00268
Mg7 0.00007 -0.00002 0.00375
Mg8 0.00069 -0.00037 -0.00234
Mg9 0.00006 -0.00001 0.00239
Mg10 -0.00041 0.00011 -0.00177
Mg11 -0.00028 0.00004 0.00143
Mg12 -0.00046 -0.00026 -0.00136
Ti1 -0.00028 0.00008 -0.00059
Ti2 0.01785 0.00875 -0.03153
Ti3 0.00312 -0.00049 -0.04018
Ti4 -0.00042 0.00041 0.00037
Ti5 0.00138 -0.00094 -0.00182
Ti6 0.00162 -0.01705 -0.03023
Ti7 0.00532 0.00260 -0.04144
Ti8 -0.00090 0.00004 0.00023
Ti9 -0.00111 -0.00053 -0.00060
Ti10 -0.00956 0.00765 -0.02782
Ti11 0.00276 0.00167 -0.04232
Ti12 0.00014 0.00010 0.00007

N3 moved by 0.01299 -0.00750 0.00000; energy -58207.182727
H1 -0.00054 0.00009 0.00057
H2 -0.00016 0.00002 0.00258
H3 0.00052 0.00033 -0.00173
H4 0.00026 0.00057 -0.00062
H5 -0.00018 0.00034 0.00042
H6 -0.00206 -0.00373 0.00557
H7 0.00037 -0.00036 -0.00167
H8 0.00028 0.00007 -0.00052
H9 -0.00038 0.00055 0.00046
H10 -0.00016 0.00014 0.00274
H11 0.00158 -0.00028 -0.00172
H12 -0.00026 -0.00032 -0.00061
H13 0.00022 -0.00024 0.00081
H14 0.00422 -0.00248 -0.00520
H15 0.00075 0.00022 -0.00169
H16 0.00038 -0.00002 -0.00089
H17 -0.00105 0.00041 0.00059
H18 -0.00009 -0.00003 0.00006
H19 0.00048 -0.00071 -0.00159
H20 0.00073 -0.00038 -0.00101
H21 -0.00057 -0.00033 0.00036
H22 0.00201 0.00339 0.00543
H23 0.00005 0.00021 -0.00154
H24 0.00021 0.00002 -0.00092
N1 -0.00004 0.00068 0.00261
N2 0.00866 0.00816 0.00211
N3 -0.18266 0.10552 -0.00760
N4 0.00018 -0.00026 0.00002
N5 -0.00060 -0.00038 0.00216
N6 0.02030 -0.01090 -0.00318
N7 0.03363 -0.02167 0.00244
N8 0.00041 0.00051 -0.00012
N9 0.00042 0.00075 0.00254
N10 -0.00117 -0.01185 0.00124
N11 0.03461 -0.01901 0.00255
N12 -0.00003 -0.00036 0.00007
Mg1 -0.00027 -0.00011 0.00044
Mg2 0.00013 -0.00074 -0.00335
Mg3 -0.00033 -0.00004 0.00011
Mg4 0.01375 -0.00208 -0.00721
Mg5 -0.00023 -0.00002 0.00084
Mg6 0.00059 0.00054 -0.00287
Mg7 0.00030 -0.00015 0.00447
Mg8 0.01921 -0.01130 0.00723
Mg9 0.00005 0.00004 0.00256
Mg10 -0.00041 0.00010 -0.00197
Mg11 -0.00026 0.00019 0.00012
Mg12 0.00898 -0.01024 -0.00571
Ti1 -0.00028 0.00009 -0.00068
Ti2 0.00418 -0.00304 0.00031
Ti3 0.02073 0.00228 0.00894
Ti4 -0.00044 0.00038 0.00034
Ti5 0.00139 -0.00095 -0.00195
Ti6 -0.00150 -0.00407 0.00049
Ti7 0.00565 -0.00178 -0.01556
Ti8 -0.00088 0.00007 0.00020
Ti9 -0.00111 -0.00053 -0.00070
Ti10 0.00319 0.00150 -0.00016
Ti11 0.00716 -0.01890 0.00911
Ti12 0.00014 0.00010 0.00004

N3 moved by -0.01299 0.00750 0.00000; energy -58207.182746
H1 0.00013 -0.00079 0.00028
H2 -0.00015 0.00002 0.00255
H3 0.00028 0.00042 -0.00167
H4 0.00024 0.00053 -0.00064
H5 -0.00019 0.00034 0.00044
H6 0.00177 0.00333 -0.00005
H7 0.00042 -0.00040 -0.00170
H8 0.00022 -0.00116 -0.00071
H9 0.00082 -0.00009 0.00112
H10 -0.00016 0.00014 0.00273
H11 -0.00002 -0.00015 -0.00172
H12 -0.00019 -0.00035 -0.00063
H13 0.00021 -0.00023 0.00078
H14 -0.00444 0.00258 0.00524
H15 0.00081 0.00020 -0.00172
H16 -0.00082 0.00068 -0.00032
H17 -0.00009 0.00027 0.00014
H18 -0.00008 -0.00004 0.00001
H19 -0.00051 0.00024 -0.00156
H20 0.00074 -0.00034 -0.00103
H21 -0.00057 -0.00032 0.00038
H22 -0.00220 -0.00339 -0.00024
H23 -0.00009 0.00028 -0.00159
H24 0.00126 0.00069 -0.00110
N1 -0.00003 0.00067 0.00255
N2 -0.00870 -0.00733 -0.00199
N3 0.18108 -0.10453 0.01088
N4 0.00018 -0.00026 0.00002
N5 -0.00059 -0.00038 0.00210
N6 -0.01976 0.01133 0.00376
N7 -0.03309 0.01943 0.00248
N8 0.00040 0.00051 -0.00012
N9 0.00042 0.00075 0.00248
N10 0.00192 0.01076 -0.00150
N11 -0.03420 0.01829 0.00252
N12 -0.00003 -0.00037 0.00008
Mg1 -0.00029 0.00002 0.00075
Mg2 0.00013 -0.00074 -0.00329
Mg3 -0.00008 0.00014 0.00099
Mg4 -0.01295 0.00401 0.00022
Mg5 -0.00018 -0.00008 0.00031
Mg6 0.00060 0.00053 -0.00280
Mg7 -0.00016 0.00012 0.00079
Mg8 -0.02033 0.01157 -0.01490
Mg9 0.00009 -0.00001 0.00277
Mg10 -0.00041 0.00011 -0.00190
Mg11 -0.00030 -0.00011 0.00101
Mg12 -0.00991 0.00935 0.00150
Ti1 -0.00029 0.00009 -0.00066
Ti2 -0.00507 0.00228 0.00051
Ti3 -0.02105 -0.00157 -0.00971
Ti4 -0.00040 0.00040 0.00032
Ti5 0.00138 -0.00094 -0.00191
Ti6 -0.00023 0.00397 -0.00004
Ti7 -0.00063 0.00238 0.01366
Ti8 -0.00088 0.00003 0.00018
Ti9 -0.00111 -0.00053 -0.00067
Ti10 -0.00294 -0.00175 0.00028
Ti11 -0.01002 0.01930 -0.00991
Ti12 0.00010 0.00012 0.00002

N3 moved by 0.01299 0.00750 0.00000; energy -58207.182773
H1 -0.00048 -0.00088 0.00025
H2 -0.00016 0.00002 0.00257
H3 0.00050 0.00042 -0.00164
H4 0.00026 0.00054 -0.00063
H5 -0.00018 0.00035 0.00041
H6 -0.00209 0.00344 -0.00011
H7 0.00037 -0.00039 -0.00170
H8 0.00078 -0.00023 -0.00041
H9 -0.00026 0.00021 0.00057
H10 -0.00016 0.00013 0.00273
H11 0.00125 0.00030 -0.00172
H12 -0.00023 -0.00031 -0.00062
H13 0.00021 -0.00024 0.00080
H14 0.00142 -0.00234 -0.00256
H15 0.00075 0.00020 -0.00171
H16 -0.00015 -0.00024 -0.00076
H17 -0.00124 -0.00001 0.00074
H18 -0.00009 -0.00004 0.00003
H19 0.00083 -0.00020 -0.00158
H20 0.00070 -0.00037 -0.00102
H21 -0.00057 -0.00032 0.00038
H22 0.00598 0.00354 0.00824
H23 0.00004 0.00028 -0.00156
H24 0.00022 0.00064 -0.00115
N1 -0.00004 0.00067 0.00259
N2 0.01965 0.01104 0.00480
N3 -0.17947 -0.09960 -0.00173
N4 0.00018 -0.00026 0.00001
N5 -0.00059 -0.00038 0.00214
N6 0.00882 -0.00776 -0.00177
N7 0.03231 0.01817 0.00250
N8 0.00040 0.00051 -0.00012
N9 0.00042 0.00075 0.00251
N10 -0.00131 0.01063 -0.00186
N11 0.03468 0.01755 0.00318
N12 -0.00003 -0.00036 0.00007
Mg1 -0.00031 -0.00008 0.00028
Mg2 0.00013 -0.00074 -0.00332
Mg3 -0.00033 0.00012 0.00099
Mg4 0.01825 0.01169 -0.01234
Mg5 -0.00019 0.00001 0.00071
Mg6 0.00060 0.00054 -0.00284
Mg7 0.00012 -0.00020 0.00358
Mg8 0.01516 0.00240 0.00247
Mg9 0.00005 -0.00001 0.00273
Mg10 -0.00042 0.00011 -0.00194
Mg11 -0.00014 0.00012 -0.00026
Mg12 0.00945 0.00935 0.00209
Ti1 -0.00028 0.00009 -0.00067
Ti2 0.00422 0.00223 0.00079
Ti3 0.02009 0.00011 -0.01013
Ti4 -0.00042 0.00037 0.00034
Ti5 0.00139 -0.00094 -0.00193
Ti6 0.00246 -0.00165 0.00045
Ti7 0.01277 0.01771 -0.00986
Ti8 -0.00090 0.00006 0.00020
Ti9 -0.00111 -0.00053 -0.00069
Ti10 -0.00067 0.00423 -0.00039
Ti11 -0.00273 -0.00053 0.01759
Ti12 0.00014 0.00012 0.00004

N3 moved by -0.01299 -0.00750 0.00000; energy -58207.182774
H1 0.00014 0.00017 0.00060
H2 -0.00015 0.00002 0.00256
H3 0.00027 0.00034 -0.00175
H4 0.00024 0.00057 -0.00063
H5 -0.00019 0.00034 0.00045
H6 0.00175 -0.00383 0.00562
H7 0.00042 -0.00037 -0.00167
H8 -0.00028 -0.00087 -0.00083
H9 0.00068 0.00030 0.00101
H10 -0.00016 0.00014 0.00273
H11 0.00031 -0.00071 -0.00172
H12 -0.00022 -0.00035 -0.00062
H13 0.00021 -0.00024 0.00079
H14 -0.00168 0.00245 0.00268
H15 0.00081 0.00023 -0.00170
H16 -0.00030 0.00092 -0.00045
H17 0.00008 0.00065 0.00000
H18 -0.00008 -0.00003 0.00004
H19 -0.00086 -0.00030 -0.00156
H20 0.00077 -0.00034 -0.00102
H21 -0.00058 -0.00033 0.00037
H22 -0.00623 -0.00356 -0.00316
H23 -0.00008 0.00021 -0.00155
H24 0.00125 0.00006 -0.00087
N1 -0.00003 0.00067 0.00258
N2 -0.01988 -0.01041 -0.00410
N3 0.17855 0.10056 0.00523
N4 0.00018 -0.00027 0.00003
N5 -0.00059 -0.00038 0.00212
N6 -0.00851 0.00840 0.00178
N7 -0.03192 -0.01906 0.00241
N8 0.00040 0.00051 -0.00011
N9 0.00042 0.00075 0.00250
N10 0.00218 -0.01175 0.00161
N11 -0.03443 -0.01958 0.00187
N12 -0.00004 -0.00037 0.00008
Mg1 -0.00025 0.00000 0.00090
Mg2 0.00013 -0.00074 -0.00331
Mg3 -0.00008 -0.00002 0.00011
Mg4 -0.01583 -0.00890 0.00386
Mg5 -0.00022 -0.00011 0.00045
Mg6 0.00060 0.00053 -0.00283
Mg7 0.00002 0.00018 0.00167
Mg8 -0.01454 -0.00298 -0.00853
Mg9 0.00009 0.00004 0.00260
Mg10 -0.00041 0.00011 -0.00193
Mg11 -0.00043 -0.00004 0.00140
Mg12 -0.01018 -0.01031 -0.00634
Ti1 -0.00029 0.00009 -0.00067
Ti2 -0.00502 -0.00299 0.00003
Ti3 -0.02093 0.00055 0.00934
Ti4 -0.00042 0.00041 0.00032
Ti5 0.00138 -0.00094 -0.00192
Ti6 -0.00425 0.00152 -0.00001
Ti7 -0.00935 -0.01656 0.00666
Ti8 -0.00087 0.00004 0.00018
Ti9 -0.00111 -0.00053 -0.00069
Ti10 0.00087 -0.00446 0.00051
Ti11 -0.00146 0.00049 -0.01734
Ti12 0.00010 0.00010 0.00002

N3 moved by -0.00200 0.00000 0.01487; energy -58207.182530
H1 -0.00016 -0.00027 0.00055
H2 -0.00015 0.00002 0.00299
H3 0.00041 0.00011 -0.00180
H4 0.00025 0.00059 -0.00022
H5 -0.00019 0.00033 0.00053
H6 0.00049 -0.01339 0.01000
H7 0.00039 -0.00010 0.00276
H8 0.00057 -0.00074 0.00391
H9 0.00039 0.00010 0.00079
H10 -0.00016 0.00014 0.00316
H11 0.00066 -0.00026 -0.00124
H12 -0.00021 -0.00038 -0.00022
H13 0.00021 -0.00024 0.00089
H14 -0.00883 0.00520 0.00888
H15 0.00054 0.00008 0.00275
H16 -0.00100 0.00083 0.00398
H17 -0.00061 0.00024 0.00028
H18 -0.00009 -0.00003 0.00059
H19 -0.00010 -0.00018 -0.00110
H20 0.00073 -0.00039 -0.00062
H21 -0.00057 -0.00032 0.00047
H22 0.01082 0.00573 0.00914
H23 0.00024 0.00009 0.00307
H24 0.00110 0.00009 0.00355
N1 -0.00003 0.00067 0.00374
N2 0.00015 0.00055 0.00989
N3 0.02001 0.00560 -0.23439
N4 0.00016 -0.00027 0.00022
N5 -0.00058 -0.00036 0.00329
N6 -0.00450 0.00318 0.01056
N7 -0.00456 -0.00062 -0.02823
N8 0.00042 0.00050 -0.00031
N9 0.00041 0.00073 0.00367
N10 0.00044 -0.00374 0.00958
N11 -0.00609 -0.00071 -0.02820
N12 -0.00003 -0.00035 0.00028
Mg1 -0.00045 -0.00012 -0.00020
Mg2 0.00013 -0.00072 -0.00417
Mg3 -0.00019 0.00008 -0.00896
Mg4 -0.00384 -0.00145 0.02172
Mg5 -0.00004 -0.00014 -0.00032
Mg6 0.00057 0.00052 -0.00368
Mg7 -0.00020 0.00015 -0.00982
Mg8 0.00142 -0.00187 0.02198
Mg9 0.00007 0.00014 0.00159
Mg10 -0.00039 0.00010 -0.00279
Mg11 -0.00033 0.00002 -0.00884
Mg12 -0.00128 0.00204 0.02197
Ti1 -0.00029 0.00008 -0.00091
Ti2 -0.00122 0.00035 0.00261
Ti3 -0.00357 0.00316 0.05463
Ti4 -0.00041 0.00023 -0.00028
Ti5 0.00138 -0.00094 -0.00225
Ti6 -0.00053 0.00042 0.00358
Ti7 0.00611 -0.00357 0.05662
Ti8 -0.00073 0.00012 -0.00042
Ti9 -0.00111 -0.00052 -0.00092
Ti10 -0.00023 -0.00075 0.00351
Ti11 -0.00532 0.00003 0.05252
Ti12 -0.00005 0.00020 -0.00066

N3 moved by 0.00200 0.00000 -0.01487; energy -58207.182526
H1 -0.00021 -0.00044 0.00029
H2 -0.00015 0.00002 0.00214
H3 0.00038 0.00065 -0.00163
H4 0.00026 0.00051 -0.00104
H5 -0.00018 0.00035 0.00032
H6 -0.00082 0.01326 -0.00459
H7 0.00040 -0.00066 -0.00618
H8 -0.00008 -0.00036 -0.00518
H9 0.00002 0.00038 0.00078
H10 -0.00016 0.00014 0.00231
H11 0.00089 -0.00017 -0.00220
H12 -0.00024 -0.00029 -0.00103
H13 0.00022 -0.00024 0.00070
H14 0.00878 -0.00520 -0.00894
H15 0.00103 0.00035 -0.00620
H16 0.00057 -0.00017 -0.00523
H17 -0.00053 0.00042 0.00044
H18 -0.00009 -0.00004 -0.00052
H19 0.00006 -0.00031 -0.00206
H20 0.00074 -0.00032 -0.00144
H21 -0.00058 -0.00033 0.00027
H22 -0.01124 -0.00583 -0.00404
H23 -0.00028 0.00040 -0.00624
H24 0.00036 0.00063 -0.00561
N1 -0.00004 0.00067 0.00141
N2 0.00000 0.00030 -0.00949
N3 -0.02091 -0.00486 0.23767
N4 0.00020 -0.00025 -0.00018
N5 -0.00061 -0.00040 0.00097
N6 0.00440 -0.00237 -0.01020
N7 0.00538 -0.00089 0.03318
N8 0.00039 0.00052 0.00008
N9 0.00043 0.00078 0.00134
N10 0.00039 0.00230 -0.00951
N11 0.00602 -0.00064 0.03331
N12 -0.00004 -0.00038 -0.00012
Mg1 -0.00012 0.00003 0.00140
Mg2 0.00013 -0.00076 -0.00246
Mg3 -0.00022 0.00002 0.01018
Mg4 0.00569 0.00389 -0.02964
Mg5 -0.00037 0.00003 0.00147
Mg6 0.00062 0.00054 -0.00198
Mg7 0.00035 -0.00019 0.01523
Mg8 -0.00122 0.00136 -0.02840
Mg9 0.00007 -0.00010 0.00374
Mg10 -0.00044 0.00012 -0.00107
Mg11 -0.00024 0.00007 0.01009
Mg12 0.00042 -0.00364 -0.02680
Ti1 -0.00028 0.00009 -0.00044
Ti2 0.00036 -0.00112 -0.00173
Ti3 0.00303 -0.00155 -0.05498
Ti4 -0.00043 0.00056 0.00093
Ti5 0.00139 -0.00095 -0.00160
Ti6 -0.00124 -0.00051 -0.00308
Ti7 -0.00207 0.00473 -0.05978
Ti8 -0.00104 -0.00003 0.00079
Ti9 -0.00111 -0.00054 -0.00046
Ti10 0.00047 0.00052 -0.00333
Ti11 0.00120 -0.00010 -0.05265
Ti12 0.00029 0.00001 0.00072

N4 moved by 0.01299 -0.00750 0.00000; energy -58207.182501
H1 -0.00019 -0.00034 0.00043
H2 -0.00030 -0.00004 0.00240
H3 0.00040 0.00038 -0.00170
H4 0.00020 0.00053 -0.00063
H5 0.00935 -0.00576 0.00505
H6 -0.00013 -0.00015 0.00274
H7 -0.00008 -0.00037 0.00013
H8 0.00031 -0.00061 -0.00082
H9 0.00021 0.00024 0.00079
H10 -0.00002 0.00003 0.00309
H11 0.00078 -0.00021 -0.00171
H12 -0.00019 -0.00035 -0.00062
H13 0.00574 0.00195 -0.00170
H14 -0.00008 0.00008 0.00004
H15 -0.00008 0.00003 -0.00500
H16 -0.00022 0.00032 -0.00052
H17 -0.00057 0.00033 0.00037
H18 -0.00008 0.00007 -0.00008
H19 -0.00002 -0.00024 -0.00157
H20 0.00073 -0.00030 -0.00102
H21 -0.00034 -0.00564 -0.00179
H22 -0.00018 -0.00004 0.00257
H23 -0.00084 0.00056 -0.00015
H24 0.00073 0.00029 -0.00093
N1 -0.00278 -0.01023 0.00161
N2 -0.00003 0.00037 0.00008
N3 -0.00060 0.00038 0.00214
N4 -0.20866 0.12153 0.00064
N5 0.00803 0.00793 0.00096
N6 0.00018 0.00026 0.00003
N7 0.00042 -0.00075 0.00251
N8 0.01243 -0.00737 0.00003
N9 0.01998 -0.01076 0.00509
N10 0.00040 -0.00051 -0.00011
N11 -0.00003 -0.00068 0.00259
N12 0.01420 -0.00818 -0.00010
Mg1 -0.00028 -0.00004 0.00062
Mg2 0.00089 0.00008 -0.00335
Mg3 -0.00029 0.00014 0.00054
Mg4 0.00013 0.00074 -0.00330
Mg5 -0.00020 -0.00005 0.00052
Mg6 0.00060 0.00064 -0.00280
Mg7 -0.00005 -0.00018 0.00266
Mg8 0.00059 -0.00053 -0.00286
Mg9 0.00007 0.00002 0.00271
Mg10 -0.00079 -0.00101 -0.00191
Mg11 -0.00056 -0.00024 0.00059
Mg12 -0.00041 -0.00011 -0.00195
Ti1 0.02652 -0.01540 -0.00993
Ti2 -0.00042 -0.00039 0.00032
Ti3 -0.00029 -0.00009 -0.00068
Ti4 0.02329 -0.00443 0.00992
Ti5 0.02217 -0.01393 0.00034
Ti6 -0.00088 -0.00004 0.00018
Ti7 0.00139 0.00094 -0.00193
Ti8 0.03070 -0.01547 -0.01745
Ti9 0.02130 -0.01407 0.00315
Ti10 0.00012 -0.00011 0.00003
Ti11 -0.00111 0.00054 -0.00070
Ti12 0.01890 -0.01974 0.01017

N4 moved by -0.01299 0.00750 0.00000; energy -58207.182489
H1 -0.00019 -0.00034 0.00043
H2 0.00000 0.00010 0.00273
H3 0.00039 0.00038 -0.00171
H4 0.00031 0.00057 -0.00065
H5 -0.00975 0.00648 -0.00404
H6 -0.00019 -0.00012 0.00275
H7 0.00085 -0.00040 -0.00354
H8 0.00019 -0.00049 -0.00043
H9 0.00021 0.00024 0.00079
H10 -0.00031 0.00026 0.00236
H11 0.00079 -0.00021 -0.00173
H12 -0.00026 -0.00032 -0.00063
H13 -0.00535 -0.00256 0.00325
H14 -0.00009 0.00000 0.00005
H15 0.00170 0.00035 0.00169
H16 -0.00023 0.00033 -0.00071
H17 -0.00057 0.00032 0.00037
H18 -0.00010 -0.00016 0.00014
H19 -0.00002 -0.00025 -0.00159
H20 0.00074 -0.00042 -0.00104
H21 -0.00073 0.00508 0.00251
H22 -0.00013 -0.00001 0.00258
H23 0.00081 -0.00005 -0.00301
H24 0.00075 0.00043 -0.00110
N1 0.00256 0.01189 0.00381
N2 -0.00003 0.00037 0.00008
N3 -0.00059 0.00038 0.00216
N4 0.20862 -0.12174 0.00005
N5 -0.00958 -0.00873 0.00358
N6 0.00018 0.00026 0.00002
N7 0.00042 -0.00076 0.00254
N8 -0.01200 0.00780 -0.00003
N9 -0.01877 0.01203 -0.00041
N10 0.00040 -0.00051 -0.00011
N11 -0.00004 -0.00067 0.00261
N12 -0.01394 0.00809 0.00047
Mg1 -0.00028 -0.00004 0.00060
Mg2 -0.00062 -0.00160 -0.00324
Mg3 -0.00013 -0.00003 0.00057
Mg4 0.00013 0.00074 -0.00338
Mg5 -0.00021 -0.00005 0.00067
Mg6 0.00055 0.00044 -0.00282
Mg7 0.00020 0.00016 0.00264
Mg8 0.00059 -0.00053 -0.00286
Mg9 0.00007 0.00001 0.00265
Mg10 0.00000 0.00124 -0.00191
Mg11 -0.00001 0.00031 0.00060
Mg12 -0.00041 -0.00011 -0.00195
Ti1 -0.02404 0.01381 0.00593
Ti2 -0.00042 -0.00039 0.00034
Ti3 -0.00028 -0.00009 -0.00069
Ti4 -0.02338 0.00547 -0.00879
Ti5 -0.02044 0.01143 -0.00514
Ti6 -0.00089 -0.00005 0.00020
Ti7 0.00139 0.00095 -0.00195
Ti8 -0.03475 0.01690 0.01973
Ti9 -0.02354 0.01423 -0.00543
Ti10 0.00012 -0.00011 0.00004
Ti11 -0.00111 0.00053 -0.00071
Ti12 -0.01857 0.01912 -0.00960

N4 moved by 0.01299 0.00750 0.00000; energy -58207.182513
H1 -0.00019 -0.00034 0.00043
H2 -0.00032 0.00015 0.00276
H3 0.00039 0.00038 -0.00169
H4 0.00025 0.00049 -0.00062
H5 0.00463 -0.00223 0.00250
H6 -0.00013 -0.00012 0.00273
H7 0.00005 -0.00125 0.00166
H8 0.00031 -0.00062 -0.00072
H9 0.00021 0.00024 0.00079
H10 -0.00017 -0.00006 0.00293
H11 0.00078 -0.00021 -0.00170
H12 -0.00019 -0.00031 -0.00061
H13 0.01033 0.00495 -0.00376
H14 -0.00012 0.00006 0.00003
H15 0.00012 -0.00034 -0.00325
H16 -0.00014 0.00036 -0.00043
H17 -0.00058 0.00032 0.00037
H18 0.00002 0.00002 -0.00021
H19 -0.00002 -0.00024 -0.00156
H20 0.00068 -0.00033 -0.00101
H21 0.00018 0.00567 0.00273
H22 -0.00016 -0.00006 0.00257
H23 -0.00024 -0.00014 -0.00349
H24 0.00073 0.00037 -0.00113
N1 -0.00260 0.01227 0.00435
N2 -0.00003 0.00037 0.00008
N3 -0.00060 0.00038 0.00213
N4 -0.20727 -0.12008 0.00060
N5 0.01910 0.01088 -0.00063
N6 0.00018 0.00026 0.00002
N7 0.00043 -0.00075 0.00250
N8 0.01284 0.00781 -0.00029
N9 0.00850 -0.00700 0.00419
N10 0.00040 -0.00051 -0.00011
N11 -0.00003 -0.00068 0.00258
N12 0.01414 0.00728 -0.00008
Mg1 -0.00028 -0.00004 0.00054
Mg2 -0.00024 0.00031 -0.00336
Mg3 -0.00030 0.00003 0.00053
Mg4 0.00013 0.00074 -0.00330
Mg5 -0.00021 -0.00005 0.00052
Mg6 0.00057 0.00062 -0.00280
Mg7 0.00014 -0.00023 0.00266
Mg8 0.00060 -0.00054 -0.00286
Mg9 0.00007 0.00002 0.00274
Mg10 0.00035 -0.00080 -0.00197
Mg11 -0.00020 -0.00031 0.00058
Mg12 -0.00042 -0.00011 -0.00191
Ti1 0.02498 0.01140 -0.00561
Ti2 -0.00042 -0.00039 0.00032
Ti3 -0.00029 -0.00009 -0.00067
Ti4 0.03156 0.02185 0.02066
Ti5 0.02147 0.01060 0.00335
Ti6 -0.00088 -0.00005 0.00018
Ti7 0.00139 0.00094 -0.00192
Ti8 0.02405 0.00695 -0.00888
Ti9 0.02142 0.01498 -0.00467
Ti10 0.00012 -0.00011 0.00002
Ti11 -0.00111 0.00054 -0.00069
Ti12 0.01603 0.01675 -0.00839

N4 moved by -0.01299 -0.00750 0.00000; energy -58207.182503
H1 -0.00019 -0.00034 0.00043
H2 0.00000 -0.00009 0.00236
H3 0.00040 0.00039 -0.00172
H4 0.00026 0.00061 -0.00065
H5 -0.00498 0.00280 -0.00167
H6 -0.00018 -0.00015 0.00275
H7 0.00067 0.00047 -0.00493
H8 0.00019 -0.00050 -0.00052
H9 0.00021 0.00024 0.00079
H10 -0.00014 0.00032 0.00253
H11 0.00079 -0.00022 -0.00174
H12 -0.00026 -0.00035 -0.00064
H13 -0.00986 -0.00543 0.00550
H14 -0.00005 0.00001 0.00006
H15 0.00145 0.00076 -0.00019
H16 -0.00030 0.00031 -0.00079
H17 -0.00057 0.00032 0.00037
H18 -0.00017 -0.00008 0.00026
H19 -0.00002 -0.00025 -0.00160
H20 0.00079 -0.00038 -0.00105
H21 -0.00143 -0.00623 -0.00202
H22 -0.00015 0.00001 0.00259
H23 0.00021 0.00065 0.00034
H24 0.00073 0.00035 -0.00090
N1 0.00268 -0.01060 0.00109
N2 -0.00003 0.00037 0.00008
N3 -0.00059 0.00038 0.00217
N4 0.20794 0.11961 0.00002
N5 -0.02068 -0.01185 0.00459
N6 0.00018 0.00026 0.00002
N7 0.00042 -0.00075 0.00255
N8 -0.01235 -0.00616 0.00027
N9 -0.00732 0.00850 0.00108
N10 0.00040 -0.00051 -0.00011
N11 -0.00004 -0.00067 0.00262
N12 -0.01381 -0.00860 0.00042
Mg1 -0.00028 -0.00004 0.00067
Mg2 0.00047 -0.00178 -0.00324
Mg3 -0.00010 0.00008 0.00058
Mg4 0.00013 0.00074 -0.00338
Mg5 -0.00020 -0.00005 0.00066
Mg6 0.00065 0.00047 -0.00282
Mg7 0.00000 0.00018 0.00265
Mg8 0.00059 -0.00053 -0.00286
Mg9 0.00007 0.00001 0.00262
Mg10 -0.00118 0.00097 -0.00185
Mg11 -0.00037 0.00040 0.00060
Mg12 -0.00041 -0.00011 -0.00200
Ti1 -0.02449 -0.01182 0.00335
Ti2 -0.00042 -0.00040 0.00035
Ti3 -0.00028 -0.00008 -0.00070
Ti4 -0.03010 -0.01974 -0.01811
Ti5 -0.02161 -0.01418 -0.00979
Ti6 -0.00089 -0.00005 0.00021
Ti7 0.00138 0.00095 -0.00196
Ti8 -0.02656 -0.00651 0.00978
Ti9 -0.02365 -0.01483 0.00233
Ti10 0.00012 -0.00011 0.00005
Ti11 -0.00111 0.00053 -0.00072
Ti12 -0.01593 -0.01730 0.00897

N4 moved by -0.00200 0.00000 0.01487; energy -58207.182318
H1 -0.00018 -0.00034 0.00044
H2 -0.00013 0.00037 0.00321
H3 0.00039 0.00036 -0.00128
H4 0.00026 0.00059 -0.00017
H5 -0.00385 0.00300 0.00610
H6 -0.00016 -0.00014 0.00284
H7 0.00107 0.00037 -0.00043
H8 0.00011 -0.00037 -0.00055
H9 0.00021 0.00023 0.00080
H10 0.00013 -0.00003 0.00334
H11 0.00076 -0.00020 -0.00130
H12 -0.00026 -0.00035 -0.00020
H13 0.00192 0.00039 0.00756
H14 -0.00008 0.00003 0.00013
H15 0.00003 0.00046 0.00034
H16 -0.00001 0.00037 -0.00059
H17 -0.00057 0.00033 0.00038
H18 -0.00027 -0.00014 0.00081
H19 0.00000 -0.00023 -0.00116
H20 0.00077 -0.00038 -0.00057
H21 -0.00100 -0.00353 0.00655
H22 -0.00015 -0.00002 0.00265
H23 0.00037 -0.00061 0.00014
H24 0.00066 0.00016 -0.00096
N1 0.00068 0.00482 0.01255
N2 -0.00003 0.00037 0.00012
N3 -0.00059 0.00038 0.00232
N4 0.03240 -0.00030 -0.25879
N5 -0.00556 -0.00342 0.01217
N6 0.00018 0.00026 0.00006
N7 0.00042 -0.00075 0.00270
N8 -0.00131 0.00026 -0.00664
N9 0.00213 0.00025 0.01217
N10 0.00040 -0.00051 -0.00011
N11 -0.00004 -0.00067 0.00277
N12 -0.00236 -0.00007 -0.00650
Mg1 -0.00028 -0.00004 -0.00018
Mg2 0.00005 -0.00083 -0.00375
Mg3 -0.00019 0.00004 0.00531
Mg4 0.00012 0.00075 -0.00347
Mg5 -0.00021 -0.00005 -0.00019
Mg6 0.00061 0.00053 -0.00251
Mg7 0.00007 0.00001 0.00295
Mg8 0.00060 -0.00053 -0.00298
Mg9 0.00007 0.00002 0.00165
Mg10 -0.00042 0.00020 -0.00244
Mg11 -0.00027 0.00010 0.00127
Mg12 -0.00042 -0.00011 -0.00208
Ti1 -0.00318 -0.00114 0.03937
Ti2 -0.00041 -0.00038 0.00028
Ti3 -0.00028 -0.00009 -0.00077
Ti4 0.01151 0.00825 0.02983
Ti5 -0.00500 -0.00200 0.03559
Ti6 -0.00087 -0.00005 0.00015
Ti7 0.00139 0.00095 -0.00202
Ti8 -0.02122 0.01008 0.03392
Ti9 -0.00418 0.00081 0.03843
Ti10 0.00010 -0.00012 -0.00001
Ti11 -0.00111 0.00054 -0.00079
Ti12 -0.00277 -0.01783 0.03130

N4 moved by 0.00200 0.00000 -0.01487; energy -58207.182379
H1 -0.00018 -0.00035 0.00042
H2 -0.00018 -0.00033 0.00188
H3 0.00040 0.00040 -0.00213
H4 0.00025 0.00050 -0.00110
H5 0.00346 -0.00227 -0.00516
H6 -0.00015 -0.00014 0.00261
H7 -0.00028 -0.00112 -0.00294
H8 0.00039 -0.00073 -0.00070
H9 0.00021 0.00024 0.00079
H10 -0.00045 0.00031 0.00209
H11 0.00080 -0.00023 -0.00215
H12 -0.00019 -0.00031 -0.00105
H13 -0.00163 -0.00097 -0.00583
H14 -0.00009 0.00004 -0.00007
H15 0.00152 -0.00003 -0.00371
H16 -0.00043 0.00030 -0.00064
H17 -0.00058 0.00033 0.00036
H18 0.00011 0.00007 -0.00079
H19 -0.00004 -0.00026 -0.00200
H20 0.00070 -0.00033 -0.00149
H21 -0.00015 0.00294 -0.00569
H22 -0.00016 -0.00003 0.00247
H23 -0.00040 0.00109 -0.00323
H24 0.00081 0.00055 -0.00107
N1 -0.00078 -0.00390 -0.00781
N2 -0.00003 0.00037 0.00003
N3 -0.00060 0.00039 0.00192
N4 -0.03222 -0.00022 0.25887
N5 0.00486 0.00297 -0.00838
N6 0.00018 0.00026 -0.00003
N7 0.00042 -0.00076 0.00229
N8 0.00211 0.00072 0.00647
N9 -0.00153 0.00136 -0.00754
N10 0.00040 -0.00051 -0.00012
N11 -0.00003 -0.00068 0.00237
N12 0.00232 -0.00060 0.00675
Mg1 -0.00028 -0.00004 0.00143
Mg2 0.00021 -0.00065 -0.00282
Mg3 -0.00022 0.00006 -0.00404
Mg4 0.00014 0.00074 -0.00316
Mg5 -0.00020 -0.00005 0.00141
Mg6 0.00058 0.00054 -0.00315
Mg7 0.00007 -0.00004 0.00239
Mg8 0.00059 -0.00054 -0.00268
Mg9 0.00007 0.00001 0.00376
Mg10 -0.00042 0.00002 -0.00137
Mg11 -0.00029 -0.00001 -0.00008
Mg12 -0.00042 -0.00010 -0.00178
Ti1 0.00450 0.00021 -0.04238
Ti2 -0.00042 -0.00041 0.00037
Ti3 -0.00028 -0.00008 -0.00058
Ti4 -0.01112 -0.00679 -0.02801
Ti5 0.00661 -0.00056 -0.04054
Ti6 -0.00090 -0.00004 0.00024
Ti7 0.00138 0.00094 -0.00182
Ti8 0.01755 -0.00891 -0.03167
Ti9 0.00199 -0.00011 -0.04118
Ti10 0.00014 -0.00010 0.00007
Ti11 -0.00111 0.00053 -0.00060
Ti12 0.00303 0.01630 -0.02975

N7 moved by 0.01299 -0.00750 0.00000; energy -58207.182785
H1 -0.00062 -0.00028 0.00057
H2 -0.00016 0.00002 0.00256
H3 0.00072 -0.00019 -0.00171
H4 0.00024 0.00052 -0.00064
H5 -0.00018 0.00034 0.00042
H6 0.00204 0.00327 0.00562
H7 0.00045 -0.00042 -0.00171
H8 -0.00021 -0.00090 -0.00048
H9 -0.00006 0.00052 0.00090
H10 -0.00016 0.00014 0.00272
H11 0.00086 -0.00027 -0.00163
H12 -0.00021 -0.00031 -0.00063
H13 0.00021 -0.00024 0.00079
H14 -0.00135 -0.00249 0.00266
H15 0.00076 0.00023 -0.00172
H16 -0.00023 0.00092 -0.00049
H17 -0.00140 0.00083 0.00005
H18 -0.00009 -0.00003 0.00001
H19 0.00060 -0.00021 -0.00157
H20 0.00071 -0.00034 -0.00103
H21 -0.00057 -0.00033 0.00039
H22 0.00602 -0.00360 -0.00313
H23 -0.00005 0.00026 -0.00158
H24 0.00128 0.00005 -0.00124
N1 -0.00004 0.00068 0.00256
N2 -0.00313 -0.01104 0.00175
N3 0.03292 -0.01998 0.00214
N4 0.00018 -0.00026 0.00002
N5 -0.00059 -0.00038 0.00210
N6 0.00832 0.00843 0.00240
N7 -0.17588 0.10435 0.00775
N8 0.00040 0.00051 -0.00012
N9 0.00042 0.00075 0.00248
N10 0.01987 -0.01198 -0.00296
N11 0.03212 -0.01951 0.00316
N12 -0.00003 -0.00037 0.00008
Mg1 -0.00024 -0.00002 0.00046
Mg2 0.00013 -0.00075 -0.00329
Mg3 -0.00020 0.00020 0.00016
Mg4 0.00984 -0.01093 -0.00906
Mg5 -0.00020 -0.00010 0.00043
Mg6 0.00060 0.00054 -0.00281
Mg7 -0.00007 -0.00015 0.00174
Mg8 0.01427 -0.00379 -0.00740
Mg9 0.00003 0.00004 0.00283
Mg10 -0.00042 0.00011 -0.00190
Mg11 -0.00014 -0.00005 0.00145
Mg12 0.01570 -0.00901 0.00500
Ti1 -0.00028 0.00009 -0.00066
Ti2 0.00370 0.00184 0.00034
Ti3 0.01088 -0.01774 0.00760
Ti4 -0.00040 0.00038 0.00032
Ti5 0.00139 -0.00094 -0.00191
Ti6 0.00367 -0.00268 0.00075
Ti7 0.02217 -0.00131 0.00479
Ti8 -0.00090 0.00004 0.00018
Ti9 -0.00111 -0.00053 -0.00068
Ti10 0.00058 -0.00480 -0.00016
Ti11 -0.00223 0.00073 -0.01894
Ti12 0.00012 0.00013 0.00002

N7 moved by -0.01299 0.00750 0.00000; energy -58207.182762
H1 0.00025 -0.00037 0.00028
H2 -0.00015 0.00002 0.00258
H3 0.00007 0.00096 -0.00170
H4 0.00027 0.00058 -0.00062
H5 -0.00019 0.00035 0.00044
H6 -0.00224 -0.00350 -0.00010
H7 0.00034 -0.00034 -0.00166
H8 0.00071 -0.00021 -0.00075
H9 0.00044 -0.00006 0.00068
H10 -0.00016 0.00013 0.00274
H11 0.00071 -0.00017 -0.00181
H12 -0.00024 -0.00036 -0.00061
H13 0.00021 -0.00024 0.00080
H14 0.00120 0.00246 -0.00253
H15 0.00081 0.00020 -0.00169
H16 -0.00022 -0.00024 -0.00072
H17 0.00026 -0.00018 0.00068
H18 -0.00008 -0.00004 0.00006
H19 -0.00065 -0.00029 -0.00158
H20 0.00076 -0.00038 -0.00101
H21 -0.00058 -0.00032 0.00036
H22 -0.00638 0.00359 0.00822
H23 0.00001 0.00023 -0.00154
H24 0.00019 0.00066 -0.00078
N1 -0.00003 0.00067 0.00261
N2 0.00298 0.01167 -0.00164
N3 -0.03367 0.02135 0.00202
N4 0.00018 -0.00027 0.00001
N5 -0.00059 -0.00038 0.00216
N6 -0.00791 -0.00778 -0.00241
N7 0.17647 -0.10573 -0.00350
N8 0.00040 0.00051 -0.00012
N9 0.00042 0.00075 0.00253
N10 -0.01891 0.01087 0.00324
N11 -0.03249 0.01746 0.00190
N12 -0.00004 -0.00036 0.00007
Mg1 -0.00032 -0.00006 0.00073
Mg2 0.00013 -0.00074 -0.00335
Mg3 -0.00021 -0.00009 0.00093
Mg4 -0.00971 0.01168 0.00203
Mg5 -0.00021 0.00000 0.00073
Mg6 0.00059 0.00053 -0.00286
Mg7 0.00021 0.00012 0.00350
Mg8 -0.01248 0.00318 0.00133
Mg9 0.00011 -0.00001 0.00249
Mg10 -0.00041 0.00010 -0.00196
Mg11 -0.00042 0.00013 -0.00032
Mg12 -0.01871 0.01000 -0.01069
Ti1 -0.00029 0.00009 -0.00068
Ti2 -0.00450 -0.00264 0.00041
Ti3 -0.01205 0.01685 -0.00835
Ti4 -0.00043 0.00040 0.00034
Ti5 0.00138 -0.00094 -0.00194
Ti6 -0.00546 0.00259 -0.00020
Ti7 -0.01905 0.00414 -0.00797
Ti8 -0.00087 0.00006 0.00020
Ti9 -0.00111 -0.00053 -0.00070
Ti10 -0.00031 0.00455 0.00031
Ti11 0.00187 -0.00076 0.01914
Ti12 0.00012 0.00009 0.00004

N7 moved by 0.01299 0.00750 0.00000; energy -58207.182778
H1 -0.00081 -0.00076 0.00079
H2 -0.00016 0.00002 0.00257
H3 0.00107 0.00053 -0.00170
H4 0.00022 0.00053 -0.00063
H5 -0.00018 0.00035 0.00043
H6 0.00600 0.00339 0.00840
H7 0.00045 -0.00034 -0.00169
H8 -0.00021 -0.00020 -0.00077
H9 -0.00005 -0.00016 0.00057
H10 -0.00016 0.00014 0.00274
H11 0.00087 -0.00014 -0.00166
H12 -0.00021 -0.00035 -0.00062
H13 0.00022 -0.00023 0.00078
H14 -0.00140 0.00253 -0.00256
H15 0.00075 0.00020 -0.00171
H16 0.00032 0.00063 -0.00040
H17 -0.00118 0.00034 0.00020
H18 -0.00009 -0.00004 0.00003
H19 0.00045 0.00047 -0.00158
H20 0.00073 -0.00034 -0.00102
H21 -0.00057 -0.00033 0.00038
H22 0.00197 -0.00348 -0.00027
H23 -0.00004 0.00023 -0.00157
H24 0.00073 -0.00023 -0.00115
N1 -0.00004 0.00067 0.00259
N2 -0.00266 0.01186 -0.00171
N3 0.03174 0.01854 0.00212
N4 0.00019 -0.00026 0.00001
N5 -0.00060 -0.00038 0.00214
N6 0.01927 0.01197 0.00474
N7 -0.17558 -0.10567 -0.00138
N8 0.00040 0.00051 -0.00013
N9 0.00042 0.00075 0.00251
N10 0.00919 -0.00756 -0.00186
N11 0.03311 0.02028 0.00318
N12 -0.00003 -0.00037 0.00007
Mg1 -0.00023 -0.00006 0.00073
Mg2 0.00013 -0.00074 -0.00333
Mg3 -0.00007 0.00014 -0.00028
Mg4 0.00995 0.01190 0.00199
Mg5 -0.00025 -0.00006 0.00026
Mg6 0.00060 0.00053 -0.00284
Mg7 -0.00007 0.00012 0.00358
Mg8 0.01912 0.00968 -0.01185
Mg9 0.00004 0.00001 0.00273
Mg10 -0.00041 0.00011 -0.00194
Mg11 -0.00028 -0.00010 0.00100
Mg12 0.01271 0.00371 0.00209
Ti1 -0.00028 0.00009 -0.00067
Ti2 -0.00013 0.00331 0.00059
Ti3 -0.00203 -0.00096 0.01761
Ti4 -0.00040 0.00040 0.00034
Ti5 0.00139 -0.00094 -0.00193
Ti6 0.00371 0.00266 0.00065
Ti7 0.02160 0.00242 -0.00986
Ti8 -0.00089 0.00003 0.00020
Ti9 -0.00111 -0.00053 -0.00069
Ti10 0.00348 -0.00296 -0.00038
Ti11 0.00924 0.01808 -0.01015
Ti12 0.00010 0.00012 0.00004

N7 moved by -0.01299 -0.00750 0.00000; energy -58207.182769
H1 0.00042 0.00006 0.00006
H2 -0.00015 0.00002 0.00257
H3 -0.00027 0.00022 -0.00170
H4 0.00029 0.00058 -0.00063
H5 -0.00019 0.00034 0.00042
H6 -0.00625 -0.00363 -0.00299
H7 0.00034 -0.00042 -0.00168
H8 0.00072 -0.00091 -0.00046
H9 0.00050 0.00062 0.00101
H10 -0.00016 0.00014 0.00273
H11 0.00068 -0.00030 -0.00177
H12 -0.00024 -0.00032 -0.00062
H13 0.00020 -0.00024 0.00081
H14 0.00121 -0.00255 0.00268
H15 0.00081 0.00023 -0.00170
H16 -0.00077 0.00003 -0.00082
H17 0.00004 0.00035 0.00054
H18 -0.00008 -0.00003 0.00004
H19 -0.00049 -0.00095 -0.00156
H20 0.00074 -0.00037 -0.00102
H21 -0.00058 -0.00033 0.00037
H22 -0.00240 0.00348 0.00546
H23 0.00001 0.00026 -0.00155
H24 0.00074 0.00095 -0.00087
N1 -0.00003 0.00067 0.00258
N2 0.00266 -0.01123 0.00184
N3 -0.03262 -0.01847 0.00202
N4 0.00018 -0.00026 0.00002
N5 -0.00059 -0.00038 0.00212
N6 -0.01907 -0.01154 -0.00416
N7 0.17673 0.10431 0.00563
N8 0.00040 0.00051 -0.00011
N9 0.00042 0.00075 0.00250
N10 -0.00844 0.00665 0.00162
N11 -0.03360 -0.02100 0.00187
N12 -0.00004 -0.00036 0.00008
Mg1 -0.00034 -0.00002 0.00046
Mg2 0.00013 -0.00074 -0.00331
Mg3 -0.00035 -0.00004 0.00138
Mg4 -0.00956 -0.01115 -0.00902
Mg5 -0.00016 -0.00005 0.00088
Mg6 0.00059 0.00054 -0.00283
Mg7 0.00021 -0.00015 0.00167
Mg8 -0.01572 -0.00953 0.00434
Mg9 0.00010 0.00002 0.00260
Mg10 -0.00041 0.00011 -0.00193
Mg11 -0.00028 0.00019 0.00012
Mg12 -0.01414 -0.00346 -0.00634
Ti1 -0.00028 0.00009 -0.00067
Ti2 -0.00075 -0.00410 0.00012
Ti3 -0.00048 -0.00037 -0.01733
Ti4 -0.00043 0.00038 0.00032
Ti5 0.00138 -0.00095 -0.00193
Ti6 -0.00544 -0.00273 -0.00011
Ti7 -0.01915 0.00040 0.00666
Ti8 -0.00088 0.00007 0.00018
Ti9 -0.00111 -0.00053 -0.00069
Ti10 -0.00328 0.00272 0.00050
Ti11 -0.01087 -0.01767 0.00933
Ti12 0.00014 0.00010 0.00002

N7 moved by -0.00200 0.00000 0.01487; energy -58207.182518
H1 -0.00026 -0.00037 0.00035
H2 -0.00015 0.00002 0.00300
H3 0.00030 0.00040 -0.00123
H4 0.00022 0.00057 -0.00022
H5 -0.00019 0.00034 0.00053
H6 0.01046 0.00625 0.00931
H7 0.00038 -0.00008 0.00295
H8 0.00033 -0.00139 0.00394
H9 0.00020 0.00038 0.00075
H10 -0.00016 0.00014 0.00316
H11 0.00055 -0.00005 -0.00182
H12 -0.00026 -0.00030 -0.00021
H13 0.00020 -0.00024 0.00089
H14 0.00010 -0.00955 0.00830
H15 0.00055 0.00007 0.00275
H16 -0.00018 0.00064 0.00392
H17 -0.00041 0.00023 0.00053
H18 -0.00008 -0.00004 0.00059
H19 -0.00006 -0.00030 -0.00110
H20 0.00077 -0.00038 -0.00062
H21 -0.00057 -0.00032 0.00047
H22 -0.01207 0.00744 0.01046
H23 0.00023 0.00009 0.00289
H24 0.00061 0.00081 0.00358
N1 -0.00004 0.00067 0.00375
N2 0.00042 -0.00244 0.01019
N3 -0.00561 0.00061 -0.02861
N4 0.00016 -0.00027 0.00022
N5 -0.00058 -0.00036 0.00329
N6 0.00066 -0.00002 0.00980
N7 0.02881 -0.00987 -0.23514
N8 0.00042 0.00050 -0.00031
N9 0.00041 0.00073 0.00367
N10 -0.00475 0.00239 0.00996
N11 -0.00551 -0.00147 -0.02825
N12 -0.00003 -0.00035 0.00028
Mg1 -0.00027 0.00014 -0.00027
Mg2 0.00013 -0.00072 -0.00417
Mg3 -0.00024 0.00001 -0.00887
Mg4 -0.00137 0.00455 0.02264
Mg5 -0.00036 -0.00015 -0.00022
Mg6 0.00057 0.00052 -0.00369
Mg7 0.00009 -0.00030 -0.00961
Mg8 -0.00400 -0.00158 0.02224
Mg9 0.00018 -0.00005 0.00157
Mg10 -0.00039 0.00009 -0.00279
Mg11 -0.00027 0.00004 -0.00905
Mg12 -0.00043 -0.00029 0.02122
Ti1 -0.00029 0.00008 -0.00091
Ti2 -0.00046 -0.00037 0.00374
Ti3 -0.00463 -0.00087 0.05265
Ti4 -0.00041 0.00022 -0.00036
Ti5 0.00138 -0.00094 -0.00226
Ti6 -0.00100 -0.00049 0.00243
Ti7 -0.00175 0.00802 0.05515
Ti8 -0.00073 0.00013 -0.00042
Ti9 -0.00110 -0.00053 -0.00093
Ti10 -0.00042 0.00042 0.00352
Ti11 0.00097 -0.00259 0.05666
Ti12 -0.00004 0.00020 -0.00058

N7 moved by 0.00200 0.00000 -0.01487; energy -58207.182506
H1 -0.00010 -0.00031 0.00049
H2 -0.00016 0.00002 0.00214
H3 0.00049 0.00036 -0.00218
H4 0.00028 0.00053 -0.00105
H5 -0.00019 0.00035 0.00032
H6 -0.01087 -0.00658 -0.00387
H7 0.00041 -0.00068 -0.00637
H8 0.00018 0.00031 -0.00521
H9 0.00023 0.00008 0.00082
H10 -0.00016 0.00014 0.00231
H11 0.00101 -0.00037 -0.00164
H12 -0.00019 -0.00036 -0.00103
H13 0.00022 -0.00024 0.00069
H14 -0.00029 0.00975 -0.00832
H15 0.00102 0.00036 -0.00620
H16 -0.00027 0.00002 -0.00517
H17 -0.00075 0.00043 0.00020
H18 -0.00009 -0.00004 -0.00052
H19 0.00003 -0.00019 -0.00206
H20 0.00070 -0.00033 -0.00144
H21 -0.00058 -0.00033 0.00027
H22 0.01191 -0.00759 -0.00543
H23 -0.00027 0.00040 -0.00606
H24 0.00087 -0.00010 -0.00563
N1 -0.00003 0.00067 0.00141
N2 -0.00045 0.00277 -0.00977
N3 0.00442 0.00016 0.03281
N4 0.00020 -0.00025 -0.00018
N5 -0.00061 -0.00040 0.00096
N6 -0.00007 0.00065 -0.00952
N7 -0.02776 0.00841 0.23918
N8 0.00038 0.00052 0.00008
N9 0.00043 0.00078 0.00134
N10 0.00507 -0.00311 -0.00983
N11 0.00541 0.00012 0.03336
N12 -0.00004 -0.00039 -0.00012
Mg1 -0.00029 -0.00022 0.00146
Mg2 0.00013 -0.00077 -0.00246
Mg3 -0.00017 0.00009 0.01007
Mg4 0.00160 -0.00462 -0.03031
Mg5 -0.00005 0.00005 0.00138
Mg6 0.00062 0.00055 -0.00197
Mg7 0.00005 0.00028 0.01502
Mg8 0.00681 0.00144 -0.02920
Mg9 -0.00004 0.00008 0.00377
Mg10 -0.00043 0.00012 -0.00106
Mg11 -0.00029 0.00004 0.01030
Mg12 -0.00128 0.00057 -0.02580
Ti1 -0.00028 0.00009 -0.00043
Ti2 -0.00040 -0.00041 -0.00296
Ti3 0.00214 -0.00042 -0.05274
Ti4 -0.00042 0.00057 0.00101
Ti5 0.00140 -0.00095 -0.00160
Ti6 -0.00078 0.00039 -0.00182
Ti7 0.00455 -0.00422 -0.05804
Ti8 -0.00104 -0.00003 0.00079
Ti9 -0.00111 -0.00054 -0.00045
Ti10 0.00064 -0.00061 -0.00333
Ti11 -0.00196 0.00296 -0.05728
Ti12 0.00028 0.00002 0.00063

N8 moved by 0.01299 -0.00750 0.00000; energy -58207.182462
H1 -0.00019 -0.00034 0.00043
H2 -0.00012 0.00020 0.00237
H3 0.00039 0.00039 -0.00172
H4 0.00025 0.00060 -0.00066
H5 0.00032 -0.00564 -0.00188
H6 -0.00018 -0.00015 0.00276
H7 -0.00036 -0.00035 -0.00046
H8 0.00032 -0.00056 -0.00053
H9 0.00021 0.00024 0.00079
H10 -0.00030 0.00002 0.00253
H11 0.00079 -0.00022 -0.00175
H12 -0.00027 -0.00036 -0.00065
H13 0.01063 -0.00626 0.00566
H14 -0.00006 0.00002 0.00006
H15 0.00038 0.00086 -0.00047
H16 -0.00021 0.00033 -0.00076
H17 -0.00057 0.00032 0.00037
H18 0.00002 -0.00010 0.00024
H19 -0.00003 -0.00025 -0.00160
H20 0.00077 -0.00038 -0.00105
H21 0.00486 0.00223 -0.00194
H22 -0.00015 0.00001 0.00259
H23 0.00002 0.00022 -0.00384
H24 0.00078 0.00031 -0.00092
N1 0.01993 -0.01086 0.00538
N2 -0.00003 0.00037 0.00008
N3 -0.00059 0.00038 0.00218
N4 0.01289 -0.00688 0.00043
N5 -0.00235 -0.01128 0.00052
N6 0.00018 0.00026 0.00002
N7 0.00042 -0.00076 0.00255
N8 -0.21215 0.12320 -0.00018
N9 0.00898 0.00773 0.00090
N10 0.00040 -0.00051 -0.00011
N11 -0.00003 -0.00067 0.00263
N12 0.01205 -0.00807 0.00049
Mg1 -0.00028 -0.00004 0.00068
Mg2 -0.00031 -0.00183 -0.00323
Mg3 -0.00071 -0.00042 0.00059
Mg4 0.00013 0.00074 -0.00338
Mg5 -0.00021 -0.00005 0.00066
Mg6 0.00131 0.00145 -0.00274
Mg7 -0.00011 0.00009 0.00261
Mg8 0.00059 -0.00053 -0.00287
Mg9 0.00007 0.00001 0.00263
Mg10 -0.00036 0.00008 -0.00191
Mg11 -0.00012 0.00072 0.00060
Mg12 -0.00041 -0.00011 -0.00200
Ti1 0.02136 -0.01519 0.00395
Ti2 -0.00042 -0.00040 0.00035
Ti3 -0.00028 -0.00008 -0.00070
Ti4 0.01676 -0.01923 0.01077
Ti5 0.02556 -0.01490 -0.01213
Ti6 -0.00089 -0.00005 0.00021
Ti7 0.00138 0.00095 -0.00196
Ti8 0.02470 -0.00502 0.01064
Ti9 0.02295 -0.01163 0.00394
Ti10 0.00012 -0.00011 0.00005
Ti11 -0.00111 0.00053 -0.00072
Ti12 0.03329 -0.01904 -0.02077

N8 moved by -0.01299 0.00750 0.00000; energy -58207.182468
H1 -0.00019 -0.00034 0.00043
H2 -0.00019 -0.00017 0.00276
H3 0.00040 0.00037 -0.00169
H4 0.00025 0.00049 -0.00062
H5 -0.00058 0.00642 0.00271
H6 -0.00013 -0.00012 0.00273
H7 0.00115 -0.00038 -0.00294
H8 0.00020 -0.00054 -0.00071
H9 0.00021 0.00024 0.00079
H10 -0.00001 0.00026 0.00293
H11 0.00078 -0.00021 -0.00170
H12 -0.00018 -0.00031 -0.00061
H13 -0.01026 0.00581 -0.00392
H14 -0.00011 0.00005 0.00003
H15 0.00116 -0.00043 -0.00296
H16 -0.00024 0.00034 -0.00046
H17 -0.00057 0.00033 0.00037
H18 -0.00021 0.00004 -0.00020
H19 -0.00001 -0.00024 -0.00156
H20 0.00069 -0.00033 -0.00101
H21 -0.00604 -0.00302 0.00266
H22 -0.00016 -0.00005 0.00256
H23 0.00001 0.00023 0.00080
H24 0.00069 0.00040 -0.00110
N1 -0.01963 0.01199 -0.00047
N2 -0.00003 0.00036 0.00008
N3 -0.00060 0.00038 0.00213
N4 -0.01227 0.00702 -0.00018
N5 0.00100 0.01087 0.00398
N6 0.00018 0.00026 0.00003
N7 0.00042 -0.00075 0.00250
N8 0.21275 -0.12208 0.00040
N9 -0.00852 -0.00626 0.00436
N10 0.00040 -0.00051 -0.00011
N11 -0.00004 -0.00068 0.00258
N12 -0.01256 0.00678 -0.00012
Mg1 -0.00028 -0.00004 0.00054
Mg2 0.00060 0.00036 -0.00336
Mg3 0.00029 0.00052 0.00057
Mg4 0.00013 0.00075 -0.00330
Mg5 -0.00020 -0.00005 0.00052
Mg6 -0.00012 -0.00042 -0.00288
Mg7 0.00023 -0.00011 0.00264
Mg8 0.00060 -0.00053 -0.00285
Mg9 0.00007 0.00002 0.00273
Mg10 -0.00049 0.00015 -0.00191
Mg11 -0.00044 -0.00062 0.00059
Mg12 -0.00042 -0.00011 -0.00192
Ti1 -0.02189 0.01655 -0.00622
Ti2 -0.00042 -0.00039 0.00032
Ti3 -0.00029 -0.00009 -0.00067
Ti4 -0.01752 0.01918 -0.00957
Ti5 -0.01981 0.01129 0.00561
Ti6 -0.00088 -0.00005 0.00018
Ti7 0.00139 0.00094 -0.00193
Ti8 -0.02570 0.00546 -0.00971
Ti9 -0.02618 0.00994 -0.00625
Ti10 0.00012 -0.00011 0.00002
Ti11 -0.00111 0.00053 -0.00069
Ti12 -0.03539 0.02061 0.02280

N8 moved by 0.01299 0.00750 0.00000; energy -58207.182459
H1 -0.00019 -0.00034 0.00043
H2 0.00005 0.00017 0.00220
H3 0.00040 0.00038 -0.00171
H4 0.00020 0.00058 -0.00065
H5 0.00015 0.00640 0.00278
H6 -0.00015 -0.00016 0.00275
H7 -0.00035 -0.00039 -0.00284
H8 0.00031 -0.00055 -0.00069
H9 0.00021 0.00024 0.00079
H10 -0.00028 0.00025 0.00289
H11 0.00078 -0.00022 -0.00174
H12 -0.00022 -0.00039 -0.00064
H13 0.00569 -0.00292 0.00318
H14 -0.00006 0.00005 0.00006
H15 0.00071 0.00018 0.00072
H16 -0.00018 0.00038 -0.00069
H17 -0.00057 0.00032 0.00037
H18 -0.00007 -0.00015 0.00014
H19 -0.00003 -0.00025 -0.00160
H20 0.00077 -0.00034 -0.00104
H21 0.00991 0.00566 -0.00421
H22 -0.00018 -0.00001 0.00259
H23 -0.00039 -0.00043 -0.00274
H24 0.00075 0.00037 -0.00085
N1 0.00912 -0.00666 0.00417
N2 -0.00003 0.00037 0.00009
N3 -0.00059 0.00038 0.00216
N4 0.01263 0.00708 0.00016
N5 -0.00214 0.01122 0.00358
N6 0.00018 0.00026 0.00003
N7 0.00042 -0.00075 0.00254
N8 -0.21297 -0.12395 -0.00009
N9 0.01969 0.01196 -0.00069
N10 0.00040 -0.00051 -0.00011
N11 -0.00003 -0.00067 0.00261
N12 0.01262 0.00694 0.00048
Mg1 -0.00028 -0.00004 0.00069
Mg2 0.00087 -0.00170 -0.00323
Mg3 -0.00003 -0.00061 0.00058
Mg4 0.00013 0.00074 -0.00335
Mg5 -0.00021 -0.00005 0.00058
Mg6 0.00012 0.00165 -0.00281
Mg7 -0.00010 -0.00012 0.00262
Mg8 0.00059 -0.00053 -0.00286
Mg9 0.00007 0.00001 0.00266
Mg10 -0.00036 0.00012 -0.00191
Mg11 -0.00078 0.00053 0.00060
Mg12 -0.00041 -0.00011 -0.00199
Ti1 0.02121 0.01524 -0.00607
Ti2 -0.00042 -0.00039 0.00033
Ti3 -0.00029 -0.00008 -0.00070
Ti4 0.01681 0.02001 -0.01012
Ti5 0.02357 0.01013 -0.00681
Ti6 -0.00088 -0.00004 0.00020
Ti7 0.00138 0.00094 -0.00195
Ti8 0.03422 0.02048 0.02208
Ti9 0.02380 0.01370 0.00802
Ti10 0.00012 -0.00011 0.00004
Ti11 -0.00111 0.00053 -0.00071
Ti12 0.02545 0.00518 -0.01059

N8 moved by -0.01299 -0.00750 0.00000; energy -58207.182443
H1 -0.00019 -0.00034 0.00043
H2 -0.00033 -0.00011 0.00292
H3 0.00039 0.00038 -0.00170
H4 0.00030 0.00052 -0.00062
H5 -0.00063 -0.00562 -0.00194
H6 -0.00016 -0.00011 0.00274
H7 0.00114 -0.00035 -0.00056
H8 0.00018 -0.00055 -0.00055
H9 0.00021 0.00024 0.00079
H10 -0.00004 0.00003 0.00257
H11 0.00078 -0.00021 -0.00171
H12 -0.00022 -0.00028 -0.00062
H13 -0.00523 0.00230 -0.00161
H14 -0.00011 0.00002 0.00004
H15 0.00079 0.00021 -0.00404
H16 -0.00027 0.00027 -0.00054
H17 -0.00057 0.00033 0.00037
H18 -0.00010 0.00007 -0.00008
H19 -0.00002 -0.00025 -0.00157
H20 0.00070 -0.00038 -0.00102
H21 -0.01101 -0.00627 0.00511
H22 -0.00013 -0.00004 0.00257
H23 0.00038 0.00092 -0.00042
H24 0.00073 0.00035 -0.00117
N1 -0.00881 0.00796 0.00124
N2 -0.00003 0.00037 0.00008
N3 -0.00060 0.00038 0.00214
N4 -0.01183 -0.00815 0.00011
N5 0.00109 -0.01162 0.00092
N6 0.00018 0.00026 0.00003
N7 0.00042 -0.00076 0.00251
N8 0.21414 0.12515 0.00037
N9 -0.01922 -0.01066 0.00543
N10 0.00040 -0.00051 -0.00011
N11 -0.00004 -0.00068 0.00259
N12 -0.01296 -0.00702 -0.00009
Mg1 -0.00028 -0.00004 0.00053
Mg2 -0.00061 0.00018 -0.00336
Mg3 -0.00038 0.00072 0.00057
Mg4 0.00013 0.00074 -0.00334
Mg5 -0.00020 -0.00005 0.00060
Mg6 0.00105 -0.00057 -0.00281
Mg7 0.00025 0.00010 0.00263
Mg8 0.00060 -0.00053 -0.00285
Mg9 0.00007 0.00002 0.00271
Mg10 -0.00045 0.00011 -0.00191
Mg11 0.00023 -0.00045 0.00059
Mg12 -0.00042 -0.00011 -0.00192
Ti1 -0.02182 -0.01386 0.00382
Ti2 -0.00042 -0.00039 0.00032
Ti3 -0.00028 -0.00009 -0.00068
Ti4 -0.01773 -0.02009 0.01132
Ti5 -0.01979 -0.01264 0.00204
Ti6 -0.00088 -0.00005 0.00018
Ti7 0.00139 0.00095 -0.00193
Ti8 -0.03367 -0.01902 -0.01973
Ti9 -0.02912 -0.01657 -0.01215
Ti10 0.00012 -0.00011 0.00002
Ti11 -0.00111 0.00053 -0.00070
Ti12 -0.02598 -0.00461 0.01117

N8 moved by -0.00200 0.00000 0.01487; energy -58207.182324
H1 -0.00018 -0.00034 0.00044
H2 -0.00044 -0.00017 0.00312
H3 0.00040 0.00037 -0.00143
H4 0.00026 0.00057 -0.00031
H5 -0.00029 -0.00152 0.00549
H6 -0.00016 -0.00013 0.00261
H7 0.00049 0.00003 0.00003
H8 0.00024 -0.00045 -0.00075
H9 0.00021 0.00024 0.00080
H10 -0.00013 0.00046 0.00325
H11 0.00077 -0.00021 -0.00145
H12 -0.00024 -0.00034 -0.00030
H13 -0.00267 0.00139 0.00531
H14 -0.00009 0.00004 -0.00017
H15 0.00046 -0.00002 -0.00027
H16 -0.00015 0.00028 -0.00073
H17 -0.00058 0.00033 0.00038
H18 0.00006 -0.00011 0.00059
H19 -0.00001 -0.00024 -0.00130
H20 0.00075 -0.00037 -0.00074
H21 -0.00025 -0.00004 0.00599
H22 -0.00015 -0.00003 0.00245
H23 0.00036 0.00009 0.00047
H24 0.00064 0.00031 -0.00116
N1 -0.00053 0.00112 0.01123
N2 -0.00003 0.00037 0.00009
N3 -0.00059 0.00038 0.00192
N4 -0.00186 -0.00060 -0.00653
N5 -0.00057 0.00244 0.01146
N6 0.00018 0.00026 0.00003
N7 0.00042 -0.00075 0.00230
N8 0.03279 0.00080 -0.25928
N9 -0.00425 -0.00184 0.01215
N10 0.00040 -0.00051 -0.00012
N11 -0.00004 -0.00068 0.00237
N12 -0.00176 -0.00006 -0.00650
Mg1 -0.00028 -0.00004 0.00012
Mg2 0.00016 -0.00054 -0.00361
Mg3 -0.00018 0.00013 0.00128
Mg4 0.00013 0.00076 -0.00301
Mg5 -0.00021 -0.00005 0.00011
Mg6 0.00056 0.00031 -0.00312
Mg7 0.00009 -0.00001 0.00593
Mg8 0.00061 -0.00054 -0.00253
Mg9 0.00007 0.00002 0.00206
Mg10 -0.00045 0.00012 -0.00146
Mg11 -0.00025 -0.00005 0.00130
Mg12 -0.00043 -0.00012 -0.00163
Ti1 -0.00344 -0.00218 0.03888
Ti2 -0.00042 -0.00038 0.00022
Ti3 -0.00028 -0.00009 -0.00057
Ti4 -0.00296 -0.02494 0.03378
Ti5 -0.00211 -0.00076 0.03741
Ti6 -0.00087 -0.00005 0.00009
Ti7 0.00138 0.00094 -0.00181
Ti8 0.01633 0.01138 0.03107
Ti9 -0.00273 0.00028 0.03786
Ti10 0.00011 -0.00011 -0.00008
Ti11 -0.00111 0.00053 -0.00058
Ti12 -0.02713 0.01433 0.03661

N8 moved by 0.00200 0.00000 -0.01487; energy -58207.182367
H1 -0.00018 -0.00034 0.00042
H2 0.00014 0.00022 0.00197
H3 0.00039 0.00040 -0.00199
H4 0.00025 0.00053 -0.00096
H5 -0.00007 0.00231 -0.00455
H6 -0.00016 -0.00014 0.00284
H7 0.00029 -0.00077 -0.00339
H8 0.00026 -0.00064 -0.00049
H9 0.00021 0.00024 0.00079
H10 -0.00019 -0.00019 0.00218
H11 0.00080 -0.00022 -0.00201
H12 -0.00020 -0.00033 -0.00095
H13 0.00308 -0.00186 -0.00366
H14 -0.00008 0.00004 0.00022
H15 0.00109 0.00044 -0.00314
H16 -0.00029 0.00038 -0.00050
H17 -0.00058 0.00033 0.00037
H18 -0.00024 0.00004 -0.00057
H19 -0.00004 -0.00025 -0.00186
H20 0.00072 -0.00034 -0.00131
H21 -0.00107 -0.00072 -0.00513
H22 -0.00016 -0.00002 0.00267
H23 -0.00038 0.00038 -0.00356
H24 0.00082 0.00040 -0.00087
N1 0.00022 0.00035 -0.00647
N2 -0.00003 0.00037 0.00007
N3 -0.00060 0.00038 0.00231
N4 0.00223 0.00013 0.00666
N5 -0.00065 -0.00365 -0.00764
N6 0.00018 0.00026 0.00002
N7 0.00042 -0.00076 0.00269
N8 -0.03209 0.00020 0.25935
N9 0.00562 0.00367 -0.00763
N10 0.00040 -0.00051 -0.00010
N11 -0.00003 -0.00067 0.00277
N12 0.00169 -0.00071 0.00674
Mg1 -0.00028 -0.00004 0.00114
Mg2 0.00010 -0.00095 -0.00296
Mg3 -0.00023 -0.00003 -0.00013
Mg4 0.00013 0.00072 -0.00362
Mg5 -0.00020 -0.00005 0.00112
Mg6 0.00063 0.00076 -0.00249
Mg7 0.00005 -0.00002 -0.00051
Mg8 0.00058 -0.00052 -0.00313
Mg9 0.00007 0.00001 0.00337
Mg10 -0.00038 0.00009 -0.00240
Mg11 -0.00031 0.00012 -0.00011
Mg12 -0.00040 -0.00010 -0.00223
Ti1 0.00289 0.00410 -0.04169
Ti2 -0.00042 -0.00041 0.00043
Ti3 -0.00028 -0.00009 -0.00079
Ti4 0.00218 0.02388 -0.03156
Ti5 0.00673 -0.00219 -0.04302
Ti6 -0.00089 -0.00004 0.00029
Ti7 0.00138 0.00094 -0.00204
Ti8 -0.01682 -0.01060 -0.02943
Ti9 -0.00067 -0.00204 -0.04044
Ti10 0.00013 -0.00010 0.00013
Ti11 -0.00111 0.00053 -0.00081
Ti12 0.02537 -0.01294 -0.03464

Mg1 moved by 0.01299 -0.00750 0.00000; energy -58207.183254
H1 -0.00185 0.00095 0.00033
H2 0.00180 -0.00111 0.00256
H3 0.00984 0.00398 0.00063
H4 0.01876 -0.00925 -0.01102
H5 -0.00019 0.00034 0.00043
H6 -0.00017 -0.00013 0.00274
H7 0.00039 -0.00038 -0.00170
H8 0.00025 -0.00055 -0.00063
H9 0.00124 0.00149 0.00104
H10 -0.00167 -0.00090 0.00274
H11 0.00336 -0.01330 0.00093
H12 0.00676 -0.01312 0.00514
H13 0.00021 -0.00024 0.00079
H14 -0.00008 0.00004 0.00003
H15 0.00078 0.00021 -0.00172
H16 -0.00022 0.00033 -0.00062
H17 -0.00096 -0.00076 0.00025
H18 0.00041 0.00223 0.00004
H19 0.02168 -0.01159 -0.00716
H20 0.01203 -0.00097 0.00429
H21 -0.00058 -0.00032 0.00037
H22 -0.00016 -0.00004 0.00256
H23 -0.00002 0.00025 -0.00158
H24 0.00073 0.00036 -0.00102
N1 -0.00015 0.00059 0.00261
N2 -0.00014 0.00039 0.00010
N3 -0.00057 0.00033 0.00202
N4 0.00018 -0.00026 0.00003
N5 -0.00045 -0.00046 0.00210
N6 -0.00010 -0.00001 0.00002
N7 0.00047 -0.00072 0.00243
N8 0.00040 0.00051 -0.00011
N9 0.00042 0.00090 0.00252
N10 0.00057 0.00016 -0.00010
N11 -0.00008 -0.00066 0.00277
N12 -0.00003 -0.00037 0.00008
Mg1 -0.12121 0.06980 0.00038
Mg2 0.00022 -0.00088 -0.00552
Mg3 -0.00021 0.00005 0.00058
Mg4 0.00012 0.00075 -0.00332
Mg5 0.02504 -0.01168 0.00060
Mg6 0.00045 0.00048 -0.00167
Mg7 0.00007 -0.00002 0.00267
Mg8 0.00060 -0.00057 -0.00283
Mg9 0.02057 -0.01231 0.00276
Mg10 -0.00038 0.00022 -0.00090
Mg11 -0.00028 0.00004 0.00059
Mg12 -0.00040 -0.00009 -0.00193
Ti1 -0.00024 0.00010 -0.00067
Ti2 0.00133 -0.00017 0.00507
Ti3 -0.00054 -0.00002 -0.00043
Ti4 -0.00041 0.00039 0.00032
Ti5 0.00140 -0.00099 -0.00193
Ti6 -0.00048 -0.00188 0.00593
Ti7 0.00152 0.00104 -0.00207
Ti8 -0.00088 0.00005 0.00018
Ti9 -0.00116 -0.00049 -0.00069
Ti10 0.00305 -0.00213 -0.01051
Ti11 -0.00112 0.00028 -0.00080
Ti12 0.00012 0.00010 0.00002

Mg1 moved by -0.01299 0.00750 0.00000; energy -58207.183261
H1 0.00150 -0.00165 0.00051
H2 -0.00212 0.00116 0.00257
H3 -0.00918 -0.00338 -0.00411
H4 -0.02016 0.01134 0.01087
H5 -0.00019 0.00034 0.00043
H6 -0.00014 -0.00014 0.00273
H7 0.00040 -0.00038 -0.00170
H8 0.00025 -0.00055 -0.00063
H9 -0.00080 -0.00098 0.00058
H10 0.00136 0.00117 0.00274
H11 -0.00173 0.01331 -0.00452
H12 -0.00724 0.01203 -0.00617
H13 0.00021 -0.00024 0.00079
H14 -0.00010 0.00003 0.00004
H15 0.00078 0.00022 -0.00172
H16 -0.00022 0.00033 -0.00062
H17 -0.00020 0.00138 0.00052
H18 -0.00057 -0.00231 0.00004
H19 -0.01992 0.01018 0.00311
H20 -0.01041 0.00038 -0.00623
H21 -0.00057 -0.00033 0.00037
H22 -0.00015 -0.00001 0.00257
H23 -0.00002 0.00024 -0.00158
H24 0.00074 0.00036 -0.00102
N1 0.00008 0.00076 0.00257
N2 0.00008 0.00034 0.00010
N3 -0.00062 0.00043 0.00223
N4 0.00018 -0.00026 0.00002
N5 -0.00074 -0.00031 0.00217
N6 0.00045 0.00053 0.00003
N7 0.00037 -0.00079 0.00258
N8 0.00040 0.00051 -0.00012
N9 0.00042 0.00060 0.00251
N10 0.00025 -0.00117 -0.00012
N11 0.00001 -0.00069 0.00239
N12 -0.00004 -0.00037 0.00008
Mg1 0.12060 -0.06975 0.00023
Mg2 0.00004 -0.00061 -0.00112
Mg3 -0.00021 0.00005 0.00058
Mg4 0.00014 0.00073 -0.00331
Mg5 -0.02583 0.01095 0.00061
Mg6 0.00074 0.00059 -0.00402
Mg7 0.00007 -0.00002 0.00266
Mg8 0.00059 -0.00050 -0.00283
Mg9 -0.02011 0.01287 0.00277
Mg10 -0.00045 0.00000 -0.00298
Mg11 -0.00028 0.00004 0.00060
Mg12 -0.00043 -0.00012 -0.00193
Ti1 -0.00033 0.00008 -0.00067
Ti2 -0.00218 -0.00063 -0.00440
Ti3 -0.00004 -0.00014 -0.00091
Ti4 -0.00042 0.00040 0.00033
Ti5 0.00137 -0.00090 -0.00193
Ti6 -0.00128 0.00181 -0.00555
Ti7 0.00125 0.00084 -0.00179
Ti8 -0.00089 0.00005 0.00019
Ti9 -0.00105 -0.00057 -0.00069
Ti10 -0.00268 0.00184 0.01046
Ti11 -0.00109 0.00079 -0.00059
Ti12 0.00012 0.00011 0.00003

Mg1 moved by 0.01299 0.00750 0.00000; energy -58207.183254
H1 -0.00075 0.00115 0.00021
H2 0.00182 0.00115 0.00256
H3 0.01935 0.01239 0.00298
H4 0.01448 0.00044 -0.00619
H5 -0.00019 0.00034 0.00043
H6 -0.00016 -0.00012 0.00274
H7 0.00039 -0.00038 -0.00170
H8 0.00025 -0.00055 -0.00063
H9 0.00093 -0.00060 0.00095
H10 -0.00002 -0.00170 0.00274
H11 0.00232 0.00994 -0.00413
H12 0.00599 0.00895 -0.00583
H13 0.00021 -0.00024 0.00079
H14 -0.00008 0.00003 0.00004
H15 0.00078 0.00021 -0.00172
H16 -0.00022 0.00033 -0.00062
H17 -0.00255 -0.00048 0.00045
H18 -0.00182 0.00152 0.00004
H19 0.01297 -0.00485 -0.00440
H20 0.02026 0.01191 0.01046
H21 -0.00058 -0.00033 0.00037
H22 -0.00017 -0.00003 0.00256
H23 -0.00002 0.00024 -0.00158
H24 0.00074 0.00036 -0.00103
N1 -0.00016 0.00075 0.00258
N2 -0.00012 0.00029 0.00011
N3 -0.00063 0.00036 0.00194
N4 0.00018 -0.00026 0.00002
N5 -0.00058 -0.00053 0.00212
N6 0.00026 -0.00009 0.00002
N7 0.00047 -0.00076 0.00261
N8 0.00041 0.00051 -0.00012
N9 0.00056 0.00084 0.00254
N10 -0.00011 -0.00003 -0.00011
N11 -0.00004 -0.00062 0.00266
N12 -0.00004 -0.00037 0.00007
Mg1 -0.12110 -0.06980 0.00027
Mg2 0.00011 -0.00089 -0.00450
Mg3 -0.00021 0.00005 0.00058
Mg4 0.00012 0.00074 -0.00331
Mg5 0.02215 0.01664 0.00060
Mg6 0.00052 0.00062 -0.00388
Mg7 0.00007 -0.00002 0.00267
Mg8 0.00062 -0.00055 -0.00283
Mg9 0.02128 0.01106 0.00276
Mg10 -0.00025 0.00012 0.00029
Mg11 -0.00028 0.00004 0.00060
Mg12 -0.00042 -0.00008 -0.00193
Ti1 -0.00027 0.00013 -0.00067
Ti2 0.00268 0.00105 0.01076
Ti3 -0.00031 0.00008 -0.00054
Ti4 -0.00041 0.00039 0.00033
Ti5 0.00144 -0.00096 -0.00193
Ti6 -0.00020 0.00156 -0.00452
Ti7 0.00160 0.00080 -0.00183
Ti8 -0.00088 0.00005 0.00019
Ti9 -0.00117 -0.00056 -0.00069
Ti10 0.00196 -0.00073 -0.00572
Ti11 -0.00127 0.00034 -0.00093
Ti12 0.00012 0.00011 0.00004

Mg1 moved by -0.01299 -0.00750 0.00000; energy -58207.183262
H1 0.00039 -0.00187 0.00068
H2 -0.00211 -0.00110 0.00257
H3 -0.02026 -0.01273 -0.00727
H4 -0.01432 0.00090 0.00513
H5 -0.00019 0.00034 0.00043
H6 -0.00016 -0.00015 0.00273
H7 0.00039 -0.00038 -0.00170
H8 0.00025 -0.00055 -0.00063
H9 -0.00053 0.00111 0.00066
H10 -0.00030 0.00197 0.00274
H11 -0.00083 -0.01018 0.00061
H12 -0.00640 -0.00981 0.00470
H13 0.00021 -0.00024 0.00079
H14 -0.00009 0.00004 0.00003
H15 0.00079 0.00022 -0.00172
H16 -0.00022 0.00033 -0.00062
H17 0.00138 0.00112 0.00028
H18 0.00164 -0.00160 0.00004
H19 -0.01267 0.00409 0.00109
H20 -0.01699 -0.01147 -0.01140
H21 -0.00057 -0.00032 0.00037
H22 -0.00014 -0.00002 0.00257
H23 -0.00002 0.00025 -0.00157
H24 0.00074 0.00036 -0.00102
N1 0.00009 0.00060 0.00260
N2 0.00005 0.00043 0.00011
N3 -0.00056 0.00040 0.00231
N4 0.00018 -0.00026 0.00002
N5 -0.00061 -0.00023 0.00216
N6 0.00009 0.00061 0.00004
N7 0.00037 -0.00075 0.00240
N8 0.00040 0.00051 -0.00011
N9 0.00028 0.00066 0.00248
N10 0.00091 -0.00100 -0.00011
N11 -0.00003 -0.00073 0.00249
N12 -0.00003 -0.00036 0.00008
Mg1 0.12068 0.06970 0.00034
Mg2 0.00015 -0.00059 -0.00215
Mg3 -0.00020 0.00005 0.00058
Mg4 0.00014 0.00075 -0.00331
Mg5 -0.02291 -0.01609 0.00061
Mg6 0.00067 0.00045 -0.00181
Mg7 0.00007 -0.00002 0.00267
Mg8 0.00057 -0.00052 -0.00283
Mg9 -0.02085 -0.01158 0.00276
Mg10 -0.00058 0.00010 -0.00416
Mg11 -0.00028 0.00004 0.00060
Mg12 -0.00041 -0.00013 -0.00193
Ti1 -0.00030 0.00004 -0.00068
Ti2 -0.00364 -0.00191 -0.01022
Ti3 -0.00027 -0.00025 -0.00080
Ti4 -0.00042 0.00040 0.00033
Ti5 0.00134 -0.00093 -0.00193
Ti6 -0.00157 -0.00163 0.00491
Ti7 0.00117 0.00108 -0.00203
Ti8 -0.00089 0.00004 0.00019
Ti9 -0.00105 -0.00050 -0.00070
Ti10 -0.00170 0.00049 0.00577
Ti11 -0.00093 0.00073 -0.00045
Ti12 0.00012 0.00010 0.00003

Mg1 moved by -0.00200 0.00000 0.01487; energy -58207.183830
H1 -0.00126 0.00025 0.00031
H2 -0.00046 0.00003 -0.00563
H3 0.00686 0.00388 0.01164
H4 -0.01392 0.00738 0.01403
H5 -0.00018 0.00037 0.00045
H6 -0.00016 -0.00013 0.00246
H7 0.00039 -0.00040 -0.00185
H8 0.00025 -0.00052 -0.00088
H9 0.00001 -0.00127 0.00063
H10 -0.00005 0.00035 -0.00063
H11 0.00019 -0.00979 0.01214
H12 -0.00066 -0.01292 0.01266
H13 0.00024 -0.00025 0.00082
H14 -0.00009 0.00003 -0.00033
H15 0.00079 0.00022 -0.00187
H16 -0.00020 0.00032 -0.00087
H17 0.00092 0.00116 0.00024
H18 0.00000 -0.00033 -0.00416
H19 -0.01088 0.00602 0.01288
H20 0.00917 0.00563 0.01099
H21 -0.00060 -0.00034 0.00040
H22 -0.00015 -0.00002 0.00230
H23 -0.00003 0.00025 -0.00172
H24 0.00071 0.00034 -0.00128
N1 -0.00004 -0.00017 -0.00701
N2 -0.00002 0.00034 0.00475
N3 -0.00086 0.00024 0.00131
N4 0.00015 -0.00034 -0.00081
N5 -0.00135 0.00003 -0.00746
N6 0.00018 0.00031 0.00071
N7 0.00041 -0.00049 0.00163
N8 0.00048 0.00052 -0.00064
N9 0.00118 0.00118 -0.00709
N10 0.00044 -0.00059 0.00061
N11 0.00023 -0.00083 0.00172
N12 -0.00008 -0.00030 -0.00076
Mg1 0.01839 -0.00010 -0.06163
Mg2 -0.00239 0.00053 0.00760
Mg3 -0.00020 0.00005 0.00119
Mg4 0.00013 0.00076 -0.00277
Mg5 -0.00389 -0.00043 -0.01847
Mg6 0.00079 -0.00227 0.00781
Mg7 0.00007 -0.00001 0.00344
Mg8 0.00061 -0.00054 -0.00230
Mg9 -0.00313 0.00010 -0.01284
Mg10 0.00191 0.00165 0.00847
Mg11 -0.00028 0.00004 0.00120
Mg12 -0.00043 -0.00012 -0.00140
Ti1 -0.00029 0.00001 0.00433
Ti2 0.00113 0.00082 0.00468
Ti3 0.00053 -0.00042 -0.00099
Ti4 -0.00042 0.00050 -0.00165
Ti5 0.00131 -0.00089 0.00350
Ti6 -0.00078 -0.00232 0.00560
Ti7 0.00125 0.00178 -0.00213
Ti8 -0.00095 0.00000 -0.00178
Ti9 -0.00103 -0.00049 0.00436
Ti10 -0.00232 0.00106 0.00674
Ti11 -0.00178 0.00007 -0.00096
Ti12 0.00019 0.00005 -0.00195

Mg1 moved by 0.00200 0.00000 -0.01487; energy -58207.183808
H1 0.00093 -0.00095 0.00052
H2 0.00013 0.00002 0.01058
H3 -0.00605 -0.00308 -0.01499
H4 0.01364 -0.00584 -0.01510
H5 -0.00018 0.00031 0.00041
H6 -0.00015 -0.00014 0.00300
H7 0.00039 -0.00037 -0.00156
H8 0.00025 -0.00057 -0.00038
H9 0.00041 0.00179 0.00094
H10 -0.00026 -0.00008 0.00613
H11 0.00135 0.00949 -0.01558
H12 0.00024 0.01172 -0.01385
H13 0.00018 -0.00022 0.00077
H14 -0.00008 0.00004 0.00039
H15 0.00077 0.00021 -0.00158
H16 -0.00024 0.00035 -0.00037
H17 -0.00211 -0.00053 0.00049
H18 -0.00018 0.00026 0.00429
H19 0.01119 -0.00672 -0.01611
H20 -0.00744 -0.00622 -0.01309
H21 -0.00055 -0.00031 0.00035
H22 -0.00016 -0.00002 0.00283
H23 -0.00001 0.00024 -0.00143
H24 0.00076 0.00037 -0.00077
N1 -0.00003 0.00149 0.01211
N2 -0.00005 0.00039 -0.00463
N3 -0.00033 0.00053 0.00294
N4 0.00021 -0.00019 0.00085
N5 0.00014 -0.00077 0.01165
N6 0.00018 0.00021 -0.00067
N7 0.00043 -0.00102 0.00337
N8 0.00032 0.00050 0.00041
N9 -0.00031 0.00034 0.01205
N10 0.00036 -0.00042 -0.00084
N11 -0.00030 -0.00052 0.00343
N12 0.00002 -0.00043 0.00091
Mg1 -0.01880 0.00002 0.06406
Mg2 0.00256 -0.00196 -0.01419
Mg3 -0.00021 0.00005 -0.00002
Mg4 0.00013 0.00072 -0.00386
Mg5 0.00347 0.00035 0.01969
Mg6 0.00040 0.00323 -0.01344
Mg7 0.00007 -0.00002 0.00190
Mg8 0.00058 -0.00053 -0.00336
Mg9 0.00323 -0.00010 0.01806
Mg10 -0.00265 -0.00139 -0.01230
Mg11 -0.00028 0.00004 -0.00001
Mg12 -0.00040 -0.00009 -0.00246
Ti1 -0.00028 0.00017 -0.00566
Ti2 -0.00217 -0.00172 -0.00435
Ti3 -0.00111 0.00026 -0.00035
Ti4 -0.00041 0.00029 0.00230
Ti5 0.00146 -0.00099 -0.00732
Ti6 -0.00101 0.00251 -0.00560
Ti7 0.00151 0.00008 -0.00171
Ti8 -0.00082 0.00009 0.00216
Ti9 -0.00119 -0.00058 -0.00572
Ti10 0.00285 -0.00145 -0.00713
Ti11 -0.00042 0.00101 -0.00042
Ti12 0.00005 0.00016 0.00200

Mg2 moved by 0.01299 -0.00750 0.00000; energy -58207.183260
H1 -0.00017 -0.00035 0.00042
H2 0.01245 -0.00730 -0.00319
H3 0.00028 0.00031 -0.00173
H4 0.00205 -0.00065 -0.00076
H5 -0.00016 0.00033 0.00044
H6 -0.00016 -0.00014 0.00273
H7 0.00035 -0.00032 -0.00176
H8 0.00025 -0.00055 -0.00064
H9 0.00021 0.00025 0.00079
H10 0.00899 -0.00219 0.00548
H11 0.00078 -0.00007 -0.00175
H12 0.00030 0.00175 -0.00083
H13 0.00027 -0.00026 0.00080
H14 -0.00008 0.00004 0.00003
H15 0.00083 0.00027 -0.00171
H16 -0.00022 0.00034 -0.00063
H17 -0.00058 0.00032 0.00037
H18 0.00544 -0.00261 0.00008
H19 0.00013 -0.00032 -0.00169
H20 -0.00100 -0.00149 -0.00120
H21 -0.00052 -0.00031 0.00035
H22 -0.00016 -0.00002 0.00256
H23 -0.00003 0.00022 -0.00155
H24 0.00073 0.00036 -0.00103
N1 0.01319 -0.00261 0.00372
N2 -0.00003 0.00036 0.00008
N3 -0.00059 0.00038 0.00212
N4 -0.00017 -0.00133 -0.00005
N5 0.01566 -0.00962 -0.00025
N6 0.00018 0.00026 0.00001
N7 0.00042 -0.00076 0.00250
N8 0.00114 0.00147 -0.00010
N9 0.01026 -0.01087 0.00496
N10 0.00040 -0.00051 -0.00011
N11 -0.00004 -0.00067 0.00257
N12 -0.00003 -0.00029 0.00008
Mg1 -0.00016 -0.00013 -0.00219
Mg2 -0.12260 0.06707 -0.00324
Mg3 -0.00018 0.00006 0.00058
Mg4 0.00013 0.00074 -0.00331
Mg5 -0.00026 0.00005 0.00212
Mg6 0.02495 -0.01784 -0.00300
Mg7 0.00006 -0.00004 0.00268
Mg8 0.00060 -0.00053 -0.00283
Mg9 -0.00008 -0.00008 0.00621
Mg10 0.02624 -0.00936 -0.00202
Mg11 -0.00029 0.00005 0.00060
Mg12 -0.00041 -0.00011 -0.00192
Ti1 0.00146 0.01445 -0.00738
Ti2 -0.00042 -0.00039 0.00033
Ti3 -0.00028 -0.00009 -0.00067
Ti4 -0.00055 0.00039 -0.00037
Ti5 -0.01073 -0.01028 -0.00874
Ti6 -0.00089 -0.00005 0.00019
Ti7 0.00139 0.00095 -0.00193
Ti8 -0.00122 0.00002 0.00050
Ti9 0.01402 -0.00903 0.01327
Ti10 0.00014 -0.00011 0.00007
Ti11 -0.00111 0.00053 -0.00069
Ti12 -0.00011 0.00029 0.00032

Mg2 moved by -0.01299 0.00750 0.00000; energy -58207.183244
H1 -0.00021 -0.00033 0.00044
H2 -0.01125 0.00649 0.00753
H3 0.00051 0.00045 -0.00167
H4 -0.00153 0.00174 -0.00049
H5 -0.00021 0.00035 0.00041
H6 -0.00016 -0.00013 0.00273
H7 0.00044 -0.00045 -0.00164
H8 0.00025 -0.00055 -0.00062
H9 0.00021 0.00023 0.00080
H10 -0.00958 0.00231 -0.00015
H11 0.00079 -0.00036 -0.00169
H12 -0.00075 -0.00240 -0.00042
H13 0.00015 -0.00022 0.00079
H14 -0.00009 0.00004 0.00004
H15 0.00074 0.00016 -0.00173
H16 -0.00023 0.00033 -0.00061
H17 -0.00057 0.00033 0.00038
H18 -0.00566 0.00274 -0.00010
H19 -0.00017 -0.00017 -0.00147
H20 0.00246 0.00077 -0.00086
H21 -0.00062 -0.00034 0.00039
H22 -0.00015 -0.00002 0.00257
H23 -0.00001 0.00027 -0.00160
H24 0.00074 0.00036 -0.00102
N1 -0.01292 0.00412 0.00166
N2 -0.00003 0.00037 0.00008
N3 -0.00060 0.00038 0.00213
N4 0.00052 0.00079 0.00010
N5 -0.01893 0.01009 0.00614
N6 0.00018 0.00026 0.00003
N7 0.00042 -0.00075 0.00250
N8 -0.00032 -0.00044 -0.00012
N9 -0.00940 0.01194 0.00030
N10 0.00040 -0.00051 -0.00012
N11 -0.00003 -0.00068 0.00258
N12 -0.00005 -0.00043 0.00008
Mg1 -0.00040 0.00004 0.00336
Mg2 0.12318 -0.06856 -0.00480
Mg3 -0.00023 0.00004 0.00058
Mg4 0.00013 0.00074 -0.00331
Mg5 -0.00016 -0.00016 -0.00095
Mg6 -0.02413 0.01818 -0.00266
Mg7 0.00008 0.00001 0.00266
Mg8 0.00060 -0.00054 -0.00283
Mg9 0.00022 0.00011 -0.00086
Mg10 -0.02661 0.01021 -0.00184
Mg11 -0.00027 0.00003 0.00059
Mg12 -0.00042 -0.00011 -0.00193
Ti1 -0.00193 -0.01431 0.00600
Ti2 -0.00042 -0.00039 0.00032
Ti3 -0.00029 -0.00008 -0.00067
Ti4 -0.00029 0.00040 0.00101
Ti5 0.01359 0.00832 0.00485
Ti6 -0.00089 -0.00005 0.00018
Ti7 0.00139 0.00094 -0.00193
Ti8 -0.00056 0.00008 -0.00014
Ti9 -0.01626 0.00799 -0.01427
Ti10 0.00011 -0.00011 -0.00001
Ti11 -0.00110 0.00053 -0.00069
Ti12 0.00035 -0.00008 -0.00027

Mg2 moved by 0.01299 0.00750 0.00000; energy -58207.183248
H1 -0.00017 -0.00033 0.00043
H2 0.00925 0.00221 -0.00031
H3 0.00028 0.00046 -0.00168
H4 0.00204 0.00174 -0.00049
H5 -0.00017 0.00039 0.00045
H6 -0.00016 -0.00014 0.00274
H7 0.00038 -0.00031 -0.00172
H8 0.00025 -0.00055 -0.00064
H9 0.00021 0.00025 0.00080
H10 0.01094 0.00661 0.00770
H11 0.00093 -0.00014 -0.00162
H12 -0.00195 0.00079 -0.00046
H13 0.00024 -0.00022 0.00077
H14 -0.00009 0.00004 0.00004
H15 0.00080 0.00019 -0.00176
H16 -0.00022 0.00033 -0.00062
H17 -0.00057 0.00031 0.00037
H18 0.00549 0.00276 -0.00011
H19 -0.00003 -0.00039 -0.00156
H20 0.00126 -0.00243 -0.00083
H21 -0.00053 -0.00029 0.00037
H22 -0.00016 -0.00002 0.00257
H23 -0.00010 0.00023 -0.00153
H24 0.00073 0.00036 -0.00102
N1 0.01816 0.01138 0.00661
N2 -0.00004 0.00037 0.00008
N3 -0.00059 0.00038 0.00214
N4 0.00092 -0.00111 0.00000
N5 0.01233 0.00319 0.00119
N6 0.00018 0.00026 0.00001
N7 0.00042 -0.00075 0.00252
N8 -0.00004 0.00161 -0.00005
N9 0.01012 0.01196 0.00033
N10 0.00040 -0.00051 -0.00013
N11 -0.00003 -0.00067 0.00259
N12 -0.00009 -0.00028 0.00006
Mg1 -0.00033 -0.00015 -0.00094
Mg2 -0.12293 -0.06858 -0.00482
Mg3 -0.00020 0.00008 0.00057
Mg4 0.00013 0.00074 -0.00332
Mg5 -0.00009 0.00004 0.00334
Mg6 0.02680 0.01062 -0.00275
Mg7 0.00008 -0.00003 0.00266
Mg8 0.00060 -0.00053 -0.00284
Mg9 -0.00008 0.00011 -0.00086
Mg10 0.02433 0.01773 -0.00176
Mg11 -0.00030 0.00004 0.00058
Mg12 -0.00041 -0.00011 -0.00194
Ti1 0.01491 0.00854 -0.01425
Ti2 -0.00042 -0.00039 0.00035
Ti3 -0.00028 -0.00008 -0.00067
Ti4 -0.00058 0.00007 0.00001
Ti5 -0.01075 0.00808 0.00447
Ti6 -0.00087 -0.00005 0.00017
Ti7 0.00138 0.00095 -0.00192
Ti8 -0.00112 -0.00005 -0.00008
Ti9 0.00071 -0.01508 0.00636
Ti10 0.00012 -0.00011 0.00005
Ti11 -0.00111 0.00053 -0.00069
Ti12 0.00006 -0.00003 0.00074

Mg2 moved by -0.01299 -0.00750 0.00000; energy -58207.183257
H1 -0.00021 -0.00035 0.00042
H2 -0.00928 -0.00231 0.00531
H3 0.00051 0.00031 -0.00173
H4 -0.00155 -0.00065 -0.00076
H5 -0.00020 0.00030 0.00041
H6 -0.00016 -0.00014 0.00273
H7 0.00041 -0.00045 -0.00169
H8 0.00025 -0.00055 -0.00063
H9 0.00022 0.00023 0.00079
H10 -0.01276 -0.00719 -0.00302
H11 0.00064 -0.00029 -0.00183
H12 0.00151 -0.00146 -0.00079
H13 0.00019 -0.00025 0.00082
H14 -0.00009 0.00004 0.00003
H15 0.00077 0.00024 -0.00169
H16 -0.00022 0.00033 -0.00063
H17 -0.00058 0.00034 0.00037
H18 -0.00562 -0.00262 0.00009
H19 -0.00001 -0.00010 -0.00161
H20 0.00021 0.00172 -0.00123
H21 -0.00062 -0.00036 0.00037
H22 -0.00015 -0.00002 0.00256
H23 0.00006 0.00026 -0.00164
H24 0.00074 0.00035 -0.00104
N1 -0.01616 -0.00881 0.00019
N2 -0.00003 0.00037 0.00007
N3 -0.00060 0.00038 0.00212
N4 -0.00057 0.00060 0.00003
N5 -0.01386 -0.00378 0.00329
N6 0.00018 0.00026 0.00002
N7 0.00042 -0.00075 0.00249
N8 0.00085 -0.00061 -0.00018
N9 -0.00929 -0.01090 0.00494
N10 0.00040 -0.00051 -0.00011
N11 -0.00004 -0.00068 0.00257
N12 0.00005 -0.00044 0.00009
Mg1 -0.00023 0.00006 0.00214
Mg2 0.12287 0.06709 -0.00323
Mg3 -0.00021 0.00002 0.00059
Mg4 0.00013 0.00074 -0.00331
Mg5 -0.00032 -0.00014 -0.00221
Mg6 -0.02607 -0.00892 -0.00292
Mg7 0.00006 0.00000 0.00268
Mg8 0.00060 -0.00053 -0.00283
Mg9 0.00022 -0.00008 0.00620
Mg10 -0.02478 -0.01824 -0.00210
Mg11 -0.00027 0.00005 0.00060
Mg12 -0.00041 -0.00011 -0.00192
Ti1 -0.01545 -0.00835 0.01329
Ti2 -0.00042 -0.00039 0.00032
Ti3 -0.00029 -0.00009 -0.00067
Ti4 -0.00025 0.00072 0.00065
Ti5 0.01344 -0.01004 -0.00835
Ti6 -0.00090 -0.00005 0.00022
Ti7 0.00139 0.00094 -0.00193
Ti8 -0.00064 0.00014 0.00047
Ti9 -0.00302 0.01398 -0.00777
Ti10 0.00012 -0.00011 0.00003
Ti11 -0.00111 0.00054 -0.00069
Ti12 0.00018 0.00024 -0.00067

Mg2 moved by -0.00200 0.00000 0.01487; energy -58207.183295
H1 -0.00018 -0.00033 0.00038
H2 -0.00802 0.00395 0.01513
H3 0.00041 0.00024 -0.00708
H4 -0.00002 -0.00005 -0.00751
H5 -0.00011 0.00039 0.00048
H6 -0.00016 -0.00014 0.00252
H7 0.00038 -0.00038 -0.00183
H8 0.00025 -0.00053 -0.00083
H9 0.00022 0.00024 0.00057
H10 0.00466 0.00350 0.01415
H11 0.00150 -0.00018 -0.00715
H12 0.00022 -0.00049 -0.00467
H13 0.00021 -0.00034 0.00085
H14 -0.00009 0.00004 -0.00026
H15 0.00078 0.00019 -0.00185
H16 -0.00021 0.00032 -0.00083
H17 -0.00059 0.00034 0.00015
H18 -0.00093 -0.00186 0.00931
H19 -0.00076 -0.00019 -0.00698
H20 0.00048 -0.00002 -0.00508
H21 -0.00067 -0.00030 0.00043
H22 -0.00016 -0.00002 0.00235
H23 0.00000 0.00027 -0.00171
H24 0.00072 0.00035 -0.00123
N1 0.00472 0.00462 0.02730
N2 -0.00006 0.00040 -0.00007
N3 -0.00061 0.00041 0.00128
N4 0.00008 -0.00012 -0.00044
N5 -0.01033 0.00483 0.02781
N6 0.00023 0.00026 -0.00013
N7 0.00043 -0.00078 0.00166
N8 0.00045 0.00035 -0.00043
N9 -0.00109 -0.01079 0.02942
N10 0.00037 -0.00054 0.00018
N11 -0.00003 -0.00067 0.00173
N12 -0.00003 -0.00039 0.00042
Mg1 -0.00218 0.00097 0.01156
Mg2 0.01917 -0.00218 -0.12880
Mg3 -0.00021 0.00005 0.00110
Mg4 0.00013 0.00076 -0.00293
Mg5 0.00168 0.00093 0.01088
Mg6 -0.00356 0.00109 -0.02879
Mg7 0.00007 -0.00001 0.00331
Mg8 0.00061 -0.00054 -0.00244
Mg9 0.00009 -0.00294 0.01642
Mg10 -0.00408 -0.00061 -0.02788
Mg11 -0.00028 0.00004 0.00114
Mg12 -0.00043 -0.00011 -0.00153
Ti1 -0.01349 -0.00856 0.02444
Ti2 -0.00043 -0.00077 0.00116
Ti3 -0.00028 -0.00010 -0.00070
Ti4 -0.00087 0.00075 -0.00200
Ti5 0.00310 0.01238 0.02087
Ti6 -0.00090 0.00012 0.00105
Ti7 0.00140 0.00095 -0.00186
Ti8 -0.00092 -0.00042 -0.00217
Ti9 0.00959 -0.00531 0.02114
Ti10 0.00015 0.00008 0.00089
Ti11 -0.00112 0.00055 -0.00071
Ti12 0.00069 0.00031 -0.00246

Mg2 moved by 0.00200 0.00000 -0.01487; energy -58207.183437
H1 -0.00018 -0.00036 0.00047
H2 0.00837 -0.00428 -0.01023
H3 0.00037 0.00054 0.00370
H4 0.00054 0.00116 0.00641
H5 -0.00026 0.00030 0.00038
H6 -0.00016 -0.00014 0.00295
H7 0.00041 -0.00038 -0.00157
H8 0.00025 -0.00057 -0.00042
H9 0.00020 0.00023 0.00102
H10 -0.00521 -0.00335 -0.00871
H11 0.00005 -0.00026 0.00372
H12 -0.00066 -0.00017 0.00339
H13 0.00020 -0.00014 0.00074
H14 -0.00009 0.00004 0.00032
H15 0.00078 0.00024 -0.00159
H16 -0.00024 0.00035 -0.00041
H17 -0.00056 0.00032 0.00060
H18 0.00076 0.00215 -0.00949
H19 0.00074 -0.00032 0.00386
H20 0.00098 -0.00069 0.00300
H21 -0.00048 -0.00036 0.00032
H22 -0.00015 -0.00002 0.00278
H23 -0.00005 0.00022 -0.00143
H24 0.00075 0.00037 -0.00081
N1 -0.00421 -0.00293 -0.02158
N2 -0.00001 0.00032 0.00022
N3 -0.00058 0.00035 0.00298
N4 0.00027 -0.00041 0.00051
N5 0.00786 -0.00482 -0.02238
N6 0.00014 0.00026 0.00016
N7 0.00041 -0.00072 0.00336
N8 0.00034 0.00067 0.00022
N9 0.00195 0.01113 -0.02351
N10 0.00042 -0.00048 -0.00042
N11 -0.00004 -0.00067 0.00343
N12 -0.00005 -0.00034 -0.00021
Mg1 0.00170 -0.00110 -0.01038
Mg2 -0.01858 0.00081 0.11879
Mg3 -0.00020 0.00005 0.00005
Mg4 0.00013 0.00073 -0.00371
Mg5 -0.00217 -0.00108 -0.00973
Mg6 0.00476 0.00000 0.02304
Mg7 0.00007 -0.00002 0.00201
Mg8 0.00058 -0.00052 -0.00323
Mg9 0.00004 0.00311 -0.01107
Mg10 0.00326 0.00082 0.02394
Mg11 -0.00028 0.00004 0.00005
Mg12 -0.00040 -0.00010 -0.00233
Ti1 0.01247 0.00845 -0.02527
Ti2 -0.00040 -0.00001 -0.00050
Ti3 -0.00028 -0.00007 -0.00064
Ti4 0.00001 0.00005 0.00265
Ti5 -0.00030 -0.01383 -0.02435
Ti6 -0.00087 -0.00022 -0.00066
Ti7 0.00137 0.00093 -0.00199
Ti8 -0.00084 0.00048 0.00255
Ti9 -0.01147 0.00407 -0.02224
Ti10 0.00010 -0.00030 -0.00083
Ti11 -0.00110 0.00052 -0.00067
Ti12 -0.00042 -0.00008 0.00250

Mg3 moved by 0.01299 -0.00750 0.00000; energy -58207.183255
H1 -0.00019 -0.00034 0.00043
H2 -0.00014 0.00003 0.00257
H3 0.00040 0.00038 -0.00170
H4 0.00025 0.00055 -0.00063
H5 -0.00188 0.00165 0.00051
H6 0.00181 -0.00128 0.00273
H7 0.00996 0.00336 -0.00411
H8 0.02067 -0.01135 0.01087
H9 0.00021 0.00024 0.00079
H10 -0.00017 0.00014 0.00273
H11 0.00078 -0.00022 -0.00172
H12 -0.00022 -0.00033 -0.00062
H13 -0.00015 -0.00128 0.00095
H14 0.00040 0.00231 0.00005
H15 0.02067 -0.01020 0.00296
H16 0.01092 -0.00041 -0.00583
H17 -0.00057 0.00033 0.00037
H18 -0.00009 -0.00005 0.00004
H19 -0.00002 -0.00025 -0.00158
H20 0.00074 -0.00036 -0.00103
H21 0.00044 0.00091 0.00015
H22 -0.00167 -0.00106 0.00258
H23 0.00249 -0.01331 -0.00440
H24 0.00776 -0.01200 -0.00657
N1 0.00001 0.00071 0.00266
N2 -0.00003 0.00037 0.00008
N3 -0.00071 0.00029 0.00212
N4 0.00007 -0.00022 0.00005
N5 -0.00058 -0.00042 0.00223
N6 0.00018 0.00026 0.00002
N7 0.00043 -0.00060 0.00251
N8 0.00057 0.00119 -0.00011
N9 0.00039 0.00078 0.00232
N10 0.00040 -0.00051 -0.00012
N11 0.00011 -0.00075 0.00262
N12 -0.00029 -0.00061 0.00008
Mg1 -0.00028 -0.00004 0.00059
Mg2 0.00013 -0.00077 -0.00332
Mg3 -0.12107 0.06980 0.00022
Mg4 0.00022 0.00061 -0.00112
Mg5 -0.00020 -0.00005 0.00058
Mg6 0.00058 0.00054 -0.00283
Mg7 0.02024 -0.01287 0.00277
Mg8 0.00063 -0.00043 -0.00388
Mg9 0.00007 0.00002 0.00267
Mg10 -0.00040 0.00012 -0.00193
Mg11 0.02535 -0.01097 0.00062
Mg12 -0.00056 -0.00016 -0.00313
Ti1 -0.00053 0.00013 -0.00091
Ti2 -0.00042 -0.00040 0.00033
Ti3 -0.00034 -0.00005 -0.00068
Ti4 0.00131 0.00060 -0.00438
Ti5 0.00137 -0.00120 -0.00183
Ti6 -0.00088 -0.00005 0.00020
Ti7 0.00140 0.00090 -0.00193
Ti8 0.00191 -0.00191 0.01062
Ti9 -0.00097 -0.00042 -0.00056
Ti10 0.00013 -0.00011 0.00003
Ti11 -0.00106 0.00054 -0.00069
Ti12 0.00050 -0.00179 -0.00572

Mg3 moved by -0.01299 0.00750 0.00000; energy -58207.183261
H1 -0.00018 -0.00034 0.00043
H2 -0.00017 0.00002 0.00256
H3 0.00039 0.00038 -0.00170
H4 0.00025 0.00055 -0.00063
H5 0.00148 -0.00095 0.00033
H6 -0.00211 0.00100 0.00273
H7 -0.00904 -0.00396 0.00062
H8 -0.01826 0.00926 -0.01102
H9 0.00021 0.00024 0.00079
H10 -0.00014 0.00013 0.00274
H11 0.00078 -0.00021 -0.00172
H12 -0.00022 -0.00033 -0.00062
H13 0.00059 0.00084 0.00066
H14 -0.00058 -0.00223 0.00004
H15 -0.02090 0.01156 -0.00730
H16 -0.01152 0.00095 0.00470
H17 -0.00058 0.00032 0.00037
H18 -0.00009 -0.00003 0.00003
H19 -0.00002 -0.00025 -0.00158
H20 0.00073 -0.00036 -0.00102
H21 -0.00161 -0.00159 0.00063
H22 0.00136 0.00101 0.00257
H23 -0.00259 0.01336 0.00108
H24 -0.00625 0.01314 0.00473
N1 -0.00008 0.00064 0.00250
N2 -0.00004 0.00036 0.00007
N3 -0.00048 0.00047 0.00216
N4 0.00028 -0.00030 0.00004
N5 -0.00061 -0.00034 0.00202
N6 0.00018 0.00026 0.00002
N7 0.00042 -0.00090 0.00252
N8 0.00024 -0.00018 -0.00012
N9 0.00046 0.00073 0.00269
N10 0.00040 -0.00051 -0.00011
N11 -0.00018 -0.00060 0.00256
N12 0.00023 -0.00011 0.00009
Mg1 -0.00028 -0.00004 0.00060
Mg2 0.00013 -0.00071 -0.00331
Mg3 0.12071 -0.06983 0.00035
Mg4 0.00004 0.00088 -0.00552
Mg5 -0.00021 -0.00005 0.00058
Mg6 0.00061 0.00053 -0.00283
Mg7 -0.02043 0.01231 0.00276
Mg8 0.00056 -0.00064 -0.00182
Mg9 0.00007 0.00002 0.00267
Mg10 -0.00043 0.00009 -0.00193
Mg11 -0.02553 0.01168 0.00062
Mg12 -0.00027 -0.00005 -0.00076
Ti1 -0.00003 0.00003 -0.00043
Ti2 -0.00042 -0.00039 0.00033
Ti3 -0.00023 -0.00013 -0.00067
Ti4 -0.00214 0.00020 0.00505
Ti5 0.00140 -0.00069 -0.00203
Ti6 -0.00088 -0.00005 0.00019
Ti7 0.00137 0.00099 -0.00193
Ti8 -0.00381 0.00208 -0.01035
Ti9 -0.00124 -0.00063 -0.00082
Ti10 0.00012 -0.00010 0.00003
Ti11 -0.00116 0.00053 -0.00069
Ti12 -0.00027 0.00199 0.00578

Mg3 moved by 0.01299 0.00750 0.00000; energy -58207.183256
H1 -0.00019 -0.00034 0.00043
H2 -0.00014 0.00002 0.00256
H3 0.00040 0.00038 -0.00170
H4 0.00025 0.00055 -0.00063
H5 -0.00075 0.00187 0.00067
H6 0.00180 0.00099 0.00273
H7 0.02101 0.01270 -0.00725
H8 0.01483 -0.00091 0.00514
H9 0.00021 0.00024 0.00079
H10 -0.00016 0.00015 0.00273
H11 0.00078 -0.00022 -0.00172
H12 -0.00022 -0.00033 -0.00062
H13 -0.00173 -0.00103 0.00070
H14 -0.00181 0.00160 0.00004
H15 0.01343 -0.00412 0.00094
H16 0.01750 0.01144 -0.01100
H17 -0.00057 0.00033 0.00037
H18 -0.00010 -0.00004 0.00004
H19 -0.00002 -0.00024 -0.00158
H20 0.00074 -0.00036 -0.00102
H21 0.00018 -0.00120 0.00024
H22 -0.00002 -0.00185 0.00257
H23 0.00159 0.01025 0.00076
H24 0.00691 0.00983 0.00429
N1 0.00002 0.00066 0.00247
N2 -0.00003 0.00036 0.00008
N3 -0.00072 0.00046 0.00215
N4 0.00011 -0.00033 0.00005
N5 -0.00063 -0.00040 0.00231
N6 0.00018 0.00026 0.00002
N7 0.00056 -0.00066 0.00248
N8 -0.00009 0.00100 -0.00011
N9 0.00042 0.00082 0.00242
N10 0.00040 -0.00051 -0.00012
N11 -0.00002 -0.00082 0.00261
N12 0.00008 -0.00072 0.00008
Mg1 -0.00028 -0.00004 0.00060
Mg2 0.00016 -0.00076 -0.00331
Mg3 -0.12112 -0.06968 0.00026
Mg4 0.00011 0.00059 -0.00216
Mg5 -0.00020 -0.00005 0.00058
Mg6 0.00058 0.00053 -0.00283
Mg7 0.02099 0.01158 0.00276
Mg8 0.00075 -0.00052 -0.00504
Mg9 0.00007 0.00002 0.00267
Mg10 -0.00042 0.00013 -0.00193
Mg11 0.02242 0.01608 0.00062
Mg12 -0.00049 -0.00002 -0.00090
Ti1 -0.00030 0.00024 -0.00080
Ti2 -0.00042 -0.00039 0.00033
Ti3 -0.00035 -0.00012 -0.00067
Ti4 0.00277 0.00190 -0.01019
Ti5 0.00120 -0.00114 -0.00169
Ti6 -0.00088 -0.00005 0.00019
Ti7 0.00143 0.00094 -0.00193
Ti8 0.00089 -0.00054 0.00593
Ti9 -0.00090 -0.00067 -0.00080
Ti10 0.00012 -0.00011 0.00003
Ti11 -0.00109 0.00058 -0.00069
Ti12 0.00079 0.00168 0.00477

Mg3 moved by -0.01299 -0.00750 0.00000; energy -58207.183261
H1 -0.00018 -0.00034 0.00043
H2 -0.00017 0.00003 0.00257
H3 0.00039 0.00038 -0.00170
H4 0.00025 0.00055 -0.00063
H5 0.00036 -0.00115 0.00022
H6 -0.00213 -0.00127 0.00273
H7 -0.01852 -0.01237 0.00296
H8 -0.01398 -0.00044 -0.00619
H9 0.00021 0.00024 0.00079
H10 -0.00016 0.00012 0.00274
H11 0.00079 -0.00021 -0.00172
H12 -0.00022 -0.00033 -0.00062
H13 0.00218 0.00056 0.00086
H14 0.00164 -0.00152 0.00004
H15 -0.01221 0.00482 -0.00454
H16 -0.01975 -0.01193 0.01087
H17 -0.00057 0.00032 0.00037
H18 -0.00008 -0.00003 0.00003
H19 -0.00002 -0.00025 -0.00158
H20 0.00073 -0.00036 -0.00102
H21 -0.00131 0.00052 0.00053
H22 -0.00029 0.00181 0.00258
H23 -0.00155 -0.00995 -0.00400
H24 -0.00548 -0.00892 -0.00623
N1 -0.00009 0.00068 0.00268
N2 -0.00003 0.00037 0.00008
N3 -0.00047 0.00030 0.00213
N4 0.00026 -0.00019 0.00004
N5 -0.00056 -0.00036 0.00194
N6 0.00018 0.00026 0.00003
N7 0.00028 -0.00084 0.00254
N8 0.00090 0.00002 -0.00011
N9 0.00043 0.00069 0.00259
N10 0.00040 -0.00051 -0.00011
N11 -0.00005 -0.00053 0.00257
N12 -0.00014 -0.00001 0.00009
Mg1 -0.00028 -0.00004 0.00059
Mg2 0.00010 -0.00073 -0.00331
Mg3 0.12057 0.06981 0.00032
Mg4 0.00015 0.00090 -0.00450
Mg5 -0.00021 -0.00005 0.00058
Mg6 0.00061 0.00054 -0.00283
Mg7 -0.02114 -0.01106 0.00277
Mg8 0.00044 -0.00054 -0.00063
Mg9 0.00007 0.00002 0.00267
Mg10 -0.00041 0.00009 -0.00193
Mg11 -0.02263 -0.01664 0.00062
Mg12 -0.00034 -0.00019 -0.00298
Ti1 -0.00026 -0.00007 -0.00054
Ti2 -0.00042 -0.00040 0.00032
Ti3 -0.00023 -0.00006 -0.00068
Ti4 -0.00348 -0.00103 0.01073
Ti5 0.00155 -0.00076 -0.00216
Ti6 -0.00089 -0.00005 0.00018
Ti7 0.00134 0.00095 -0.00193
Ti8 -0.00268 0.00065 -0.00556
Ti9 -0.00131 -0.00039 -0.00058
Ti10 0.00012 -0.00010 0.00002
Ti11 -0.00112 0.00049 -0.00070
Ti12 -0.00055 -0.00148 -0.00470

Mg3 moved by -0.00200 0.00000 0.01487; energy -58207.183829
H1 -0.00018 -0.00038 0.00045
H2 -0.00015 0.00003 0.00230
H3 0.00039 0.00039 -0.00185
H4 0.00025 0.00053 -0.00088
H5 0.00124 -0.00067 0.00027
H6 -0.00047 -0.00013 -0.00546
H7 -0.01039 -0.00623 0.01272
H8 0.00895 -0.00561 0.01136
H9 0.00024 0.00025 0.00082
H10 -0.00015 0.00013 0.00246
H11 0.00080 -0.00022 -0.00187
H12 -0.00020 -0.00032 -0.00088
H13 -0.00092 -0.00077 0.00065
H14 0.00000 -0.00026 -0.00416
H15 0.00667 -0.00380 0.01160
H16 -0.01349 -0.00751 0.01400
H17 -0.00060 0.00034 0.00039
H18 -0.00009 -0.00004 -0.00033
H19 -0.00003 -0.00025 -0.00172
H20 0.00071 -0.00034 -0.00128
H21 -0.00064 0.00112 0.00026
H22 -0.00004 0.00019 -0.00079
H23 -0.00008 0.01032 0.01235
H24 -0.00084 0.01345 0.01232
N1 -0.00004 0.00037 0.00174
N2 0.00002 0.00030 -0.00076
N3 -0.00058 0.00127 -0.00747
N4 0.00017 -0.00027 0.00470
N5 -0.00036 -0.00024 0.00123
N6 0.00010 0.00025 -0.00081
N7 -0.00030 -0.00122 -0.00708
N8 0.00043 0.00041 0.00061
N9 0.00016 0.00090 0.00169
N10 0.00043 -0.00043 -0.00064
N11 0.00067 -0.00110 -0.00702
N12 -0.00002 -0.00031 0.00077
Mg1 -0.00028 -0.00004 0.00120
Mg2 0.00013 -0.00076 -0.00278
Mg3 0.01839 0.00003 -0.06163
Mg4 0.00264 -0.00049 0.00708
Mg5 -0.00020 -0.00005 0.00119
Mg6 0.00061 0.00054 -0.00228
Mg7 -0.00314 0.00007 -0.01284
Mg8 -0.00176 -0.00209 0.00807
Mg9 0.00007 0.00002 0.00344
Mg10 -0.00043 0.00011 -0.00140
Mg11 -0.00396 -0.00034 -0.01845
Mg12 -0.00057 0.00270 0.00873
Ti1 -0.00104 0.00041 -0.00094
Ti2 -0.00041 -0.00047 -0.00165
Ti3 -0.00028 -0.00001 0.00438
Ti4 -0.00265 -0.00103 0.00695
Ti5 0.00207 -0.00040 -0.00216
Ti6 -0.00098 0.00000 -0.00179
Ti7 0.00130 0.00091 0.00350
Ti8 0.00088 -0.00076 0.00446
Ti9 -0.00101 -0.00137 -0.00098
Ti10 0.00020 -0.00007 -0.00195
Ti11 -0.00105 0.00049 0.00432
Ti12 -0.00016 0.00245 0.00561

Mg3 moved by 0.00200 0.00000 -0.01487; energy -58207.183809
H1 -0.00018 -0.00031 0.00040
H2 -0.00015 0.00002 0.00283
H3 0.00040 0.00037 -0.00156
H4 0.00025 0.00057 -0.00038
H5 -0.00165 0.00138 0.00057
H6 0.00013 -0.00014 0.01075
H7 0.01151 0.00569 -0.01620
H8 -0.00821 0.00438 -0.01267
H9 0.00018 0.00022 0.00077
H10 -0.00016 0.00014 0.00300
H11 0.00077 -0.00021 -0.00157
H12 -0.00024 -0.00035 -0.00037
H13 0.00138 0.00032 0.00091
H14 -0.00017 0.00033 0.00429
H15 -0.00506 0.00420 -0.01497
H16 0.01230 0.00772 -0.01506
H17 -0.00055 0.00031 0.00035
H18 -0.00008 -0.00004 0.00039
H19 -0.00001 -0.00024 -0.00143
H20 0.00076 -0.00037 -0.00077
H21 -0.00051 -0.00182 0.00046
H22 -0.00027 -0.00024 0.00596
H23 0.00001 -0.01000 -0.01549
H24 0.00232 -0.01216 -0.01431
N1 -0.00003 0.00098 0.00341
N2 -0.00008 0.00042 0.00091
N3 -0.00061 -0.00048 0.01167
N4 0.00019 -0.00025 -0.00469
N5 -0.00083 -0.00052 0.00301
N6 0.00026 0.00028 0.00085
N7 0.00111 -0.00030 0.01203
N8 0.00036 0.00061 -0.00084
N9 0.00068 0.00061 0.00332
N10 0.00037 -0.00058 0.00041
N11 -0.00071 -0.00026 0.01212
N12 -0.00004 -0.00043 -0.00062
Mg1 -0.00028 -0.00004 -0.00001
Mg2 0.00013 -0.00073 -0.00384
Mg3 -0.01865 0.00007 0.06403
Mg4 -0.00229 0.00192 -0.01368
Mg5 -0.00021 -0.00005 -0.00002
Mg6 0.00058 0.00052 -0.00337
Mg7 0.00322 -0.00013 0.01806
Mg8 0.00286 0.00098 -0.01370
Mg9 0.00007 0.00002 0.00190
Mg10 -0.00040 0.00010 -0.00246
Mg11 0.00341 0.00044 0.01971
Mg12 -0.00025 -0.00280 -0.01256
Ti1 0.00049 -0.00025 -0.00041
Ti2 -0.00043 -0.00031 0.00229
Ti3 -0.00029 -0.00017 -0.00570
Ti4 0.00210 0.00200 -0.00673
Ti5 0.00068 -0.00150 -0.00168
Ti6 -0.00079 -0.00009 0.00216
Ti7 0.00147 0.00098 -0.00732
Ti8 -0.00286 0.00095 -0.00441
Ti9 -0.00120 0.00033 -0.00039
Ti10 0.00004 -0.00014 0.00200
Ti11 -0.00117 0.00057 -0.00568
Ti12 0.00039 -0.00252 -0.00593

Mg6 moved by 0.01299 -0.00750 0.00000; energy -58207.183257
H1 -0.00020 -0.00035 0.00043
H2 0.00643 -0.00673 0.00532
H3 0.00053 0.00029 -0.00181
H4 -0.00128 -0.00094 -0.00084
H5 -0.00017 0.00029 0.00041
H6 -0.00016 -0.00014 0.00273
H7 0.00037 -0.00045 -0.00169
H8 0.00025 -0.00055 -0.00063
H9 0.00023 0.00023 0.00079
H10 0.01248 -0.00712 -0.00302
H11 0.00066 -0.00028 -0.00175
H12 0.00172 -0.00129 -0.00075
H13 0.00026 -0.00028 0.00080
H14 -0.00009 0.00003 0.00003
H15 0.00070 0.00022 -0.00178
H16 -0.00023 0.00033 -0.00063
H17 -0.00057 0.00033 0.00037
H18 0.00490 -0.00354 0.00008
H19 -0.00001 -0.00011 -0.00161
H20 0.00084 0.00171 -0.00120
H21 -0.00055 -0.00034 0.00039
H22 -0.00015 -0.00002 0.00256
H23 0.00000 0.00027 -0.00155
H24 0.00074 0.00036 -0.00104
N1 0.00942 -0.00914 0.00372
N2 -0.00004 0.00037 0.00007
N3 -0.00060 0.00038 0.00212
N4 0.00011 -0.00030 0.00002
N5 0.01438 -0.00309 0.00458
N6 0.00018 0.00026 0.00002
N7 0.00042 -0.00075 0.00250
N8 -0.00006 -0.00061 -0.00010
N9 0.01654 -0.00870 0.00014
N10 0.00040 -0.00051 -0.00011
N11 -0.00004 -0.00068 0.00257
N12 0.00072 0.00047 0.00001
Mg1 -0.00040 -0.00005 0.00214
Mg2 0.02822 -0.01264 -0.00349
Mg3 -0.00022 0.00006 0.00058
Mg4 0.00013 0.00074 -0.00331
Mg5 -0.00007 -0.00011 -0.00221
Mg6 -0.11948 0.07290 -0.00276
Mg7 0.00008 0.00000 0.00268
Mg8 0.00060 -0.00053 -0.00283
Mg9 0.00008 0.00019 0.00621
Mg10 0.02111 -0.01824 -0.00202
Mg11 -0.00028 0.00001 0.00060
Mg12 -0.00041 -0.00011 -0.00192
Ti1 0.01464 -0.00876 0.01329
Ti2 -0.00041 -0.00041 0.00037
Ti3 -0.00029 -0.00009 -0.00067
Ti4 -0.00056 0.00069 0.00064
Ti5 0.00340 0.01422 -0.00874
Ti6 -0.00088 -0.00005 0.00019
Ti7 0.00139 0.00094 -0.00193
Ti8 -0.00095 0.00017 -0.00050
Ti9 -0.01267 -0.00922 -0.00739
Ti10 0.00012 -0.00011 0.00003
Ti11 -0.00111 0.00053 -0.00069
Ti12 -0.00015 0.00022 0.00032

Mg6 moved by -0.01299 0.00750 0.00000; energy -58207.183248
H1 -0.00018 -0.00034 0.00043
H2 -0.00675 0.00709 -0.00032
H3 0.00026 0.00047 -0.00159
H4 0.00178 0.00204 -0.00043
H5 -0.00020 0.00039 0.00045
H6 -0.00016 -0.00014 0.00273
H7 0.00042 -0.00032 -0.00171
H8 0.00025 -0.00055 -0.00063
H9 0.00019 0.00025 0.00080
H10 -0.01130 0.00651 0.00769
H11 0.00091 -0.00015 -0.00169
H12 -0.00215 0.00062 -0.00047
H13 0.00016 -0.00020 0.00079
H14 -0.00009 0.00004 0.00004
H15 0.00086 0.00021 -0.00166
H16 -0.00022 0.00034 -0.00061
H17 -0.00058 0.00032 0.00038
H18 -0.00528 0.00340 -0.00010
H19 -0.00003 -0.00038 -0.00155
H20 0.00062 -0.00242 -0.00086
H21 -0.00060 -0.00031 0.00036
H22 -0.00016 -0.00002 0.00257
H23 -0.00004 0.00022 -0.00160
H24 0.00073 0.00036 -0.00101
N1 -0.00946 0.01010 0.00166
N2 -0.00003 0.00036 0.00009
N3 -0.00059 0.00038 0.00213
N4 0.00023 -0.00021 0.00003
N5 -0.01519 0.00254 -0.00007
N6 0.00018 0.00026 0.00003
N7 0.00042 -0.00075 0.00250
N8 0.00086 0.00161 -0.00012
N9 -0.01780 0.01139 0.00651
N10 0.00040 -0.00051 -0.00011
N11 -0.00003 -0.00067 0.00257
N12 -0.00078 -0.00119 0.00016
Mg1 -0.00016 -0.00003 -0.00094
Mg2 -0.02751 0.01185 -0.00314
Mg3 -0.00019 0.00005 0.00058
Mg4 0.00013 0.00074 -0.00331
Mg5 -0.00034 0.00000 0.00335
Mg6 0.12084 -0.07210 -0.00432
Mg7 0.00005 -0.00003 0.00267
Mg8 0.00060 -0.00054 -0.00283
Mg9 0.00006 -0.00016 -0.00086
Mg10 -0.02227 0.01774 -0.00184
Mg11 -0.00028 0.00007 0.00060
Mg12 -0.00042 -0.00011 -0.00193
Ti1 -0.01524 0.00894 -0.01426
Ti2 -0.00043 -0.00038 0.00028
Ti3 -0.00028 -0.00008 -0.00067
Ti4 -0.00028 0.00009 0.00000
Ti5 -0.00053 -0.01614 0.00485
Ti6 -0.00089 -0.00005 0.00018
Ti7 0.00138 0.00095 -0.00192
Ti8 -0.00082 -0.00007 0.00087
Ti9 0.01053 0.00809 0.00597
Ti10 0.00012 -0.00011 0.00002
Ti11 -0.00111 0.00053 -0.00069
Ti12 0.00039 0.00000 -0.00027

Mg6 moved by 0.01299 0.00750 0.00000; energy -58207.183297
H1 -0.00019 -0.00035 0.00042
H2 0.00649 0.00695 -0.00003
H3 0.00041 0.00022 -0.00183
H4 0.00056 -0.00187 -0.00100
H5 -0.00016 0.00035 0.00041
H6 -0.00016 -0.00014 0.00273
H7 0.00034 -0.00044 -0.00166
H8 0.00025 -0.00055 -0.00064
H9 0.00023 0.00025 0.00078
H10 0.00918 0.00242 0.00013
H11 0.00065 -0.00012 -0.00185
H12 0.00184 0.00086 -0.00088
H13 0.00026 -0.00025 0.00082
H14 -0.00008 0.00004 0.00002
H15 0.00077 0.00024 -0.00176
H16 -0.00023 0.00033 -0.00064
H17 -0.00058 0.00033 0.00037
H18 0.00408 0.00237 -0.00002
H19 0.00011 -0.00017 -0.00163
H20 -0.00121 0.00112 -0.00139
H21 -0.00052 -0.00031 0.00037
H22 -0.00015 -0.00002 0.00256
H23 0.00003 0.00020 -0.00161
H24 0.00074 0.00035 -0.00103
N1 0.00956 0.01068 0.00059
N2 -0.00004 0.00037 0.00007
N3 -0.00059 0.00039 0.00210
N4 0.00023 -0.00033 0.00003
N5 0.02035 0.01156 0.00765
N6 0.00018 0.00026 0.00001
N7 0.00042 -0.00076 0.00248
N8 0.00112 -0.00042 -0.00017
N9 0.01384 0.00391 0.00054
N10 0.00040 -0.00051 -0.00010
N11 -0.00004 -0.00068 0.00256
N12 -0.00040 0.00067 0.00002
Mg1 -0.00038 0.00009 -0.00064
Mg2 0.02345 0.01444 -0.00356
Mg3 -0.00022 0.00004 0.00060
Mg4 0.00013 0.00074 -0.00330
Mg5 -0.00014 -0.00020 -0.00066
Mg6 -0.11734 -0.06756 -0.00231
Mg7 0.00006 0.00001 0.00269
Mg8 0.00060 -0.00053 -0.00281
Mg9 0.00023 0.00011 0.00969
Mg10 0.02438 0.01273 -0.00219
Mg11 -0.00025 0.00003 0.00061
Mg12 -0.00041 -0.00011 -0.00191
Ti1 0.00109 -0.01444 0.00601
Ti2 -0.00041 -0.00040 0.00035
Ti3 -0.00029 -0.00009 -0.00067
Ti4 -0.00052 0.00044 0.00093
Ti5 0.01727 0.00830 -0.01495
Ti6 -0.00089 -0.00003 0.00022
Ti7 0.00139 0.00095 -0.00192
Ti8 -0.00114 -0.00014 -0.00018
Ti9 -0.01304 0.00815 0.00636
Ti10 0.00012 -0.00011 0.00002
Ti11 -0.00111 0.00053 -0.00069
Ti12 -0.00024 0.00010 -0.00037

Mg6 moved by -0.01299 -0.00750 0.00000; energy -58207.183278
H1 -0.00019 -0.00033 0.00043
H2 -0.00679 -0.00662 0.00504
H3 0.00038 0.00055 -0.00158
H4 -0.00005 0.00299 -0.00027
H5 -0.00021 0.00033 0.00045
H6 -0.00016 -0.00014 0.00274
H7 0.00045 -0.00032 -0.00175
H8 0.00025 -0.00055 -0.00063
H9 0.00019 0.00023 0.00080
H10 -0.00924 -0.00228 0.00522
H11 0.00092 -0.00031 -0.00159
H12 -0.00231 -0.00154 -0.00035
H13 0.00016 -0.00023 0.00077
H14 -0.00009 0.00004 0.00005
H15 0.00080 0.00019 -0.00168
H16 -0.00022 0.00034 -0.00061
H17 -0.00056 0.00032 0.00038
H18 -0.00522 -0.00300 -0.00040
H19 -0.00015 -0.00032 -0.00154
H20 0.00270 -0.00184 -0.00066
H21 -0.00063 -0.00034 0.00038
H22 -0.00015 -0.00002 0.00258
H23 -0.00007 0.00029 -0.00156
H24 0.00073 0.00036 -0.00102
N1 -0.00965 -0.00981 0.00489
N2 -0.00003 0.00036 0.00007
N3 -0.00059 0.00038 0.00215
N4 0.00015 -0.00018 0.00000
N5 -0.01934 -0.01106 -0.00165
N6 0.00018 0.00026 0.00002
N7 0.00042 -0.00075 0.00253
N8 -0.00032 0.00145 -0.00007
N9 -0.01342 -0.00219 0.00479
N10 0.00041 -0.00051 -0.00014
N11 -0.00003 -0.00067 0.00260
N12 0.00033 -0.00142 0.00012
Mg1 -0.00018 -0.00017 0.00183
Mg2 -0.02277 -0.01662 -0.00305
Mg3 -0.00019 0.00006 0.00056
Mg4 0.00013 0.00074 -0.00333
Mg5 -0.00027 0.00010 0.00181
Mg6 0.11758 0.06808 -0.00528
Mg7 0.00008 -0.00004 0.00265
Mg8 0.00060 -0.00053 -0.00285
Mg9 -0.00010 -0.00008 -0.00444
Mg10 -0.02560 -0.01180 -0.00166
Mg11 -0.00031 0.00005 0.00058
Mg12 -0.00041 -0.00011 -0.00194
Ti1 -0.00176 0.01457 -0.00740
Ti2 -0.00043 -0.00038 0.00031
Ti3 -0.00028 -0.00008 -0.00066
Ti4 -0.00032 0.00035 -0.00026
Ti5 -0.01446 -0.01016 0.01148
Ti6 -0.00088 -0.00006 0.00017
Ti7 0.00138 0.00094 -0.00193
Ti8 -0.00062 0.00023 0.00058
Ti9 0.01073 -0.00928 -0.00779
Ti10 0.00012 -0.00011 0.00005
Ti11 -0.00110 0.00053 -0.00068
Ti12 0.00049 0.00012 0.00045

Mg6 moved by -0.00200 0.00000 0.01487; energy -58207.183299
H1 -0.00018 -0.00036 0.00020
H2 -0.00117 -0.00729 0.01454
H3 -0.00002 0.00101 -0.00710
H4 0.00044 0.00050 -0.00464
H5 -0.00026 0.00041 0.00048
H6 -0.00016 -0.00014 0.00252
H7 0.00043 -0.00036 -0.00184
H8 0.00025 -0.00053 -0.00084
H9 0.00019 0.00023 0.00075
H10 -0.00800 0.00410 0.01527
H11 0.00113 -0.00087 -0.00713
H12 0.00000 -0.00005 -0.00748
H13 0.00029 -0.00019 0.00085
H14 -0.00009 0.00004 -0.00026
H15 0.00077 0.00022 -0.00185
H16 -0.00020 0.00032 -0.00082
H17 -0.00059 0.00034 0.00015
H18 0.00081 0.00096 0.00934
H19 0.00008 -0.00020 -0.00694
H20 0.00062 -0.00037 -0.00503
H21 -0.00059 -0.00042 0.00042
H22 -0.00016 -0.00002 0.00235
H23 -0.00003 0.00022 -0.00170
H24 0.00072 0.00035 -0.00123
N1 -0.00183 -0.00791 0.02785
N2 -0.00003 0.00036 -0.00007
N3 -0.00061 0.00041 0.00128
N4 0.00020 -0.00025 0.00036
N5 0.00655 0.00465 0.02835
N6 0.00018 0.00027 -0.00013
N7 0.00043 -0.00078 0.00166
N8 0.00041 0.00060 -0.00042
N9 -0.00972 0.00534 0.02826
N10 0.00039 -0.00052 0.00018
N11 -0.00003 -0.00067 0.00173
N12 -0.00009 -0.00045 -0.00038
Mg1 -0.00019 -0.00219 0.01121
Mg2 -0.00382 -0.00075 -0.02925
Mg3 -0.00020 0.00005 0.00112
Mg4 0.00013 0.00076 -0.00293
Mg5 -0.00203 0.00110 0.01152
Mg6 0.02032 0.00093 -0.12844
Mg7 0.00007 -0.00002 0.00331
Mg8 0.00061 -0.00054 -0.00245
Mg9 0.00262 0.00148 0.01561
Mg10 -0.00381 0.00038 -0.02785
Mg11 -0.00028 0.00004 0.00112
Mg12 -0.00043 -0.00012 -0.00153
Ti1 0.01014 -0.00522 0.02118
Ti2 -0.00058 -0.00049 0.00118
Ti3 -0.00028 -0.00010 -0.00069
Ti4 -0.00003 0.00067 -0.00210
Ti5 -0.01163 -0.00936 0.02244
Ti6 -0.00105 -0.00014 0.00105
Ti7 0.00140 0.00095 -0.00187
Ti8 -0.00138 0.00030 -0.00213
Ti9 0.00072 0.01318 0.02275
Ti10 0.00047 0.00009 0.00087
Ti11 -0.00112 0.00055 -0.00071
Ti12 0.00026 -0.00048 -0.00237

Mg6 moved by 0.00200 0.00000 -0.01487; energy -58207.183429
H1 -0.00018 -0.00033 0.00066
H2 0.00085 0.00783 -0.00952
H3 0.00083 -0.00026 0.00372
H4 0.00006 0.00059 0.00334
H5 -0.00011 0.00028 0.00037
H6 -0.00016 -0.00013 0.00295
H7 0.00036 -0.00040 -0.00157
H8 0.00025 -0.00057 -0.00042
H9 0.00022 0.00024 0.00083
H10 0.00833 -0.00421 -0.01004
H11 0.00044 0.00046 0.00370
H12 -0.00044 -0.00062 0.00639
H13 0.00012 -0.00028 0.00074
H14 -0.00009 0.00004 0.00032
H15 0.00080 0.00021 -0.00160
H16 -0.00024 0.00034 -0.00041
H17 -0.00056 0.00032 0.00060
H18 -0.00118 -0.00115 -0.00942
H19 -0.00014 -0.00030 0.00382
H20 0.00084 -0.00034 0.00295
H21 -0.00056 -0.00024 0.00032
H22 -0.00015 -0.00002 0.00278
H23 -0.00001 0.00027 -0.00144
H24 0.00075 0.00037 -0.00082
N1 0.00175 0.00821 -0.02184
N2 -0.00003 0.00037 0.00021
N3 -0.00058 0.00036 0.00298
N4 0.00016 -0.00027 -0.00027
N5 -0.00707 -0.00503 -0.02350
N6 0.00019 0.00026 0.00016
N7 0.00041 -0.00072 0.00335
N8 0.00038 0.00042 0.00021
N9 0.00926 -0.00310 -0.02208
N10 0.00040 -0.00051 -0.00043
N11 -0.00004 -0.00068 0.00343
N12 0.00002 -0.00028 0.00056
Mg1 -0.00038 0.00220 -0.01002
Mg2 0.00410 -0.00076 0.02253
Mg3 -0.00021 0.00005 0.00003
Mg4 0.00013 0.00072 -0.00371
Mg5 0.00170 -0.00126 -0.01038
Mg6 -0.01878 0.00014 0.11941
Mg7 0.00007 -0.00001 0.00201
Mg8 0.00058 -0.00052 -0.00323
Mg9 -0.00260 -0.00151 -0.01026
Mg10 0.00296 -0.00015 0.02390
Mg11 -0.00028 0.00004 0.00006
Mg12 -0.00040 -0.00010 -0.00234
Ti1 -0.01037 0.00522 -0.02224
Ti2 -0.00025 -0.00030 -0.00052
Ti3 -0.00029 -0.00007 -0.00064
Ti4 -0.00078 0.00013 0.00276
Ti5 0.01395 0.00719 -0.02580
Ti6 -0.00072 0.00006 -0.00066
Ti7 0.00137 0.00093 -0.00197
Ti8 -0.00041 -0.00019 0.00251
Ti9 -0.00290 -0.01379 -0.02374
Ti10 -0.00023 -0.00031 -0.00080
Ti11 -0.00110 0.00053 -0.00066
Ti12 -0.00002 0.00066 0.00242

Mg7 moved by 0.01299 -0.00750 0.00000; energy -58207.183318
H1 -0.00018 -0.00034 0.00043
H2 -0.00016 0.00002 0.00256
H3 0.00039 0.00038 -0.00170
H4 0.00025 0.00055 -0.00063
H5 0.00029 0.00066 0.00113
H6 -0.00159 -0.00086 0.00274
H7 0.00318 -0.00317 -0.00165
H8 0.00571 -0.01867 -0.00364
H9 0.00021 0.00024 0.00079
H10 -0.00015 0.00014 0.00273
H11 0.00079 -0.00021 -0.00172
H12 -0.00022 -0.00033 -0.00062
H13 -0.00036 0.00009 -0.00060
H14 0.00527 -0.00305 -0.00001
H15 0.00459 -0.00080 -0.00167
H16 0.03335 -0.01905 0.00579
H17 -0.00058 0.00032 0.00037
H18 -0.00009 -0.00003 0.00004
H19 -0.00002 -0.00025 -0.00157
H20 0.00074 -0.00036 -0.00102
H21 -0.00061 -0.00090 0.00108
H22 -0.00024 0.00158 0.00257
H23 0.00446 -0.00234 -0.00199
H24 0.01913 0.00467 -0.00404
N1 -0.00007 0.00069 0.00245
N2 -0.00004 0.00036 0.00008
N3 -0.00036 0.00025 0.00184
N4 0.00026 -0.00007 0.00002
N5 -0.00062 -0.00036 0.00218
N6 0.00018 0.00026 0.00002
N7 0.00028 -0.00089 0.00266
N8 0.00023 0.00061 -0.00011
N9 0.00039 0.00076 0.00256
N10 0.00040 -0.00050 -0.00012
N11 0.00002 -0.00048 0.00273
N12 -0.00015 -0.00053 0.00008
Mg1 -0.00028 -0.00004 0.00060
Mg2 0.00014 -0.00073 -0.00331
Mg3 0.02104 -0.01101 0.00051
Mg4 -0.00001 0.00064 -0.00484
Mg5 -0.00021 -0.00005 0.00058
Mg6 0.00059 0.00051 -0.00283
Mg7 -0.11446 0.06613 0.00275
Mg8 0.00076 -0.00063 0.00025
Mg9 0.00007 0.00002 0.00267
Mg10 -0.00042 0.00011 -0.00193
Mg11 0.01992 -0.01283 0.00053
Mg12 -0.00040 0.00007 -0.00347
Ti1 -0.00002 0.00014 -0.00066
Ti2 -0.00041 -0.00040 0.00033
Ti3 -0.00022 0.00008 -0.00067
Ti4 0.00098 0.00094 -0.00262
Ti5 0.00130 -0.00089 -0.00192
Ti6 -0.00089 -0.00005 0.00018
Ti7 0.00145 0.00090 -0.00193
Ti8 -0.00066 -0.00144 -0.00276
Ti9 -0.00102 -0.00079 -0.00068
Ti10 0.00013 -0.00011 0.00002
Ti11 -0.00121 0.00039 -0.00069
Ti12 -0.00084 0.00066 0.00589

Mg7 moved by -0.01299 0.00750 0.00000; energy -58207.183330
H1 -0.00019 -0.00034 0.00043
H2 -0.00015 0.00003 0.00257
H3 0.00040 0.00038 -0.00170
H4 0.00025 0.00055 -0.00063
H5 -0.00066 0.00001 -0.00026
H6 0.00126 0.00058 0.00274
H7 -0.00236 0.00237 -0.00178
H8 -0.00503 0.01822 0.00246
H9 0.00022 0.00024 0.00079
H10 -0.00016 0.00013 0.00273
H11 0.00078 -0.00022 -0.00172
H12 -0.00022 -0.00033 -0.00062
H13 0.00077 -0.00056 0.00218
H14 -0.00541 0.00310 -0.00002
H15 -0.00297 0.00123 -0.00180
H16 -0.03058 0.01786 -0.00645
H17 -0.00057 0.00033 0.00037
H18 -0.00008 -0.00004 0.00003
H19 -0.00002 -0.00024 -0.00158
H20 0.00074 -0.00036 -0.00103
H21 -0.00052 0.00026 -0.00031
H22 -0.00007 -0.00160 0.00257
H23 -0.00508 0.00316 -0.00172
H24 -0.01814 -0.00444 0.00207
N1 0.00000 0.00065 0.00270
N2 -0.00003 0.00037 0.00008
N3 -0.00083 0.00052 0.00243
N4 0.00010 -0.00045 0.00002
N5 -0.00057 -0.00041 0.00207
N6 0.00018 0.00026 0.00002
N7 0.00056 -0.00062 0.00237
N8 0.00057 0.00041 -0.00010
N9 0.00045 0.00075 0.00245
N10 0.00040 -0.00051 -0.00012
N11 -0.00008 -0.00086 0.00244
N12 0.00009 -0.00020 0.00007
Mg1 -0.00028 -0.00004 0.00060
Mg2 0.00012 -0.00076 -0.00331
Mg3 -0.02109 0.01164 0.00050
Mg4 0.00028 0.00083 -0.00180
Mg5 -0.00020 -0.00005 0.00058
Mg6 0.00060 0.00055 -0.00283
Mg7 0.11202 -0.06468 0.00273
Mg8 0.00043 -0.00044 -0.00587
Mg9 0.00007 0.00002 0.00267
Mg10 -0.00041 0.00011 -0.00193
Mg11 -0.02076 0.01234 0.00052
Mg12 -0.00042 -0.00029 -0.00039
Ti1 -0.00056 0.00004 -0.00067
Ti2 -0.00043 -0.00039 0.00032
Ti3 -0.00035 -0.00025 -0.00067
Ti4 -0.00178 -0.00016 0.00327
Ti5 0.00148 -0.00100 -0.00193
Ti6 -0.00088 -0.00004 0.00020
Ti7 0.00132 0.00099 -0.00193
Ti8 -0.00109 0.00151 0.00314
Ti9 -0.00120 -0.00027 -0.00069
Ti10 0.00012 -0.00011 0.00004
Ti11 -0.00101 0.00067 -0.00069
Ti12 0.00104 -0.00042 -0.00586

Mg7 moved by 0.01299 0.00750 0.00000; energy -58207.183332
H1 -0.00019 -0.00034 0.00043
H2 -0.00016 0.00002 0.00256
H3 0.00039 0.00039 -0.00170
H4 0.00025 0.00055 -0.00063
H5 0.00029 0.00000 -0.00025
H6 -0.00024 -0.00172 0.00274
H7 0.00315 0.00237 -0.00178
H8 0.00554 0.01821 0.00246
H9 0.00021 0.00024 0.00079
H10 -0.00015 0.00013 0.00273
H11 0.00079 -0.00022 -0.00172
H12 -0.00022 -0.00033 -0.00062
H13 0.00016 0.00034 0.00011
H14 0.00524 0.00311 -0.00001
H15 0.00587 0.00315 -0.00188
H16 0.01867 -0.00447 0.00248
H17 -0.00057 0.00032 0.00037
H18 -0.00009 -0.00003 0.00003
H19 -0.00002 -0.00025 -0.00158
H20 0.00074 -0.00036 -0.00102
H21 -0.00114 -0.00065 0.00176
H22 -0.00157 0.00069 0.00257
H23 0.00372 0.00127 -0.00166
H24 0.03105 0.01786 -0.00685
N1 -0.00007 0.00066 0.00252
N2 -0.00004 0.00037 0.00008
N3 -0.00055 0.00020 0.00199
N4 0.00005 -0.00011 0.00002
N5 -0.00062 -0.00041 0.00206
N6 0.00018 0.00026 0.00002
N7 0.00028 -0.00062 0.00236
N8 0.00023 0.00040 -0.00010
N9 0.00038 0.00073 0.00262
N10 0.00041 -0.00051 -0.00012
N11 0.00020 -0.00054 0.00288
N12 0.00004 -0.00057 0.00009
Mg1 -0.00028 -0.00004 0.00060
Mg2 0.00012 -0.00072 -0.00331
Mg3 0.02027 0.01235 0.00051
Mg4 -0.00002 0.00083 -0.00179
Mg5 -0.00021 -0.00005 0.00058
Mg6 0.00061 0.00052 -0.00283
Mg7 -0.11188 -0.06467 0.00278
Mg8 0.00060 -0.00071 -0.00131
Mg9 0.00007 0.00002 0.00267
Mg10 -0.00042 0.00011 -0.00193
Mg11 0.02061 0.01163 0.00052
Mg12 -0.00024 -0.00001 -0.00499
Ti1 -0.00001 0.00004 -0.00067
Ti2 -0.00042 -0.00040 0.00033
Ti3 -0.00039 0.00006 -0.00067
Ti4 0.00096 -0.00013 0.00326
Ti5 0.00148 -0.00069 -0.00192
Ti6 -0.00089 -0.00004 0.00019
Ti7 0.00145 0.00098 -0.00193
Ti8 -0.00180 -0.00047 -0.00571
Ti9 -0.00120 -0.00058 -0.00068
Ti10 0.00013 -0.00010 0.00002
Ti11 -0.00104 0.00037 -0.00069
Ti12 0.00034 0.00158 0.00296

Mg7 moved by -0.01299 -0.00750 0.00000; energy -58207.183316
H1 -0.00019 -0.00035 0.00043
H2 -0.00015 0.00003 0.00257
H3 0.00039 0.00038 -0.00170
H4 0.00025 0.00055 -0.00063
H5 -0.00066 0.00066 0.00113
H6 -0.00007 0.00147 0.00273
H7 -0.00239 -0.00317 -0.00166
H8 -0.00521 -0.01866 -0.00364
H9 0.00022 0.00024 0.00079
H10 -0.00016 0.00014 0.00273
H11 0.00078 -0.00021 -0.00172
H12 -0.00022 -0.00033 -0.00062
H13 0.00025 -0.00081 0.00150
H14 -0.00544 -0.00306 -0.00002
H15 -0.00373 -0.00239 -0.00212
H16 -0.01864 0.00466 -0.00364
H17 -0.00058 0.00033 0.00037
H18 -0.00009 -0.00004 0.00003
H19 -0.00002 -0.00024 -0.00158
H20 0.00073 -0.00036 -0.00103
H21 0.00000 0.00001 -0.00102
H22 0.00127 -0.00075 0.00257
H23 -0.00382 -0.00078 -0.00152
H24 -0.03279 -0.01900 0.00538
N1 -0.00001 0.00068 0.00264
N2 -0.00003 0.00036 0.00008
N3 -0.00064 0.00057 0.00228
N4 0.00031 -0.00041 0.00002
N5 -0.00057 -0.00036 0.00219
N6 0.00018 0.00027 0.00002
N7 0.00056 -0.00089 0.00266
N8 0.00058 0.00062 -0.00010
N9 0.00046 0.00078 0.00238
N10 0.00040 -0.00051 -0.00011
N11 -0.00027 -0.00081 0.00229
N12 -0.00011 -0.00016 0.00007
Mg1 -0.00028 -0.00004 0.00060
Mg2 0.00014 -0.00076 -0.00331
Mg3 -0.02040 -0.01282 0.00051
Mg4 0.00027 0.00064 -0.00485
Mg5 -0.00020 -0.00005 0.00058
Mg6 0.00058 0.00055 -0.00283
Mg7 0.11460 0.06613 0.00271
Mg8 0.00058 -0.00036 -0.00437
Mg9 0.00007 0.00002 0.00267
Mg10 -0.00041 0.00011 -0.00193
Mg11 -0.02153 -0.01102 0.00053
Mg12 -0.00058 -0.00020 0.00118
Ti1 -0.00056 0.00014 -0.00066
Ti2 -0.00042 -0.00039 0.00032
Ti3 -0.00018 -0.00023 -0.00067
Ti4 -0.00183 0.00091 -0.00262
Ti5 0.00130 -0.00121 -0.00193
Ti6 -0.00088 -0.00005 0.00019
Ti7 0.00132 0.00091 -0.00193
Ti8 0.00007 0.00058 0.00606
Ti9 -0.00102 -0.00049 -0.00069
Ti10 0.00011 -0.00011 0.00004
Ti11 -0.00118 0.00069 -0.00069
Ti12 -0.00012 -0.00139 -0.00291

Mg7 moved by -0.00200 0.00000 0.01487; energy -58207.184073
H1 -0.00018 -0.00038 0.00046
H2 -0.00017 0.00002 0.00223
H3 0.00039 0.00040 -0.00189
H4 0.00025 0.00052 -0.00095
H5 -0.00026 -0.00067 0.00098
H6 -0.00004 0.00005 0.00089
H7 -0.00004 0.00535 0.00708
H8 -0.00056 0.00676 0.00766
H9 0.00024 0.00026 0.00083
H10 -0.00016 0.00015 0.00239
H11 0.00080 -0.00023 -0.00191
H12 -0.00020 -0.00032 -0.00095
H13 -0.00063 0.00020 0.00151
H14 -0.00093 0.00003 -0.00120
H15 -0.00477 -0.00274 0.00699
H16 0.00217 -0.00152 0.00699
H17 -0.00061 0.00035 0.00040
H18 -0.00008 -0.00004 -0.00042
H19 -0.00002 -0.00025 -0.00175
H20 0.00071 -0.00034 -0.00135
H21 0.00035 0.00026 0.00076
H22 -0.00003 -0.00020 0.00073
H23 0.00433 -0.00251 0.00725
H24 -0.00958 -0.00513 0.00797
N1 -0.00014 0.00074 0.00149
N2 -0.00003 0.00043 -0.00099
N3 0.00099 -0.00047 -0.01016
N4 0.00019 -0.00029 0.00030
N5 -0.00061 -0.00055 0.00104
N6 0.00023 0.00023 -0.00105
N7 0.00049 0.00107 -0.00982
N8 0.00042 0.00052 0.00309
N9 0.00056 0.00086 0.00141
N10 0.00035 -0.00054 -0.00080
N11 -0.00169 -0.00164 -0.00980
N12 -0.00002 -0.00034 0.00036
Mg1 -0.00028 -0.00004 0.00137
Mg2 0.00013 -0.00077 -0.00266
Mg3 -0.00335 -0.00004 -0.01480
Mg4 0.00016 0.00777 0.01047
Mg5 -0.00021 -0.00005 0.00135
Mg6 0.00061 0.00055 -0.00218
Mg7 0.01747 0.00000 -0.03120
Mg8 0.00667 -0.00402 0.01059
Mg9 0.00007 0.00001 0.00365
Mg10 -0.00043 0.00012 -0.00125
Mg11 -0.00344 0.00013 -0.01479
Mg12 -0.00653 -0.00365 0.01221
Ti1 -0.00033 0.00035 -0.00084
Ti2 -0.00037 -0.00053 -0.00219
Ti3 -0.00029 -0.00002 0.00570
Ti4 -0.00063 -0.00218 0.00065
Ti5 0.00161 -0.00110 -0.00199
Ti6 -0.00098 0.00007 -0.00232
Ti7 0.00127 0.00089 0.00511
Ti8 0.00141 0.00149 0.00119
Ti9 -0.00133 -0.00064 -0.00086
Ti10 0.00017 -0.00008 -0.00248
Ti11 -0.00103 0.00050 0.00568
Ti12 -0.00204 0.00123 -0.00032

Mg7 moved by 0.00200 0.00000 -0.01487; energy -58207.183997
H1 -0.00018 -0.00030 0.00040
H2 -0.00014 0.00003 0.00290
H3 0.00040 0.00036 -0.00152
H4 0.00025 0.00058 -0.00031
H5 -0.00011 0.00133 -0.00012
H6 -0.00027 -0.00032 0.00460
H7 0.00081 -0.00662 -0.01087
H8 0.00109 -0.00810 -0.00907
H9 0.00017 0.00022 0.00075
H10 -0.00016 0.00012 0.00307
H11 0.00077 -0.00020 -0.00154
H12 -0.00025 -0.00035 -0.00030
H13 0.00102 -0.00066 0.00007
H14 0.00073 0.00004 0.00241
H15 0.00692 0.00351 -0.01093
H16 -0.00294 0.00238 -0.00834
H17 -0.00054 0.00031 0.00034
H18 -0.00010 -0.00003 0.00048
H19 -0.00002 -0.00024 -0.00140
H20 0.00076 -0.00037 -0.00070
H21 -0.00147 -0.00090 -0.00002
H22 -0.00027 0.00016 0.00443
H23 -0.00469 0.00318 -0.01069
H24 0.01105 0.00583 -0.01018
N1 0.00008 0.00061 0.00367
N2 -0.00003 0.00030 0.00114
N3 -0.00217 0.00123 0.01439
N4 0.00017 -0.00023 -0.00029
N5 -0.00058 -0.00021 0.00321
N6 0.00013 0.00030 0.00108
N7 0.00036 -0.00257 0.01480
N8 0.00038 0.00050 -0.00339
N9 0.00028 0.00065 0.00360
N10 0.00045 -0.00048 0.00055
N11 0.00161 0.00029 0.01492
N12 -0.00004 -0.00039 -0.00023
Mg1 -0.00028 -0.00004 -0.00018
Mg2 0.00013 -0.00072 -0.00397
Mg3 0.00300 0.00015 0.01610
Mg4 0.00011 -0.00623 -0.01701
Mg5 -0.00020 -0.00005 -0.00020
Mg6 0.00057 0.00052 -0.00349
Mg7 -0.01737 0.00002 0.03681
Mg8 -0.00543 0.00293 -0.01619
Mg9 0.00007 0.00002 0.00168
Mg10 -0.00039 0.00009 -0.00262
Mg11 0.00292 -0.00006 0.01612
Mg12 0.00565 0.00341 -0.01597
Ti1 -0.00024 -0.00015 -0.00050
Ti2 -0.00047 -0.00025 0.00285
Ti3 -0.00027 -0.00016 -0.00703
Ti4 -0.00020 0.00297 0.00004
Ti5 0.00117 -0.00080 -0.00185
Ti6 -0.00079 -0.00016 0.00271
Ti7 0.00149 0.00100 -0.00893
Ti8 -0.00317 -0.00139 -0.00078
Ti9 -0.00090 -0.00044 -0.00051
Ti10 0.00007 -0.00014 0.00255
Ti11 -0.00119 0.00057 -0.00705
Ti12 0.00230 -0.00103 0.00042

Mg10 moved by 0.01299 -0.00750 0.00000; energy -58207.183288
H1 -0.00019 -0.00033 0.00043
H2 0.00902 -0.00234 0.00509
H3 0.00041 0.00055 -0.00157
H4 0.00056 0.00299 -0.00027
H5 -0.00012 0.00033 0.00043
H6 -0.00016 -0.00014 0.00274
H7 0.00041 -0.00035 -0.00167
H8 0.00026 -0.00055 -0.00063
H9 0.00020 0.00023 0.00080
H10 0.00647 -0.00662 0.00526
H11 0.00091 -0.00029 -0.00168
H12 -0.00218 -0.00182 -0.00026
H13 0.00024 -0.00025 0.00080
H14 -0.00009 0.00004 0.00005
H15 0.00076 0.00018 -0.00169
H16 -0.00022 0.00033 -0.00061
H17 -0.00055 0.00031 0.00038
H18 0.00521 -0.00309 -0.00050
H19 -0.00016 -0.00035 -0.00145
H20 0.00283 -0.00157 -0.00075
H21 -0.00053 -0.00037 0.00037
H22 -0.00015 -0.00002 0.00258
H23 -0.00008 0.00028 -0.00163
H24 0.00074 0.00036 -0.00102
N1 0.01846 -0.01001 -0.00091
N2 -0.00003 0.00037 0.00007
N3 -0.00059 0.00038 0.00215
N4 0.00095 0.00063 0.00007
N5 0.00906 -0.01075 0.00426
N6 0.00018 0.00026 0.00001
N7 0.00042 -0.00075 0.00253
N8 0.00046 0.00048 -0.00015
N9 0.01423 -0.00242 0.00464
N10 0.00040 -0.00051 -0.00014
N11 -0.00003 -0.00067 0.00260
N12 -0.00042 -0.00148 0.00013
Mg1 -0.00022 0.00011 0.00183
Mg2 0.02304 -0.01660 -0.00305
Mg3 -0.00021 0.00003 0.00056
Mg4 0.00013 0.00074 -0.00333
Mg5 -0.00030 -0.00018 0.00181
Mg6 0.02578 -0.01138 -0.00257
Mg7 0.00007 -0.00001 0.00264
Mg8 0.00060 -0.00053 -0.00285
Mg9 0.00025 -0.00009 -0.00445
Mg10 -0.11694 0.06738 -0.00433
Mg11 -0.00026 0.00006 0.00058
Mg12 -0.00041 -0.00011 -0.00194
Ti1 -0.01231 -0.00841 -0.00778
Ti2 -0.00041 -0.00038 0.00031
Ti3 -0.00029 -0.00008 -0.00066
Ti4 -0.00080 0.00047 0.00069
Ti5 0.01703 -0.00998 0.01190
Ti6 -0.00089 -0.00005 0.00021
Ti7 0.00138 0.00094 -0.00192
Ti8 -0.00114 0.00034 0.00055
Ti9 0.00023 0.01413 -0.00780
Ti10 0.00012 -0.00012 0.00001
Ti11 -0.00110 0.00053 -0.00068
Ti12 0.00004 0.00016 -0.00048

Mg10 moved by -0.01299 0.00750 0.00000; energy -58207.183295
H1 -0.00019 -0.00035 0.00042
H2 -0.00958 0.00225 -0.00008
H3 0.00038 0.00022 -0.00184
H4 -0.00006 -0.00187 -0.00100
H5 -0.00025 0.00035 0.00043
H6 -0.00016 -0.00014 0.00273
H7 0.00038 -0.00041 -0.00174
H8 0.00025 -0.00055 -0.00064
H9 0.00022 0.00025 0.00079
H10 -0.00680 0.00718 0.00009
H11 0.00066 -0.00014 -0.00177
H12 0.00172 0.00115 -0.00099
H13 0.00019 -0.00022 0.00079
H14 -0.00009 0.00004 0.00002
H15 0.00080 0.00025 -0.00176
H16 -0.00022 0.00033 -0.00064
H17 -0.00059 0.00034 0.00036
H18 -0.00440 0.00246 0.00008
H19 0.00011 -0.00015 -0.00171
H20 -0.00134 0.00084 -0.00129
H21 -0.00062 -0.00028 0.00037
H22 -0.00015 -0.00002 0.00256
H23 0.00004 0.00021 -0.00153
H24 0.00073 0.00036 -0.00103
N1 -0.02070 0.01261 0.00780
N2 -0.00004 0.00037 0.00007
N3 -0.00059 0.00039 0.00210
N4 -0.00058 -0.00114 -0.00004
N5 -0.01022 0.00952 0.00031
N6 0.00018 0.00026 0.00001
N7 0.00043 -0.00076 0.00248
N8 0.00033 0.00055 -0.00009
N9 -0.01297 0.00414 0.00069
N10 0.00040 -0.00051 -0.00011
N11 -0.00004 -0.00068 0.00255
N12 0.00035 0.00073 0.00001
Mg1 -0.00035 -0.00020 -0.00064
Mg2 -0.02320 0.01441 -0.00356
Mg3 -0.00020 0.00007 0.00059
Mg4 0.00013 0.00074 -0.00330
Mg5 -0.00010 0.00008 -0.00066
Mg6 -0.02420 0.01317 -0.00308
Mg7 0.00007 -0.00002 0.00269
Mg8 0.00060 -0.00053 -0.00282
Mg9 -0.00010 0.00011 0.00970
Mg10 0.11703 -0.06769 -0.00142
Mg11 -0.00030 0.00003 0.00061
Mg12 -0.00041 -0.00011 -0.00191
Ti1 0.01183 0.00852 0.00639
Ti2 -0.00043 -0.00040 0.00036
Ti3 -0.00029 -0.00009 -0.00067
Ti4 -0.00005 0.00033 -0.00002
Ti5 -0.01429 0.00811 -0.01537
Ti6 -0.00088 -0.00005 0.00018
Ti7 0.00139 0.00095 -0.00192
Ti8 -0.00064 -0.00024 -0.00015
Ti9 -0.00235 -0.01524 0.00637
Ti10 0.00013 -0.00009 0.00006
Ti11 -0.00111 0.00053 -0.00069
Ti12 0.00021 0.00006 0.00057

Mg10 moved by 0.01299 0.00750 0.00000; energy -58207.183251
H1 -0.00020 -0.00033 0.00043
H2 0.01119 0.00651 0.00762
H3 0.00053 0.00047 -0.00160
H4 -0.00127 0.00204 -0.00044
H5 -0.00012 0.00036 0.00043
H6 -0.00016 -0.00014 0.00274
H7 0.00041 -0.00042 -0.00173
H8 0.00026 -0.00055 -0.00063
H9 0.00021 0.00023 0.00080
H10 0.00644 0.00732 -0.00019
H11 0.00079 -0.00035 -0.00170
H12 -0.00011 -0.00239 -0.00046
H13 0.00026 -0.00019 0.00080
H14 -0.00009 0.00004 0.00004
H15 0.00072 0.00018 -0.00167
H16 -0.00022 0.00034 -0.00062
H17 -0.00055 0.00034 0.00038
H18 0.00519 0.00336 -0.00015
H19 -0.00015 -0.00018 -0.00156
H20 0.00267 0.00060 -0.00089
H21 -0.00055 -0.00031 0.00036
H22 -0.00015 -0.00002 0.00257
H23 -0.00004 0.00027 -0.00161
H24 0.00074 0.00036 -0.00103
N1 0.01449 0.00368 0.00054
N2 -0.00003 0.00037 0.00007
N3 -0.00060 0.00038 0.00214
N4 -0.00021 0.00086 0.00001
N5 0.00901 0.00892 0.00136
N6 0.00018 0.00026 0.00002
N7 0.00042 -0.00075 0.00251
N8 0.00046 0.00052 -0.00014
N9 0.01848 0.01115 0.00620
N10 0.00040 -0.00051 -0.00013
N11 -0.00003 -0.00068 0.00259
N12 0.00075 -0.00125 0.00014
Mg1 -0.00015 0.00001 0.00336
Mg2 0.02776 0.01187 -0.00314
Mg3 -0.00019 0.00003 0.00057
Mg4 0.00013 0.00074 -0.00332
Mg5 -0.00032 -0.00004 -0.00096
Mg6 0.02244 0.01816 -0.00275
Mg7 0.00007 -0.00002 0.00266
Mg8 0.00060 -0.00053 -0.00284
Mg9 0.00008 -0.00017 -0.00087
Mg10 -0.12021 -0.07230 -0.00340
Mg11 -0.00029 0.00006 0.00059
Mg12 -0.00041 -0.00011 -0.00193
Ti1 -0.01215 0.00870 0.00638
Ti2 -0.00041 -0.00038 0.00030
Ti3 -0.00029 -0.00008 -0.00066
Ti4 -0.00078 0.00034 0.00007
Ti5 0.00300 -0.01617 0.00487
Ti6 -0.00089 -0.00005 0.00020
Ti7 0.00139 0.00094 -0.00192
Ti8 -0.00100 -0.00001 0.00081
Ti9 0.01360 0.00824 -0.01466
Ti10 0.00012 -0.00011 0.00004
Ti11 -0.00110 0.00054 -0.00068
Ti12 -0.00008 -0.00015 -0.00023

Mg10 moved by -0.01299 -0.00750 0.00000; energy -58207.183261
H1 -0.00018 -0.00035 0.00043
H2 -0.01301 -0.00736 -0.00328
H3 0.00026 0.00029 -0.00181
H4 0.00179 -0.00094 -0.00084
H5 -0.00025 0.00033 0.00042
H6 -0.00016 -0.00014 0.00273
H7 0.00037 -0.00034 -0.00168
H8 0.00025 -0.00055 -0.00064
H9 0.00021 0.00025 0.00079
H10 -0.00674 -0.00673 0.00553
H11 0.00078 -0.00008 -0.00175
H12 -0.00033 0.00173 -0.00080
H13 0.00016 -0.00029 0.00079
H14 -0.00009 0.00004 0.00003
H15 0.00085 0.00025 -0.00178
H16 -0.00023 0.00033 -0.00063
H17 -0.00059 0.00031 0.00037
H18 -0.00516 -0.00350 0.00013
H19 0.00010 -0.00031 -0.00161
H20 -0.00122 -0.00132 -0.00116
H21 -0.00060 -0.00034 0.00038
H22 -0.00016 -0.00002 0.00256
H23 0.00000 0.00022 -0.00156
H24 0.00073 0.00036 -0.00103
N1 -0.01494 -0.00213 0.00487
N2 -0.00004 0.00037 0.00008
N3 -0.00059 0.00038 0.00212
N4 0.00058 -0.00139 0.00003
N5 -0.01023 -0.01005 0.00312
N6 0.00018 0.00026 0.00001
N7 0.00042 -0.00076 0.00250
N8 0.00037 0.00051 -0.00010
N9 -0.01557 -0.00848 0.00043
N10 0.00040 -0.00051 -0.00011
N11 -0.00004 -0.00067 0.00257
N12 -0.00083 0.00053 0.00001
Mg1 -0.00042 -0.00010 -0.00219
Mg2 -0.02795 -0.01267 -0.00349
Mg3 -0.00022 0.00007 0.00058
Mg4 0.00013 0.00074 -0.00331
Mg5 -0.00009 -0.00006 0.00213
Mg6 -0.02093 -0.01781 -0.00292
Mg7 0.00007 -0.00001 0.00268
Mg8 0.00060 -0.00053 -0.00283
Mg9 0.00006 0.00019 0.00621
Mg10 0.11926 0.07226 -0.00184
Mg11 -0.00027 0.00002 0.00060
Mg12 -0.00041 -0.00011 -0.00192
Ti1 0.01150 -0.00859 -0.00775
Ti2 -0.00043 -0.00041 0.00036
Ti3 -0.00028 -0.00009 -0.00067
Ti4 -0.00005 0.00045 0.00059
Ti5 -0.00033 0.01424 -0.00876
Ti6 -0.00088 -0.00005 0.00019
Ti7 0.00139 0.00095 -0.00193
Ti8 -0.00077 0.00010 -0.00043
Ti9 -0.01579 -0.00929 0.01366
Ti10 0.00012 -0.00011 0.00003
Ti11 -0.00111 0.00053 -0.00069
Ti12 0.00033 0.00037 0.00029

Mg10 moved by -0.00200 0.00000 0.01487; energy -58207.183321
H1 -0.00018 -0.00036 0.00020
H2 0.00471 0.00345 0.01402
H3 0.00079 0.00097 -0.00714
H4 0.00025 -0.00010 -0.00472
H5 -0.00020 0.00030 0.00047
H6 -0.00016 -0.00014 0.00251
H7 0.00040 -0.00040 -0.00183
H8 0.00025 -0.00053 -0.00084
H9 0.00022 0.00024 0.00057
H10 -0.00120 -0.00729 0.01478
H11 0.00065 -0.00013 -0.00710
H12 0.00017 0.00020 -0.00470
H13 0.00016 -0.00021 0.00084
H14 -0.00009 0.00004 -0.00026
H15 0.00081 0.00023 -0.00186
H16 -0.00021 0.00032 -0.00083
H17 -0.00057 0.00032 0.00032
H18 -0.00243 0.00083 0.00936
H19 -0.00033 -0.00091 -0.00700
H20 -0.00009 -0.00004 -0.00797
H21 -0.00055 -0.00030 0.00042
H22 -0.00016 -0.00002 0.00235
H23 -0.00003 0.00025 -0.00170
H24 0.00072 0.00035 -0.00123
N1 -0.01267 0.00709 0.02985
N2 -0.00001 0.00040 -0.00007
N3 -0.00061 0.00041 0.00127
N4 0.00012 -0.00048 -0.00052
N5 -0.00172 -0.00861 0.02689
N6 0.00020 0.00023 -0.00013
N7 0.00043 -0.00078 0.00164
N8 0.00038 0.00051 0.00038
N9 0.00526 0.00399 0.02685
N10 0.00036 -0.00052 0.00019
N11 -0.00003 -0.00067 0.00171
N12 -0.00003 -0.00015 -0.00047
Mg1 0.00153 0.00109 0.01093
Mg2 -0.00374 -0.00024 -0.02929
Mg3 -0.00021 0.00005 0.00111
Mg4 0.00013 0.00076 -0.00291
Mg5 -0.00027 -0.00220 0.01124
Mg6 -0.00317 -0.00008 -0.02880
Mg7 0.00007 -0.00001 0.00335
Mg8 0.00061 -0.00054 -0.00243
Mg9 -0.00253 0.00153 0.01722
Mg10 0.01678 0.00113 -0.12701
Mg11 -0.00028 0.00004 0.00112
Mg12 -0.00043 -0.00012 -0.00152
Ti1 0.00173 0.01354 0.02305
Ti2 -0.00028 -0.00049 0.00119
Ti3 -0.00028 -0.00010 -0.00069
Ti4 -0.00038 -0.00008 -0.00206
Ti5 0.01133 -0.00559 0.01946
Ti6 -0.00122 0.00013 0.00102
Ti7 0.00140 0.00095 -0.00186
Ti8 -0.00046 0.00028 -0.00226
Ti9 -0.01395 -0.00923 0.02473
Ti10 0.00030 -0.00018 0.00089
Ti11 -0.00112 0.00055 -0.00072
Ti12 -0.00018 0.00031 -0.00226

Mg10 moved by 0.00200 0.00000 -0.01487; energy -58207.183421
H1 -0.00019 -0.00033 0.00066
H2 -0.00526 -0.00354 -0.00891
H3 -0.00002 -0.00022 0.00376
H4 0.00026 0.00119 0.00342
H5 -0.00017 0.00039 0.00038
H6 -0.00016 -0.00013 0.00295
H7 0.00039 -0.00036 -0.00157
H8 0.00025 -0.00057 -0.00042
H9 0.00019 0.00023 0.00102
H10 0.00088 0.00806 -0.00943
H11 0.00093 -0.00031 0.00369
H12 -0.00061 -0.00086 0.00343
H13 0.00026 -0.00026 0.00075
H14 -0.00009 0.00004 0.00033
H15 0.00075 0.00020 -0.00158
H16 -0.00024 0.00034 -0.00041
H17 -0.00058 0.00034 0.00042
H18 0.00273 -0.00117 -0.00964
H19 0.00029 0.00044 0.00389
H20 0.00158 -0.00068 0.00608
H21 -0.00061 -0.00036 0.00033
H22 -0.00015 -0.00002 0.00278
H23 -0.00001 0.00024 -0.00144
H24 0.00075 0.00037 -0.00081
N1 0.01117 -0.00492 -0.02345
N2 -0.00005 0.00033 0.00022
N3 -0.00058 0.00035 0.00299
N4 0.00024 -0.00006 0.00059
N5 0.00055 0.00681 -0.02179
N6 0.00016 0.00030 0.00016
N7 0.00041 -0.00072 0.00337
N8 0.00040 0.00051 -0.00055
N9 -0.00383 -0.00217 -0.02127
N10 0.00044 -0.00051 -0.00043
N11 -0.00004 -0.00067 0.00344
N12 -0.00003 -0.00057 0.00065
Mg1 -0.00217 -0.00122 -0.00973
Mg2 0.00400 -0.00126 0.02258
Mg3 -0.00021 0.00005 0.00005
Mg4 0.00013 0.00073 -0.00372
Mg5 -0.00014 0.00219 -0.01008
Mg6 0.00441 0.00114 0.02306
Mg7 0.00007 -0.00002 0.00198
Mg8 0.00058 -0.00053 -0.00324
Mg9 0.00279 -0.00157 -0.01189
Mg10 -0.01705 -0.00106 0.11972
Mg11 -0.00028 0.00004 0.00006
Mg12 -0.00040 -0.00010 -0.00234
Ti1 -0.00225 -0.01290 -0.02401
Ti2 -0.00056 -0.00030 -0.00053
Ti3 -0.00029 -0.00007 -0.00065
Ti4 -0.00045 0.00083 0.00271
Ti5 -0.00825 0.00353 -0.02305
Ti6 -0.00054 -0.00023 -0.00064
Ti7 0.00137 0.00093 -0.00199
Ti8 -0.00128 -0.00017 0.00263
Ti9 0.01128 0.00787 -0.02560
Ti10 -0.00006 -0.00003 -0.00083
Ti11 -0.00110 0.00052 -0.00067
Ti12 0.00039 -0.00008 0.00231

Ti1 moved by 0.01299 -0.00750 0.00000; energy -58207.182583
H1 -0.00019 -0.00034 0.00043
H2 -0.00355 -0.00249 0.00252
H3 0.00039 0.00038 -0.00166
H4 0.00028 0.00077 -0.00060
H5 -0.00402 0.00250 0.00062
H6 -0.00017 -0.00013 0.00272
H7 0.00192 0.00097 -0.00213
H8 -0.00001 -0.00042 -0.00064
H9 0.00021 0.00024 0.00079
H10 0.00336 -0.00198 0.00270
H11 0.00079 -0.00023 -0.00177
H12 -0.00001 -0.00044 -0.00074
H13 0.00482 0.00231 0.00103
H14 -0.00007 0.00004 0.00004
H15 -0.00173 0.00162 -0.00061
H16 -0.00013 0.00026 -0.00063
H17 -0.00057 0.00033 0.00037
H18 0.00017 0.00313 0.00003
H19 -0.00001 -0.00024 -0.00163
H20 0.00058 -0.00047 -0.00099
H21 -0.00004 -0.00547 0.00034
H22 -0.00015 -0.00004 0.00258
H23 -0.00086 -0.00152 -0.00206
H24 0.00091 0.00034 -0.00102
N1 0.01053 -0.01732 0.00417
N2 -0.00003 0.00036 0.00007
N3 -0.00059 0.00038 0.00213
N4 0.02437 -0.01285 0.00167
N5 0.02059 0.00100 0.00330
N6 0.00018 0.00026 0.00001
N7 0.00042 -0.00075 0.00251
N8 0.02234 -0.01505 0.00188
N9 0.00188 0.00218 -0.00126
N10 0.00040 -0.00050 -0.00013
N11 -0.00003 -0.00067 0.00259
N12 0.02386 -0.01230 0.00036
Mg1 -0.00027 -0.00009 0.00063
Mg2 0.00192 0.01400 -0.01013
Mg3 -0.00040 0.00019 -0.00028
Mg4 0.00014 0.00074 -0.00332
Mg5 -0.00026 -0.00001 0.00061
Mg6 0.01558 -0.00838 0.01061
Mg7 0.00035 0.00004 0.00254
Mg8 0.00059 -0.00053 -0.00284
Mg9 0.00014 0.00017 0.00270
Mg10 -0.01252 -0.00823 -0.00848
Mg11 -0.00035 -0.00021 0.00113
Mg12 -0.00041 -0.00010 -0.00194
Ti1 -0.19901 0.11488 -0.00233
Ti2 -0.00042 -0.00039 0.00031
Ti3 -0.00029 -0.00009 -0.00067
Ti4 -0.01217 -0.00389 -0.01168
Ti5 0.03535 -0.05749 -0.00122
Ti6 -0.00088 -0.00005 0.00023
Ti7 0.00138 0.00095 -0.00193
Ti8 0.00689 -0.00454 0.02316
Ti9 0.06057 -0.00241 -0.00206
Ti10 0.00013 -0.00011 0.00007
Ti11 -0.00111 0.00053 -0.00069
Ti12 -0.00071 0.01118 -0.01169

Ti1 moved by -0.01299 0.00750 0.00000; energy -58207.182604
H1 -0.00019 -0.00034 0.00043
H2 0.00321 0.00251 0.00262
H3 0.00040 0.00038 -0.00174
H4 0.00023 0.00034 -0.00066
H5 0.00360 -0.00175 0.00023
H6 -0.00015 -0.00014 0.00275
H7 -0.00115 -0.00173 -0.00130
H8 0.00051 -0.00067 -0.00063
H9 0.00021 0.00024 0.00079
H10 -0.00362 0.00222 0.00278
H11 0.00077 -0.00020 -0.00167
H12 -0.00043 -0.00023 -0.00050
H13 -0.00445 -0.00283 0.00057
H14 -0.00011 0.00003 0.00003
H15 0.00329 -0.00122 -0.00278
H16 -0.00031 0.00040 -0.00062
H17 -0.00058 0.00032 0.00037
H18 -0.00034 -0.00317 0.00005
H19 -0.00003 -0.00025 -0.00153
H20 0.00089 -0.00025 -0.00106
H21 -0.00115 0.00491 0.00043
H22 -0.00016 -0.00001 0.00256
H23 0.00086 0.00203 -0.00114
H24 0.00057 0.00038 -0.00103
N1 -0.01059 0.01860 0.00104
N2 -0.00003 0.00037 0.00008
N3 -0.00060 0.00038 0.00213
N4 -0.02745 0.01430 0.00080
N5 -0.02181 -0.00179 0.00101
N6 0.00018 0.00026 0.00002
N7 0.00042 -0.00075 0.00251
N8 -0.02157 0.01557 -0.00164
N9 0.00130 -0.00202 0.00485
N10 0.00040 -0.00051 -0.00012
N11 -0.00004 -0.00067 0.00258
N12 -0.02343 0.01180 0.00024
Mg1 -0.00030 0.00000 0.00055
Mg2 -0.00178 -0.01530 0.00347
Mg3 -0.00001 -0.00009 0.00145
Mg4 0.00012 0.00075 -0.00331
Mg5 -0.00015 -0.00009 0.00054
Mg6 -0.01427 0.00938 -0.01658
Mg7 -0.00020 -0.00007 0.00280
Mg8 0.00060 -0.00053 -0.00283
Mg9 0.00000 -0.00014 0.00263
Mg10 0.01148 0.00846 0.00460
Mg11 -0.00021 0.00029 0.00006
Mg12 -0.00041 -0.00011 -0.00193
Ti1 0.19879 -0.11468 -0.00163
Ti2 -0.00042 -0.00040 0.00036
Ti3 -0.00028 -0.00009 -0.00066
Ti4 0.01146 0.00456 0.01255
Ti5 -0.03348 0.05388 -0.00251
Ti6 -0.00089 -0.00004 0.00017
Ti7 0.00139 0.00094 -0.00192
Ti8 -0.00821 0.00447 -0.02260
Ti9 -0.06179 0.00295 0.00079
Ti10 0.00011 -0.00011 0.00001
Ti11 -0.00111 0.00053 -0.00069
Ti12 0.00093 -0.01106 0.01196

Ti1 moved by 0.01299 0.00750 0.00000; energy -58207.182595
H1 -0.00019 -0.00034 0.00043
H2 0.00027 -0.00413 0.00258
H3 0.00040 0.00039 -0.00165
H4 0.00044 0.00069 -0.00051
H5 -0.00403 -0.00163 0.00023
H6 -0.00015 -0.00012 0.00272
H7 0.00192 -0.00183 -0.00129
H8 0.00000 -0.00068 -0.00063
H9 0.00021 0.00024 0.00079
H10 0.00342 0.00202 0.00278
H11 0.00078 -0.00022 -0.00176
H12 -0.00021 -0.00052 -0.00065
H13 0.00057 0.00507 0.00085
H14 -0.00007 0.00003 0.00003
H15 -0.00001 0.00197 -0.00129
H16 -0.00007 0.00036 -0.00063
H17 -0.00057 0.00032 0.00037
H18 -0.00266 0.00178 0.00010
H19 -0.00001 -0.00024 -0.00153
H20 0.00057 -0.00023 -0.00106
H21 0.00411 -0.00271 0.00015
H22 -0.00016 -0.00003 0.00258
H23 -0.00253 -0.00116 -0.00266
H24 0.00082 0.00044 -0.00103
N1 -0.00191 -0.00037 0.00492
N2 -0.00003 0.00036 0.00008
N3 -0.00059 0.00038 0.00212
N4 0.02407 0.01250 -0.00021
N5 0.01963 -0.00114 0.00080
N6 0.00018 0.00026 0.00002
N7 0.00042 -0.00075 0.00250
N8 0.02162 0.01535 -0.00138
N9 0.01083 0.01984 0.00108
N10 0.00040 -0.00050 -0.00012
N11 -0.00003 -0.00067 0.00258
N12 0.02667 0.01559 0.00081
Mg1 -0.00023 -0.00005 0.00055
Mg2 0.01509 0.00793 -0.01708
Mg3 -0.00028 0.00030 0.00007
Mg4 0.00014 0.00075 -0.00331
Mg5 -0.00027 -0.00008 0.00053
Mg6 0.00209 -0.01391 0.00368
Mg7 0.00034 -0.00006 0.00279
Mg8 0.00059 -0.00054 -0.00283
Mg9 -0.00004 0.00016 0.00261
Mg10 -0.01220 0.00888 0.00487
Mg11 -0.00048 -0.00010 0.00146
Mg12 -0.00042 -0.00011 -0.00192
Ti1 -0.19921 -0.11459 -0.00153
Ti2 -0.00041 -0.00038 0.00031
Ti3 -0.00029 -0.00009 -0.00067
Ti4 -0.01188 0.00436 0.01288
Ti5 0.06490 0.00194 -0.00040
Ti6 -0.00089 -0.00005 0.00023
Ti7 0.00139 0.00095 -0.00193
Ti8 -0.00167 -0.01155 0.01185
Ti9 0.03293 0.05153 -0.00112
Ti10 0.00013 -0.00011 0.00001
Ti11 -0.00111 0.00053 -0.00068
Ti12 0.00770 0.00399 -0.02280

Ti1 moved by -0.01299 -0.00750 0.00000; energy -58207.182595
H1 -0.00018 -0.00034 0.00043
H2 -0.00058 0.00422 0.00257
H3 0.00039 0.00037 -0.00175
H4 0.00006 0.00041 -0.00075
H5 0.00371 0.00238 0.00063
H6 -0.00016 -0.00015 0.00275
H7 -0.00111 0.00107 -0.00214
H8 0.00052 -0.00041 -0.00064
H9 0.00021 0.00024 0.00079
H10 -0.00379 -0.00177 0.00270
H11 0.00078 -0.00021 -0.00168
H12 -0.00024 -0.00014 -0.00060
H13 -0.00010 -0.00546 0.00077
H14 -0.00011 0.00004 0.00005
H15 0.00153 -0.00152 -0.00219
H16 -0.00038 0.00031 -0.00062
H17 -0.00058 0.00033 0.00037
H18 0.00252 -0.00187 -0.00002
H19 -0.00003 -0.00025 -0.00163
H20 0.00090 -0.00048 -0.00099
H21 -0.00520 0.00203 0.00062
H22 -0.00014 -0.00002 0.00256
H23 0.00250 0.00162 -0.00045
H24 0.00064 0.00027 -0.00103
N1 -0.00053 0.00040 -0.00119
N2 -0.00004 0.00037 0.00007
N3 -0.00060 0.00038 0.00214
N4 -0.02421 -0.01281 0.00070
N5 -0.02080 0.00035 0.00352
N6 0.00018 0.00026 0.00001
N7 0.00042 -0.00075 0.00251
N8 -0.02076 -0.01487 0.00164
N9 -0.01002 -0.01838 0.00396
N10 0.00041 -0.00051 -0.00012
N11 -0.00004 -0.00067 0.00258
N12 -0.02334 -0.01430 0.00177
Mg1 -0.00033 -0.00003 0.00063
Mg2 -0.01496 -0.00949 0.01014
Mg3 -0.00013 -0.00021 0.00109
Mg4 0.00012 0.00074 -0.00333
Mg5 -0.00015 -0.00002 0.00062
Mg6 -0.00078 0.01514 -0.00936
Mg7 -0.00021 0.00004 0.00255
Mg8 0.00060 -0.00053 -0.00284
Mg9 0.00018 -0.00012 0.00272
Mg10 0.01159 -0.00865 -0.00875
Mg11 -0.00008 0.00018 -0.00025
Mg12 -0.00041 -0.00011 -0.00194
Ti1 0.19841 0.11465 -0.00242
Ti2 -0.00042 -0.00040 0.00036
Ti3 -0.00028 -0.00009 -0.00067
Ti4 0.01092 -0.00369 -0.01205
Ti5 -0.06310 -0.00215 -0.00336
Ti6 -0.00088 -0.00005 0.00017
Ti7 0.00139 0.00094 -0.00192
Ti8 -0.00007 0.01155 -0.01124
Ti9 -0.03431 -0.05428 -0.00012
Ti10 0.00011 -0.00011 0.00006
Ti11 -0.00110 0.00054 -0.00069
Ti12 -0.00790 -0.00395 0.02303

Ti1 moved by -0.00200 0.00000 0.01487; energy -58207.182530
H1 -0.00019 -0.00035 0.00038
H2 0.00012 0.00047 -0.00046
H3 0.00040 0.00053 -0.00408
H4 0.00019 0.00031 -0.00303
H5 0.00041 0.00034 0.00302
H6 -0.00016 -0.00014 0.00273
H7 0.00013 -0.00080 -0.00199
H8 0.00029 -0.00057 -0.00060
H9 0.00021 0.00024 0.00074
H10 -0.00069 0.00020 0.00083
H11 0.00091 -0.00029 -0.00408
H12 -0.00004 -0.00025 -0.00300
H13 -0.00033 -0.00067 -0.00073
H14 -0.00009 0.00004 0.00003
H15 0.00161 -0.00019 -0.00178
H16 -0.00028 0.00037 -0.00063
H17 -0.00058 0.00033 0.00032
H18 0.00005 -0.00046 -0.00351
H19 -0.00016 -0.00032 -0.00395
H20 0.00060 -0.00022 -0.00342
H21 -0.00083 0.00043 -0.00108
H22 -0.00015 -0.00002 0.00256
H23 -0.00033 0.00031 -0.00139
H24 0.00075 0.00038 -0.00104
N1 -0.01533 -0.00775 0.05672
N2 -0.00004 0.00038 0.00000
N3 -0.00060 0.00039 0.00191
N4 -0.01166 0.00372 0.04066
N5 -0.00403 0.01875 0.05652
N6 0.00019 0.00025 -0.00006
N7 0.00043 -0.00077 0.00229
N8 -0.00288 -0.01006 0.04066
N9 0.01462 -0.01056 0.05689
N10 0.00039 -0.00052 0.00000
N11 -0.00003 -0.00067 0.00236
N12 0.00339 0.00307 0.04027
Mg1 -0.00028 -0.00004 0.00551
Mg2 -0.01264 -0.00938 0.02120
Mg3 -0.00040 0.00012 0.00038
Mg4 0.00013 0.00074 -0.00337
Mg5 -0.00020 -0.00005 0.00556
Mg6 0.01092 -0.00461 0.01869
Mg7 0.00003 -0.00003 0.00247
Mg8 0.00059 -0.00053 -0.00288
Mg9 0.00007 -0.00001 0.00894
Mg10 0.00137 0.01388 0.02130
Mg11 -0.00005 0.00018 0.00018
Mg12 -0.00041 -0.00011 -0.00198
Ti1 0.03067 0.00106 -0.24589
Ti2 -0.00042 -0.00048 0.00074
Ti3 -0.00028 -0.00009 -0.00076
Ti4 0.00167 0.01644 0.02711
Ti5 -0.00472 0.00347 -0.09484
Ti6 -0.00096 -0.00001 0.00060
Ti7 0.00139 0.00095 -0.00198
Ti8 0.01026 -0.00602 0.02516
Ti9 -0.00967 -0.00379 -0.09064
Ti10 0.00020 -0.00006 0.00044
Ti11 -0.00111 0.00054 -0.00077
Ti12 -0.01241 -0.00807 0.03051

Ti1 moved by 0.00200 0.00000 -0.01487; energy -58207.182391
H1 -0.00019 -0.00034 0.00048
H2 -0.00045 -0.00044 0.00568
H3 0.00039 0.00023 0.00074
H4 0.00032 0.00080 0.00184
H5 -0.00077 0.00037 -0.00207
H6 -0.00015 -0.00014 0.00276
H7 0.00065 0.00010 -0.00136
H8 0.00021 -0.00053 -0.00063
H9 0.00021 0.00024 0.00084
H10 0.00039 0.00008 0.00455
H11 0.00066 -0.00014 0.00071
H12 -0.00042 -0.00042 0.00183
H13 0.00074 0.00018 0.00224
H14 -0.00008 0.00004 0.00007
H15 -0.00001 0.00060 -0.00161
H16 -0.00017 0.00030 -0.00057
H17 -0.00057 0.00032 0.00043
H18 -0.00023 0.00040 0.00368
H19 0.00012 -0.00017 0.00086
H20 0.00087 -0.00051 0.00144
H21 -0.00031 -0.00107 0.00176
H22 -0.00016 -0.00003 0.00260
H23 0.00025 0.00018 -0.00171
H24 0.00072 0.00033 -0.00096
N1 0.01496 0.00893 -0.05201
N2 -0.00003 0.00036 0.00016
N3 -0.00059 0.00037 0.00239
N4 0.01022 -0.00322 -0.03920
N5 0.00279 -0.01889 -0.05308
N6 0.00017 0.00026 0.00011
N7 0.00041 -0.00074 0.00277
N8 0.00359 0.00981 -0.03990
N9 -0.01284 0.01154 -0.05311
N10 0.00042 -0.00050 -0.00023
N11 -0.00003 -0.00068 0.00285
N12 -0.00299 -0.00343 -0.03957
Mg1 -0.00028 -0.00005 -0.00446
Mg2 0.01338 0.00824 -0.02849
Mg3 -0.00001 -0.00002 0.00073
Mg4 0.00013 0.00074 -0.00332
Mg5 -0.00021 -0.00005 -0.00451
Mg6 -0.01001 0.00579 -0.02477
Mg7 0.00011 -0.00001 0.00280
Mg8 0.00060 -0.00054 -0.00285
Mg9 0.00007 0.00004 -0.00379
Mg10 -0.00229 -0.01411 -0.02570
Mg11 -0.00051 -0.00010 0.00096
Mg12 -0.00042 -0.00011 -0.00195
Ti1 -0.03056 -0.00072 0.24197
Ti2 -0.00041 -0.00030 -0.00009
Ti3 -0.00029 -0.00008 -0.00062
Ti4 -0.00244 -0.01526 -0.02551
Ti5 0.00762 -0.00569 0.09138
Ti6 -0.00080 -0.00009 -0.00022
Ti7 0.00138 0.00094 -0.00190
Ti8 -0.01168 0.00595 -0.02393
Ti9 0.00757 0.00293 0.08952
Ti10 0.00003 -0.00016 -0.00038
Ti11 -0.00111 0.00053 -0.00064
Ti12 0.01206 0.00792 -0.02927

Ti2 moved by 0.01299 -0.00750 0.00000; energy -58207.182296
H1 0.00327 -0.02226 -0.00769
H2 -0.00012 0.00019 0.00255
H3 0.01666 -0.00836 0.00057
H4 0.00055 -0.00019 -0.00135
H5 -0.00019 0.00034 0.00043
H6 0.00000 -0.00018 0.00273
H7 0.00039 -0.00038 -0.00173
H8 0.00026 -0.00054 -0.00067
H9 0.03457 -0.02017 0.01404
H10 0.00004 0.00002 0.00269
H11 0.00491 0.00170 -0.00160
H12 0.00092 -0.00103 0.00064
H13 0.00021 -0.00024 0.00079
H14 -0.00001 -0.00002 -0.00017
H15 0.00078 0.00022 -0.00175
H16 -0.00020 0.00033 -0.00067
H17 0.01763 0.00675 -0.00564
H18 -0.00022 -0.00020 0.00001
H19 -0.00032 -0.00501 -0.00158
H20 0.00180 -0.00023 -0.00167
H21 -0.00057 -0.00033 0.00037
H22 -0.00006 -0.00008 0.00257
H23 -0.00002 0.00025 -0.00161
H24 0.00073 0.00035 -0.00106
N1 -0.00004 0.00069 0.00254
N2 0.02250 -0.00621 -0.00879
N3 0.00393 -0.00218 0.00165
N4 0.00018 -0.00026 0.00001
N5 -0.00061 -0.00039 0.00209
N6 0.03035 -0.01822 0.01685
N7 0.00082 -0.00481 0.00256
N8 0.00040 0.00051 -0.00012
N9 0.00044 0.00074 0.00246
N10 0.01770 -0.02032 -0.01234
N11 0.00357 0.00196 0.00225
N12 -0.00003 -0.00036 0.00007
Mg1 0.00165 0.00052 0.00173
Mg2 0.00013 -0.00074 -0.00317
Mg3 -0.00020 0.00005 0.00063
Mg4 -0.00012 0.00092 -0.00355
Mg5 0.00269 -0.00189 -0.00174
Mg6 0.00061 0.00053 -0.00297
Mg7 0.00008 -0.00002 0.00279
Mg8 0.00058 -0.00044 -0.00237
Mg9 0.00147 0.00059 0.00138
Mg10 -0.00041 0.00011 -0.00180
Mg11 -0.00028 0.00004 0.00065
Mg12 -0.00078 -0.00005 -0.00217
Ti1 -0.00029 0.00009 -0.00065
Ti2 -0.23093 0.13736 0.00437
Ti3 -0.01182 -0.00471 0.00735
Ti4 -0.00042 0.00040 0.00033
Ti5 0.00139 -0.00094 -0.00190
Ti6 0.03710 -0.01708 -0.00082
Ti7 0.00868 -0.00399 -0.01520
Ti8 -0.00089 0.00005 0.00019
Ti9 -0.00110 -0.00054 -0.00067
Ti10 0.03499 -0.02443 0.00143
Ti11 -0.00244 0.01202 0.00641
Ti12 0.00012 0.00011 0.00003

Ti2 moved by -0.01299 0.00750 0.00000; energy -58207.182283
H1 -0.00330 0.02193 0.00887
H2 -0.00019 -0.00014 0.00262
H3 -0.01591 0.00914 -0.00374
H4 -0.00004 0.00135 0.00011
H5 -0.00019 0.00034 0.00043
H6 -0.00032 -0.00008 0.00273
H7 0.00039 -0.00038 -0.00168
H8 0.00025 -0.00056 -0.00060
H9 -0.03114 0.01904 -0.01109
H10 -0.00035 0.00025 0.00282
H11 -0.00341 -0.00215 -0.00183
H12 -0.00128 0.00032 -0.00185
H13 0.00021 -0.00024 0.00079
H14 -0.00015 0.00009 0.00023
H15 0.00078 0.00021 -0.00169
H16 -0.00024 0.00034 -0.00058
H17 -0.01905 -0.00651 0.00671
H18 0.00005 0.00013 0.00011
H19 0.00032 0.00457 -0.00157
H20 -0.00038 -0.00052 -0.00036
H21 -0.00058 -0.00032 0.00037
H22 -0.00026 0.00003 0.00257
H23 -0.00002 0.00025 -0.00155
H24 0.00074 0.00036 -0.00100
N1 -0.00003 0.00065 0.00268
N2 -0.02263 0.00727 0.00892
N3 -0.00535 0.00310 0.00254
N4 0.00018 -0.00026 0.00003
N5 -0.00058 -0.00037 0.00223
N6 -0.03299 0.02050 -0.01903
N7 -0.00016 0.00322 0.00251
N8 0.00040 0.00051 -0.00011
N9 0.00040 0.00076 0.00261
N10 -0.01722 0.01917 0.01211
N11 -0.00362 -0.00312 0.00298
N12 -0.00004 -0.00037 0.00009
Mg1 -0.00227 -0.00066 -0.00038
Mg2 0.00013 -0.00074 -0.00353
Mg3 -0.00021 0.00005 0.00053
Mg4 0.00037 0.00055 -0.00307
Mg5 -0.00313 0.00180 0.00316
Mg6 0.00058 0.00053 -0.00277
Mg7 0.00006 -0.00001 0.00255
Mg8 0.00062 -0.00063 -0.00330
Mg9 -0.00132 -0.00046 0.00399
Mg10 -0.00042 0.00011 -0.00214
Mg11 -0.00028 0.00004 0.00055
Mg12 -0.00004 -0.00016 -0.00168
Ti1 -0.00028 0.00009 -0.00072
Ti2 0.23035 -0.13842 -0.00297
Ti3 0.01152 0.00426 -0.00911
Ti4 -0.00042 0.00039 0.00034
Ti5 0.00138 -0.00094 -0.00199
Ti6 -0.03906 0.01706 0.00100
Ti7 -0.00548 0.00565 0.01108
Ti8 -0.00088 0.00005 0.00021
Ti9 -0.00112 -0.00053 -0.00074
Ti10 -0.03500 0.02442 -0.00151
Ti11 0.00049 -0.01108 -0.00819
Ti12 0.00012 0.00011 0.00005

Ti2 moved by 0.01299 0.00750 0.00000; energy -58207.182279
H1 0.00269 0.02170 0.00898
H2 0.00004 0.00014 0.00266
H3 0.01674 0.00920 -0.00374
H4 0.00055 0.00133 0.00012
H5 -0.00019 0.00034 0.00043
H6 0.00003 -0.00008 0.00274
H7 0.00040 -0.00038 -0.00168
H8 0.00026 -0.00055 -0.00060
H9 0.01870 -0.00684 0.00726
H10 -0.00012 -0.00003 0.00280
H11 0.00043 0.00460 -0.00168
H12 0.00088 -0.00050 0.00006
H13 0.00021 -0.00024 0.00079
H14 -0.00002 0.00007 -0.00001
H15 0.00078 0.00021 -0.00170
H16 -0.00021 0.00033 -0.00060
H17 0.03052 0.01879 -0.01133
H18 -0.00022 0.00012 0.00011
H19 0.00418 -0.00216 -0.00159
H20 0.00178 0.00031 -0.00223
H21 -0.00057 -0.00033 0.00037
H22 -0.00006 0.00007 0.00266
H23 -0.00002 0.00024 -0.00156
H24 0.00073 0.00036 -0.00101
N1 -0.00005 0.00068 0.00270
N2 0.03281 0.01979 -0.01849
N3 0.00414 0.00310 0.00239
N4 0.00018 -0.00026 0.00004
N5 -0.00059 -0.00040 0.00225
N6 0.02271 0.00684 0.00913
N7 0.00432 -0.00321 0.00305
N8 0.00040 0.00051 -0.00010
N9 0.00044 0.00076 0.00263
N10 0.01755 0.01893 0.01224
N11 0.00032 0.00357 0.00229
N12 -0.00003 -0.00037 0.00010
Mg1 0.00268 0.00181 0.00322
Mg2 0.00013 -0.00074 -0.00355
Mg3 -0.00021 0.00005 0.00055
Mg4 0.00007 0.00061 -0.00388
Mg5 0.00177 -0.00066 -0.00038
Mg6 0.00060 0.00054 -0.00306
Mg7 0.00007 -0.00002 0.00265
Mg8 0.00038 -0.00070 -0.00267
Mg9 0.00144 -0.00048 0.00399
Mg10 -0.00040 0.00011 -0.00189
Mg11 -0.00027 0.00004 0.00055
Mg12 -0.00079 -0.00017 -0.00172
Ti1 -0.00028 0.00009 -0.00073
Ti2 -0.23060 -0.13736 -0.00461
Ti3 -0.01196 0.00354 -0.00864
Ti4 -0.00042 0.00039 0.00034
Ti5 0.00140 -0.00094 -0.00200
Ti6 0.03487 0.02448 -0.00194
Ti7 -0.00013 -0.00981 -0.00895
Ti8 -0.00088 0.00005 0.00020
Ti9 -0.00111 -0.00053 -0.00075
Ti10 0.03795 0.01743 0.00068
Ti11 0.00591 0.00550 0.01285
Ti12 0.00012 0.00011 0.00004

Ti2 moved by -0.01299 -0.00750 0.00000; energy -58207.182316
H1 -0.00340 -0.02205 -0.00779
H2 -0.00035 -0.00009 0.00251
H3 -0.01592 -0.00842 0.00058
H4 -0.00005 -0.00017 -0.00136
H5 -0.00019 0.00034 0.00043
H6 -0.00034 -0.00019 0.00272
H7 0.00039 -0.00038 -0.00173
H8 0.00024 -0.00055 -0.00067
H9 -0.01801 0.00690 -0.00534
H10 -0.00019 0.00030 0.00271
H11 0.00110 -0.00498 -0.00175
H12 -0.00128 -0.00020 -0.00128
H13 0.00021 -0.00024 0.00079
H14 -0.00015 0.00000 0.00007
H15 0.00079 0.00022 -0.00174
H16 -0.00023 0.00033 -0.00064
H17 -0.03467 -0.01974 0.01343
H18 0.00005 -0.00019 0.00000
H19 -0.00415 0.00165 -0.00155
H20 -0.00040 -0.00106 0.00023
H21 -0.00058 -0.00033 0.00037
H22 -0.00025 -0.00012 0.00247
H23 -0.00002 0.00025 -0.00160
H24 0.00074 0.00035 -0.00104
N1 -0.00002 0.00066 0.00252
N2 -0.02990 -0.01732 0.01644
N3 -0.00509 -0.00217 0.00180
N4 0.00018 -0.00026 0.00001
N5 -0.00059 -0.00036 0.00207
N6 -0.02230 -0.00597 -0.00910
N7 -0.00351 0.00190 0.00203
N8 0.00041 0.00051 -0.00012
N9 0.00040 0.00074 0.00244
N10 -0.01639 -0.02009 -0.01247
N11 -0.00022 -0.00501 0.00294
N12 -0.00004 -0.00036 0.00007
Mg1 -0.00321 -0.00188 -0.00176
Mg2 0.00013 -0.00074 -0.00315
Mg3 -0.00020 0.00005 0.00062
Mg4 0.00018 0.00087 -0.00275
Mg5 -0.00212 0.00050 0.00170
Mg6 0.00059 0.00053 -0.00268
Mg7 0.00007 -0.00001 0.00270
Mg8 0.00082 -0.00038 -0.00299
Mg9 -0.00132 0.00061 0.00138
Mg10 -0.00043 0.00011 -0.00205
Mg11 -0.00029 0.00004 0.00065
Mg12 -0.00004 -0.00003 -0.00214
Ti1 -0.00029 0.00008 -0.00064
Ti2 0.22947 0.13631 0.00602
Ti3 0.01115 -0.00400 0.00688
Ti4 -0.00042 0.00040 0.00032
Ti5 0.00138 -0.00095 -0.00189
Ti6 -0.03640 -0.02441 0.00218
Ti7 0.00265 0.01157 0.00465
Ti8 -0.00089 0.00005 0.00018
Ti9 -0.00111 -0.00053 -0.00066
Ti10 -0.03755 -0.01754 -0.00085
Ti11 -0.00853 -0.00466 -0.01450
Ti12 0.00012 0.00011 0.00002

Ti2 moved by -0.00200 0.00000 0.01487; energy -58207.182063
H1 -0.00069 0.00769 0.01614
H2 -0.00003 0.00009 0.00216
H3 -0.00213 -0.00049 0.04760
H4 0.00021 -0.00195 -0.00079
H5 -0.00019 0.00034 0.00046
H6 -0.00019 0.00002 0.00359
H7 0.00039 -0.00032 -0.00076
H8 0.00025 -0.00062 0.00027
H9 -0.00150 0.00058 0.01179
H10 -0.00032 0.00025 0.00233
H11 0.00087 -0.00080 0.00042
H12 -0.00327 0.00091 -0.00099
H13 0.00021 -0.00024 0.00082
H14 0.00002 -0.00002 0.00121
H15 0.00073 0.00019 -0.00077
H16 -0.00028 0.00037 0.00028
H17 -0.00694 -0.00345 0.01437
H18 -0.00007 -0.00020 -0.00042
H19 -0.00069 0.00018 0.00057
H20 0.00343 0.00075 -0.00109
H21 -0.00058 -0.00033 0.00040
H22 -0.00030 -0.00008 0.00343
H23 0.00003 0.00021 -0.00064
H24 0.00080 0.00040 -0.00012
N1 -0.00003 0.00067 0.00204
N2 -0.01931 -0.00929 0.03220
N3 -0.00113 0.00086 0.00406
N4 0.00018 -0.00026 -0.00002
N5 -0.00059 -0.00038 0.00158
N6 0.01213 -0.00845 0.02890
N7 0.00019 0.00002 0.00595
N8 0.00041 0.00051 -0.00021
N9 0.00042 0.00076 0.00188
N10 -0.00255 0.01959 0.03217
N11 -0.00027 -0.00093 0.00611
N12 -0.00003 -0.00036 0.00004
Mg1 0.00809 0.00548 0.00623
Mg2 0.00013 -0.00072 -0.00257
Mg3 -0.00021 0.00005 -0.00139
Mg4 -0.00045 0.00035 -0.00562
Mg5 -0.00933 0.00585 0.00680
Mg6 0.00062 0.00052 -0.00204
Mg7 0.00008 -0.00002 0.00016
Mg8 0.00116 -0.00082 -0.00521
Mg9 -0.00015 -0.00573 0.00298
Mg10 -0.00044 0.00010 -0.00118
Mg11 -0.00028 0.00004 -0.00137
Mg12 -0.00031 0.00053 -0.00427
Ti1 -0.00032 0.00009 -0.00030
Ti2 0.03398 -0.00945 -0.29483
Ti3 0.00166 -0.02419 0.02511
Ti4 -0.00041 0.00037 0.00001
Ti5 0.00137 -0.00097 -0.00152
Ti6 -0.00836 -0.00153 0.00779
Ti7 -0.01822 0.01345 0.02503
Ti8 -0.00086 0.00005 -0.00013
Ti9 -0.00107 -0.00051 -0.00032
Ti10 -0.00380 0.00010 0.00721
Ti11 0.01786 0.01060 0.02445
Ti12 0.00009 0.00012 -0.00029

Ti2 moved by 0.00200 0.00000 -0.01487; energy -58207.182115
H1 0.00033 -0.00791 -0.01500
H2 -0.00029 -0.00005 0.00304
H3 0.00288 0.00099 -0.04523
H4 0.00030 0.00318 -0.00037
H5 -0.00019 0.00034 0.00040
H6 -0.00013 -0.00027 0.00185
H7 0.00040 -0.00044 -0.00266
H8 0.00025 -0.00047 -0.00154
H9 0.00196 -0.00010 -0.01000
H10 0.00001 0.00002 0.00321
H11 0.00067 0.00038 -0.00397
H12 0.00294 -0.00163 -0.00016
H13 0.00021 -0.00024 0.00076
H14 -0.00017 0.00008 -0.00117
H15 0.00084 0.00025 -0.00268
H16 -0.00016 0.00030 -0.00152
H17 0.00505 0.00372 -0.01318
H18 -0.00011 0.00014 0.00058
H19 0.00063 -0.00066 -0.00384
H20 -0.00210 -0.00153 -0.00084
H21 -0.00057 -0.00032 0.00034
H22 -0.00004 0.00002 0.00167
H23 -0.00008 0.00028 -0.00253
H24 0.00067 0.00031 -0.00193
N1 -0.00004 0.00068 0.00324
N2 0.02081 0.01103 -0.03314
N3 -0.00004 -0.00007 -0.00033
N4 0.00019 -0.00026 0.00007
N5 -0.00060 -0.00038 0.00279
N6 -0.01241 0.00940 -0.02920
N7 0.00065 -0.00153 -0.00068
N8 0.00039 0.00052 -0.00001
N9 0.00042 0.00075 0.00325
N10 0.00336 -0.02185 -0.03307
N11 0.00021 -0.00040 -0.00068
N12 -0.00003 -0.00038 0.00013
Mg1 -0.00858 -0.00554 -0.00461
Mg2 0.00013 -0.00077 -0.00423
Mg3 -0.00020 0.00005 0.00258
Mg4 0.00067 0.00111 -0.00095
Mg5 0.00879 -0.00590 -0.00511
Mg6 0.00057 0.00054 -0.00379
Mg7 0.00006 -0.00001 0.00523
Mg8 0.00008 -0.00027 -0.00040
Mg9 0.00028 0.00593 0.00234
Mg10 -0.00039 0.00012 -0.00285
Mg11 -0.00028 0.00004 0.00260
Mg12 -0.00052 -0.00069 0.00047
Ti1 -0.00025 0.00008 -0.00112
Ti2 -0.03493 0.00863 0.29199
Ti3 -0.00231 0.02443 -0.02749
Ti4 -0.00042 0.00042 0.00066
Ti5 0.00140 -0.00091 -0.00240
Ti6 0.00661 0.00141 -0.00699
Ti7 0.02152 -0.01193 -0.03010
Ti8 -0.00091 0.00003 0.00053
Ti9 -0.00115 -0.00056 -0.00114
Ti10 0.00396 -0.00046 -0.00673
Ti11 -0.02044 -0.00972 -0.02672
Ti12 0.00014 0.00009 0.00037

Ti5 moved by 0.01299 -0.00750 0.00000; energy -58207.182628
H1 -0.00018 -0.00034 0.00043
H2 0.00004 0.00437 0.00263
H3 0.00041 0.00038 -0.00168
H4 0.00010 0.00043 -0.00053
H5 -0.00003 -0.00459 0.00025
H6 -0.00016 -0.00015 0.00273
H7 -0.00013 -0.00200 -0.00234
H8 0.00038 -0.00053 -0.00064
H9 0.00021 0.00023 0.00080
H10 -0.00383 -0.00220 0.00280
H11 0.00077 -0.00021 -0.00161
H12 -0.00019 -0.00014 -0.00052
H13 -0.00343 0.00187 0.00041
H14 -0.00009 0.00004 0.00001
H15 0.00192 0.00147 -0.00235
H16 -0.00044 0.00046 -0.00062
H17 -0.00058 0.00033 0.00038
H18 0.00269 -0.00164 0.00013
H19 -0.00001 -0.00026 -0.00155
H20 0.00096 -0.00049 -0.00107
H21 0.00377 0.00200 0.00019
H22 -0.00014 -0.00002 0.00256
H23 -0.00238 0.00161 -0.00074
H24 0.00078 0.00024 -0.00103
N1 0.00310 -0.00113 -0.00350
N2 -0.00003 0.00037 0.00010
N3 -0.00059 0.00038 0.00211
N4 0.02189 -0.01248 -0.00156
N5 0.01081 -0.01690 0.00513
N6 0.00018 0.00026 0.00004
N7 0.00042 -0.00075 0.00249
N8 0.02145 -0.01165 -0.00005
N9 0.02043 -0.00087 0.00551
N10 0.00040 -0.00051 -0.00009
N11 -0.00003 -0.00067 0.00256
N12 0.02141 -0.01305 -0.00150
Mg1 -0.00023 -0.00003 0.00052
Mg2 -0.01205 -0.00987 -0.01007
Mg3 -0.00017 -0.00012 0.00093
Mg4 0.00013 0.00075 -0.00329
Mg5 -0.00019 -0.00010 0.00050
Mg6 0.00241 0.01564 -0.00959
Mg7 -0.00003 0.00004 0.00294
Mg8 0.00060 -0.00054 -0.00280
Mg9 0.00013 -0.00002 0.00256
Mg10 0.01532 -0.00898 0.01087
Mg11 -0.00011 0.00010 0.00095
Mg12 -0.00042 -0.00011 -0.00190
Ti1 0.06495 -0.00234 0.00030
Ti2 -0.00041 -0.00039 0.00031
Ti3 -0.00028 -0.00009 -0.00067
Ti4 -0.00203 0.01062 -0.01078
Ti5 -0.19719 0.11370 -0.00232
Ti6 -0.00088 -0.00005 0.00012
Ti7 0.00138 0.00094 -0.00193
Ti8 -0.01054 -0.00367 -0.01091
Ti9 0.03361 -0.05582 0.00030
Ti10 0.00013 -0.00012 0.00001
Ti11 -0.00111 0.00054 -0.00069
Ti12 0.00714 -0.00395 0.02456

Ti5 moved by -0.01299 0.00750 0.00000; energy -58207.182568
H1 -0.00019 -0.00034 0.00043
H2 -0.00035 -0.00427 0.00250
H3 0.00038 0.00038 -0.00171
H4 0.00040 0.00067 -0.00071
H5 -0.00036 0.00537 0.00063
H6 -0.00016 -0.00012 0.00273
H7 0.00093 0.00127 -0.00110
H8 0.00014 -0.00056 -0.00062
H9 0.00021 0.00024 0.00079
H10 0.00346 0.00245 0.00267
H11 0.00079 -0.00022 -0.00182
H12 -0.00025 -0.00052 -0.00071
H13 0.00378 -0.00230 0.00118
H14 -0.00008 0.00003 0.00005
H15 -0.00038 -0.00107 -0.00112
H16 -0.00001 0.00021 -0.00062
H17 -0.00057 0.00032 0.00037
H18 -0.00282 0.00154 -0.00007
H19 -0.00003 -0.00023 -0.00159
H20 0.00051 -0.00023 -0.00096
H21 -0.00501 -0.00269 0.00057
H22 -0.00017 -0.00003 0.00256
H23 0.00238 -0.00114 -0.00236
H24 0.00069 0.00046 -0.00101
N1 -0.00071 0.00106 0.00721
N2 -0.00004 0.00037 0.00008
N3 -0.00060 0.00038 0.00213
N4 -0.02112 0.01220 0.00208
N5 -0.01209 0.01608 -0.00090
N6 0.00018 0.00026 0.00002
N7 0.00042 -0.00075 0.00251
N8 -0.02398 0.01459 0.00235
N9 -0.01958 0.00249 -0.00052
N10 0.00040 -0.00051 -0.00011
N11 -0.00004 -0.00067 0.00259
N12 -0.02148 0.01184 0.00214
Mg1 -0.00033 -0.00005 0.00069
Mg2 0.01207 0.00838 0.00342
Mg3 -0.00024 0.00021 0.00024
Mg4 0.00013 0.00074 -0.00334
Mg5 -0.00022 0.00000 0.00067
Mg6 -0.00133 -0.01437 0.00390
Mg7 0.00016 -0.00007 0.00242
Mg8 0.00059 -0.00053 -0.00286
Mg9 0.00001 0.00005 0.00279
Mg10 -0.01600 0.00910 -0.01503
Mg11 -0.00044 -0.00001 0.00026
Mg12 -0.00041 -0.00011 -0.00196
Ti1 -0.06442 0.00416 -0.00166
Ti2 -0.00042 -0.00040 0.00032
Ti3 -0.00029 -0.00009 -0.00069
Ti4 0.00124 -0.00992 0.01158
Ti5 0.20017 -0.11572 -0.00367
Ti6 -0.00089 -0.00004 0.00024
Ti7 0.00139 0.00095 -0.00193
Ti8 0.00887 0.00377 0.01144
Ti9 -0.03671 0.05298 -0.00170
Ti10 0.00011 -0.00010 0.00002
Ti11 -0.00111 0.00053 -0.00071
Ti12 -0.00660 0.00399 -0.02442

Ti5 moved by 0.01299 0.00750 0.00000; energy -58207.182610
H1 -0.00018 -0.00034 0.00043
H2 -0.00383 0.00234 0.00258
H3 0.00041 0.00038 -0.00165
H4 0.00010 0.00068 -0.00065
H5 0.00452 -0.00198 0.00047
H6 -0.00017 -0.00014 0.00275
H7 -0.00206 -0.00182 -0.00274
H8 0.00035 -0.00042 -0.00065
H9 0.00021 0.00024 0.00079
H10 0.00006 -0.00421 0.00280
H11 0.00079 -0.00020 -0.00167
H12 0.00000 -0.00021 -0.00051
H13 -0.00350 -0.00255 0.00060
H14 -0.00008 0.00005 0.00003
H15 0.00189 -0.00138 -0.00131
H16 -0.00045 0.00018 -0.00063
H17 -0.00057 0.00033 0.00037
H18 0.00268 0.00160 0.00009
H19 -0.00003 -0.00025 -0.00162
H20 0.00077 -0.00055 -0.00105
H21 -0.00052 0.00493 0.00016
H22 -0.00014 -0.00003 0.00256
H23 -0.00044 0.00226 -0.00119
H24 0.00084 0.00040 -0.00103
N1 0.01113 0.01781 -0.00007
N2 -0.00004 0.00037 0.00007
N3 -0.00059 0.00038 0.00213
N4 0.02319 0.01342 -0.00136
N5 0.00089 0.00160 0.00739
N6 0.00018 0.00026 0.00001
N7 0.00042 -0.00075 0.00250
N8 0.02189 0.01202 -0.00045
N9 0.02137 0.00288 -0.00051
N10 0.00040 -0.00051 -0.00012
N11 -0.00003 -0.00067 0.00258
N12 0.02173 0.01176 0.00106
Mg1 -0.00027 0.00000 0.00055
Mg2 -0.01196 0.00849 0.00313
Mg3 -0.00043 -0.00005 0.00144
Mg4 0.00013 0.00074 -0.00331
Mg5 -0.00016 -0.00006 0.00053
Mg6 0.01649 0.00955 -0.01620
Mg7 0.00016 0.00024 0.00280
Mg8 0.00060 -0.00053 -0.00282
Mg9 0.00013 0.00006 0.00261
Mg10 0.00131 -0.01500 0.00454
Mg11 -0.00010 -0.00014 0.00008
Mg12 -0.00042 -0.00011 -0.00192
Ti1 0.03387 0.05371 0.00078
Ti2 -0.00041 -0.00039 0.00031
Ti3 -0.00029 -0.00009 -0.00066
Ti4 0.00671 0.00464 -0.02240
Ti5 -0.19738 -0.11604 -0.00267
Ti6 -0.00088 -0.00004 0.00018
Ti7 0.00138 0.00095 -0.00192
Ti8 -0.01048 0.00490 0.01189
Ti9 0.06381 0.00230 -0.00113
Ti10 0.00012 -0.00011 0.00007
Ti11 -0.00111 0.00053 -0.00069
Ti12 -0.00201 -0.01140 0.01236

Ti5 moved by -0.01299 -0.00750 0.00000; energy -58207.182578
H1 -0.00019 -0.00034 0.00043
H2 0.00356 -0.00232 0.00256
H3 0.00038 0.00039 -0.00176
H4 0.00041 0.00042 -0.00062
H5 -0.00480 0.00265 0.00041
H6 -0.00015 -0.00013 0.00272
H7 0.00282 0.00108 -0.00062
H8 0.00015 -0.00069 -0.00063
H9 0.00021 0.00024 0.00079
H10 -0.00038 0.00453 0.00268
H11 0.00078 -0.00023 -0.00177
H12 -0.00045 -0.00046 -0.00073
H13 0.00400 0.00209 0.00099
H14 -0.00009 0.00002 0.00005
H15 -0.00033 0.00176 -0.00217
H16 0.00002 0.00049 -0.00063
H17 -0.00057 0.00032 0.00037
H18 -0.00289 -0.00169 -0.00001
H19 -0.00002 -0.00024 -0.00154
H20 0.00070 -0.00016 -0.00100
H21 -0.00064 -0.00551 0.00060
H22 -0.00017 -0.00002 0.00258
H23 0.00041 -0.00175 -0.00200
H24 0.00062 0.00032 -0.00103
N1 -0.01117 -0.01649 0.00526
N2 -0.00003 0.00036 0.00007
N3 -0.00060 0.00038 0.00213
N4 -0.01955 -0.01207 0.00371
N5 -0.00467 -0.00389 -0.00474
N6 0.00018 0.00026 0.00001
N7 0.00042 -0.00075 0.00251
N8 -0.02147 -0.01074 0.00072
N9 -0.02062 -0.00128 0.00553
N10 0.00040 -0.00051 -0.00012
N11 -0.00004 -0.00068 0.00258
N12 -0.02186 -0.01298 -0.00044
Mg1 -0.00030 -0.00009 0.00063
Mg2 0.01244 -0.00997 -0.00979
Mg3 0.00002 0.00016 -0.00026
Mg4 0.00013 0.00074 -0.00332
Mg5 -0.00025 -0.00004 0.00062
Mg6 -0.01543 -0.00856 0.01020
Mg7 -0.00002 -0.00028 0.00255
Mg8 0.00059 -0.00054 -0.00284
Mg9 0.00000 -0.00003 0.00272
Mg10 -0.00201 0.01541 -0.00842
Mg11 -0.00047 0.00023 0.00112
Mg12 -0.00041 -0.00010 -0.00194
Ti1 -0.03357 -0.05526 -0.00210
Ti2 -0.00043 -0.00040 0.00036
Ti3 -0.00028 -0.00008 -0.00067
Ti4 -0.00793 -0.00416 0.02316
Ti5 0.20046 0.11422 -0.00315
Ti6 -0.00089 -0.00005 0.00022
Ti7 0.00139 0.00094 -0.00193
Ti8 0.00864 -0.00474 -0.01132
Ti9 -0.06714 -0.00179 -0.00020
Ti10 0.00012 -0.00011 0.00000
Ti11 -0.00111 0.00053 -0.00069
Ti12 0.00209 0.01156 -0.01213

Ti5 moved by -0.00200 0.00000 0.01487; energy -58207.182561
H1 -0.00019 -0.00035 0.00037
H2 0.00008 -0.00039 -0.00068
H3 0.00039 0.00055 -0.00429
H4 0.00027 0.00037 -0.00324
H5 -0.00046 0.00071 -0.00100
H6 -0.00015 -0.00013 0.00269
H7 0.00022 -0.00051 -0.00154
H8 0.00024 -0.00061 -0.00068
H9 0.00021 0.00024 0.00074
H10 0.00001 0.00062 -0.00051
H11 0.00093 -0.00030 -0.00432
H12 -0.00009 -0.00027 -0.00324
H13 0.00076 -0.00020 0.00337
H14 -0.00009 0.00004 -0.00002
H15 0.00072 0.00077 -0.00168
H16 -0.00020 0.00034 -0.00061
H17 -0.00058 0.00033 0.00031
H18 -0.00047 -0.00006 -0.00327
H19 -0.00017 -0.00033 -0.00416
H20 0.00056 -0.00025 -0.00363
H21 -0.00070 -0.00090 -0.00104
H22 -0.00016 -0.00003 0.00252
H23 -0.00026 0.00025 -0.00201
H24 0.00076 0.00038 -0.00108
N1 0.01346 -0.00894 0.05907
N2 -0.00003 0.00038 -0.00001
N3 -0.00061 0.00039 0.00182
N4 0.00242 0.00361 0.03941
N5 -0.01495 -0.00574 0.05766
N6 0.00019 0.00025 -0.00007
N7 0.00043 -0.00077 0.00220
N8 -0.01147 0.00550 0.03995
N9 -0.00381 0.01559 0.05855
N10 0.00039 -0.00052 0.00001
N11 -0.00003 -0.00067 0.00227
N12 -0.00399 -0.00742 0.03940
Mg1 -0.00029 -0.00005 0.00594
Mg2 0.00173 0.01214 0.01902
Mg3 0.00001 0.00021 0.00026
Mg4 0.00013 0.00074 -0.00328
Mg5 -0.00021 -0.00005 0.00592
Mg6 -0.01200 -0.00751 0.02095
Mg7 0.00007 -0.00004 0.00254
Mg8 0.00060 -0.00054 -0.00280
Mg9 0.00006 0.00002 0.00964
Mg10 0.00983 -0.00474 0.01918
Mg11 -0.00033 -0.00019 0.00039
Mg12 -0.00042 -0.00011 -0.00189
Ti1 -0.00657 -0.00285 -0.09370
Ti2 -0.00042 -0.00049 0.00076
Ti3 -0.00028 -0.00009 -0.00072
Ti4 -0.01253 -0.00721 0.02955
Ti5 0.03283 -0.00129 -0.23958
Ti6 -0.00097 0.00000 0.00062
Ti7 0.00139 0.00095 -0.00193
Ti8 0.00038 0.01324 0.02669
Ti9 -0.00896 0.00190 -0.09358
Ti10 0.00021 -0.00005 0.00046
Ti11 -0.00111 0.00054 -0.00074
Ti12 0.01325 -0.00648 0.02282

Ti5 moved by 0.00200 0.00000 -0.01487; energy -58207.182470
H1 -0.00019 -0.00034 0.00049
H2 -0.00041 0.00046 0.00590
H3 0.00040 0.00021 0.00096
H4 0.00023 0.00071 0.00205
H5 0.00007 -0.00002 0.00179
H6 -0.00016 -0.00014 0.00280
H7 0.00054 -0.00028 -0.00180
H8 0.00026 -0.00049 -0.00053
H9 0.00021 0.00024 0.00085
H10 -0.00034 -0.00037 0.00607
H11 0.00063 -0.00013 0.00094
H12 -0.00034 -0.00039 0.00207
H13 -0.00030 -0.00029 -0.00168
H14 -0.00008 0.00004 0.00012
H15 0.00085 -0.00030 -0.00171
H16 -0.00024 0.00032 -0.00060
H17 -0.00057 0.00032 0.00043
H18 0.00032 -0.00002 0.00325
H19 0.00013 -0.00016 0.00107
H20 0.00089 -0.00046 0.00165
H21 -0.00046 0.00025 0.00171
H22 -0.00015 -0.00002 0.00263
H23 0.00028 0.00021 -0.00109
H24 0.00070 0.00033 -0.00092
N1 -0.01255 0.00970 -0.05517
N2 -0.00003 0.00036 0.00018
N3 -0.00058 0.00037 0.00249
N4 -0.00165 -0.00387 -0.03882
N5 0.01343 0.00480 -0.05385
N6 0.00017 0.00027 0.00012
N7 0.00041 -0.00074 0.00286
N8 0.01057 -0.00356 -0.03872
N9 0.00463 -0.01334 -0.05437
N10 0.00041 -0.00050 -0.00024
N11 -0.00004 -0.00067 0.00294
N12 0.00385 0.00556 -0.03831
Mg1 -0.00028 -0.00004 -0.00487
Mg2 -0.00156 -0.01404 -0.02617
Mg3 -0.00041 -0.00011 0.00084
Mg4 0.00013 0.00074 -0.00342
Mg5 -0.00020 -0.00005 -0.00489
Mg6 0.01365 0.00890 -0.02726
Mg7 0.00006 0.00001 0.00272
Mg8 0.00059 -0.00053 -0.00292
Mg9 0.00008 0.00001 -0.00442
Mg10 -0.01092 0.00505 -0.02346
Mg11 -0.00023 0.00027 0.00076
Mg12 -0.00041 -0.00011 -0.00204
Ti1 0.00611 0.00335 0.09257
Ti2 -0.00041 -0.00029 -0.00011
Ti3 -0.00029 -0.00009 -0.00065
Ti4 0.01117 0.00764 -0.02774
Ti5 -0.02932 -0.00072 0.23338
Ti6 -0.00079 -0.00009 -0.00025
Ti7 0.00138 0.00094 -0.00194
Ti8 -0.00208 -0.01267 -0.02531
Ti9 0.00675 -0.00321 0.09241
Ti10 0.00002 -0.00016 -0.00040
Ti11 -0.00111 0.00053 -0.00067
Ti12 -0.01281 0.00661 -0.02197

Ti6 moved by 0.01299 -0.00750 0.00000; energy -58207.182216
H1 0.01780 0.00543 -0.00561
H2 -0.00028 -0.00009 0.00269
H3 0.00065 -0.00494 -0.00177
H4 0.00070 0.00026 -0.00119
H5 -0.00018 0.00034 0.00043
H6 -0.00003 -0.00022 0.00283
H7 0.00039 -0.00038 -0.00165
H8 0.00025 -0.00056 -0.00057
H9 0.00416 -0.01849 -0.00530
H10 -0.00012 0.00030 0.00286
H11 0.01602 -0.00897 -0.00594
H12 0.00023 -0.00058 -0.00118
H13 0.00021 -0.00024 0.00079
H14 -0.00001 -0.00001 0.00020
H15 0.00078 0.00021 -0.00167
H16 -0.00023 0.00034 -0.00056
H17 0.03903 -0.02282 0.01786
H18 0.00019 -0.00020 0.00016
H19 0.00472 0.00218 -0.00159
H20 0.00209 -0.00113 0.00048
H21 -0.00057 -0.00033 0.00037
H22 -0.00005 -0.00006 0.00257
H23 -0.00002 0.00025 -0.00153
H24 0.00074 0.00035 -0.00098
N1 -0.00001 0.00066 0.00278
N2 0.01752 -0.02051 -0.00877
N3 0.00240 0.00270 0.00264
N4 0.00019 -0.00026 0.00004
N5 -0.00060 -0.00036 0.00232
N6 0.02646 -0.00459 -0.00863
N7 0.00486 -0.00335 0.00319
N8 0.00040 0.00051 -0.00011
N9 0.00040 0.00074 0.00270
N10 0.03267 -0.01970 0.02328
N11 -0.00025 -0.00449 0.00264
N12 -0.00003 -0.00037 0.00010
Mg1 0.00033 -0.00147 0.00207
Mg2 0.00014 -0.00073 -0.00345
Mg3 -0.00020 0.00005 0.00048
Mg4 -0.00019 0.00070 -0.00361
Mg5 0.00134 0.00016 0.00207
Mg6 0.00059 0.00052 -0.00296
Mg7 0.00007 -0.00002 0.00253
Mg8 0.00041 -0.00021 -0.00316
Mg9 -0.00083 0.00052 0.00530
Mg10 -0.00041 0.00011 -0.00235
Mg11 -0.00028 0.00004 0.00052
Mg12 -0.00052 -0.00006 -0.00147
Ti1 -0.00028 0.00008 -0.00079
Ti2 0.03417 -0.02317 -0.00097
Ti3 -0.00142 0.01058 0.00551
Ti4 -0.00041 0.00039 0.00036
Ti5 0.00139 -0.00095 -0.00203
Ti6 -0.23854 0.13787 -0.00829
Ti7 -0.00779 -0.00351 0.00423
Ti8 -0.00088 0.00005 0.00023
Ti9 -0.00110 -0.00053 -0.00081
Ti10 0.03763 -0.01861 -0.00081
Ti11 0.00623 -0.00357 -0.01683
Ti12 0.00011 0.00011 0.00006

Ti6 moved by -0.01299 0.00750 0.00000; energy -58207.182272
H1 -0.01828 -0.00658 0.00677
H2 -0.00003 0.00014 0.00247
H3 0.00018 0.00572 -0.00161
H4 -0.00024 0.00080 -0.00004
H5 -0.00019 0.00035 0.00043
H6 -0.00029 -0.00006 0.00263
H7 0.00039 -0.00038 -0.00175
H8 0.00025 -0.00054 -0.00068
H9 -0.00340 0.01930 0.00719
H10 -0.00020 -0.00003 0.00263
H11 -0.01444 0.00853 0.00272
H12 -0.00066 -0.00002 -0.00003
H13 0.00021 -0.00024 0.00079
H14 -0.00016 0.00009 -0.00013
H15 0.00079 0.00022 -0.00176
H16 -0.00022 0.00033 -0.00067
H17 -0.03695 0.02160 -0.01551
H18 -0.00036 0.00012 -0.00006
H19 -0.00476 -0.00271 -0.00155
H20 -0.00054 0.00037 -0.00247
H21 -0.00058 -0.00033 0.00037
H22 -0.00025 0.00001 0.00255
H23 -0.00002 0.00025 -0.00162
H24 0.00072 0.00036 -0.00106
N1 -0.00005 0.00069 0.00242
N2 -0.01795 0.02104 0.00885
N3 -0.00356 -0.00178 0.00169
N4 0.00018 -0.00026 0.00001
N5 -0.00059 -0.00040 0.00197
N6 -0.02610 0.00551 0.00859
N7 -0.00424 0.00196 0.00173
N8 0.00040 0.00051 -0.00012
N9 0.00044 0.00076 0.00235
N10 -0.03488 0.02042 -0.02589
N11 0.00004 0.00302 0.00259
N12 -0.00003 -0.00037 0.00006
Mg1 -0.00090 0.00147 -0.00071
Mg2 0.00012 -0.00075 -0.00325
Mg3 -0.00021 0.00005 0.00068
Mg4 0.00045 0.00079 -0.00302
Mg5 -0.00182 -0.00030 -0.00075
Mg6 0.00060 0.00055 -0.00277
Mg7 0.00007 -0.00001 0.00281
Mg8 0.00077 -0.00086 -0.00250
Mg9 0.00104 -0.00053 0.00010
Mg10 -0.00041 0.00011 -0.00157
Mg11 -0.00029 0.00005 0.00068
Mg12 -0.00029 -0.00017 -0.00239
Ti1 -0.00029 0.00010 -0.00060
Ti2 -0.03529 0.02259 0.00131
Ti3 0.00110 -0.01092 -0.00728
Ti4 -0.00041 0.00040 0.00030
Ti5 0.00138 -0.00094 -0.00183
Ti6 0.23668 -0.13790 0.00992
Ti7 0.01085 0.00528 -0.00850
Ti8 -0.00088 0.00004 0.00016
Ti9 -0.00112 -0.00054 -0.00062
Ti10 -0.03771 0.01852 0.00057
Ti11 -0.00818 0.00449 0.01510
Ti12 0.00012 0.00011 0.00000

Ti6 moved by 0.01299 0.00750 0.00000; energy -58207.182276
H1 0.03135 0.01735 -0.01127
H2 -0.00028 0.00014 0.00263
H3 0.00439 -0.00233 -0.00166
H4 0.00135 0.00113 -0.00184
H5 -0.00019 0.00034 0.00043
H6 -0.00003 -0.00010 0.00283
H7 0.00039 -0.00038 -0.00168
H8 0.00026 -0.00054 -0.00061
H9 0.00333 0.01979 0.00726
H10 0.00004 0.00025 0.00283
H11 0.01659 0.00953 -0.00376
H12 0.00019 0.00071 0.00006
H13 0.00021 -0.00024 0.00079
H14 -0.00003 0.00008 -0.00001
H15 0.00078 0.00021 -0.00170
H16 -0.00022 0.00034 -0.00059
H17 0.01995 -0.00820 0.00893
H18 -0.00001 -0.00023 0.00011
H19 0.00042 0.00435 -0.00159
H20 0.00155 -0.00049 -0.00027
H21 -0.00057 -0.00032 0.00037
H22 -0.00001 0.00011 0.00258
H23 -0.00002 0.00025 -0.00155
H24 0.00074 0.00035 -0.00101
N1 -0.00002 0.00068 0.00270
N2 0.01693 0.01659 0.00919
N3 -0.00078 0.00499 0.00268
N4 0.00018 -0.00026 0.00004
N5 -0.00061 -0.00037 0.00225
N6 0.03344 0.01899 -0.01855
N7 0.00514 0.00198 0.00277
N8 0.00040 0.00051 -0.00010
N9 0.00042 0.00073 0.00262
N10 0.02581 0.00462 0.01224
N11 0.00382 -0.00249 0.00229
N12 -0.00004 -0.00037 0.00009
Mg1 0.00018 0.00198 -0.00037
Mg2 0.00014 -0.00073 -0.00327
Mg3 -0.00020 0.00006 0.00053
Mg4 -0.00012 0.00064 -0.00315
Mg5 0.00288 0.00159 0.00320
Mg6 0.00060 0.00053 -0.00306
Mg7 0.00007 -0.00001 0.00265
Mg8 0.00045 -0.00052 -0.00340
Mg9 0.00032 0.00145 0.00399
Mg10 -0.00042 0.00011 -0.00217
Mg11 -0.00028 0.00004 0.00057
Mg12 -0.00066 -0.00040 -0.00172
Ti1 -0.00029 0.00009 -0.00073
Ti2 0.03870 0.01831 -0.00181
Ti3 0.00753 0.00350 0.01287
Ti4 -0.00042 0.00039 0.00034
Ti5 0.00139 -0.00094 -0.00200
Ti6 -0.23459 -0.13089 -0.00472
Ti7 -0.00868 0.00501 -0.00895
Ti8 -0.00089 0.00005 0.00021
Ti9 -0.00110 -0.00053 -0.00075
Ti10 0.03422 0.02389 0.00068
Ti11 -0.00381 -0.01139 -0.00865
Ti12 0.00012 0.00011 0.00004

Ti6 moved by -0.01299 -0.00750 0.00000; energy -58207.182320
H1 -0.03461 -0.01984 0.01349
H2 -0.00003 -0.00009 0.00254
H3 -0.00358 0.00304 -0.00173
H4 -0.00093 -0.00008 0.00062
H5 -0.00019 0.00034 0.00043
H6 -0.00029 -0.00017 0.00264
H7 0.00039 -0.00038 -0.00172
H8 0.00025 -0.00056 -0.00065
H9 -0.00313 -0.01887 -0.00534
H10 -0.00036 0.00002 0.00268
H11 -0.01500 -0.00994 0.00056
H12 -0.00063 -0.00131 -0.00128
H13 0.00021 -0.00024 0.00079
H14 -0.00015 0.00000 0.00007
H15 0.00078 0.00022 -0.00174
H16 -0.00023 0.00032 -0.00066
H17 -0.02097 0.00839 -0.00785
H18 -0.00016 0.00016 0.00000
H19 -0.00044 -0.00477 -0.00155
H20 -0.00004 -0.00026 -0.00175
H21 -0.00058 -0.00033 0.00037
H22 -0.00029 -0.00016 0.00256
H23 -0.00002 0.00025 -0.00160
H24 0.00073 0.00036 -0.00104
N1 -0.00005 0.00067 0.00252
N2 -0.01667 -0.01599 -0.00904
N3 -0.00026 -0.00435 0.00165
N4 0.00018 -0.00026 0.00001
N5 -0.00058 -0.00039 0.00207
N6 -0.03008 -0.01676 0.01639
N7 -0.00403 -0.00337 0.00218
N8 0.00040 0.00051 -0.00012
N9 0.00042 0.00077 0.00245
N10 -0.02495 -0.00526 -0.01247
N11 -0.00389 0.00134 0.00294
N12 -0.00003 -0.00036 0.00007
Mg1 -0.00076 -0.00197 0.00172
Mg2 0.00012 -0.00075 -0.00343
Mg3 -0.00021 0.00004 0.00064
Mg4 0.00037 0.00085 -0.00347
Mg5 -0.00326 -0.00167 -0.00177
Mg6 0.00059 0.00053 -0.00268
Mg7 0.00007 -0.00002 0.00270
Mg8 0.00073 -0.00056 -0.00227
Mg9 -0.00011 -0.00148 0.00138
Mg10 -0.00041 0.00011 -0.00176
Mg11 -0.00028 0.00004 0.00063
Mg12 -0.00017 0.00018 -0.00214
Ti1 -0.00029 0.00009 -0.00064
Ti2 -0.03927 -0.01897 0.00231
Ti3 -0.00849 -0.00392 -0.01448
Ti4 -0.00042 0.00039 0.00032
Ti5 0.00138 -0.00095 -0.00189
Ti6 0.23245 0.13071 0.00587
Ti7 0.01122 -0.00328 0.00465
Ti8 -0.00088 0.00005 0.00018
Ti9 -0.00112 -0.00053 -0.00065
Ti10 -0.03381 -0.02402 -0.00085
Ti11 0.00122 0.01239 0.00686
Ti12 0.00012 0.00011 0.00002

Ti6 moved by -0.00200 0.00000 0.01487; energy -58207.182078
H1 -0.00687 -0.00347 0.01442
H2 -0.00013 -0.00014 0.00215
H3 0.00020 0.00137 0.00045
H4 0.00257 0.00241 -0.00070
H5 -0.00019 0.00034 0.00046
H6 -0.00028 -0.00022 0.00359
H7 0.00039 -0.00032 -0.00077
H8 0.00025 -0.00061 0.00026
H9 -0.00067 0.00315 0.01329
H10 -0.00003 0.00019 0.00231
H11 -0.00236 0.00014 0.04812
H12 -0.00070 -0.00347 -0.00084
H13 0.00021 -0.00024 0.00082
H14 -0.00009 0.00017 0.00118
H15 0.00073 0.00019 -0.00078
H16 -0.00029 0.00037 0.00028
H17 0.00170 -0.00126 0.01411
H18 -0.00026 0.00008 -0.00044
H19 -0.00068 -0.00106 0.00057
H20 -0.00160 0.00096 -0.00136
H21 -0.00058 -0.00033 0.00040
H22 -0.00004 -0.00011 0.00342
H23 0.00003 0.00021 -0.00064
H24 0.00080 0.00039 -0.00012
N1 -0.00004 0.00067 0.00193
N2 -0.00303 0.01926 0.03083
N3 -0.00051 -0.00019 0.00555
N4 0.00017 -0.00026 -0.00002
N5 -0.00059 -0.00038 0.00156
N6 -0.01942 -0.00945 0.03212
N7 0.00021 -0.00084 0.00434
N8 0.00041 0.00051 -0.00021
N9 0.00042 0.00075 0.00194
N10 0.01334 -0.00979 0.02952
N11 -0.00006 -0.00032 0.00609
N12 -0.00003 -0.00036 0.00004
Mg1 0.00020 -0.01050 0.00650
Mg2 0.00011 -0.00076 -0.00254
Mg3 -0.00020 0.00005 -0.00138
Mg4 0.00019 0.00137 -0.00563
Mg5 0.00875 0.00453 0.00619
Mg6 0.00060 0.00056 -0.00204
Mg7 0.00007 -0.00001 0.00018
Mg8 -0.00002 -0.00089 -0.00513
Mg9 -0.00486 0.00273 0.00268
Mg10 -0.00039 0.00010 -0.00114
Mg11 -0.00028 0.00004 -0.00136
Mg12 0.00019 -0.00036 -0.00432
Ti1 -0.00026 0.00009 -0.00029
Ti2 -0.00780 -0.00117 0.00794
Ti3 0.01871 0.00996 0.02454
Ti4 -0.00041 0.00037 0.00001
Ti5 0.00134 -0.00092 -0.00151
Ti6 0.02693 0.00316 -0.29398
Ti7 0.00307 -0.02136 0.02362
Ti8 -0.00086 0.00005 -0.00013
Ti9 -0.00110 -0.00056 -0.00031
Ti10 -0.00482 0.00110 0.00737
Ti11 -0.02225 0.01395 0.02687
Ti12 0.00009 0.00012 -0.00029

Ti6 moved by 0.00200 0.00000 -0.01487; energy -58207.182128
H1 0.00581 0.00232 -0.01312
H2 -0.00018 0.00020 0.00305
H3 0.00058 -0.00062 -0.00397
H4 -0.00220 -0.00140 -0.00045
H5 -0.00019 0.00034 0.00040
H6 -0.00005 -0.00007 0.00185
H7 0.00040 -0.00045 -0.00265
H8 0.00025 -0.00048 -0.00153
H9 0.00114 -0.00230 -0.01139
H10 -0.00029 0.00007 0.00322
H11 0.00368 -0.00045 -0.04571
H12 0.00027 0.00294 -0.00030
H13 0.00021 -0.00024 0.00076
H14 -0.00008 -0.00007 -0.00114
H15 0.00084 0.00025 -0.00267
H16 -0.00016 0.00030 -0.00152
H17 -0.00279 0.00188 -0.01320
H18 0.00009 -0.00015 0.00059
H19 0.00063 0.00057 -0.00385
H20 0.00317 -0.00174 -0.00060
H21 -0.00057 -0.00032 0.00034
H22 -0.00025 0.00005 0.00168
H23 -0.00008 0.00028 -0.00253
H24 0.00067 0.00032 -0.00193
N1 -0.00003 0.00067 0.00334
N2 0.00303 -0.01981 -0.03136
N3 -0.00066 0.00095 -0.00102
N4 0.00019 -0.00025 0.00007
N5 -0.00060 -0.00038 0.00281
N6 0.02144 0.01084 -0.03319
N7 0.00065 -0.00066 0.00013
N8 0.00039 0.00051 -0.00001
N9 0.00042 0.00075 0.00318
N10 -0.01312 0.00912 -0.03008
N11 0.00001 -0.00103 -0.00065
N12 -0.00004 -0.00038 0.00013
Mg1 -0.00079 0.01032 -0.00483
Mg2 0.00015 -0.00072 -0.00425
Mg3 -0.00021 0.00005 0.00257
Mg4 0.00007 0.00017 -0.00094
Mg5 -0.00911 -0.00457 -0.00460
Mg6 0.00059 0.00051 -0.00379
Mg7 0.00007 -0.00002 0.00521
Mg8 0.00116 -0.00020 -0.00047
Mg9 0.00514 -0.00279 0.00264
Mg10 -0.00043 0.00012 -0.00288
Mg11 -0.00028 0.00004 0.00259
Mg12 -0.00097 0.00012 0.00052
Ti1 -0.00031 0.00008 -0.00113
Ti2 0.00692 0.00042 -0.00687
Ti3 -0.01966 -0.01029 -0.02676
Ti4 -0.00042 0.00042 0.00067
Ti5 0.00143 -0.00097 -0.00241
Ti6 -0.02900 -0.00313 0.29088
Ti7 -0.00039 0.02376 -0.02852
Ti8 -0.00091 0.00004 0.00053
Ti9 -0.00112 -0.00050 -0.00115
Ti10 0.00493 -0.00128 -0.00689
Ti11 0.02047 -0.01319 -0.02944
Ti12 0.00014 0.00009 0.00037

Ti9 moved by 0.01299 -0.00750 0.00000; energy -58207.182577
H1 -0.00019 -0.00034 0.00043
H2 0.00344 -0.00196 0.00253
H3 0.00040 0.00037 -0.00175
H4 0.00045 0.00042 -0.00074
H5 0.00454 0.00245 0.00040
H6 -0.00014 -0.00013 0.00274
H7 -0.00208 0.00109 -0.00059
H8 0.00035 -0.00069 -0.00062
H9 0.00021 0.00024 0.00079
H10 0.00032 0.00434 0.00269
H11 0.00080 -0.00022 -0.00177
H12 -0.00040 -0.00046 -0.00059
H13 0.00031 -0.00550 0.00103
H14 -0.00008 0.00002 0.00004
H15 0.00038 -0.00178 -0.00215
H16 -0.00011 0.00029 -0.00062
H17 -0.00058 0.00032 0.00037
H18 -0.00270 -0.00184 0.00003
H19 -0.00002 -0.00024 -0.00154
H20 0.00075 -0.00017 -0.00099
H21 -0.00436 0.00192 0.00057
H22 -0.00016 -0.00002 0.00255
H23 0.00108 0.00186 -0.00205
H24 0.00049 0.00052 -0.00103
N1 0.02083 0.00051 0.00417
N2 -0.00004 0.00037 0.00008
N3 -0.00059 0.00038 0.00212
N4 0.02247 -0.01498 0.00031
N5 -0.00109 -0.00236 -0.00165
N6 0.00018 0.00026 0.00002
N7 0.00042 -0.00075 0.00251
N8 0.02486 -0.01069 0.00191
N9 0.00981 -0.01829 0.00366
N10 0.00040 -0.00051 -0.00011
N11 -0.00003 -0.00067 0.00258
N12 0.02295 -0.01502 0.00174
Mg1 -0.00034 -0.00001 0.00063
Mg2 0.01534 -0.00926 0.01013
Mg3 -0.00002 0.00024 0.00112
Mg4 0.00013 0.00074 -0.00332
Mg5 -0.00016 -0.00004 0.00062
Mg6 -0.01127 -0.00839 -0.00964
Mg7 0.00016 -0.00029 0.00254
Mg8 0.00060 -0.00053 -0.00284
Mg9 -0.00003 -0.00012 0.00270
Mg10 0.00075 0.01476 -0.00847
Mg11 -0.00051 0.00014 -0.00025
Mg12 -0.00041 -0.00011 -0.00193
Ti1 0.03217 -0.05240 -0.00203
Ti2 -0.00041 -0.00040 0.00035
Ti3 -0.00029 -0.00008 -0.00067
Ti4 0.00744 -0.00404 0.02329
Ti5 0.06734 -0.00209 -0.00123
Ti6 -0.00088 -0.00004 0.00021
Ti7 0.00139 0.00095 -0.00192
Ti8 -0.00305 0.01237 -0.01184
Ti9 -0.19988 0.11419 -0.00236
Ti10 0.00012 -0.00011 0.00000
Ti11 -0.00111 0.00053 -0.00069
Ti12 -0.00989 -0.00471 -0.01171

Ti9 moved by -0.01299 0.00750 0.00000; energy -58207.182610
H1 -0.00018 -0.00034 0.00043
H2 -0.00370 0.00198 0.00261
H3 0.00039 0.00039 -0.00165
H4 0.00006 0.00068 -0.00051
H5 -0.00500 -0.00178 0.00048
H6 -0.00017 -0.00014 0.00273
H7 0.00289 -0.00184 -0.00275
H8 0.00015 -0.00042 -0.00063
H9 0.00021 0.00024 0.00080
H10 -0.00063 -0.00402 0.00279
H11 0.00077 -0.00021 -0.00167
H12 -0.00005 -0.00020 -0.00065
H13 0.00012 0.00510 0.00058
H14 -0.00009 0.00006 0.00003
H15 0.00118 0.00223 -0.00131
H16 -0.00033 0.00038 -0.00062
H17 -0.00057 0.00033 0.00037
H18 0.00250 0.00175 0.00004
H19 -0.00002 -0.00025 -0.00161
H20 0.00072 -0.00054 -0.00105
H21 0.00313 -0.00256 0.00018
H22 -0.00014 -0.00003 0.00258
H23 -0.00112 -0.00141 -0.00113
H24 0.00097 0.00020 -0.00102
N1 -0.02084 0.00086 0.00102
N2 -0.00003 0.00036 0.00009
N3 -0.00060 0.00038 0.00213
N4 -0.02206 0.01390 0.00021
N5 0.00223 0.00024 0.00447
N6 0.00018 0.00026 0.00003
N7 0.00042 -0.00075 0.00250
N8 -0.02364 0.01199 -0.00163
N9 -0.00895 0.01983 0.00139
N10 0.00040 -0.00051 -0.00011
N11 -0.00004 -0.00067 0.00257
N12 -0.02645 0.01628 0.00087
Mg1 -0.00022 -0.00007 0.00056
Mg2 -0.01496 0.00770 -0.01706
Mg3 -0.00038 -0.00013 0.00005
Mg4 0.00013 0.00074 -0.00331
Mg5 -0.00025 -0.00006 0.00054
Mg6 0.01225 0.00947 0.00396
Mg7 -0.00002 0.00024 0.00280
Mg8 0.00060 -0.00054 -0.00282
Mg9 0.00017 0.00016 0.00263
Mg10 -0.00170 -0.01437 0.00461
Mg11 -0.00006 -0.00005 0.00147
Mg12 -0.00042 -0.00010 -0.00192
Ti1 -0.03363 0.05091 0.00080
Ti2 -0.00043 -0.00038 0.00029
Ti3 -0.00028 -0.00009 -0.00067
Ti4 -0.00791 0.00453 -0.02249
Ti5 -0.06353 0.00185 -0.00250
Ti6 -0.00089 -0.00005 0.00016
Ti7 0.00139 0.00094 -0.00193
Ti8 0.00145 -0.01232 0.01239
Ti9 0.19783 -0.11555 -0.00163
Ti10 0.00012 -0.00010 0.00005
Ti11 -0.00110 0.00053 -0.00069
Ti12 0.01020 0.00499 0.01194

Ti9 moved by 0.01299 0.00750 0.00000; energy -58207.182569
H1 -0.00019 -0.00034 0.00043
H2 0.00322 0.00211 0.00249
H3 0.00039 0.00039 -0.00179
H4 0.00028 0.00034 -0.00072
H5 0.00021 0.00535 0.00063
H6 -0.00014 -0.00014 0.00273
H7 -0.00019 0.00131 -0.00108
H8 0.00038 -0.00056 -0.00063
H9 0.00021 0.00024 0.00079
H10 -0.00349 0.00258 0.00268
H11 0.00080 -0.00022 -0.00173
H12 -0.00037 -0.00023 -0.00071
H13 0.00474 -0.00264 0.00100
H14 -0.00009 0.00003 0.00005
H15 -0.00165 -0.00122 -0.00252
H16 -0.00017 0.00043 -0.00061
H17 -0.00058 0.00032 0.00037
H18 0.00019 -0.00314 -0.00004
H19 -0.00001 -0.00024 -0.00158
H20 0.00094 -0.00025 -0.00095
H21 -0.00408 -0.00242 0.00077
H22 -0.00015 -0.00001 0.00256
H23 0.00115 -0.00101 -0.00095
H24 0.00052 0.00023 -0.00103
N1 0.02083 -0.00030 0.00113
N2 -0.00004 0.00036 0.00007
N3 -0.00059 0.00038 0.00212
N4 0.02288 0.01411 0.00084
N5 0.00906 0.01692 0.00056
N6 0.00018 0.00026 0.00002
N7 0.00042 -0.00075 0.00250
N8 0.02896 0.01611 0.00454
N9 -0.00203 -0.00181 0.00440
N10 0.00041 -0.00051 -0.00012
N11 -0.00003 -0.00067 0.00257
N12 0.02329 0.01138 0.00124
Mg1 -0.00034 -0.00008 0.00067
Mg2 0.00204 -0.01514 0.00375
Mg3 -0.00005 0.00000 0.00027
Mg4 0.00013 0.00074 -0.00332
Mg5 -0.00019 0.00000 0.00065
Mg6 -0.01102 0.00898 0.00397
Mg7 -0.00001 -0.00006 0.00243
Mg8 0.00059 -0.00053 -0.00284
Mg9 0.00014 -0.00015 0.00276
Mg10 0.01428 0.00871 -0.01543
Mg11 -0.00024 0.00019 0.00026
Mg12 -0.00041 -0.00010 -0.00194
Ti1 0.06110 0.00483 -0.00156
Ti2 -0.00042 -0.00040 0.00037
Ti3 -0.00029 -0.00009 -0.00067
Ti4 -0.00236 -0.01041 0.01175
Ti5 0.03708 0.05267 -0.00276
Ti6 -0.00087 -0.00005 0.00018
Ti7 0.00138 0.00094 -0.00192
Ti8 0.00590 0.00445 -0.02432
Ti9 -0.20019 -0.11534 -0.00309
Ti10 0.00013 -0.00010 0.00001
Ti11 -0.00111 0.00053 -0.00068
Ti12 -0.01043 0.00400 0.01121

Ti9 moved by -0.01299 -0.00750 0.00000; energy -58207.182624
H1 -0.00019 -0.00035 0.00043
H2 -0.00359 -0.00209 0.00265
H3 0.00040 0.00038 -0.00159
H4 0.00023 0.00076 -0.00053
H5 -0.00057 -0.00458 0.00024
H6 -0.00017 -0.00013 0.00273
H7 0.00098 -0.00204 -0.00234
H8 0.00012 -0.00053 -0.00063
H9 0.00021 0.00024 0.00080
H10 0.00322 -0.00233 0.00279
H11 0.00077 -0.00021 -0.00170
H12 -0.00007 -0.00044 -0.00052
H13 -0.00423 0.00212 0.00061
H14 -0.00008 0.00004 0.00001
H15 0.00318 0.00162 -0.00085
H16 -0.00027 0.00022 -0.00062
H17 -0.00057 0.00033 0.00038
H18 -0.00036 0.00311 0.00010
H19 -0.00003 -0.00025 -0.00155
H20 0.00052 -0.00046 -0.00108
H21 0.00300 0.00181 -0.00002
H22 -0.00016 -0.00004 0.00257
H23 -0.00117 0.00148 -0.00223
H24 0.00096 0.00049 -0.00101
N1 -0.02087 0.00166 0.00404
N2 -0.00003 0.00037 0.00011
N3 -0.00060 0.00038 0.00212
N4 -0.02252 -0.01515 -0.00032
N5 -0.01022 -0.01769 0.00372
N6 0.00018 0.00026 0.00005
N7 0.00042 -0.00075 0.00249
N8 -0.02465 -0.01310 -0.00211
N9 0.00067 0.00203 -0.00066
N10 0.00040 -0.00051 -0.00009
N11 -0.00004 -0.00067 0.00257
N12 -0.02382 -0.01183 -0.00061
Mg1 -0.00023 0.00000 0.00052
Mg2 -0.00166 0.01386 -0.01040
Mg3 -0.00037 0.00011 0.00091
Mg4 0.00013 0.00075 -0.00330
Mg5 -0.00022 -0.00010 0.00051
Mg6 0.01243 -0.00790 -0.00964
Mg7 0.00016 0.00004 0.00293
Mg8 0.00060 -0.00054 -0.00282
Mg9 0.00000 0.00018 0.00258
Mg10 -0.01525 -0.00857 0.01128
Mg11 -0.00032 -0.00012 0.00096
Mg12 -0.00042 -0.00011 -0.00191
Ti1 -0.06269 -0.00302 0.00029
Ti2 -0.00042 -0.00039 0.00025
Ti3 -0.00028 -0.00009 -0.00068
Ti4 0.00148 0.01110 -0.01095
Ti5 -0.03333 -0.05629 -0.00104
Ti6 -0.00089 -0.00005 0.00017
Ti7 0.00139 0.00095 -0.00193
Ti8 -0.00797 -0.00452 0.02484
Ti9 0.19725 0.11392 -0.00108
Ti10 0.00012 -0.00012 0.00001
Ti11 -0.00110 0.00053 -0.00070
Ti12 0.01058 -0.00379 -0.01098

Ti9 moved by -0.00200 0.00000 0.01487; energy -58207.182533
H1 -0.00019 -0.00035 0.00037
H2 -0.00072 -0.00001 0.00067
H3 0.00039 0.00053 -0.00406
H4 0.00028 0.00037 -0.00300
H5 -0.00066 -0.00041 -0.00106
H6 -0.00016 -0.00014 0.00273
H7 0.00105 -0.00105 -0.00178
H8 0.00023 -0.00058 -0.00065
H9 0.00021 0.00024 0.00074
H10 0.00014 -0.00038 -0.00029
H11 0.00091 -0.00028 -0.00408
H12 -0.00004 -0.00019 -0.00301
H13 -0.00037 0.00040 -0.00074
H14 -0.00009 0.00004 0.00003
H15 0.00136 0.00071 -0.00191
H16 -0.00028 0.00034 -0.00063
H17 -0.00058 0.00033 0.00032
H18 0.00011 0.00040 -0.00350
H19 -0.00015 -0.00033 -0.00395
H20 0.00052 -0.00031 -0.00343
H21 -0.00002 -0.00033 0.00291
H22 -0.00016 -0.00002 0.00256
H23 -0.00033 0.00080 -0.00152
H24 0.00079 0.00037 -0.00099
N1 -0.00200 0.01842 0.05690
N2 -0.00003 0.00038 0.00000
N3 -0.00060 0.00039 0.00191
N4 -0.00288 -0.00864 0.04032
N5 0.01468 -0.00980 0.05653
N6 0.00019 0.00025 -0.00006
N7 0.00042 -0.00077 0.00229
N8 0.00539 0.00534 0.04010
N9 -0.01681 -0.00694 0.05676
N10 0.00039 -0.00052 0.00000
N11 -0.00003 -0.00067 0.00236
N12 -0.01114 0.00488 0.04061
Mg1 -0.00027 -0.00004 0.00556
Mg2 0.01061 -0.00556 0.01816
Mg3 -0.00022 -0.00020 0.00026
Mg4 0.00013 0.00074 -0.00336
Mg5 -0.00021 -0.00006 0.00549
Mg6 0.00257 0.01399 0.02016
Mg7 0.00008 0.00002 0.00250
Mg8 0.00059 -0.00053 -0.00288
Mg9 0.00007 0.00004 0.00893
Mg10 -0.01356 -0.00852 0.02279
Mg11 -0.00046 0.00015 0.00039
Mg12 -0.00041 -0.00011 -0.00198
Ti1 -0.00863 0.00456 -0.09059
Ti2 -0.00042 -0.00048 0.00073
Ti3 -0.00028 -0.00009 -0.00076
Ti4 0.01132 -0.00487 0.02532
Ti5 -0.00593 -0.00629 -0.09467
Ti6 -0.00097 -0.00001 0.00060
Ti7 0.00139 0.00095 -0.00197
Ti8 -0.01505 -0.00955 0.02990
Ti9 0.02894 -0.00110 -0.24578
Ti10 0.00020 -0.00006 0.00045
Ti11 -0.00111 0.00053 -0.00077
Ti12 0.00180 0.01400 0.02783

Ti9 moved by 0.00200 0.00000 -0.01487; energy -58207.182391
H1 -0.00019 -0.00034 0.00048
H2 0.00043 0.00006 0.00437
H3 0.00040 0.00023 0.00072
H4 0.00021 0.00074 0.00181
H5 0.00029 0.00108 0.00185
H6 -0.00016 -0.00013 0.00276
H7 -0.00024 0.00025 -0.00158
H8 0.00028 -0.00052 -0.00057
H9 0.00021 0.00024 0.00084
H10 -0.00047 0.00068 0.00584
H11 0.00065 -0.00015 0.00071
H12 -0.00041 -0.00049 0.00183
H13 0.00079 -0.00086 0.00226
H14 -0.00009 0.00003 0.00007
H15 0.00015 -0.00031 -0.00148
H16 -0.00017 0.00032 -0.00057
H17 -0.00057 0.00032 0.00043
H18 -0.00029 -0.00048 0.00367
H19 0.00011 -0.00016 0.00086
H20 0.00097 -0.00039 0.00145
H21 -0.00114 -0.00033 -0.00208
H22 -0.00015 -0.00002 0.00259
H23 0.00027 -0.00027 -0.00158
H24 0.00068 0.00035 -0.00102
N1 0.00190 -0.01641 -0.05255
N2 -0.00004 0.00036 0.00016
N3 -0.00059 0.00037 0.00239
N4 0.00312 0.00685 -0.03932
N5 -0.01496 0.00845 -0.05351
N6 0.00017 0.00026 0.00011
N7 0.00042 -0.00074 0.00277
N8 -0.00411 -0.00400 -0.03976
N9 0.01737 0.00832 -0.05222
N10 0.00042 -0.00050 -0.00023
N11 -0.00004 -0.00067 0.00285
N12 0.00925 -0.00464 -0.03902
Mg1 -0.00029 -0.00004 -0.00448
Mg2 -0.01063 0.00419 -0.02521
Mg3 -0.00019 0.00030 0.00085
Mg4 0.00013 0.00074 -0.00333
Mg5 -0.00020 -0.00004 -0.00447
Mg6 -0.00148 -0.01336 -0.02637
Mg7 0.00007 -0.00004 0.00277
Mg8 0.00060 -0.00054 -0.00285
Mg9 0.00007 -0.00001 -0.00377
Mg10 0.01322 0.00907 -0.02732
Mg11 -0.00010 -0.00007 0.00076
Mg12 -0.00042 -0.00011 -0.00194
Ti1 0.00815 -0.00461 0.08951
Ti2 -0.00041 -0.00030 -0.00008
Ti3 -0.00029 -0.00008 -0.00062
Ti4 -0.01181 0.00549 -0.02381
Ti5 0.00892 0.00466 0.09120
Ti6 -0.00080 -0.00009 -0.00022
Ti7 0.00138 0.00094 -0.00190
Ti8 0.01282 0.00933 -0.02841
Ti9 -0.03060 -0.00004 0.24187
Ti10 0.00003 -0.00016 -0.00039
Ti11 -0.00111 0.00053 -0.00064
Ti12 -0.00150 -0.01326 -0.02674

Ti10 moved by 0.01299 -0.00750 0.00000; energy -58207.182310
H1 0.03448 -0.01948 0.01348
H2 0.00005 -0.00009 0.00251
H3 0.00436 0.00303 -0.00181
H4 0.00143 -0.00010 0.00062
H5 -0.00018 0.00034 0.00043
H6 -0.00004 -0.00021 0.00264
H7 0.00039 -0.00038 -0.00173
H8 0.00026 -0.00055 -0.00067
H9 0.02088 0.00845 -0.00748
H10 -0.00028 0.00003 0.00271
H11 0.00122 -0.00475 -0.00162
H12 0.00055 -0.00022 -0.00135
H13 0.00021 -0.00024 0.00079
H14 0.00000 -0.00004 0.00006
H15 0.00078 0.00022 -0.00174
H16 -0.00022 0.00033 -0.00064
H17 0.00278 -0.01853 -0.00574
H18 -0.00001 0.00016 0.00000
H19 0.01570 -0.01005 0.00071
H20 0.00117 -0.00133 -0.00168
H21 -0.00057 -0.00033 0.00037
H22 -0.00004 -0.00008 0.00255
H23 -0.00002 0.00025 -0.00160
H24 0.00074 0.00036 -0.00104
N1 -0.00005 0.00066 0.00252
N2 0.03077 -0.01584 0.01639
N3 -0.00124 -0.00435 0.00211
N4 0.00018 -0.00026 0.00001
N5 -0.00058 -0.00039 0.00207
N6 0.01669 -0.01564 -0.00891
N7 0.00450 0.00098 0.00236
N8 0.00040 0.00051 -0.00013
N9 0.00042 0.00077 0.00245
N10 0.02610 -0.00522 -0.01272
N11 0.00443 -0.00327 0.00223
N12 -0.00004 -0.00036 0.00007
Mg1 0.00280 -0.00161 -0.00176
Mg2 0.00014 -0.00075 -0.00343
Mg3 -0.00020 0.00005 0.00064
Mg4 0.00001 0.00075 -0.00275
Mg5 0.00024 -0.00199 0.00172
Mg6 0.00059 0.00053 -0.00267
Mg7 0.00007 -0.00001 0.00270
Mg8 0.00031 -0.00039 -0.00303
Mg9 0.00026 -0.00150 0.00138
Mg10 -0.00041 0.00011 -0.00178
Mg11 -0.00028 0.00004 0.00063
Mg12 -0.00062 0.00015 -0.00211
Ti1 -0.00028 0.00008 -0.00064
Ti2 0.03783 -0.01889 0.00189
Ti3 0.00776 -0.00410 -0.01447
Ti4 -0.00042 0.00040 0.00033
Ti5 0.00139 -0.00095 -0.00189
Ti6 0.03332 -0.02443 -0.00015
Ti7 -0.00048 0.01238 0.00566
Ti8 -0.00089 0.00004 0.00019
Ti9 -0.00111 -0.00053 -0.00066
Ti10 -0.23377 0.12969 0.00567
Ti11 -0.01155 -0.00353 0.00602
Ti12 0.00012 0.00011 0.00003

Ti10 moved by -0.01299 0.00750 0.00000; energy -58207.182285
H1 -0.03197 0.01701 -0.01127
H2 -0.00035 0.00013 0.00266
H3 -0.00359 -0.00233 -0.00158
H4 -0.00084 0.00114 -0.00184
H5 -0.00019 0.00034 0.00043
H6 -0.00027 -0.00007 0.00283
H7 0.00039 -0.00038 -0.00168
H8 0.00024 -0.00055 -0.00060
H9 -0.02058 -0.00844 0.00941
H10 -0.00003 0.00025 0.00280
H11 0.00033 0.00439 -0.00181
H12 -0.00104 -0.00049 0.00014
H13 0.00021 -0.00024 0.00079
H14 -0.00018 0.00011 0.00000
H15 0.00078 0.00021 -0.00170
H16 -0.00022 0.00034 -0.00060
H17 -0.00370 0.01961 0.00682
H18 -0.00016 -0.00023 0.00012
H19 -0.01577 0.00958 -0.00362
H20 0.00031 0.00068 -0.00034
H21 -0.00057 -0.00032 0.00037
H22 -0.00028 0.00004 0.00258
H23 -0.00002 0.00025 -0.00156
H24 0.00073 0.00035 -0.00101
N1 -0.00002 0.00068 0.00270
N2 -0.03385 0.01826 -0.01844
N3 -0.00009 0.00500 0.00223
N4 0.00018 -0.00026 0.00004
N5 -0.00061 -0.00037 0.00225
N6 -0.01665 0.01604 0.00892
N7 -0.00366 -0.00227 0.00272
N8 0.00040 0.00051 -0.00010
N9 0.00042 0.00073 0.00262
N10 -0.02533 0.00459 0.01251
N11 -0.00476 0.00206 0.00286
N12 -0.00003 -0.00037 0.00009
Mg1 -0.00339 0.00155 0.00322
Mg2 0.00012 -0.00073 -0.00327
Mg3 -0.00021 0.00005 0.00053
Mg4 0.00027 0.00073 -0.00388
Mg5 -0.00064 0.00198 -0.00040
Mg6 0.00060 0.00053 -0.00307
Mg7 0.00006 -0.00002 0.00264
Mg8 0.00089 -0.00066 -0.00262
Mg9 -0.00020 0.00147 0.00399
Mg10 -0.00042 0.00011 -0.00216
Mg11 -0.00028 0.00004 0.00057
Mg12 -0.00021 -0.00037 -0.00174
Ti1 -0.00029 0.00009 -0.00073
Ti2 -0.03893 0.01824 -0.00139
Ti3 -0.00793 0.00368 0.01285
Ti4 -0.00042 0.00039 0.00034
Ti5 0.00138 -0.00094 -0.00200
Ti6 -0.03525 0.02442 0.00033
Ti7 0.00362 -0.01059 -0.00997
Ti8 -0.00088 0.00005 0.00020
Ti9 -0.00111 -0.00053 -0.00075
Ti10 0.23434 -0.13002 -0.00484
Ti11 0.00955 0.00441 -0.00780
Ti12 0.00012 0.00011 0.00004

Ti10 moved by 0.01299 0.00750 0.00000; energy -58207.182257
H1 0.01817 -0.00646 0.00666
H2 -0.00011 -0.00014 0.00246
H3 0.00062 0.00573 -0.00171
H4 0.00076 0.00078 -0.00005
H5 -0.00018 0.00034 0.00043
H6 -0.00004 -0.00007 0.00262
H7 0.00039 -0.00038 -0.00173
H8 0.00026 -0.00055 -0.00068
H9 0.03704 0.02150 -0.01530
H10 -0.00028 0.00025 0.00262
H11 0.00553 -0.00270 -0.00172
H12 0.00104 0.00040 -0.00208
H13 0.00021 -0.00024 0.00080
H14 -0.00002 0.00007 0.00009
H15 0.00079 0.00022 -0.00175
H16 -0.00022 0.00034 -0.00067
H17 0.00331 0.01930 0.00661
H18 0.00019 0.00012 -0.00007
H19 0.01509 0.00848 0.00289
H20 0.00119 -0.00004 -0.00044
H21 -0.00057 -0.00032 0.00037
H22 -0.00004 0.00005 0.00246
H23 -0.00002 0.00025 -0.00161
H24 0.00074 0.00036 -0.00105
N1 -0.00004 0.00065 0.00242
N2 0.02686 0.00588 0.00854
N3 0.00226 -0.00149 0.00192
N4 0.00018 -0.00026 0.00002
N5 -0.00058 -0.00037 0.00196
N6 0.01841 0.02078 0.00847
N7 0.00023 0.00266 0.00229
N8 0.00041 0.00051 -0.00011
N9 0.00040 0.00076 0.00234
N10 0.03626 0.02019 -0.02653
N11 0.00466 0.00204 0.00190
N12 -0.00004 -0.00036 0.00007
Mg1 0.00135 -0.00027 -0.00073
Mg2 0.00014 -0.00075 -0.00323
Mg3 -0.00020 0.00005 0.00068
Mg4 -0.00003 0.00043 -0.00294
Mg5 0.00041 0.00148 -0.00075
Mg6 0.00060 0.00053 -0.00246
Mg7 0.00008 -0.00001 0.00274
Mg8 0.00025 -0.00051 -0.00246
Mg9 -0.00090 -0.00055 0.00011
Mg10 -0.00042 0.00012 -0.00184
Mg11 -0.00028 0.00005 0.00070
Mg12 -0.00051 -0.00016 -0.00229
Ti1 -0.00028 0.00008 -0.00059
Ti2 0.03409 0.02307 0.00154
Ti3 -0.00128 -0.01122 -0.00764
Ti4 -0.00042 0.00040 0.00029
Ti5 0.00139 -0.00094 -0.00184
Ti6 0.03669 0.01811 0.00140
Ti7 0.00812 0.00484 0.01352
Ti8 -0.00089 0.00005 0.00015
Ti9 -0.00111 -0.00052 -0.00061
Ti10 -0.23849 -0.13786 0.01127
Ti11 -0.01125 0.00524 -0.00766
Ti12 0.00012 0.00010 -0.00001

Ti10 moved by -0.01299 -0.00750 0.00000; energy -58207.182219
H1 -0.01843 0.00531 -0.00550
H2 -0.00019 0.00019 0.00270
H3 0.00014 -0.00496 -0.00167
H4 -0.00021 0.00028 -0.00118
H5 -0.00019 0.00034 0.00043
H6 -0.00027 -0.00020 0.00284
H7 0.00040 -0.00038 -0.00166
H8 0.00025 -0.00055 -0.00058
H9 -0.03986 -0.02290 0.01851
H10 -0.00003 0.00002 0.00287
H11 -0.00397 0.00223 -0.00169
H12 -0.00157 -0.00111 0.00089
H13 0.00021 -0.00024 0.00079
H14 -0.00015 0.00000 -0.00003
H15 0.00078 0.00021 -0.00168
H16 -0.00022 0.00033 -0.00057
H17 -0.00480 -0.01831 -0.00556
H18 -0.00037 -0.00020 0.00017
H19 -0.01514 -0.00898 -0.00583
H20 0.00027 -0.00062 -0.00158
H21 -0.00057 -0.00033 0.00037
H22 -0.00027 -0.00009 0.00267
H23 -0.00002 0.00025 -0.00154
H24 0.00072 0.00035 -0.00099
N1 -0.00003 0.00069 0.00279
N2 -0.02693 -0.00476 -0.00846
N3 -0.00348 0.00242 0.00240
N4 0.00019 -0.00026 0.00004
N5 -0.00061 -0.00039 0.00235
N6 -0.01771 -0.02045 -0.00851
N7 0.00075 -0.00427 0.00277
N8 0.00039 0.00051 -0.00011
N9 0.00044 0.00074 0.00271
N10 -0.03244 -0.01947 0.02391
N11 -0.00451 -0.00326 0.00317
N12 -0.00003 -0.00037 0.00010
Mg1 -0.00184 0.00015 0.00209
Mg2 0.00012 -0.00073 -0.00347
Mg3 -0.00021 0.00005 0.00049
Mg4 0.00029 0.00105 -0.00368
Mg5 -0.00082 -0.00150 0.00207
Mg6 0.00060 0.00053 -0.00328
Mg7 0.00006 -0.00002 0.00261
Mg8 0.00094 -0.00055 -0.00319
Mg9 0.00098 0.00054 0.00529
Mg10 -0.00041 0.00009 -0.00208
Mg11 -0.00028 0.00004 0.00051
Mg12 -0.00034 -0.00006 -0.00157
Ti1 -0.00029 0.00009 -0.00079
Ti2 -0.03464 -0.02362 -0.00119
Ti3 0.00046 0.01087 0.00589
Ti4 -0.00041 0.00039 0.00037
Ti5 0.00139 -0.00095 -0.00204
Ti6 -0.03811 -0.01807 -0.00132
Ti7 -0.00562 -0.00310 -0.01768
Ti8 -0.00088 0.00005 0.00023
Ti9 -0.00111 -0.00054 -0.00081
Ti10 0.23878 0.13770 -0.00999
Ti11 0.00875 -0.00430 0.00587
Ti12 0.00012 0.00011 0.00007

Ti10 moved by -0.00200 0.00000 0.01487; energy -58207.182035
H1 -0.00171 0.00052 0.01146
H2 -0.00032 0.00012 0.00218
H3 -0.00009 0.00010 0.00046
H4 -0.00233 0.00247 -0.00099
H5 -0.00019 0.00034 0.00046
H6 -0.00006 -0.00021 0.00362
H7 0.00039 -0.00032 -0.00075
H8 0.00025 -0.00062 0.00028
H9 -0.01166 -0.00635 0.01854
H10 -0.00014 -0.00003 0.00234
H11 0.00058 0.00003 0.00043
H12 0.00178 0.00085 -0.00061
H13 0.00021 -0.00024 0.00082
H14 -0.00023 -0.00003 0.00117
H15 0.00073 0.00018 -0.00077
H16 -0.00028 0.00037 0.00029
H17 -0.00078 0.00313 0.01289
H18 0.00003 0.00002 -0.00041
H19 -0.00159 0.00031 0.04716
H20 0.00108 -0.00337 -0.00123
H21 -0.00058 -0.00033 0.00040
H22 -0.00018 0.00011 0.00345
H23 0.00003 0.00021 -0.00063
H24 0.00079 0.00039 -0.00012
N1 -0.00003 0.00068 0.00206
N2 0.01138 -0.00718 0.02855
N3 -0.00115 0.00065 0.00565
N4 0.00018 -0.00026 -0.00001
N5 -0.00060 -0.00038 0.00152
N6 -0.00183 0.01769 0.03033
N7 -0.00026 -0.00135 0.00603
N8 0.00041 0.00050 -0.00021
N9 0.00042 0.00075 0.00198
N10 -0.02205 -0.01195 0.03536
N11 -0.00139 -0.00105 0.00456
N12 -0.00003 -0.00036 0.00004
Mg1 -0.00999 0.00483 0.00686
Mg2 0.00015 -0.00076 -0.00254
Mg3 -0.00021 0.00005 -0.00140
Mg4 0.00074 0.00035 -0.00576
Mg5 -0.00087 -0.01046 0.00655
Mg6 0.00058 0.00052 -0.00213
Mg7 0.00006 -0.00002 0.00016
Mg8 0.00057 0.00017 -0.00522
Mg9 0.00510 0.00305 0.00329
Mg10 -0.00042 0.00013 -0.00118
Mg11 -0.00028 0.00004 -0.00139
Mg12 -0.00087 -0.00040 -0.00420
Ti1 -0.00029 0.00004 -0.00031
Ti2 -0.00468 -0.00138 0.00745
Ti3 -0.02043 0.01188 0.02750
Ti4 -0.00041 0.00037 0.00001
Ti5 0.00141 -0.00092 -0.00153
Ti6 -0.00629 0.00189 0.00746
Ti7 0.02190 0.01183 0.02105
Ti8 -0.00086 0.00005 -0.00012
Ti9 -0.00113 -0.00051 -0.00033
Ti10 0.04534 0.00571 -0.29648
Ti11 0.00002 -0.02199 0.02599
Ti12 0.00009 0.00012 -0.00028

Ti10 moved by 0.00200 0.00000 -0.01487; energy -58207.182101
H1 0.00135 -0.00125 -0.01039
H2 0.00002 -0.00008 0.00303
H3 0.00084 0.00066 -0.00398
H4 0.00294 -0.00144 -0.00018
H5 -0.00019 0.00034 0.00040
H6 -0.00023 -0.00007 0.00182
H7 0.00040 -0.00044 -0.00267
H8 0.00025 -0.00048 -0.00154
H9 0.01123 0.00632 -0.01651
H10 -0.00017 0.00031 0.00320
H11 0.00095 -0.00047 -0.00398
H12 -0.00235 -0.00159 -0.00053
H13 0.00021 -0.00024 0.00076
H14 0.00003 0.00010 -0.00113
H15 0.00084 0.00025 -0.00268
H16 -0.00016 0.00029 -0.00153
H17 -0.00040 -0.00209 -0.01184
H18 -0.00021 -0.00010 0.00057
H19 0.00175 -0.00066 -0.04462
H20 0.00038 0.00280 -0.00071
H21 -0.00057 -0.00032 0.00034
H22 -0.00013 -0.00013 0.00166
H23 -0.00008 0.00028 -0.00254
H24 0.00068 0.00032 -0.00193
N1 -0.00004 0.00067 0.00322
N2 -0.01211 0.00824 -0.02873
N3 -0.00004 0.00010 -0.00112
N4 0.00019 -0.00025 0.00007
N5 -0.00059 -0.00038 0.00285
N6 0.00212 -0.01840 -0.03097
N7 0.00111 -0.00016 -0.00076
N8 0.00039 0.00052 -0.00001
N9 0.00042 0.00076 0.00315
N10 0.02455 0.01192 -0.03669
N11 0.00131 -0.00031 0.00007
N12 -0.00003 -0.00038 0.00013
Mg1 0.00932 -0.00484 -0.00514
Mg2 0.00011 -0.00073 -0.00425
Mg3 -0.00020 0.00005 0.00260
Mg4 -0.00044 0.00111 -0.00081
Mg5 0.00046 0.01026 -0.00491
Mg6 0.00061 0.00054 -0.00370
Mg7 0.00008 -0.00001 0.00523
Mg8 0.00062 -0.00119 -0.00039
Mg9 -0.00510 -0.00309 0.00205
Mg10 -0.00041 0.00008 -0.00285
Mg11 -0.00028 0.00004 0.00262
Mg12 -0.00001 0.00015 0.00040
Ti1 -0.00028 0.00013 -0.00111
Ti2 0.00393 0.00071 -0.00637
Ti3 0.02040 -0.01240 -0.03008
Ti4 -0.00042 0.00042 0.00066
Ti5 0.00137 -0.00097 -0.00239
Ti6 0.00462 -0.00197 -0.00666
Ti7 -0.01941 -0.01007 -0.02577
Ti8 -0.00091 0.00003 0.00052
Ti9 -0.00109 -0.00056 -0.00113
Ti10 -0.04544 -0.00603 0.29308
Ti11 -0.00230 0.02358 -0.02845
Ti12 0.00014 0.00009 0.00036
```

The force constants are Φ(iα, jβ) = −ΔF(jβ)/Δu(iα), with the forces at rest taken off. In the first cell the force on H1 changes by -0.08727 eV/Å along its shift, so its spring that way is 0.08727/0.015 = 5.818 eV/Å² from this one sense. The two senses are averaged, and symmetry supplies the other atoms.

An exact Φ is symmetric, and each row sums to zero over the atoms, since moving the whole crystal costs nothing. The raw one is asymmetric by 0.00041 eV/Å² in root mean square and 0.0083 at most, and its sums miss zero by up to 0.005. Both faults were taken out. That repair, weighted by the masses and applied to a mode's eigenvector, measures the mode's noise, which is taken as no less than the root-mean-square asymmetry divided by the mode's mean mass, weighted by the squared displacements. For the lowest mode its size is 0.000321 eV/Å²/amu, which is worth 521.47 × √0.000321 = 9.3 cm⁻¹. A mode whose frequency is under its own noise can't be told from zero.

Each site's own block of Φ gives the springs that hold it when all other atoms stand still, and the frequencies at which it would rattle alone:

| Site | Atoms | Principal springs (eV/Å²) | Lone frequencies (cm⁻¹) |
| --- | --- | --- | --- |
| H1 | 2 | 4.04 5.76 6.56 | 1044 1247 1330 |
| H2 | 2 | 3.67 3.69 3.87 | 995 997 1022 |
| H3 | 2 | 3.74 4.93 6.85 | 1005 1153 1359 |
| H4 | 2 | 3.42 4.70 5.55 | 961 1126 1224 |
| H6 | 2 | 3.67 3.68 3.87 | 995 997 1022 |
| H9 | 2 | 4.03 5.79 6.59 | 1042 1250 1333 |
| H11 | 2 | 3.74 4.93 6.85 | 1005 1153 1359 |
| H12 | 2 | 3.42 4.69 5.55 | 961 1125 1224 |
| H14 | 2 | 2.98 2.99 3.97 | 896 898 1034 |
| H17 | 2 | 4.04 5.77 6.56 | 1043 1247 1330 |
| H19 | 2 | 3.74 4.93 6.85 | 1004 1154 1359 |
| H20 | 2 | 3.42 4.69 5.55 | 961 1125 1224 |
| N1 | 2 | 13.57 13.89 16.05 | 513 519 558 |
| N2 | 2 | 15.98 16.14 17.41 | 557 560 581 |
| N3 | 2 | 13.56 13.83 16.12 | 513 518 559 |
| N4 | 2 | 15.98 16.14 17.41 | 557 560 581 |
| N7 | 2 | 13.56 13.83 16.12 | 513 518 559 |
| N8 | 2 | 16.35 16.52 17.45 | 563 566 582 |
| Mg1 | 2 | 4.23 9.30 9.31 | 217 323 323 |
| Mg2 | 2 | 8.31 9.06 9.46 | 305 318 325 |
| Mg3 | 2 | 4.23 9.30 9.31 | 217 323 323 |
| Mg6 | 2 | 8.31 9.06 9.46 | 305 318 325 |
| Mg7 | 2 | 2.29 8.72 8.72 | 160 312 312 |
| Mg10 | 2 | 8.30 9.02 9.43 | 305 318 325 |
| Ti1 | 2 | 15.29 15.31 16.41 | 295 295 305 |
| Ti2 | 2 | 17.72 18.11 19.96 | 317 321 337 |
| Ti5 | 2 | 15.29 15.33 15.91 | 295 295 301 |
| Ti6 | 2 | 17.72 18.10 19.97 | 317 321 337 |
| Ti9 | 2 | 15.29 15.31 16.41 | 295 295 305 |
| Ti10 | 2 | 17.67 18.07 20.04 | 317 320 337 |

### The modes

Dividing Φ by the square roots of the two masses gives the dynamical matrix, whose eigenvalues are the squared frequencies. Three are the crystal's rigid translations, which leaves 177 optical modes. The matrix was first split by the point group's representations, so that each mode has a label however close two frequencies lie. By symmetry the optical modes are 88A′ + 89A″, allowed in both Raman and infrared spectra.

For the highest mode the eigenvalue is 7.6542 eV/Å²/amu, and 521.47 × √7.6542 = 1442.7 cm⁻¹. These are transverse frequencies, without the field of a long polar wave. The number of atoms that take part is the inverse of the sum of the squares of their shares of the kinetic energy.

| Mode | cm⁻¹ | THz | Symmetry | Allowed in | Atoms taking part | Kinetic energy and motion |
| --- | --- | --- | --- | --- | --- | --- |
| 1 | 42.5 | 1.28 | A″ | Raman and infrared | 28.9 | Ti 54%, Mg 29%, N 15% |
| 2 | 46.3 | 1.39 | A′ | Raman and infrared | 26.5 | Ti 62%, Mg 19%, N 17% |
| 3 | 46.3 | 1.39 | A″ | Raman and infrared | 26.5 | Ti 62%, Mg 19%, N 17% |
| 4 | 97.6 | 2.93 | A′ | Raman and infrared | 3.1 | Mg 98% |
| 5 | 102.9 | 3.09 | A″ | Raman and infrared | 2.6 | Mg 93% |
| 6 | 118.5 | 3.55 | A′ | Raman and infrared | 13.0 | Mg 80% |
| 7 | 118.5 | 3.55 | A″ | Raman and infrared | 13.0 | Mg 80% |
| 8 | 123.7 | 3.71 | A″ | Raman and infrared | 4.3 | Mg 97% |
| 9 | 123.7 | 3.71 | A′ | Raman and infrared | 4.3 | Mg 97% |
| 10 | 134.4 | 4.03 | A″ | Raman and infrared | 12.2 | Mg 75%, Ti 18% |
| 11 | 134.4 | 4.03 | A′ | Raman and infrared | 12.2 | Mg 75%, Ti 18% |
| 12 | 171.7 | 5.15 | A″ | Raman and infrared | 8.4 | Mg 86% |
| 13 | 182.5 | 5.47 | A′ | Raman and infrared | 16.1 | Mg 59%, Ti 33% |
| 14 | 182.6 | 5.47 | A″ | Raman and infrared | 16.1 | Mg 59%, Ti 33% |
| 15 | 188.1 | 5.64 | A′ | Raman and infrared | 8.3 | Mg 84% |
| 16 | 189.7 | 5.69 | A″ | Raman and infrared | 18.3 | Mg 67%, Ti 26% |
| 17 | 189.7 | 5.69 | A′ | Raman and infrared | 18.3 | Mg 67%, Ti 26% |
| 18 | 215.7 | 6.47 | A″ | Raman and infrared | 16.3 | Ti 83%, Mg 16% |
| 19 | 215.7 | 6.47 | A′ | Raman and infrared | 16.4 | Ti 83%, Mg 16% |
| 20 | 217.6 | 6.52 | A′ | Raman and infrared | 17.8 | Ti 78%, Mg 21% |
| 21 | 217.6 | 6.52 | A″ | Raman and infrared | 17.9 | Ti 77%, Mg 22% |
| 22 | 218.5 | 6.55 | A′ | Raman and infrared | 4.9 | Ti 94% |
| 23 | 218.5 | 6.55 | A″ | Raman and infrared | 4.9 | Ti 94% |
| 24 | 224.4 | 6.73 | A′ | Raman and infrared | 4.7 | Ti 95% |
| 25 | 224.4 | 6.73 | A″ | Raman and infrared | 4.7 | Ti 95% |
| 26 | 239.4 | 7.18 | A″ | Raman and infrared | 7.7 | Mg 68%, Ti 30% |
| 27 | 239.4 | 7.18 | A′ | Raman and infrared | 7.7 | Mg 68%, Ti 30% |
| 28 | 239.9 | 7.19 | A′ | Raman and infrared | 7.3 | Mg 70%, Ti 28% |
| 29 | 239.9 | 7.19 | A″ | Raman and infrared | 7.4 | Mg 70%, Ti 28% |
| 30 | 275.9 | 8.27 | A′ | Raman and infrared | 15.0 | Ti 51%, Mg 43% |
| 31 | 289.2 | 8.67 | A′ | Raman and infrared | 13.2 | Ti 75%, Mg 24% |
| 32 | 289.3 | 8.67 | A′ | Raman and infrared | 13.3 | Ti 75%, Mg 24% |
| 33 | 289.6 | 8.68 | A″ | Raman and infrared | 13.5 | Ti 76%, Mg 23% |
| 34 | 289.6 | 8.68 | A″ | Raman and infrared | 13.1 | Ti 76%, Mg 23% |
| 35 | 292.8 | 8.78 | A″ | Raman and infrared | 16.3 | Ti 53%, Mg 40% |
| 36 | 301.8 | 9.05 | A′ | Raman and infrared | 15.9 | Ti 75%, Mg 24% |
| 37 | 301.8 | 9.05 | A″ | Raman and infrared | 15.9 | Ti 75%, Mg 24% |
| 38 | 303.4 | 9.09 | A′ | Raman and infrared | 16.5 | Ti 76%, Mg 23% |
| 39 | 303.7 | 9.11 | A″ | Raman and infrared | 17.2 | Ti 74%, Mg 25% |
| 40 | 315.9 | 9.47 | A″ | Raman and infrared | 13.4 | Mg 80%, Ti 19% |
| 41 | 316.0 | 9.47 | A″ | Raman and infrared | 13.5 | Mg 80%, Ti 19% |
| 42 | 316.8 | 9.50 | A′ | Raman and infrared | 13.2 | Mg 81%, Ti 18% |
| 43 | 316.8 | 9.50 | A′ | Raman and infrared | 13.3 | Mg 81%, Ti 18% |
| 44 | 323.4 | 9.69 | A′ | Raman and infrared | 11.4 | Ti 80%, Mg 18% |
| 45 | 323.5 | 9.70 | A″ | Raman and infrared | 11.5 | Ti 80%, Mg 17% |
| 46 | 323.5 | 9.70 | A′ | Raman and infrared | 11.6 | Ti 80%, Mg 17% |
| 47 | 323.7 | 9.70 | A″ | Raman and infrared | 11.5 | Ti 77%, Mg 20% |
| 48 | 326.2 | 9.78 | A′ | Raman and infrared | 12.6 | Ti 58%, Mg 41% |
| 49 | 326.2 | 9.78 | A″ | Raman and infrared | 12.7 | Ti 56%, Mg 42% |
| 50 | 326.3 | 9.78 | A″ | Raman and infrared | 12.4 | Ti 58%, Mg 41% |
| 51 | 326.4 | 9.79 | A′ | Raman and infrared | 12.5 | Ti 58%, Mg 40% |
| 52 | 329.3 | 9.87 | A′ | Raman and infrared | 15.9 | Ti 55%, Mg 43% |
| 53 | 329.4 | 9.88 | A′ | Raman and infrared | 15.6 | Ti 57%, Mg 42% |
| 54 | 329.5 | 9.88 | A″ | Raman and infrared | 15.4 | Ti 56%, Mg 43% |
| 55 | 329.6 | 9.88 | A″ | Raman and infrared | 15.0 | Ti 58%, Mg 41% |
| 56 | 345.2 | 10.35 | A′ | Raman and infrared | 10.0 | Mg 67%, Ti 31% |
| 57 | 345.3 | 10.35 | A′ | Raman and infrared | 9.9 | Mg 67%, Ti 32% |
| 58 | 345.5 | 10.36 | A″ | Raman and infrared | 10.0 | Mg 68%, Ti 31% |
| 59 | 345.6 | 10.36 | A″ | Raman and infrared | 10.0 | Mg 67%, Ti 32% |
| 60 | 356.3 | 10.68 | A′ | Raman and infrared | 7.1 | Mg 92% |
| 61 | 356.4 | 10.68 | A″ | Raman and infrared | 7.1 | Mg 92% |
| 62 | 367.4 | 11.02 | A′ | Raman and infrared | 6.7 | Mg 95% |
| 63 | 367.4 | 11.02 | A″ | Raman and infrared | 6.7 | Mg 94% |
| 64 | 391.8 | 11.75 | A′ | Raman and infrared | 13.5 | Ti 65%, Mg 34% |
| 65 | 391.9 | 11.75 | A″ | Raman and infrared | 13.5 | Ti 65%, Mg 34% |
| 66 | 391.9 | 11.75 | A′ | Raman and infrared | 13.4 | Ti 65%, Mg 34% |
| 67 | 392.0 | 11.75 | A″ | Raman and infrared | 13.5 | Ti 65%, Mg 34% |
| 68 | 413.2 | 12.39 | A″ | Raman and infrared | 17.6 | Ti 58%, Mg 37% |
| 69 | 415.7 | 12.46 | A′ | Raman and infrared | 18.0 | Ti 59%, Mg 37% |
| 70 | 429.2 | 12.87 | A′ | Raman and infrared | 9.0 | N 83% |
| 71 | 429.2 | 12.87 | A″ | Raman and infrared | 9.0 | N 83% |
| 72 | 429.4 | 12.87 | A″ | Raman and infrared | 9.0 | N 83% |
| 73 | 429.4 | 12.87 | A′ | Raman and infrared | 9.0 | N 83% |
| 74 | 498.8 | 14.95 | A′ | Raman and infrared | 4.5 | N 97% |
| 75 | 498.9 | 14.96 | A″ | Raman and infrared | 4.5 | N 97% |
| 76 | 499.2 | 14.97 | A′ | Raman and infrared | 4.6 | N 97% |
| 77 | 499.3 | 14.97 | A″ | Raman and infrared | 4.6 | N 97% |
| 78 | 517.8 | 15.52 | A′ | Raman and infrared | 11.6 | N 99% |
| 79 | 517.8 | 15.52 | A″ | Raman and infrared | 11.6 | N 99% |
| 80 | 524.9 | 15.74 | A′ | Raman and infrared | 12.1 | N 98% |
| 81 | 524.9 | 15.74 | A″ | Raman and infrared | 12.1 | N 98% |
| 82 | 554.8 | 16.63 | A′ | Raman and infrared | 8.7 | N 91% |
| 83 | 554.8 | 16.63 | A″ | Raman and infrared | 8.6 | N 91% |
| 84 | 555.6 | 16.66 | A″ | Raman and infrared | 8.7 | N 91% |
| 85 | 555.6 | 16.66 | A′ | Raman and infrared | 8.7 | N 91% |
| 86 | 556.9 | 16.69 | A″ | Raman and infrared | 10.1 | N 97% |
| 87 | 556.9 | 16.69 | A′ | Raman and infrared | 10.1 | N 97% |
| 88 | 559.1 | 16.76 | A′ | Raman and infrared | 9.2 | N 97% |
| 89 | 559.3 | 16.77 | A″ | Raman and infrared | 9.1 | N 97% |
| 90 | 577.4 | 17.31 | A″ | Raman and infrared | 6.4 | N 97% |
| 91 | 577.5 | 17.31 | A′ | Raman and infrared | 6.4 | N 97% |
| 92 | 578.2 | 17.33 | A″ | Raman and infrared | 6.2 | N 97% |
| 93 | 578.2 | 17.33 | A′ | Raman and infrared | 6.2 | N 97% |
| 94 | 582.5 | 17.46 | A′ | Raman and infrared | 6.4 | N 97% |
| 95 | 582.6 | 17.47 | A″ | Raman and infrared | 6.2 | N 97% |
| 96 | 582.7 | 17.47 | A″ | Raman and infrared | 6.8 | N 98% |
| 97 | 582.7 | 17.47 | A′ | Raman and infrared | 6.8 | N 98% |
| 98 | 610.5 | 18.30 | A′ | Raman and infrared | 14.7 | N 89% |
| 99 | 610.7 | 18.31 | A′ | Raman and infrared | 11.6 | N 98% |
| 100 | 610.7 | 18.31 | A″ | Raman and infrared | 11.6 | N 98% |
| 101 | 612.4 | 18.36 | A″ | Raman and infrared | 12.7 | N 97% |
| 102 | 619.6 | 18.57 | A′ | Raman and infrared | 17.6 | N 76%, Ti 17% |
| 103 | 624.8 | 18.73 | A″ | Raman and infrared | 9.3 | N 82%, Ti 17% |
| 104 | 633.1 | 18.98 | A′ | Raman and infrared | 14.8 | N 89% |
| 105 | 645.7 | 19.36 | A″ | Raman and infrared | 11.3 | N 80% |
| 106 | 803.1 | 24.08 | A″ | Raman and infrared | 14.4 | H 99%; stretches Mg–H |
| 107 | 803.1 | 24.08 | A′ | Raman and infrared | 14.4 | H 99%; stretches Mg–H |
| 108 | 803.8 | 24.10 | A′ | Raman and infrared | 14.4 | H 99%; stretches Mg–H |
| 109 | 803.8 | 24.10 | A″ | Raman and infrared | 14.4 | H 99%; stretches Mg–H |
| 110 | 854.6 | 25.62 | A′ | Raman and infrared | 7.7 | H 98%; stretches Mg–H |
| 111 | 854.6 | 25.62 | A″ | Raman and infrared | 7.7 | H 98%; stretches Mg–H |
| 112 | 855.2 | 25.64 | A″ | Raman and infrared | 7.7 | H 98%; stretches Mg–H |
| 113 | 855.2 | 25.64 | A′ | Raman and infrared | 7.7 | H 98%; stretches Mg–H |
| 114 | 886.4 | 26.57 | A′ | Raman and infrared | 20.4 | H 90%; stretches Mg–H |
| 115 | 888.0 | 26.62 | A″ | Raman and infrared | 20.0 | H 93%; stretches Mg–H |
| 116 | 913.2 | 27.38 | A′ | Raman and infrared | 16.6 | H 93%; stretches Mg–H |
| 117 | 919.5 | 27.57 | A″ | Raman and infrared | 17.2 | H 93%; stretches Mg–H |
| 118 | 945.4 | 28.34 | A′ | Raman and infrared | 19.1 | H 98%; stretches Mg–H |
| 119 | 945.4 | 28.34 | A″ | Raman and infrared | 19.0 | H 98%; stretches Mg–H |
| 120 | 945.6 | 28.35 | A″ | Raman and infrared | 19.3 | H 98%; stretches Mg–H |
| 121 | 945.6 | 28.35 | A′ | Raman and infrared | 19.1 | H 98%; stretches Mg–H |
| 122 | 970.1 | 29.08 | A″ | Raman and infrared | 9.3 | H 98%; stretches Mg–H |
| 123 | 970.1 | 29.08 | A′ | Raman and infrared | 9.3 | H 98%; stretches Mg–H |
| 124 | 993.0 | 29.77 | A′ | Raman and infrared | 16.6 | H 98%; stretches Mg–H |
| 125 | 993.1 | 29.77 | A″ | Raman and infrared | 16.6 | H 98%; stretches Mg–H |
| 126 | 993.3 | 29.78 | A′ | Raman and infrared | 16.6 | H 98%; stretches Mg–H |
| 127 | 993.4 | 29.78 | A″ | Raman and infrared | 16.5 | H 98%; stretches Mg–H |
| 128 | 1001.1 | 30.01 | A″ | Raman and infrared | 7.2 | H 99%; stretches Mg–H |
| 129 | 1001.2 | 30.02 | A′ | Raman and infrared | 7.2 | H 99%; stretches Mg–H |
| 130 | 1036.5 | 31.07 | A″ | Raman and infrared | 19.9 | H 97%; stretches Mg–H |
| 131 | 1036.5 | 31.07 | A′ | Raman and infrared | 20.0 | H 97%; stretches Mg–H |
| 132 | 1036.6 | 31.08 | A″ | Raman and infrared | 19.9 | H 97%; stretches Mg–H |
| 133 | 1036.6 | 31.08 | A′ | Raman and infrared | 19.9 | H 97%; stretches Mg–H |
| 134 | 1052.9 | 31.57 | A′ | Raman and infrared | 15.5 | H 99%; stretches Mg–H |
| 135 | 1052.9 | 31.57 | A″ | Raman and infrared | 15.5 | H 99%; stretches Mg–H |
| 136 | 1064.9 | 31.92 | A′ | Raman and infrared | 7.7 | H 98% |
| 137 | 1065.0 | 31.93 | A″ | Raman and infrared | 7.7 | H 98% |
| 138 | 1076.0 | 32.26 | A″ | Raman and infrared | 9.8 | H 99%; stretches Mg–H |
| 139 | 1076.1 | 32.26 | A′ | Raman and infrared | 9.8 | H 99%; stretches Mg–H |
| 140 | 1077.0 | 32.29 | A″ | Raman and infrared | 9.6 | H 99%; stretches Mg–H |
| 141 | 1077.1 | 32.29 | A′ | Raman and infrared | 9.7 | H 99%; stretches Mg–H |
| 142 | 1101.9 | 33.03 | A″ | Raman and infrared | 17.7 | H 99%; stretches Mg–H |
| 143 | 1102.0 | 33.04 | A′ | Raman and infrared | 17.7 | H 99%; stretches Mg–H |
| 144 | 1102.0 | 33.04 | A″ | Raman and infrared | 17.7 | H 99%; stretches Mg–H |
| 145 | 1102.1 | 33.04 | A′ | Raman and infrared | 17.7 | H 99%; stretches Mg–H |
| 146 | 1134.6 | 34.01 | A′ | Raman and infrared | 11.9 | H 98%; stretches Mg–H |
| 147 | 1135.2 | 34.03 | A″ | Raman and infrared | 11.8 | H 98%; stretches Mg–H |
| 148 | 1186.1 | 35.56 | A″ | Raman and infrared | 10.3 | H 99%; stretches Mg–H |
| 149 | 1186.1 | 35.56 | A′ | Raman and infrared | 10.3 | H 99%; stretches Mg–H |
| 150 | 1186.3 | 35.56 | A′ | Raman and infrared | 10.3 | H 99%; stretches Mg–H |
| 151 | 1186.3 | 35.56 | A″ | Raman and infrared | 10.3 | H 99%; stretches Mg–H |
| 152 | 1223.9 | 36.69 | A″ | Raman and infrared | 12.0 | H 99%; stretches Mg–H |
| 153 | 1223.9 | 36.69 | A′ | Raman and infrared | 12.0 | H 99%; stretches Mg–H |
| 154 | 1224.4 | 36.71 | A′ | Raman and infrared | 11.3 | H 99%; stretches Mg–H |
| 155 | 1224.4 | 36.71 | A″ | Raman and infrared | 11.3 | H 99%; stretches Mg–H |
| 156 | 1225.4 | 36.74 | A″ | Raman and infrared | 13.7 | H 99%; stretches Mg–H |
| 157 | 1225.4 | 36.74 | A′ | Raman and infrared | 13.7 | H 99%; stretches Mg–H |
| 158 | 1272.3 | 38.14 | A″ | Raman and infrared | 5.7 | H 99%; stretches Ti–H |
| 159 | 1272.3 | 38.14 | A′ | Raman and infrared | 5.7 | H 99%; stretches Ti–H |
| 160 | 1274.2 | 38.20 | A′ | Raman and infrared | 5.6 | H 99%; stretches Ti–H |
| 161 | 1274.2 | 38.20 | A″ | Raman and infrared | 5.6 | H 99%; stretches Ti–H |
| 162 | 1295.1 | 38.83 | A″ | Raman and infrared | 9.4 | H 100%; stretches Mg–H |
| 163 | 1295.1 | 38.83 | A′ | Raman and infrared | 9.4 | H 100%; stretches Mg–H |
| 164 | 1305.4 | 39.14 | A′ | Raman and infrared | 15.0 | H 100%; stretches Ti–H and Mg–H |
| 165 | 1305.4 | 39.14 | A″ | Raman and infrared | 15.0 | H 100%; stretches Ti–H and Mg–H |
| 166 | 1349.1 | 40.45 | A′ | Raman and infrared | 6.8 | H 99%; stretches Ti–H |
| 167 | 1349.2 | 40.45 | A″ | Raman and infrared | 6.8 | H 99%; stretches Ti–H |
| 168 | 1351.5 | 40.52 | A′ | Raman and infrared | 4.9 | H 99%; stretches Ti–H |
| 169 | 1351.6 | 40.52 | A″ | Raman and infrared | 4.9 | H 99%; stretches Ti–H |
| 170 | 1353.9 | 40.59 | A′ | Raman and infrared | 3.2 | H 99%; stretches Ti–H |
| 171 | 1354.0 | 40.59 | A″ | Raman and infrared | 3.2 | H 99%; stretches Ti–H |
| 172 | 1440.8 | 43.19 | A″ | Raman and infrared | 6.7 | H 99%; stretches Ti–H and Mg–H |
| 173 | 1442.1 | 43.23 | A′ | Raman and infrared | 6.6 | H 99%; stretches Ti–H and Mg–H |
| 174 | 1442.6 | 43.25 | A′ | Raman and infrared | 8.2 | H 99%; stretches Mg–H and Ti–H |
| 175 | 1442.7 | 43.25 | A″ | Raman and infrared | 8.2 | H 99%; stretches Mg–H and Ti–H |
| 176 | 1442.7 | 43.25 | A′ | Raman and infrared | 9.7 | H 99%; stretches Mg–H and Ti–H |
| 177 | 1442.7 | 43.25 | A″ | Raman and infrared | 8.5 | H 99%; stretches Mg–H and Ti–H |

The eigenvectors of the lowest and highest modes follow, weighted by mass and of unit length, with one partner of any degenerate set:

| Atom | 43 cm⁻¹ (A″) | 46 cm⁻¹ (A′) | 46 cm⁻¹ (A″) | 1443 cm⁻¹ (A′) | 1443 cm⁻¹ (A″) |
| --- | --- | --- | --- | --- | --- |
| H1 | 0.000 -0.001 -0.030 | 0.000 0.032 0.000 | 0.032 0.000 0.000 | 0.044 -0.044 -0.006 | -0.043 0.049 0.009 |
| H2 | 0.000 0.000 0.028 | 0.000 -0.024 0.000 | -0.024 0.000 0.000 | 0.014 -0.005 0.005 | -0.015 0.005 -0.001 |
| H3 | 0.000 -0.009 -0.027 | 0.000 0.026 -0.001 | 0.026 0.000 0.000 | 0.000 -0.015 -0.280 | 0.000 0.014 0.260 |
| H4 | 0.000 -0.007 -0.019 | 0.000 0.020 0.000 | 0.021 0.000 0.000 | -0.152 0.140 0.021 | 0.150 -0.147 -0.017 |
| H5 | 0.000 -0.001 0.030 | 0.000 -0.032 0.000 | -0.032 0.000 0.000 | 0.044 0.044 -0.006 | 0.043 0.049 -0.009 |
| H6 | 0.000 0.000 -0.028 | 0.000 0.024 0.000 | 0.024 0.000 0.000 | 0.002 -0.015 0.005 | 0.002 -0.016 0.001 |
| H7 | 0.000 -0.009 0.027 | 0.000 -0.026 -0.001 | -0.026 0.000 0.000 | 0.000 0.015 -0.280 | 0.000 0.014 -0.260 |
| H8 | 0.000 -0.007 0.019 | 0.000 -0.020 0.000 | -0.021 0.000 0.000 | -0.152 -0.140 0.021 | -0.150 -0.147 0.017 |
| H9 | 0.001 0.001 -0.030 | 0.000 0.032 0.000 | 0.032 0.000 0.000 | -0.081 -0.045 0.019 | 0.081 0.043 -0.017 |
| H10 | 0.000 0.000 0.028 | 0.000 -0.024 0.000 | -0.024 0.000 0.000 | 0.002 0.015 0.005 | -0.002 -0.016 -0.001 |
| H11 | -0.007 0.004 -0.027 | 0.000 0.026 0.000 | 0.026 0.000 -0.001 | -0.012 0.007 -0.257 | 0.010 -0.006 0.214 |
| H12 | 0.006 0.004 -0.019 | 0.000 0.021 0.000 | 0.020 0.000 0.000 | 0.233 0.129 -0.023 | -0.237 -0.125 0.028 |
| H13 | -0.001 0.001 0.030 | 0.000 -0.032 0.000 | -0.032 0.000 0.000 | -0.081 0.045 0.019 | -0.081 0.043 0.017 |
| H14 | 0.000 0.000 -0.017 | 0.000 0.016 0.000 | 0.016 0.000 0.000 | -0.024 0.015 0.006 | -0.024 0.015 0.001 |
| H15 | 0.007 0.004 0.027 | 0.000 -0.026 0.000 | -0.026 0.000 0.001 | -0.012 -0.007 -0.257 | -0.010 -0.006 -0.214 |
| H16 | -0.006 0.004 0.019 | 0.000 -0.021 0.000 | -0.020 0.000 0.000 | 0.233 -0.129 -0.023 | 0.237 -0.125 -0.028 |
| H17 | -0.001 0.001 -0.030 | 0.000 0.032 0.000 | 0.032 0.000 0.000 | -0.012 0.059 -0.005 | 0.011 -0.060 0.007 |
| H18 | 0.000 0.000 0.017 | 0.000 -0.016 0.000 | -0.016 0.000 0.000 | -0.024 -0.015 0.006 | 0.024 0.015 -0.001 |
| H19 | 0.007 0.004 -0.027 | 0.000 0.026 0.000 | 0.026 0.000 0.001 | -0.020 -0.012 0.422 | 0.022 0.012 -0.456 |
| H20 | -0.006 0.004 -0.019 | 0.000 0.020 0.000 | 0.020 0.000 0.000 | 0.031 -0.199 0.019 | -0.024 0.198 -0.014 |
| H21 | 0.001 0.001 0.030 | 0.000 -0.032 0.000 | -0.032 0.000 0.000 | -0.012 -0.059 -0.005 | -0.011 -0.060 -0.007 |
| H22 | 0.000 0.000 -0.028 | 0.000 0.024 0.000 | 0.024 0.000 0.000 | 0.014 0.005 0.005 | 0.015 0.005 0.001 |
| H23 | -0.007 0.004 0.027 | 0.000 -0.026 0.000 | -0.026 0.000 -0.001 | -0.020 0.012 0.422 | -0.022 0.012 0.456 |
| H24 | 0.006 0.004 0.019 | 0.000 -0.020 0.000 | -0.020 0.000 0.000 | 0.031 0.199 0.019 | 0.024 0.198 0.014 |
| N1 | -0.002 0.001 0.113 | 0.000 -0.117 -0.001 | -0.117 0.000 0.001 | 0.000 0.000 0.002 | 0.000 0.000 0.000 |
| N2 | 0.000 0.000 -0.114 | 0.000 0.123 0.000 | 0.123 0.000 0.000 | -0.007 0.006 0.000 | 0.007 -0.006 0.000 |
| N3 | -0.002 0.001 -0.113 | 0.000 0.117 -0.001 | 0.117 0.000 0.001 | 0.000 0.000 0.000 | 0.000 0.000 -0.001 |
| N4 | 0.000 0.000 0.114 | 0.000 -0.123 0.000 | -0.123 0.000 0.000 | 0.002 0.009 0.000 | 0.002 0.009 0.000 |
| N5 | 0.002 0.001 0.113 | 0.000 -0.117 -0.001 | -0.117 0.000 -0.001 | 0.000 0.000 0.000 | 0.000 0.000 0.001 |
| N6 | 0.000 0.000 -0.114 | 0.000 0.123 0.000 | 0.123 0.000 0.000 | 0.002 -0.009 0.000 | -0.002 0.009 0.000 |
| N7 | 0.000 -0.002 -0.113 | 0.000 0.116 0.001 | 0.117 0.000 0.000 | 0.000 0.000 0.001 | 0.000 0.000 0.001 |
| N8 | 0.000 0.000 0.113 | 0.000 -0.122 0.000 | -0.122 0.000 0.000 | 0.007 -0.004 0.000 | 0.007 -0.004 0.000 |
| N9 | 0.000 -0.002 0.113 | 0.000 -0.116 0.001 | -0.117 0.000 0.000 | 0.000 0.000 0.001 | 0.000 0.000 -0.001 |
| N10 | 0.000 0.000 -0.113 | 0.000 0.122 0.000 | 0.122 0.000 0.000 | 0.007 0.004 0.000 | -0.007 -0.004 0.000 |
| N11 | 0.002 0.001 -0.113 | 0.000 0.117 -0.001 | 0.117 0.000 -0.001 | 0.000 0.000 0.002 | 0.000 0.000 0.000 |
| N12 | 0.000 0.000 0.114 | 0.000 -0.123 0.000 | -0.123 0.000 0.000 | -0.007 -0.006 0.000 | -0.007 -0.006 0.000 |
| Mg1 | 0.000 0.000 -0.189 | 0.000 0.113 0.000 | 0.113 0.000 0.000 | 0.013 -0.009 0.003 | -0.013 0.009 0.000 |
| Mg2 | 0.000 -0.007 0.146 | 0.000 -0.143 -0.003 | -0.142 0.000 0.000 | 0.000 0.000 -0.001 | 0.000 0.000 0.000 |
| Mg3 | 0.000 0.000 0.189 | 0.000 -0.113 0.000 | -0.113 0.000 0.000 | -0.002 -0.016 0.003 | -0.003 -0.016 0.000 |
| Mg4 | 0.000 -0.007 -0.146 | 0.000 0.143 -0.003 | 0.142 0.000 0.000 | 0.000 0.000 -0.001 | 0.000 0.000 0.000 |
| Mg5 | 0.000 0.000 -0.189 | 0.000 0.113 0.000 | 0.113 0.000 0.000 | -0.002 0.016 0.003 | 0.003 -0.016 0.000 |
| Mg6 | 0.006 0.003 0.146 | -0.001 -0.142 0.001 | -0.143 -0.001 0.003 | 0.000 0.000 -0.002 | 0.000 0.000 0.001 |
| Mg7 | 0.000 0.000 -0.081 | 0.000 -0.104 0.000 | -0.104 0.000 0.000 | -0.020 0.012 0.002 | -0.019 0.013 0.000 |
| Mg8 | -0.006 0.003 -0.146 | -0.001 0.142 0.001 | 0.143 -0.001 -0.003 | 0.000 0.000 -0.002 | 0.000 0.000 -0.001 |
| Mg9 | 0.000 0.000 0.081 | 0.000 0.104 0.000 | 0.104 0.000 0.000 | -0.020 -0.012 0.002 | 0.019 0.013 0.000 |
| Mg10 | -0.006 0.003 0.147 | 0.001 -0.142 0.001 | -0.143 0.001 -0.002 | 0.000 0.000 -0.001 | 0.000 0.000 0.000 |
| Mg11 | 0.000 0.000 0.189 | 0.000 -0.113 0.000 | -0.113 0.000 0.000 | 0.013 0.009 0.003 | 0.013 0.009 0.000 |
| Mg12 | 0.006 0.003 -0.147 | 0.001 0.142 0.001 | 0.143 0.001 0.002 | 0.000 0.000 -0.001 | 0.000 0.000 0.000 |
| Ti1 | 0.000 0.002 0.215 | 0.001 -0.234 -0.001 | -0.233 -0.001 0.000 | 0.000 0.000 0.000 | 0.000 0.000 0.000 |
| Ti2 | -0.001 0.000 -0.212 | 0.000 0.221 -0.002 | 0.219 0.000 0.000 | 0.001 0.000 0.019 | -0.001 0.000 -0.017 |
| Ti3 | 0.000 0.002 -0.215 | 0.001 0.234 -0.001 | 0.233 -0.001 0.000 | 0.000 0.000 0.000 | 0.000 0.000 0.000 |
| Ti4 | 0.001 0.000 0.212 | 0.000 -0.221 -0.002 | -0.219 0.000 0.000 | 0.001 0.000 0.019 | 0.001 0.000 0.017 |
| Ti5 | 0.002 -0.001 0.209 | 0.000 -0.234 0.000 | -0.234 0.000 0.000 | 0.000 0.000 0.000 | -0.001 0.000 0.000 |
| Ti6 | 0.000 0.000 -0.212 | -0.001 0.220 0.001 | 0.221 -0.001 -0.002 | 0.000 0.001 0.017 | -0.001 -0.001 -0.014 |
| Ti7 | -0.002 -0.001 -0.209 | 0.000 0.234 0.000 | 0.234 0.000 0.000 | 0.000 0.000 0.000 | 0.001 0.000 0.000 |
| Ti8 | 0.000 0.000 0.212 | -0.001 -0.220 0.001 | -0.221 -0.001 0.002 | 0.000 -0.001 0.017 | 0.001 -0.001 0.014 |
| Ti9 | -0.001 -0.001 0.215 | -0.001 -0.233 0.000 | -0.234 0.001 0.001 | 0.000 0.000 0.000 | 0.000 -0.001 0.000 |
| Ti10 | 0.000 0.000 -0.212 | 0.001 0.220 0.001 | 0.221 0.001 0.001 | 0.001 0.001 -0.028 | -0.001 0.000 0.031 |
| Ti11 | 0.001 -0.001 -0.215 | -0.001 0.233 0.000 | 0.234 0.001 -0.001 | 0.000 0.000 0.000 | 0.000 -0.001 0.000 |
| Ti12 | 0.000 0.000 0.212 | 0.001 -0.220 0.001 | -0.221 0.001 -0.001 | 0.001 -0.001 -0.028 | 0.001 0.000 -0.031 |

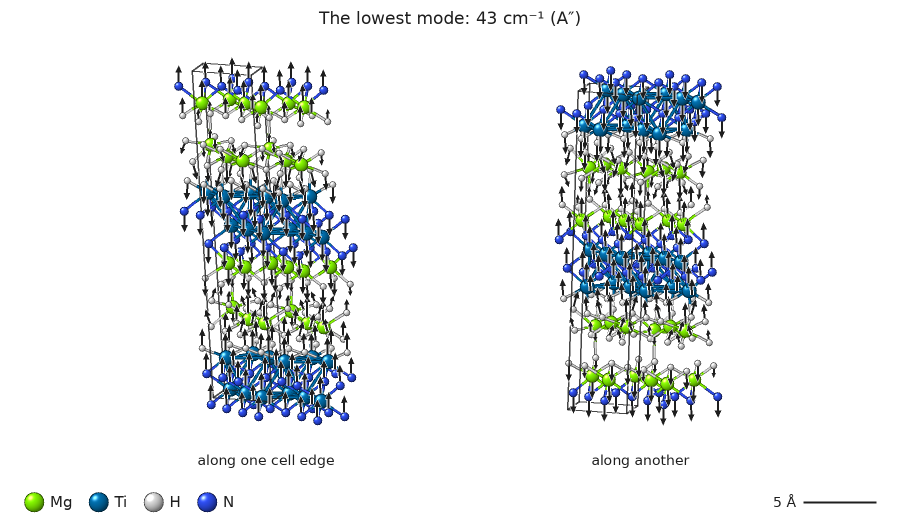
The lowest mode of polymorph S1 of MgTiH2N, at 43 cm⁻¹ (A″). Its kinetic energy and motion: Ti 54%, Mg 29%, N 15%. The arrows give the atoms' displacements, much enlarged and seen along two edges of the cell. Those under 15% of the largest are left out.

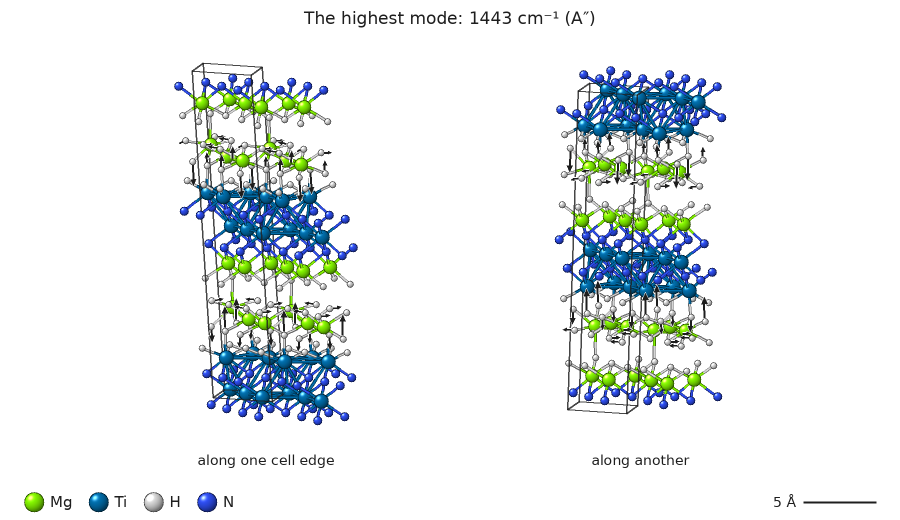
The highest mode of polymorph S1 of MgTiH2N, at 1443 cm⁻¹ (A″). Its kinetic energy and motion: H 99%; stretches Mg–H and Ti–H. The arrows give the atoms' displacements, much enlarged and seen along two edges of the cell. Those under 15% of the largest are left out.

### Convergence and error bars

To test the settings, a mode was frozen in, by 0.03 Å for the atom that moves most, in both senses. The table has its normal coordinate Q in Å √amu, and the returned forces projected on it, in eV/(Å √amu). The frequency is 521.47 times the root of (F₋ − F₊)/2Q.

| Mode | k-mesh | Cutoff (eV) | Q | F₊ | F₋ | cm⁻¹ |
| --- | --- | --- | --- | --- | --- | --- |
| 43 cm⁻¹ (A″) | 8×8×2 | 500 | 0.78171 | -0.005220 | 0.005220 | 42.61 |
| 43 cm⁻¹ (A″) | 12×12×3 | 500 | 0.78171 | -0.005221 | 0.005221 | 42.62 |
| 43 cm⁻¹ (A″) | 8×8×2 | 650 | 0.78171 | -0.005200 | 0.005199 | 42.53 |
| 1443 cm⁻¹ (A″) | 8×8×2 | 500 | 0.06599 | -0.505305 | 0.505303 | 1442.98 |
| 1443 cm⁻¹ (A″) | 12×12×3 | 500 | 0.06599 | -0.505306 | 0.505306 | 1442.98 |
| 1443 cm⁻¹ (A″) | 8×8×2 | 650 | 0.06599 | -0.505459 | 0.505459 | 1443.20 |

So the mode at 43 cm⁻¹ (A″) moves by 0.00 for the finer mesh, 0.09 for the higher cutoff, 0.07 for freezing the mode in place of single atoms and 1.01 for the noise in the force constants, which add in quadrature to ±1.1 cm⁻¹.

So the mode at 1443 cm⁻¹ (A″) moves by 0.00 for the finer mesh, 0.22 for the higher cutoff, 0.27 for freezing the mode in place of single atoms and 0.08 for the noise in the force constants, which add in quadrature to ±0.4 cm⁻¹.

The error bars are numerical, and rounded up. They leave out the functional's own error, which is usually the larger, and all effects of temperature.

### Against the learned potential

The search for structures calculated the same modes in its learned interatomic potential, which is neither PET-MAD nor PET-OMat, and returned the frequencies in the last column.

| Place | DFT (cm⁻¹) | Potential (cm⁻¹) |
| --- | --- | --- |
| 1 | 43 | 45 |
| 2 | 46 | 46 |
| 3 | 46 | 46 |
| 4 | 98 | 67 |
| 5 | 103 | 74 |
| 6 | 119 | 118 |
| 7 | 119 | 118 |
| 8 | 124 | 119 |
| 9 | 124 | 119 |
| 10 | 134 | 133 |
| 11 | 134 | 133 |
| 12 | 172 | 171 |
| 13 | 183 | 183 |
| 14 | 183 | 183 |
| 15 | 188 | 187 |
| 16 | 190 | 190 |
| 17 | 190 | 190 |
| 18 | 216 | 214 |
| 19 | 216 | 214 |
| 20 | 218 | 215 |
| 21 | 218 | 215 |
| 22 | 218 | 216 |
| 23 | 219 | 216 |
| 24 | 224 | 223 |
| 25 | 224 | 223 |
| 26 | 239 | 236 |
| 27 | 239 | 236 |
| 28 | 240 | 239 |
| 29 | 240 | 239 |
| 30 | 276 | 278 |
| 31 | 289 | 292 |
| 32 | 289 | 292 |
| 33 | 290 | 292 |
| 34 | 290 | 293 |
| 35 | 293 | 297 |
| 36 | 302 | 300 |
| 37 | 302 | 300 |
| 38 | 303 | 304 |
| 39 | 304 | 304 |
| 40 | 316 | 313 |
| 41 | 316 | 313 |
| 42 | 317 | 314 |
| 43 | 317 | 315 |
| 44 | 323 | 320 |
| 45 | 323 | 320 |
| 46 | 324 | 320 |
| 47 | 324 | 320 |
| 48 | 326 | 329 |
| 49 | 326 | 329 |
| 50 | 326 | 329 |
| 51 | 326 | 329 |
| 52 | 329 | 332 |
| 53 | 329 | 332 |
| 54 | 330 | 332 |
| 55 | 330 | 332 |
| 56 | 345 | 347 |
| 57 | 345 | 347 |
| 58 | 345 | 347 |
| 59 | 346 | 347 |
| 60 | 356 | 357 |
| 61 | 356 | 357 |
| 62 | 367 | 368 |
| 63 | 367 | 368 |
| 64 | 392 | 391 |
| 65 | 392 | 391 |
| 66 | 392 | 391 |
| 67 | 392 | 391 |
| 68 | 413 | 416 |
| 69 | 416 | 419 |
| 70 | 429 | 450 |
| 71 | 429 | 450 |
| 72 | 429 | 451 |
| 73 | 429 | 451 |
| 74 | 499 | 499 |
| 75 | 499 | 499 |
| 76 | 499 | 500 |
| 77 | 499 | 500 |
| 78 | 518 | 532 |
| 79 | 518 | 532 |
| 80 | 525 | 538 |
| 81 | 525 | 539 |
| 82 | 555 | 561 |
| 83 | 555 | 561 |
| 84 | 556 | 564 |
| 85 | 556 | 564 |
| 86 | 557 | 566 |
| 87 | 557 | 567 |
| 88 | 559 | 568 |
| 89 | 559 | 568 |
| 90 | 577 | 582 |
| 91 | 577 | 582 |
| 92 | 578 | 583 |
| 93 | 578 | 583 |
| 94 | 582 | 585 |
| 95 | 583 | 585 |
| 96 | 583 | 589 |
| 97 | 583 | 589 |
| 98 | 610 | 603 |
| 99 | 611 | 603 |
| 100 | 611 | 605 |
| 101 | 612 | 605 |
| 102 | 620 | 627 |
| 103 | 625 | 628 |
| 104 | 633 | 633 |
| 105 | 646 | 643 |
| 106 | 803 | 806 |
| 107 | 803 | 807 |
| 108 | 804 | 807 |
| 109 | 804 | 807 |
| 110 | 855 | 859 |
| 111 | 855 | 860 |
| 112 | 855 | 860 |
| 113 | 855 | 861 |
| 114 | 886 | 884 |
| 115 | 888 | 884 |
| 116 | 913 | 907 |
| 117 | 920 | 920 |
| 118 | 945 | 962 |
| 119 | 945 | 963 |
| 120 | 946 | 963 |
| 121 | 946 | 963 |
| 122 | 970 | 966 |
| 123 | 970 | 967 |
| 124 | 993 | 984 |
| 125 | 993 | 986 |
| 126 | 993 | 1008 |
| 127 | 993 | 1009 |
| 128 | 1001 | 1009 |
| 129 | 1001 | 1009 |
| 130 | 1036 | 1033 |
| 131 | 1036 | 1034 |
| 132 | 1037 | 1042 |
| 133 | 1037 | 1042 |
| 134 | 1053 | 1043 |
| 135 | 1053 | 1043 |
| 136 | 1065 | 1062 |
| 137 | 1065 | 1062 |
| 138 | 1076 | 1085 |
| 139 | 1076 | 1085 |
| 140 | 1077 | 1086 |
| 141 | 1077 | 1087 |
| 142 | 1102 | 1114 |
| 143 | 1102 | 1115 |
| 144 | 1102 | 1115 |
| 145 | 1102 | 1116 |
| 146 | 1135 | 1135 |
| 147 | 1135 | 1137 |
| 148 | 1186 | 1198 |
| 149 | 1186 | 1199 |
| 150 | 1186 | 1199 |
| 151 | 1186 | 1199 |
| 152 | 1224 | 1230 |
| 153 | 1224 | 1230 |
| 154 | 1224 | 1231 |
| 155 | 1224 | 1231 |
| 156 | 1225 | 1232 |
| 157 | 1225 | 1233 |
| 158 | 1272 | 1288 |
| 159 | 1272 | 1289 |
| 160 | 1274 | 1289 |
| 161 | 1274 | 1290 |
| 162 | 1295 | 1302 |
| 163 | 1295 | 1302 |
| 164 | 1305 | 1323 |
| 165 | 1305 | 1323 |
| 166 | 1349 | 1389 |
| 167 | 1349 | 1389 |
| 168 | 1352 | 1393 |
| 169 | 1352 | 1393 |
| 170 | 1354 | 1395 |
| 171 | 1354 | 1395 |
| 172 | 1441 | 1486 |
| 173 | 1442 | 1486 |
| 174 | 1443 | 1487 |
| 175 | 1443 | 1487 |
| 176 | 1443 | 1506 |
| 177 | 1443 | 1507 |

Paired in order of frequency, the learned potential's 177 optical modes differ from DFT's by 15 cm⁻¹ in root mean square, and by 64 at most. Above 100 cm⁻¹ the potential is 0.5% higher at the median. Its lowest is 45 cm⁻¹ and its highest 1507. Each method is on its own relaxed cell.

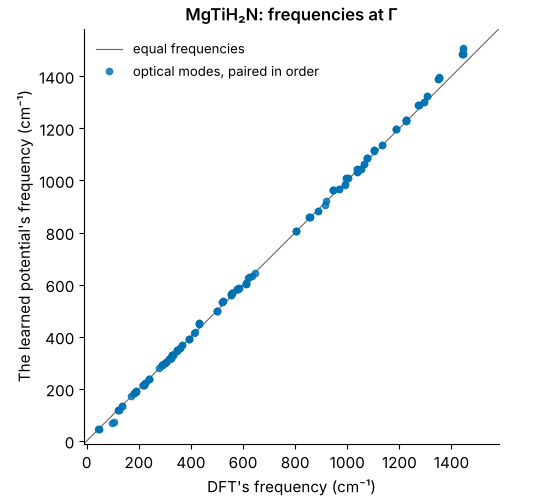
The optical frequencies at Γ of polymorph S1 of MgTiH2N, in the learned potential against DFT, paired in order of frequency and not by symmetry. An imaginary frequency is drawn as negative.

```
Our DFT code, r²SCAN+rVV10, a relaxation of the cell and the atoms: 60 atoms (Cc at rest), 8×8×2 k-points, 500 eV, 28 s on one NVIDIA GB200 GPU
Our DFT code, r²SCAN+rVV10, the forces and stress at rest: 60 atoms (Cc at rest), 8×8×2 k-points, 500 eV, 7 s on one NVIDIA GB200 GPU
Our DFT code, r²SCAN+rVV10, the forces of a displaced cell: 60 atoms (Cc at rest), 8×8×2 k-points, 500 eV, 10 s (median of 180 runs) on one NVIDIA GB200 GPU
Our DFT code, r²SCAN+rVV10, the forces of a frozen mode: 60 atoms (Cc at rest), 8×8×2 k-points, 500 eV, 10 s (median of 4 runs) on one NVIDIA GB200 GPU
Our DFT code, r²SCAN+rVV10, the forces of a frozen mode: 60 atoms (Cc at rest), 12×12×3 k-points, 500 eV, 26 s (median of 4 runs) on one NVIDIA GB200 GPU
Our DFT code, r²SCAN+rVV10, the forces of a frozen mode: 60 atoms (Cc at rest), 8×8×2 k-points, 650 eV, 13 s (median of 4 runs) on one NVIDIA GB200 GPU
```

### Limits

Only Γ was calculated, so these modes say nothing of distortions that enlarge the cell. They are harmonic, at 0 K.

## The vibrations under pressure: polymorph S1 of MgTiH2N

The modes are from r²SCAN+rVV10, in our DFT code. The log of the vibrations tells of the occupations.

Pressure shortens bonds and usually raises their frequencies, and a mode that falls instead may point to a coming distortion. The elastic constants and the atoms' shifts under strain, from strained cells, gave the cell and the atoms for a small pressure of each sign. Each of those cells then had its force constants calculated as the relaxed one had, by displacements of 0.015 Å in r²SCAN+rVV10, in our DFT code.

The relaxed cell was strained in each of the six ways, in both senses, with the atoms held at their fractional places. The stress in GPa, positive in tension, and the forces in eV/Å are from r²SCAN+rVV10 on a mesh of 9×9×2 k-points. Shears are engineering strains, and tensors are listed as xx, yy, zz, yz, xz and xy. Our DFT code returned:

```
strain xx +1%
stress 3.1620 0.9308 0.7568 0.0000 -0.0010 0.0000
H1 -0.00014 0.03184 -0.02233
H2 -0.00225 0.00458 0.01577
H3 0.00040 0.01031 0.00701
H4 0.00025 -0.01125 -0.02347
H5 -0.00014 -0.03184 -0.02233
H6 0.00194 -0.00460 0.01591
H7 0.00040 -0.01031 0.00701
H8 0.00025 0.01125 -0.02347
H9 0.00397 0.03591 -0.02218
H10 0.00194 0.00460 0.01591
H11 0.01479 0.00525 -0.00193
H12 -0.01620 -0.02028 -0.02170
H13 0.00397 -0.03591 -0.02218
H14 -0.00010 -0.00287 0.00029
H15 0.01479 -0.00525 -0.00193
H16 -0.01620 0.02028 -0.02170
H17 -0.00433 0.03565 -0.02231
H18 -0.00010 0.00287 0.00029
H19 -0.01400 0.00507 -0.00171
H20 0.01667 -0.02027 -0.02208
H21 -0.00433 -0.03565 -0.02231
H22 -0.00225 -0.00458 0.01577
H23 -0.01400 -0.00507 -0.00171
H24 0.01667 0.02027 -0.02208
N1 -0.00382 0.01062 0.03727
N2 -0.00007 -0.00468 -0.00793
N3 0.00408 -0.01245 0.03535
N4 0.00178 0.00843 -0.00617
N5 0.00408 0.01245 0.03535
N6 0.00178 -0.00843 -0.00617
N7 -0.00009 -0.00662 0.03623
N8 -0.00080 0.00524 -0.00195
N9 -0.00009 0.00662 0.03623
N10 -0.00080 -0.00524 -0.00195
N11 -0.00382 -0.01062 0.03727
N12 -0.00007 0.00468 -0.00793
Mg1 -0.00224 -0.00695 0.01390
Mg2 0.00009 -0.00966 0.01061
Mg3 0.00180 0.00679 0.01390
Mg4 0.00009 0.00966 0.01061
Mg5 0.00180 -0.00679 0.01390
Mg6 0.01206 -0.00098 0.01631
Mg7 0.00010 -0.03252 0.00095
Mg8 0.01206 0.00098 0.01631
Mg9 0.00010 0.03252 0.00095
Mg10 -0.01189 -0.00249 0.01658
Mg11 -0.00224 0.00695 0.01390
Mg12 -0.01189 0.00249 0.01658
Ti1 -0.00101 -0.00749 0.00967
Ti2 -0.00059 -0.03721 -0.02656
Ti3 -0.00101 0.00749 0.00967
Ti4 -0.00059 0.03721 -0.02656
Ti5 -0.00196 -0.01704 -0.00226
Ti6 0.00430 -0.04101 -0.02957
Ti7 -0.00196 0.01704 -0.00226
Ti8 0.00430 0.04101 -0.02957
Ti9 0.00237 -0.00807 0.01029
Ti10 -0.00510 -0.04117 -0.02800
Ti11 0.00237 0.00807 0.01029
Ti12 -0.00510 0.04117 -0.02800

strain xx -1%
stress -3.3720 -0.9934 -0.8190 0.0000 -0.0009 0.0000
H1 -0.00021 -0.03583 0.02522
H2 0.00195 -0.00568 -0.01156
H3 0.00039 -0.01083 -0.01121
H4 0.00025 0.01341 0.02350
H5 -0.00021 0.03583 0.02522
H6 -0.00229 0.00545 -0.01137
H7 0.00039 0.01083 -0.01121
H8 0.00025 -0.01341 0.02350
H9 -0.00355 -0.03874 0.02608
H10 -0.00229 -0.00545 -0.01137
H11 -0.01434 -0.00649 -0.00225
H12 0.01706 0.02159 0.02139
H13 -0.00355 0.03874 0.02608
H14 -0.00005 0.00362 -0.00091
H15 -0.01434 0.00649 -0.00225
H16 0.01706 -0.02159 0.02139
H17 0.00315 -0.03827 0.02530
H18 -0.00005 -0.00362 -0.00091
H19 0.01507 -0.00637 -0.00220
H20 -0.01651 0.02152 0.02096
H21 0.00315 0.03827 0.02530
H22 0.00195 0.00568 -0.01156
H23 0.01507 0.00637 -0.00220
H24 -0.01651 -0.02152 0.02096
N1 0.00402 -0.01263 -0.03459
N2 -0.00018 0.00501 0.00783
N3 -0.00540 0.01655 -0.03366
N4 -0.00148 -0.00901 0.00577
N5 -0.00540 -0.01655 -0.03366
N6 -0.00148 0.00901 0.00577
N7 0.00084 0.00833 -0.03344
N8 0.00183 -0.00460 0.00075
N9 0.00084 -0.00833 -0.03344
N10 0.00183 0.00460 0.00075
N11 0.00402 0.01263 -0.03459
N12 -0.00018 -0.00501 0.00783
Mg1 0.00204 0.00731 -0.01259
Mg2 0.00016 0.00745 -0.01758
Mg3 -0.00258 -0.00713 -0.01263
Mg4 0.00016 -0.00745 -0.01758
Mg5 -0.00258 0.00713 -0.01263
Mg6 -0.01144 0.00106 -0.02284
Mg7 0.00005 0.03563 0.00551
Mg8 -0.01144 -0.00106 -0.02284
Mg9 0.00005 -0.03563 0.00551
Mg10 0.01163 0.00175 -0.02119
Mg11 0.00204 -0.00731 -0.01259
Mg12 0.01163 -0.00175 -0.02119
Ti1 0.00053 0.00862 -0.01215
Ti2 -0.00030 0.03536 0.02963
Ti3 0.00053 -0.00862 -0.01215
Ti4 -0.00030 -0.03536 0.02963
Ti5 0.00501 0.01583 -0.00262
Ti6 -0.00582 0.03914 0.03280
Ti7 0.00501 -0.01583 -0.00262
Ti8 -0.00582 -0.03914 0.03280
Ti9 -0.00497 0.00699 -0.01287
Ti10 0.00514 0.03929 0.03080
Ti11 -0.00497 -0.00699 -0.01287
Ti12 0.00514 -0.03929 0.03080

strain yy +1%
stress 0.9316 3.1612 0.7572 0.0000 -0.0006 0.0000
H1 -0.00021 -0.03799 -0.02218
H2 0.00199 -0.00386 0.01576
H3 0.00053 0.01000 -0.00473
H4 0.00024 0.03516 -0.02123
H5 -0.00021 0.03799 -0.02218
H6 -0.00225 0.00375 0.01594
H7 0.00053 -0.01000 -0.00473
H8 0.00024 -0.03516 -0.02123
H9 0.00204 -0.03143 -0.02226
H10 -0.00225 -0.00375 0.01594
H11 0.00351 -0.01464 0.00401
H12 -0.00510 0.00691 -0.02283
H13 0.00204 0.03143 -0.02226
H14 -0.00013 0.00249 0.00027
H15 0.00351 0.01464 0.00401
H16 -0.00510 -0.00691 -0.02283
H17 -0.00248 -0.03094 -0.02236
H18 -0.00013 -0.00249 0.00027
H19 -0.00294 -0.01475 0.00408
H20 0.00562 0.00686 -0.02321
H21 -0.00248 0.03094 -0.02236
H22 0.00199 0.00386 0.01576
H23 -0.00294 0.01475 0.00408
H24 0.00562 -0.00686 -0.02321
N1 -0.00079 -0.00580 0.03564
N2 0.00001 0.00998 -0.00549
N3 0.00180 0.00587 0.03682
N4 0.00224 -0.00762 -0.00736
N5 0.00180 -0.00587 0.03682
N6 0.00224 0.00762 -0.00736
N7 -0.00128 0.01364 0.03658
N8 -0.00181 -0.00307 -0.00326
N9 -0.00128 -0.01364 0.03658
N10 -0.00181 0.00307 -0.00326
N11 -0.00079 0.00580 0.03564
N12 0.00001 -0.00998 -0.00549
Mg1 0.00168 0.00684 0.01393
Mg2 0.00015 -0.00967 0.01756
Mg3 -0.00227 -0.00680 0.01389
Mg4 0.00015 0.00967 0.01756
Mg5 -0.00227 0.00680 0.01389
Mg6 0.00490 0.01133 0.01286
Mg7 0.00016 0.03142 0.00092
Mg8 0.00490 -0.01133 0.01286
Mg9 0.00016 -0.03142 0.00092
Mg10 -0.00477 0.01203 0.01314
Mg11 0.00168 -0.00684 0.01393
Mg12 -0.00477 -0.01203 0.01314
Ti1 0.00026 0.00325 0.01036
Ti2 -0.00044 0.04438 -0.02947
Ti3 0.00026 -0.00325 0.01036
Ti4 -0.00044 -0.04438 -0.02947
Ti5 0.00140 0.01593 -0.00258
Ti6 0.00164 0.03552 -0.02649
Ti7 0.00140 -0.01593 -0.00258
Ti8 0.00164 -0.03552 -0.02649
Ti9 -0.00134 0.00791 0.00983
Ti10 -0.00234 0.03573 -0.02823
Ti11 -0.00134 -0.00791 0.00983
Ti12 -0.00234 -0.03573 -0.02823

strain yy -1%
stress -0.9932 -3.3722 -0.8194 0.0000 -0.0013 0.0000
H1 -0.00017 0.04258 0.02543
H2 -0.00236 0.00632 -0.01154
H3 0.00027 -0.00876 0.00084
H4 0.00026 -0.03940 0.02064
H5 -0.00017 -0.04258 0.02543
H6 0.00198 -0.00649 -0.01141
H7 0.00027 0.00876 0.00084
H8 0.00026 0.03940 0.02064
H9 -0.00144 0.03691 0.02597
H10 0.00198 0.00649 -0.01141
H11 -0.00207 0.01686 -0.00834
H12 0.00483 -0.01003 0.02282
H13 -0.00144 -0.03691 0.02597
H14 -0.00003 -0.00393 -0.00088
H15 -0.00207 -0.01686 -0.00834
H16 0.00483 0.01003 0.02282
H17 0.00114 0.03659 0.02518
H18 -0.00003 0.00393 -0.00088
H19 0.00301 0.01693 -0.00814
H20 -0.00432 -0.01003 0.02239
H21 0.00114 -0.03659 0.02518
H22 -0.00236 -0.00632 -0.01154
H23 0.00301 -0.01693 -0.00814
H24 -0.00432 0.01003 0.02239
N1 0.00091 0.01212 -0.03276
N2 -0.00005 -0.00840 0.00512
N3 -0.00305 -0.01014 -0.03481
N4 -0.00208 0.00571 0.00707
N5 -0.00305 0.01014 -0.03481
N6 -0.00208 -0.00571 0.00707
N7 0.00204 -0.02038 -0.03434
N8 0.00280 0.00276 0.00218
N9 0.00204 0.02038 -0.03434
N10 0.00280 -0.00276 0.00218
N11 0.00091 -0.01212 -0.03276
N12 -0.00005 0.00840 0.00512
Mg1 -0.00251 -0.00732 -0.01262
Mg2 0.00010 0.01035 -0.02533
Mg3 0.00212 0.00730 -0.01261
Mg4 0.00010 -0.01035 -0.02533
Mg5 0.00212 -0.00730 -0.01261
Mg6 -0.00375 -0.00925 -0.01899
Mg7 -0.00002 -0.03682 0.00554
Mg8 -0.00375 0.00925 -0.01899
Mg9 -0.00002 0.03682 0.00554
Mg10 0.00399 -0.01086 -0.01734
Mg11 -0.00251 0.00732 -0.01262
Mg12 0.00399 0.01086 -0.01734
Ti1 -0.00103 -0.00495 -0.01308
Ti2 -0.00050 -0.04521 0.03273
Ti3 -0.00103 0.00495 -0.01308
Ti4 -0.00050 0.04521 0.03273
Ti5 0.00172 -0.02133 -0.00217
Ti6 -0.00297 -0.03598 0.02951
Ti7 0.00172 0.02133 -0.00217
Ti8 -0.00297 0.03598 0.02951
Ti9 -0.00106 -0.01173 -0.01226
Ti10 0.00228 -0.03630 0.03105
Ti11 -0.00106 0.01173 -0.01226
Ti12 0.00228 0.03630 0.03105

strain zz +1%
stress 0.7528 0.7545 2.7929 0.0000 -0.0011 0.0000
H1 -0.00020 0.00246 -0.03850
H2 -0.00004 0.00008 0.04474
H3 0.00030 0.00273 -0.03154
H4 0.00024 -0.00408 -0.01769
H5 -0.00020 -0.00246 -0.03850
H6 -0.00016 -0.00001 0.04491
H7 0.00030 -0.00273 -0.03154
H8 0.00024 0.00408 -0.01769
H9 -0.00218 -0.00114 -0.03767
H10 -0.00016 0.00001 0.04491
H11 0.00276 -0.00147 -0.03155
H12 0.00378 0.00198 -0.01771
H13 -0.00218 0.00114 -0.03767
H14 -0.00018 -0.00003 0.03159
H15 0.00276 0.00147 -0.03155
H16 0.00378 -0.00198 -0.01771
H17 0.00185 -0.00110 -0.03856
H18 -0.00018 0.00003 0.03159
H19 -0.00194 -0.00136 -0.03145
H20 -0.00327 0.00195 -0.01815
H21 0.00185 0.00110 -0.03856
H22 -0.00004 -0.00008 0.04474
H23 -0.00194 0.00136 -0.03145
H24 -0.00327 -0.00195 -0.01815
N1 0.00264 -0.00090 0.10998
N2 0.00000 0.00032 -0.02042
N3 -0.00275 0.00113 0.10952
N4 0.00016 -0.00029 -0.02048
N5 -0.00275 -0.00113 0.10952
N6 0.00016 0.00029 -0.02048
N7 -0.00003 -0.00298 0.10988
N8 0.00040 0.00049 -0.02284
N9 -0.00003 0.00298 0.10988
N10 0.00040 -0.00049 -0.02284
N11 0.00264 0.00090 0.10998
N12 0.00000 -0.00032 -0.02042
Mg1 -0.00024 -0.00003 -0.05694
Mg2 0.00014 0.00163 0.12674
Mg3 -0.00021 0.00007 -0.05696
Mg4 0.00014 -0.00163 0.12674
Mg5 -0.00021 -0.00007 -0.05696
Mg6 -0.00146 -0.00066 0.12721
Mg7 0.00003 -0.00006 -0.01260
Mg8 -0.00146 0.00066 0.12721
Mg9 0.00003 0.00006 -0.01260
Mg10 0.00168 -0.00110 0.12843
Mg11 -0.00024 0.00003 -0.05694
Mg12 0.00168 0.00110 0.12843
Ti1 -0.00031 0.00036 -0.01330
Ti2 -0.00073 0.00371 -0.11102
Ti3 -0.00031 -0.00036 -0.01330
Ti4 -0.00073 -0.00371 -0.11102
Ti5 0.00139 -0.00094 -0.01987
Ti6 0.00250 -0.00236 -0.11114
Ti7 0.00139 0.00094 -0.01987
Ti8 0.00250 0.00236 -0.11114
Ti9 -0.00133 -0.00060 -0.01332
Ti10 -0.00280 -0.00178 -0.11137
Ti11 -0.00133 0.00060 -0.01332
Ti12 -0.00280 0.00178 -0.11137

strain zz -1%
stress -0.8232 -0.8215 -2.9217 0.0000 -0.0008 0.0000
H1 -0.00017 -0.00307 0.03986
H2 -0.00029 -0.00004 -0.03982
H3 0.00050 -0.00174 0.03561
H4 0.00026 0.00558 0.01698
H5 -0.00017 0.00307 0.03986
H6 -0.00016 -0.00028 -0.03966
H7 0.00050 0.00174 0.03561
H8 0.00026 -0.00558 0.01698
H9 0.00250 0.00156 0.03977
H10 -0.00016 0.00028 -0.03966
H11 -0.00099 0.00094 0.03558
H12 -0.00457 -0.00285 0.01701
H13 0.00250 -0.00156 0.03977
H14 0.00002 0.00011 -0.02968
H15 -0.00099 -0.00094 0.03558
H16 -0.00457 0.00285 0.01701
H17 -0.00293 0.00171 0.03981
H18 0.00002 -0.00011 -0.02968
H19 0.00169 0.00074 0.03576
H20 0.00509 -0.00287 0.01665
H21 -0.00293 -0.00171 0.03981
H22 -0.00029 0.00004 -0.03982
H23 0.00169 -0.00074 0.03576
H24 0.00509 0.00287 0.01665
N1 -0.00285 0.00234 -0.10633
N2 -0.00007 0.00036 0.01984
N3 0.00184 -0.00060 -0.10681
N4 0.00015 -0.00025 0.01979
N5 0.00184 0.00060 -0.10681
N6 0.00015 0.00025 0.01979
N7 0.00081 0.00182 -0.10641
N8 0.00048 0.00048 0.02154
N9 0.00081 -0.00182 -0.10641
N10 0.00048 -0.00048 0.02154
N11 -0.00285 -0.00234 -0.10633
N12 -0.00007 -0.00036 0.01984
Mg1 -0.00033 -0.00005 0.06375
Mg2 0.00012 -0.00304 -0.13842
Mg3 -0.00020 0.00003 0.06373
Mg4 0.00012 0.00304 -0.13842
Mg5 -0.00020 -0.00003 0.06373
Mg6 0.00259 0.00170 -0.13793
Mg7 0.00012 0.00003 0.01765
Mg8 0.00259 -0.00170 -0.13793
Mg9 0.00012 -0.00003 0.01765
Mg10 -0.00244 0.00128 -0.13737
Mg11 -0.00033 0.00005 0.06375
Mg12 -0.00244 -0.00128 -0.13737
Ti1 -0.00028 0.00018 0.00930
Ti2 -0.00008 -0.00475 0.10935
Ti3 -0.00028 -0.00018 0.00930
Ti4 -0.00008 0.00475 0.10935
Ti5 0.00166 -0.00112 0.01275
Ti6 -0.00448 0.00240 0.10920
Ti7 0.00166 0.00112 0.01275
Ti8 -0.00448 -0.00240 0.10920
Ti9 -0.00123 -0.00065 0.00928
Ti10 0.00323 0.00167 0.10914
Ti11 -0.00123 0.00065 0.00928
Ti12 0.00323 -0.00167 0.10914

strain yz +2%
stress -0.0329 -0.0965 -0.0998 2.6050 -0.0010 -0.0004
H1 -0.00059 -0.09490 0.00166
H2 0.00030 0.05400 0.00113
H3 0.00053 -0.00854 0.01595
H4 0.00025 -0.06827 -0.00681
H5 0.00021 -0.09892 0.00084
H6 0.00066 0.05233 0.00127
H7 0.00027 -0.00836 -0.02327
H8 0.00026 -0.06997 0.00606
H9 -0.00209 -0.09072 0.00123
H10 -0.00071 0.05393 0.00136
H11 0.00339 -0.00466 -0.01335
H12 0.00215 -0.07467 0.00365
H13 0.00298 -0.09587 0.00162
H14 -0.00014 0.01830 -0.00167
H15 -0.00209 -0.00316 0.00650
H16 -0.00283 -0.07235 -0.00283
H17 0.00212 -0.08985 0.00086
H18 0.00001 0.01904 -0.00160
H19 -0.00279 -0.00444 -0.01302
H20 -0.00166 -0.07455 0.00323
H21 -0.00373 -0.09518 0.00118
H22 -0.00091 0.05260 0.00115
H23 0.00302 -0.00290 0.00647
H24 0.00337 -0.07218 -0.00322
N1 -0.00550 0.08986 -0.00603
N2 -0.00530 -0.04010 0.00231
N3 -0.00540 0.08874 0.00080
N4 -0.00361 -0.04419 0.00247
N5 0.00445 0.09001 -0.00552
N6 0.00401 -0.04190 0.00286
N7 -0.00048 0.09474 -0.00920
N8 -0.00068 -0.04221 0.00213
N9 0.00127 0.09801 0.00574
N10 0.00169 -0.04104 0.00234
N11 0.00529 0.08601 0.00291
N12 0.00500 -0.04230 0.00303
Mg1 -0.00003 0.02207 0.00238
Mg2 -0.00007 0.06916 -0.01545
Mg3 -0.00035 0.02296 0.00238
Mg4 0.00029 0.06784 -0.00205
Mg5 -0.00037 0.02214 0.00232
Mg6 0.00804 0.05737 -0.00499
Mg7 0.00011 -0.01337 0.00449
Mg8 -0.00693 0.05427 -0.01153
Mg9 0.00003 -0.01416 0.00471
Mg10 -0.00763 0.05456 -0.00408
Mg11 -0.00022 0.02288 0.00236
Mg12 0.00693 0.05255 -0.01061
Ti1 -0.00047 0.03188 -0.00281
Ti2 -0.00076 -0.02820 0.02424
Ti3 -0.00032 0.02984 -0.00319
Ti4 -0.00013 -0.02671 -0.00349
Ti5 -0.00150 0.01248 -0.00353
Ti6 0.01149 -0.00504 -0.00017
Ti7 0.00430 0.01533 -0.00384
Ti8 -0.01372 -0.00540 0.01794
Ti9 0.00155 0.02580 -0.00245
Ti10 -0.01173 -0.00558 0.00415
Ti11 -0.00360 0.02678 -0.00267
Ti12 0.01245 -0.00582 0.01337

strain yz -2%
stress -0.0329 -0.0965 -0.0998 -2.6050 -0.0010 0.0004
H1 0.00021 0.09893 0.00084
H2 -0.00091 -0.05260 0.00115
H3 0.00027 0.00836 -0.02327
H4 0.00026 0.06997 0.00606
H5 -0.00059 0.09490 0.00166
H6 -0.00071 -0.05393 0.00136
H7 0.00053 0.00854 0.01595
H8 0.00025 0.06827 -0.00681
H9 0.00298 0.09587 0.00162
H10 0.00066 -0.05233 0.00127
H11 -0.00209 0.00316 0.00650
H12 -0.00283 0.07235 -0.00284
H13 -0.00210 0.09072 0.00123
H14 0.00001 -0.01904 -0.00160
H15 0.00339 0.00466 -0.01335
H16 0.00215 0.07467 0.00365
H17 -0.00373 0.09518 0.00118
H18 -0.00014 -0.01830 -0.00167
H19 0.00302 0.00290 0.00647
H20 0.00337 0.07218 -0.00322
H21 0.00212 0.08985 0.00086
H22 0.00030 -0.05400 0.00113
H23 -0.00279 0.00444 -0.01302
H24 -0.00166 0.07455 0.00323
N1 0.00529 -0.08601 0.00291
N2 0.00499 0.04230 0.00303
N3 0.00445 -0.09001 -0.00551
N4 0.00401 0.04190 0.00285
N5 -0.00540 -0.08874 0.00080
N6 -0.00360 0.04419 0.00247
N7 0.00127 -0.09801 0.00574
N8 0.00169 0.04104 0.00234
N9 -0.00048 -0.09474 -0.00920
N10 -0.00068 0.04222 0.00213
N11 -0.00550 -0.08986 -0.00603
N12 -0.00530 0.04010 0.00231
Mg1 -0.00022 -0.02287 0.00236
Mg2 0.00029 -0.06784 -0.00204
Mg3 -0.00037 -0.02214 0.00232
Mg4 -0.00007 -0.06916 -0.01545
Mg5 -0.00036 -0.02296 0.00238
Mg6 -0.00693 -0.05427 -0.01152
Mg7 0.00003 0.01416 0.00470
Mg8 0.00804 -0.05737 -0.00500
Mg9 0.00011 0.01337 0.00449
Mg10 0.00693 -0.05255 -0.01060
Mg11 -0.00003 -0.02207 0.00238
Mg12 -0.00763 -0.05456 -0.00409
Ti1 -0.00032 -0.02984 -0.00319
Ti2 -0.00013 0.02671 -0.00349
Ti3 -0.00047 -0.03188 -0.00281
Ti4 -0.00076 0.02820 0.02424
Ti5 0.00430 -0.01533 -0.00383
Ti6 -0.01372 0.00540 0.01794
Ti7 -0.00150 -0.01248 -0.00353
Ti8 0.01149 0.00504 -0.00017
Ti9 -0.00360 -0.02678 -0.00266
Ti10 0.01245 0.00582 0.01337
Ti11 0.00154 -0.02580 -0.00246
Ti12 -0.01173 0.00558 0.00414

strain xz +2%
stress -0.0983 -0.0306 -0.1001 0.0000 2.6036 0.0000
H1 -0.09122 -0.00257 0.00102
H2 0.05316 -0.00145 0.00113
H3 -0.00186 0.00083 -0.00345
H4 -0.07466 0.00112 0.00065
H5 -0.09122 0.00257 0.00102
H6 0.05306 -0.00020 0.00131
H7 -0.00186 -0.00083 -0.00345
H8 -0.07466 -0.00112 0.00065
H9 -0.09606 -0.00452 0.00115
H10 0.05306 0.00020 0.00131
H11 -0.00598 0.00316 0.01330
H12 -0.07152 0.00250 0.00547
H13 -0.09606 0.00452 0.00115
H14 0.01849 0.00038 -0.00165
H15 -0.00598 -0.00316 0.01330
H16 -0.07152 -0.00250 0.00547
H17 -0.09602 0.00027 0.00147
H18 0.01849 -0.00038 -0.00165
H19 -0.00702 -0.00256 -0.02031
H20 -0.06912 -0.00244 -0.00607
H21 -0.09602 -0.00027 0.00147
H22 0.05316 0.00145 0.00113
H23 -0.00702 0.00256 -0.02031
H24 -0.06912 0.00244 -0.00607
N1 0.09372 -0.00571 0.00586
N2 -0.04374 0.00429 0.00276
N3 0.09264 -0.00362 -0.00874
N4 -0.04199 0.00675 0.00234
N5 0.09264 0.00362 -0.00874
N6 -0.04199 -0.00675 0.00234
N7 0.08654 -0.00041 -0.00252
N8 -0.03980 0.00030 0.00233
N9 0.08654 0.00041 -0.00252
N10 -0.03980 -0.00030 0.00233
N11 0.09372 0.00571 0.00586
N12 -0.04374 -0.00429 0.00276
Mg1 0.02217 0.00024 0.00240
Mg2 0.05179 -0.00162 -0.00873
Mg3 0.02248 -0.00047 0.00237
Mg4 0.05179 0.00162 -0.00873
Mg5 0.02248 0.00047 0.00237
Mg6 0.06460 0.00646 -0.00250
Mg7 -0.01371 -0.00038 0.00460
Mg8 0.06460 -0.00646 -0.00250
Mg9 -0.01371 0.00038 0.00460
Mg10 0.06180 -0.00824 -0.01305
Mg11 0.02217 -0.00024 0.00240
Mg12 0.06180 0.00824 -0.01305
Ti1 0.02473 -0.00030 -0.00248
Ti2 0.00145 -0.00084 0.00615
Ti3 0.02473 0.00030 -0.00248
Ti4 0.00145 0.00084 0.00615
Ti5 0.01918 -0.00369 -0.00418
Ti6 -0.02155 0.01249 0.02061
Ti7 0.01918 0.00369 -0.00418
Ti8 -0.02155 -0.01249 0.02061
Ti9 0.02772 0.00168 -0.00298
Ti10 -0.01928 -0.01211 0.00164
Ti11 0.02772 -0.00168 -0.00298
Ti12 -0.01928 0.01211 0.00164

strain xz -2%
stress -0.0981 -0.0318 -0.0995 0.0000 -2.6055 0.0000
H1 0.09087 -0.00335 0.00102
H2 -0.05320 0.00013 0.00117
H3 0.00264 0.00063 -0.00318
H4 0.07517 0.00115 0.00066
H5 0.09087 0.00335 0.00102
H6 -0.05364 0.00122 0.00130
H7 0.00264 -0.00063 -0.00318
H8 0.07517 -0.00115 0.00066
H9 0.09644 0.00056 0.00194
H10 -0.05364 -0.00122 0.00130
H11 0.00759 -0.00239 -0.02048
H12 0.06977 -0.00241 -0.00569
H13 0.09644 -0.00056 0.00194
H14 -0.01867 0.00053 -0.00161
H15 0.00759 0.00239 -0.02048
H16 0.06977 0.00241 -0.00569
H17 0.09487 -0.00401 0.00080
H18 -0.01867 -0.00053 -0.00161
H19 0.00693 0.00325 0.01340
H20 0.07189 0.00249 0.00505
H21 0.09487 0.00401 0.00080
H22 -0.05320 -0.00013 0.00117
H23 0.00693 -0.00325 0.01340
H24 0.07189 -0.00249 0.00505
N1 -0.09449 0.00507 -0.00950
N2 0.04387 -0.00544 0.00271
N3 -0.09339 0.00626 0.00481
N4 0.04195 -0.00567 0.00292
N5 -0.09339 -0.00626 0.00481
N6 0.04195 0.00567 0.00292
N7 -0.08541 0.00130 -0.00116
N8 0.04080 0.00267 0.00209
N9 -0.08541 -0.00130 -0.00116
N10 0.04080 -0.00267 0.00209
N11 -0.09449 -0.00507 -0.00950
N12 0.04387 0.00544 0.00271
Mg1 -0.02305 0.00040 0.00233
Mg2 -0.05150 -0.00201 -0.00875
Mg3 -0.02258 -0.00015 0.00234
Mg4 -0.05150 0.00201 -0.00875
Mg5 -0.02258 0.00015 0.00234
Mg6 -0.06390 -0.00776 -0.01403
Mg7 0.01385 -0.00047 0.00459
Mg8 -0.06390 0.00776 -0.01403
Mg9 0.01385 0.00047 0.00459
Mg10 -0.06218 0.00633 -0.00163
Mg11 -0.02305 -0.00040 0.00233
Mg12 -0.06218 -0.00633 -0.00163
Ti1 -0.02508 -0.00017 -0.00232
Ti2 -0.00226 -0.00048 0.01103
Ti3 -0.02508 0.00017 -0.00232
Ti4 -0.00226 0.00048 0.01103
Ti5 -0.01541 0.00214 -0.00383
Ti6 0.01916 -0.01247 -0.00100
Ti7 -0.01541 -0.00214 -0.00383
Ti8 0.01916 0.01247 -0.00100
Ti9 -0.03119 -0.00349 -0.00276
Ti10 0.02017 0.01209 0.01764
Ti11 -0.03119 0.00349 -0.00276
Ti12 0.02017 -0.01209 0.01764

strain xy +2%
stress -0.0700 -0.0606 -0.0325 -0.0003 -0.0010 2.3218
H1 0.06966 -0.00240 0.00200
H2 0.00999 0.00290 0.00214
H3 0.02865 -0.00099 -0.00228
H4 -0.02236 0.00199 0.00002
H5 -0.07000 0.00246 0.00208
H6 -0.01040 -0.00311 0.00232
H7 -0.02790 0.00097 -0.00209
H8 0.02287 -0.00203 0.00006
H9 0.07412 0.00061 0.00253
H10 0.01008 -0.00535 0.00230
H11 0.00799 0.01069 0.00837
H12 -0.04218 -0.01016 0.00204
H13 -0.07394 0.00345 0.00260
H14 -0.00648 0.00093 -0.00010
H15 -0.00769 0.01263 -0.01207
H16 0.04365 -0.01327 -0.00232
H17 0.07277 -0.00323 0.00210
H18 0.00635 -0.00088 -0.00024
H19 0.00874 -0.01258 -0.01186
H20 -0.04304 0.01323 -0.00276
H21 -0.07371 -0.00061 0.00209
H22 -0.01035 0.00546 0.00212
H23 -0.00750 -0.01053 0.00847
H24 0.04260 0.01017 0.00167
N1 0.02202 -0.00415 -0.00211
N2 -0.01413 -0.00048 -0.00046
N3 -0.02114 0.00430 -0.00088
N4 0.01270 0.00001 0.00160
N5 0.01967 0.00043 0.00196
N6 -0.01317 -0.00187 -0.00273
N7 -0.01786 0.00191 -0.00067
N8 0.00602 0.00281 -0.00358
N9 0.01878 0.00027 0.00285
N10 -0.00460 -0.00095 0.00124
N11 -0.02186 -0.00192 0.00420
N12 0.01427 0.00139 -0.00050
Mg1 -0.01429 0.00415 0.00047
Mg2 -0.01531 -0.00094 -0.00393
Mg3 0.01398 -0.00401 0.00036
Mg4 0.01558 0.00110 -0.00396
Mg5 -0.01419 -0.00419 0.00042
Mg6 -0.00257 0.00721 0.00275
Mg7 -0.06796 0.00215 0.00337
Mg8 0.00293 0.00736 -0.00999
Mg9 0.06810 -0.00227 0.00349
Mg10 -0.00494 -0.00787 -0.00890
Mg11 0.01353 0.00433 0.00036
Mg12 0.00494 -0.00689 0.00370
Ti1 -0.01628 0.00276 -0.00153
Ti2 -0.07575 0.00178 0.00082
Ti3 0.01597 -0.00128 -0.00138
Ti4 0.07481 -0.00231 0.00468
Ti5 -0.02641 -0.00253 -0.00366
Ti6 -0.08075 0.00389 0.00367
Ti7 0.03007 -0.00441 -0.00236
Ti8 0.07986 0.00165 0.00059
Ti9 -0.01235 0.00303 -0.00093
Ti10 -0.08042 -0.00141 0.00231
Ti11 0.00900 0.00059 -0.00254
Ti12 0.07991 -0.00403 0.00179

strain xy -2%
stress -0.0700 -0.0606 -0.0325 0.0003 -0.0010 -2.3218
H1 -0.07000 -0.00246 0.00208
H2 -0.01035 -0.00546 0.00212
H3 -0.02790 -0.00097 -0.00209
H4 0.02287 0.00203 0.00006
H5 0.06966 0.00240 0.00200
H6 0.01008 0.00535 0.00230
H7 0.02865 0.00099 -0.00228
H8 -0.02236 -0.00199 0.00002
H9 -0.07394 -0.00345 0.00260
H10 -0.01040 0.00311 0.00232
H11 -0.00769 -0.01263 -0.01206
H12 0.04365 0.01327 -0.00232
H13 0.07412 -0.00061 0.00253
H14 0.00635 0.00088 -0.00024
H15 0.00799 -0.01069 0.00837
H16 -0.04218 0.01016 0.00204
H17 -0.07371 0.00061 0.00209
H18 -0.00648 -0.00093 -0.00010
H19 -0.00750 0.01053 0.00847
H20 0.04260 -0.01017 0.00167
H21 0.07277 0.00323 0.00210
H22 0.00999 -0.00290 0.00214
H23 0.00874 0.01258 -0.01186
H24 -0.04304 -0.01323 -0.00276
N1 -0.02186 0.00192 0.00420
N2 0.01427 -0.00139 -0.00049
N3 0.01967 -0.00043 0.00195
N4 -0.01317 0.00187 -0.00274
N5 -0.02114 -0.00430 -0.00088
N6 0.01270 -0.00001 0.00161
N7 0.01877 -0.00027 0.00285
N8 -0.00460 0.00095 0.00122
N9 -0.01786 -0.00191 -0.00066
N10 0.00602 -0.00281 -0.00357
N11 0.02202 0.00415 -0.00211
N12 -0.01413 0.00048 -0.00048
Mg1 0.01353 -0.00433 0.00036
Mg2 0.01558 -0.00110 -0.00396
Mg3 -0.01419 0.00419 0.00043
Mg4 -0.01531 0.00094 -0.00392
Mg5 0.01398 0.00401 0.00035
Mg6 0.00293 -0.00736 -0.01000
Mg7 0.06810 0.00227 0.00349
Mg8 -0.00257 -0.00721 0.00275
Mg9 -0.06796 -0.00215 0.00337
Mg10 0.00494 0.00689 0.00369
Mg11 -0.01429 -0.00415 0.00048
Mg12 -0.00494 0.00787 -0.00889
Ti1 0.01597 0.00128 -0.00138
Ti2 0.07481 0.00231 0.00466
Ti3 -0.01628 -0.00276 -0.00153
Ti4 -0.07575 -0.00178 0.00084
Ti5 0.03007 0.00441 -0.00236
Ti6 0.07986 -0.00165 0.00058
Ti7 -0.02641 0.00253 -0.00366
Ti8 -0.08075 -0.00389 0.00369
Ti9 0.00900 -0.00059 -0.00254
Ti10 0.07991 0.00403 0.00178
Ti11 -0.01235 -0.00303 -0.00093
Ti12 -0.08042 0.00141 0.00233
```

### The squeezed cell

Its vectors, as rows in Å, are:

```
 4.5269  -2.6137   0.0000
 4.5269   2.6137   0.0000
-3.0178   0.0000  22.2680
```

It returned this stress in GPa, positive in tension:

```
-0.7593   0.0000  -0.0010
 0.0000  -0.7578   0.0000
-0.0010   0.0000  -0.7437
```

So its pressure is +0.7491 GPa from the relaxed cell's 0.0045, at a volume -1.20% from it. The largest force left on an atom is 6.9 meV/Å. Its displaced cells returned these forces in eV/Å, with the shifts in Å:

```
at rest
H1 -0.00020 0.00012 0.00075
H2 -0.00017 0.00001 0.00425
H3 0.00035 0.00424 -0.00387
H4 0.00024 0.00467 -0.00319
H5 -0.00020 -0.00012 0.00075
H6 -0.00017 -0.00016 0.00442
H7 0.00035 -0.00424 -0.00387
H8 0.00024 -0.00467 -0.00319
H9 -0.00026 -0.00002 0.00107
H10 -0.00017 0.00016 0.00442
H11 0.00410 -0.00210 -0.00384
H12 -0.00385 -0.00246 -0.00318
H13 -0.00026 0.00002 0.00107
H14 -0.00011 0.00000 0.00215
H15 0.00410 0.00210 -0.00384
H16 -0.00385 0.00246 -0.00318
H17 -0.00012 0.00006 0.00064
H18 -0.00011 0.00000 0.00215
H19 -0.00341 -0.00216 -0.00376
H20 0.00435 -0.00251 -0.00359
H21 -0.00012 -0.00006 0.00064
H22 -0.00017 -0.00001 0.00425
H23 -0.00341 0.00216 -0.00376
H24 0.00435 0.00251 -0.00359
N1 0.00055 0.00030 0.00169
N2 -0.00002 0.00038 -0.00008
N3 -0.00108 0.00061 0.00124
N4 0.00021 -0.00027 -0.00014
N5 -0.00108 -0.00061 0.00124
N6 0.00021 0.00027 -0.00014
N7 0.00035 -0.00126 0.00163
N8 0.00042 0.00056 -0.00076
N9 0.00035 0.00126 0.00163
N10 0.00042 -0.00056 -0.00076
N11 0.00055 -0.00030 0.00169
N12 -0.00002 -0.00038 -0.00008
Mg1 -0.00028 0.00001 0.00569
Mg2 0.00017 0.00027 -0.00386
Mg3 -0.00019 0.00002 0.00568
Mg4 0.00017 -0.00027 -0.00386
Mg5 -0.00019 -0.00002 0.00568
Mg6 -0.00032 -0.00013 -0.00340
Mg7 0.00005 0.00002 0.00694
Mg8 -0.00032 0.00013 -0.00340
Mg9 0.00005 -0.00002 0.00694
Mg10 0.00056 -0.00048 -0.00251
Mg11 -0.00028 -0.00001 0.00569
Mg12 0.00056 0.00048 -0.00251
Ti1 -0.00029 0.00037 -0.00004
Ti2 -0.00043 -0.00058 -0.00068
Ti3 -0.00029 -0.00037 -0.00004
Ti4 -0.00043 0.00058 -0.00068
Ti5 0.00164 -0.00107 -0.00139
Ti6 -0.00100 -0.00005 -0.00083
Ti7 0.00164 0.00107 -0.00139
Ti8 -0.00100 0.00005 -0.00083
Ti9 -0.00131 -0.00066 -0.00005
Ti10 0.00022 -0.00011 -0.00097
Ti11 -0.00131 0.00066 -0.00005
Ti12 0.00022 0.00011 -0.00097

H1 moved by 0.01299 -0.00750 0.00000
H1 -0.07408 0.04789 0.00488
H2 -0.00014 -0.00001 0.00426
H3 -0.00126 0.00093 -0.00289
H4 0.00109 0.00424 -0.00310
H5 -0.00020 -0.00012 0.00075
H6 -0.00025 -0.00012 0.00440
H7 0.00035 -0.00424 -0.00387
H8 0.00024 -0.00467 -0.00319
H9 0.00083 0.00120 0.00122
H10 -0.00014 0.00011 0.00440
H11 0.00556 0.00140 -0.00292
H12 -0.00325 -0.00208 -0.00322
H13 -0.00026 0.00002 0.00107
H14 -0.00012 -0.00005 0.00213
H15 0.00410 0.00210 -0.00383
H16 -0.00385 0.00246 -0.00319
H17 -0.00063 -0.00146 0.00076
H18 -0.00003 0.00000 0.00212
H19 0.00227 -0.00586 -0.00570
H20 0.00432 -0.00326 -0.00367
H21 -0.00012 -0.00007 0.00065
H22 -0.00013 0.00005 0.00424
H23 -0.00341 0.00216 -0.00376
H24 0.00435 0.00251 -0.00360
N1 0.00055 0.00031 0.00168
N2 0.00961 -0.00552 0.00299
N3 -0.00138 0.00112 0.00117
N4 0.00021 -0.00027 -0.00014
N5 -0.00108 -0.00062 0.00123
N6 0.00500 0.00258 -0.00133
N7 -0.00009 -0.00118 0.00151
N8 0.00041 0.00056 -0.00076
N9 0.00035 0.00125 0.00163
N10 0.00091 -0.00654 -0.00180
N11 -0.00007 0.00014 0.00187
N12 -0.00002 -0.00037 -0.00008
Mg1 -0.00218 0.00088 0.00425
Mg2 0.00020 0.00026 -0.00386
Mg3 -0.00019 0.00002 0.00570
Mg4 0.00020 -0.00028 -0.00376
Mg5 -0.00050 -0.00109 0.00636
Mg6 -0.00032 -0.00011 -0.00338
Mg7 0.00005 0.00002 0.00695
Mg8 -0.00031 0.00009 -0.00343
Mg9 0.00053 0.00035 0.00652
Mg10 0.00055 -0.00049 -0.00250
Mg11 -0.00028 -0.00001 0.00571
Mg12 0.00063 0.00047 -0.00254
Ti1 -0.00029 0.00037 -0.00004
Ti2 0.00261 -0.02298 -0.00469
Ti3 -0.00407 0.00175 -0.00005
Ti4 -0.00043 0.00058 -0.00068
Ti5 0.00164 -0.00107 -0.00139
Ti6 0.01750 0.00690 -0.00258
Ti7 0.00193 -0.00416 -0.00143
Ti8 -0.00100 0.00005 -0.00083
Ti9 -0.00131 -0.00066 -0.00005
Ti10 0.03186 -0.01860 0.00105
Ti11 0.00332 0.00304 -0.00021
Ti12 0.00023 0.00011 -0.00097

H1 moved by -0.01299 0.00750 0.00000
H1 0.07705 -0.04952 -0.00119
H2 -0.00020 0.00002 0.00424
H3 0.00192 0.00762 -0.00485
H4 -0.00061 0.00510 -0.00329
H5 -0.00020 -0.00012 0.00075
H6 -0.00009 -0.00020 0.00443
H7 0.00035 -0.00424 -0.00387
H8 0.00024 -0.00467 -0.00319
H9 -0.00137 -0.00126 0.00093
H10 -0.00020 0.00021 0.00443
H11 0.00254 -0.00559 -0.00475
H12 -0.00445 -0.00285 -0.00316
H13 -0.00026 0.00002 0.00107
H14 -0.00010 0.00004 0.00215
H15 0.00410 0.00210 -0.00383
H16 -0.00385 0.00246 -0.00318
H17 0.00039 0.00161 0.00053
H18 -0.00018 0.00001 0.00216
H19 -0.00915 0.00159 -0.00186
H20 0.00438 -0.00175 -0.00352
H21 -0.00012 -0.00006 0.00064
H22 -0.00021 -0.00007 0.00426
H23 -0.00342 0.00216 -0.00376
H24 0.00435 0.00251 -0.00358
N1 0.00054 0.00030 0.00168
N2 -0.00977 0.00635 -0.00345
N3 -0.00080 0.00012 0.00130
N4 0.00021 -0.00027 -0.00013
N5 -0.00109 -0.00061 0.00125
N6 -0.00449 -0.00208 0.00115
N7 0.00078 -0.00132 0.00174
N8 0.00042 0.00056 -0.00075
N9 0.00035 0.00126 0.00163
N10 0.00002 0.00536 0.00039
N11 0.00116 -0.00075 0.00152
N12 -0.00002 -0.00038 -0.00007
Mg1 0.00162 -0.00084 0.00715
Mg2 0.00014 0.00028 -0.00385
Mg3 -0.00018 0.00002 0.00567
Mg4 0.00014 -0.00025 -0.00396
Mg5 0.00012 0.00104 0.00501
Mg6 -0.00032 -0.00014 -0.00340
Mg7 0.00005 0.00003 0.00692
Mg8 -0.00033 0.00016 -0.00336
Mg9 -0.00042 -0.00040 0.00735
Mg10 0.00056 -0.00047 -0.00252
Mg11 -0.00028 -0.00002 0.00568
Mg12 0.00049 0.00049 -0.00248
Ti1 -0.00029 0.00037 -0.00004
Ti2 -0.00385 0.02147 0.00301
Ti3 0.00353 -0.00251 -0.00003
Ti4 -0.00043 0.00058 -0.00070
Ti5 0.00163 -0.00108 -0.00139
Ti6 -0.01943 -0.00657 0.00068
Ti7 0.00134 0.00631 -0.00137
Ti8 -0.00100 0.00005 -0.00084
Ti9 -0.00131 -0.00067 -0.00005
Ti10 -0.03429 0.02009 -0.00448
Ti11 -0.00595 -0.00170 0.00009
Ti12 0.00022 0.00011 -0.00098

H1 moved by 0.01299 0.00750 0.00000
H1 -0.07742 -0.04950 -0.00119
H2 -0.00014 0.00006 0.00426
H3 -0.00121 0.00765 -0.00483
H4 0.00110 0.00511 -0.00329
H5 -0.00020 -0.00012 0.00075
H6 -0.00025 -0.00020 0.00443
H7 0.00035 -0.00424 -0.00387
H8 0.00024 -0.00467 -0.00318
H9 -0.00079 0.00156 0.00096
H10 -0.00014 0.00018 0.00440
H11 0.00983 0.00165 -0.00193
H12 -0.00388 -0.00171 -0.00311
H13 -0.00026 0.00002 0.00107
H14 -0.00008 -0.00005 0.00216
H15 0.00410 0.00210 -0.00383
H16 -0.00385 0.00246 -0.00318
H17 0.00096 -0.00115 0.00051
H18 -0.00003 0.00001 0.00216
H19 -0.00188 -0.00564 -0.00469
H20 0.00496 -0.00290 -0.00356
H21 -0.00012 -0.00006 0.00064
H22 -0.00019 0.00005 0.00426
H23 -0.00341 0.00216 -0.00376
H24 0.00435 0.00251 -0.00358
N1 0.00056 0.00031 0.00169
N2 0.00460 -0.00195 0.00127
N3 -0.00141 0.00016 0.00126
N4 0.00020 -0.00027 -0.00013
N5 -0.00108 -0.00061 0.00124
N6 0.01000 0.00620 -0.00350
N7 -0.00029 -0.00164 0.00147
N8 0.00042 0.00056 -0.00075
N9 0.00035 0.00126 0.00163
N10 0.00082 0.00546 0.00032
N11 0.00011 -0.00032 0.00183
N12 -0.00002 -0.00038 -0.00007
Mg1 -0.00059 0.00107 0.00503
Mg2 0.00020 0.00028 -0.00385
Mg3 -0.00019 0.00002 0.00567
Mg4 0.00018 -0.00023 -0.00382
Mg5 -0.00208 -0.00089 0.00714
Mg6 -0.00033 -0.00011 -0.00340
Mg7 0.00006 0.00002 0.00692
Mg8 -0.00029 0.00015 -0.00349
Mg9 0.00053 -0.00040 0.00734
Mg10 0.00056 -0.00049 -0.00251
Mg11 -0.00028 -0.00001 0.00568
Mg12 0.00061 0.00049 -0.00249
Ti1 -0.00029 0.00037 -0.00004
Ti2 0.00288 0.02111 0.00298
Ti3 -0.00417 -0.00241 -0.00004
Ti4 -0.00043 0.00058 -0.00069
Ti5 0.00164 -0.00108 -0.00139
Ti6 0.03341 0.02028 -0.00435
Ti7 0.00617 -0.00146 -0.00124
Ti8 -0.00100 0.00005 -0.00084
Ti9 -0.00131 -0.00066 -0.00005
Ti10 0.01900 -0.00672 0.00055
Ti11 -0.00080 0.00590 0.00000
Ti12 0.00023 0.00011 -0.00098

H1 moved by -0.01299 -0.00750 0.00000
H1 0.07368 0.04785 0.00487
H2 -0.00020 -0.00004 0.00424
H3 0.00196 0.00090 -0.00292
H4 -0.00060 0.00423 -0.00310
H5 -0.00020 -0.00012 0.00074
H6 -0.00009 -0.00013 0.00441
H7 0.00035 -0.00424 -0.00388
H8 0.00024 -0.00467 -0.00319
H9 0.00026 -0.00158 0.00118
H10 -0.00020 0.00014 0.00443
H11 -0.00159 -0.00580 -0.00579
H12 -0.00382 -0.00321 -0.00327
H13 -0.00026 0.00002 0.00107
H14 -0.00014 0.00004 0.00214
H15 0.00410 0.00210 -0.00384
H16 -0.00385 0.00246 -0.00318
H17 -0.00120 0.00126 0.00079
H18 -0.00018 0.00000 0.00213
H19 -0.00485 0.00133 -0.00284
H20 0.00375 -0.00212 -0.00363
H21 -0.00012 -0.00006 0.00064
H22 -0.00015 -0.00006 0.00425
H23 -0.00342 0.00216 -0.00378
H24 0.00435 0.00251 -0.00360
N1 0.00054 0.00030 0.00167
N2 -0.00473 0.00265 -0.00133
N3 -0.00074 0.00109 0.00122
N4 0.00021 -0.00027 -0.00014
N5 -0.00109 -0.00061 0.00124
N6 -0.00946 -0.00559 0.00293
N7 0.00101 -0.00087 0.00182
N8 0.00042 0.00056 -0.00077
N9 0.00035 0.00125 0.00162
N10 -0.00008 -0.00665 -0.00173
N11 0.00100 -0.00028 0.00153
N12 -0.00002 -0.00038 -0.00009
Mg1 0.00005 -0.00105 0.00636
Mg2 0.00014 0.00025 -0.00387
Mg3 -0.00018 0.00002 0.00569
Mg4 0.00016 -0.00030 -0.00391
Mg5 0.00171 0.00085 0.00424
Mg6 -0.00031 -0.00013 -0.00338
Mg7 0.00005 0.00003 0.00695
Mg8 -0.00034 0.00010 -0.00331
Mg9 -0.00043 0.00035 0.00653
Mg10 0.00055 -0.00047 -0.00250
Mg11 -0.00028 -0.00002 0.00570
Mg12 0.00049 0.00046 -0.00254
Ti1 -0.00029 0.00037 -0.00003
Ti2 -0.00336 -0.02260 -0.00466
Ti3 0.00356 0.00164 -0.00005
Ti4 -0.00043 0.00058 -0.00069
Ti5 0.00164 -0.00107 -0.00138
Ti6 -0.03254 -0.01865 0.00120
Ti7 -0.00289 0.00362 -0.00156
Ti8 -0.00100 0.00004 -0.00083
Ti9 -0.00131 -0.00067 -0.00004
Ti10 -0.01863 0.00693 -0.00275
Ti11 -0.00181 -0.00457 -0.00010
Ti12 0.00022 0.00011 -0.00097

H1 moved by -0.00201 0.00000 0.01486
H1 0.01124 -0.00591 -0.06086
H2 -0.00026 0.00005 0.00428
H3 0.00062 -0.00443 -0.00261
H4 0.00011 0.00488 -0.00360
H5 -0.00020 -0.00012 0.00074
H6 -0.00015 -0.00016 0.00441
H7 0.00035 -0.00424 -0.00389
H8 0.00024 -0.00467 -0.00320
H9 -0.00007 -0.00013 0.00070
H10 -0.00009 0.00021 0.00445
H11 0.01031 0.00179 -0.00289
H12 -0.00379 -0.00247 -0.00266
H13 -0.00026 0.00002 0.00107
H14 -0.00012 0.00000 0.00215
H15 0.00410 0.00210 -0.00385
H16 -0.00385 0.00246 -0.00319
H17 -0.00039 0.00040 0.00028
H18 -0.00012 -0.00007 0.00219
H19 -0.01079 0.00287 -0.00236
H20 0.00421 -0.00233 -0.00306
H21 -0.00012 -0.00007 0.00064
H22 -0.00016 -0.00001 0.00425
H23 -0.00342 0.00216 -0.00378
H24 0.00435 0.00251 -0.00360
N1 0.00056 0.00031 0.00180
N2 -0.00488 0.00331 0.00560
N3 -0.00105 0.00030 0.00136
N4 0.00021 -0.00027 -0.00012
N5 -0.00110 -0.00060 0.00136
N6 0.00284 0.00202 0.00627
N7 0.00074 -0.00101 0.00163
N8 0.00042 0.00056 -0.00075
N9 0.00035 0.00124 0.00175
N10 0.00038 -0.00509 0.00426
N11 0.00035 -0.00010 0.00164
N12 -0.00002 -0.00038 -0.00007
Mg1 -0.00025 -0.00028 0.00576
Mg2 0.00017 0.00028 -0.00393
Mg3 -0.00018 0.00002 0.00571
Mg4 0.00019 -0.00027 -0.00383
Mg5 0.00012 -0.00001 0.00543
Mg6 -0.00032 -0.00013 -0.00366
Mg7 0.00005 0.00002 0.00696
Mg8 -0.00034 0.00013 -0.00334
Mg9 -0.00002 0.00123 0.00747
Mg10 0.00056 -0.00048 -0.00277
Mg11 -0.00028 -0.00001 0.00571
Mg12 0.00055 0.00047 -0.00248
Ti1 -0.00029 0.00037 -0.00010
Ti2 -0.00088 0.01573 0.01497
Ti3 0.00031 -0.00002 0.00250
Ti4 -0.00043 0.00058 -0.00066
Ti5 0.00164 -0.00107 -0.00145
Ti6 -0.01548 -0.00812 0.01208
Ti7 0.00117 0.00147 -0.00280
Ti8 -0.00100 0.00005 -0.00080
Ti9 -0.00131 -0.00067 -0.00011
Ti10 0.00692 -0.00438 0.01137
Ti11 -0.00162 -0.00015 -0.00147
Ti12 0.00023 0.00011 -0.00095

H1 moved by 0.00201 0.00000 -0.01486
H1 -0.01220 0.00617 0.06185
H2 -0.00008 -0.00004 0.00424
H3 0.00011 0.01279 -0.00516
H4 0.00037 0.00447 -0.00270
H5 -0.00019 -0.00012 0.00075
H6 -0.00018 -0.00016 0.00442
H7 0.00035 -0.00424 -0.00387
H8 0.00024 -0.00467 -0.00318
H9 -0.00044 0.00009 0.00145
H10 -0.00025 0.00011 0.00440
H11 -0.00209 -0.00598 -0.00484
H12 -0.00390 -0.00246 -0.00370
H13 -0.00026 0.00002 0.00107
H14 -0.00010 -0.00001 0.00214
H15 0.00410 0.00210 -0.00383
H16 -0.00385 0.00246 -0.00318
H17 0.00016 -0.00026 0.00102
H18 -0.00010 0.00009 0.00212
H19 0.00386 -0.00712 -0.00520
H20 0.00449 -0.00268 -0.00412
H21 -0.00012 -0.00007 0.00064
H22 -0.00018 0.00000 0.00426
H23 -0.00341 0.00216 -0.00375
H24 0.00435 0.00251 -0.00358
N1 0.00053 0.00030 0.00160
N2 0.00507 -0.00269 -0.00589
N3 -0.00112 0.00094 0.00112
N4 0.00021 -0.00027 -0.00016
N5 -0.00107 -0.00062 0.00116
N6 -0.00258 -0.00157 -0.00662
N7 -0.00004 -0.00150 0.00164
N8 0.00041 0.00056 -0.00078
N9 0.00035 0.00127 0.00154
N10 0.00046 0.00418 -0.00587
N11 0.00076 -0.00052 0.00174
N12 -0.00001 -0.00037 -0.00010
Mg1 -0.00031 0.00029 0.00567
Mg2 0.00017 0.00025 -0.00384
Mg3 -0.00019 0.00002 0.00565
Mg4 0.00016 -0.00026 -0.00391
Mg5 -0.00050 -0.00005 0.00599
Mg6 -0.00031 -0.00012 -0.00318
Mg7 0.00005 0.00002 0.00691
Mg8 -0.00029 0.00012 -0.00346
Mg9 0.00013 -0.00128 0.00641
Mg10 0.00055 -0.00048 -0.00229
Mg11 -0.00028 -0.00001 0.00566
Mg12 0.00056 0.00049 -0.00257
Ti1 -0.00029 0.00037 0.00002
Ti2 0.00000 -0.01726 -0.01606
Ti3 -0.00088 -0.00073 -0.00259
Ti4 -0.00043 0.00058 -0.00069
Ti5 0.00164 -0.00108 -0.00133
Ti6 0.01410 0.00840 -0.01368
Ti7 0.00210 0.00068 0.00006
Ti8 -0.00100 0.00005 -0.00084
Ti9 -0.00131 -0.00066 0.00001
Ti10 -0.00652 0.00421 -0.01302
Ti11 -0.00100 0.00146 0.00142
Ti12 0.00023 0.00011 -0.00098

H2 moved by 0.01299 -0.00750 0.00000
H1 -0.00018 0.00008 0.00065
H2 -0.04802 0.02757 0.00356
H3 0.00042 0.00466 -0.00410
H4 0.00349 0.00312 0.00092
H5 -0.00015 -0.00006 0.00075
H6 -0.00017 -0.00016 0.00442
H7 0.00033 -0.00423 -0.00391
H8 0.00025 -0.00467 -0.00319
H9 -0.00021 -0.00004 0.00112
H10 0.00409 -0.00253 0.00442
H11 0.00382 -0.00238 -0.00409
H12 -0.00444 -0.00433 -0.00535
H13 -0.00030 -0.00004 0.00106
H14 -0.00011 0.00000 0.00215
H15 0.00411 0.00206 -0.00383
H16 -0.00385 0.00246 -0.00318
H17 -0.00007 0.00001 0.00069
H18 0.00414 -0.00206 0.00215
H19 -0.00292 -0.00240 -0.00331
H20 0.00538 -0.00090 -0.00557
H21 -0.00020 -0.00002 0.00064
H22 -0.00017 -0.00001 0.00426
H23 -0.00337 0.00217 -0.00376
H24 0.00435 0.00251 -0.00359
N1 -0.00139 -0.00331 -0.00535
N2 0.00002 0.00035 -0.00008
N3 -0.00109 0.00062 0.00125
N4 0.00004 -0.00039 -0.00032
N5 0.00506 -0.00418 0.01479
N6 0.00017 0.00025 -0.00013
N7 0.00035 -0.00125 0.00163
N8 0.00044 0.00073 -0.00093
N9 0.00254 0.00471 -0.00487
N10 0.00042 -0.00052 -0.00076
N11 0.00054 -0.00030 0.00169
N12 0.00016 -0.00046 0.00028
Mg1 0.00208 -0.00133 0.00568
Mg2 0.01156 -0.00627 -0.01124
Mg3 -0.00017 0.00003 0.00568
Mg4 0.00017 -0.00026 -0.00387
Mg5 -0.00190 -0.00126 0.00569
Mg6 0.00621 -0.00726 0.00063
Mg7 0.00005 0.00001 0.00693
Mg8 -0.00032 0.00012 -0.00340
Mg9 0.00009 0.00182 0.00696
Mg10 0.01010 -0.00242 0.00151
Mg11 -0.00029 0.00000 0.00570
Mg12 0.00055 0.00048 -0.00252
Ti1 0.00013 0.00457 0.00004
Ti2 -0.00039 -0.00039 -0.00059
Ti3 -0.00030 -0.00036 -0.00004
Ti4 -0.00032 0.00051 -0.00081
Ti5 -0.00207 -0.00346 -0.00144
Ti6 -0.00114 -0.00019 -0.00072
Ti7 0.00166 0.00108 -0.00140
Ti8 -0.00085 -0.00006 -0.00075
Ti9 0.00219 -0.00285 -0.00006
Ti10 0.00046 -0.00024 -0.00118
Ti11 -0.00131 0.00065 -0.00005
Ti12 0.00034 0.00005 -0.00091

H2 moved by -0.01299 0.00750 0.00000
H1 -0.00022 0.00016 0.00084
H2 0.04903 -0.02827 0.00360
H3 0.00028 0.00383 -0.00366
H4 -0.00301 0.00622 -0.00736
H5 -0.00024 -0.00017 0.00074
H6 -0.00017 -0.00016 0.00442
H7 0.00037 -0.00426 -0.00385
H8 0.00024 -0.00467 -0.00319
H9 -0.00031 0.00000 0.00102
H10 -0.00447 0.00278 0.00443
H11 0.00438 -0.00181 -0.00360
H12 -0.00328 -0.00056 -0.00102
H13 -0.00022 0.00008 0.00107
H14 -0.00011 0.00000 0.00215
H15 0.00409 0.00214 -0.00386
H16 -0.00385 0.00246 -0.00319
H17 -0.00017 0.00012 0.00060
H18 -0.00432 0.00214 0.00215
H19 -0.00391 -0.00192 -0.00423
H20 0.00329 -0.00411 -0.00162
H21 -0.00005 -0.00011 0.00064
H22 -0.00017 -0.00001 0.00426
H23 -0.00346 0.00215 -0.00379
H24 0.00436 0.00250 -0.00360
N1 0.00251 0.00386 0.00869
N2 -0.00005 0.00040 -0.00008
N3 -0.00108 0.00061 0.00125
N4 0.00037 -0.00016 0.00004
N5 -0.00723 0.00295 -0.01216
N6 0.00024 0.00029 -0.00014
N7 0.00036 -0.00126 0.00164
N8 0.00040 0.00039 -0.00060
N9 -0.00176 -0.00219 0.00809
N10 0.00041 -0.00059 -0.00076
N11 0.00055 -0.00031 0.00169
N12 -0.00019 -0.00029 -0.00045
Mg1 -0.00264 0.00136 0.00567
Mg2 -0.01270 0.00763 0.00454
Mg3 -0.00020 0.00002 0.00568
Mg4 0.00017 -0.00027 -0.00387
Mg5 0.00153 0.00122 0.00569
Mg6 -0.00696 0.00664 -0.00727
Mg7 0.00005 0.00003 0.00694
Mg8 -0.00032 0.00012 -0.00340
Mg9 0.00001 -0.00187 0.00695
Mg10 -0.00876 0.00174 -0.00640
Mg11 -0.00026 -0.00002 0.00568
Mg12 0.00056 0.00048 -0.00252
Ti1 -0.00071 -0.00380 -0.00010
Ti2 -0.00047 -0.00077 -0.00077
Ti3 -0.00028 -0.00038 -0.00004
Ti4 -0.00054 0.00065 -0.00056
Ti5 0.00532 0.00130 -0.00132
Ti6 -0.00085 0.00009 -0.00093
Ti7 0.00162 0.00107 -0.00139
Ti8 -0.00114 0.00016 -0.00090
Ti9 -0.00479 0.00151 -0.00002
Ti10 -0.00001 0.00003 -0.00076
Ti11 -0.00131 0.00068 -0.00005
Ti12 0.00011 0.00017 -0.00103

H2 moved by 0.01299 0.00750 0.00000
H1 -0.00015 0.00015 0.00069
H2 -0.04943 -0.02848 0.00350
H3 0.00081 0.00455 -0.00435
H4 0.00160 0.00323 -0.00103
H5 -0.00022 -0.00007 0.00075
H6 -0.00017 -0.00016 0.00442
H7 0.00037 -0.00419 -0.00390
H8 0.00024 -0.00467 -0.00319
H9 -0.00019 0.00000 0.00102
H10 0.00426 0.00259 0.00442
H11 0.00378 -0.00183 -0.00363
H12 -0.00470 -0.00074 -0.00121
H13 -0.00023 -0.00003 0.00107
H14 -0.00011 -0.00001 0.00215
H15 0.00408 0.00209 -0.00381
H16 -0.00385 0.00246 -0.00319
H17 -0.00008 0.00006 0.00074
H18 0.00385 0.00257 0.00215
H19 -0.00331 -0.00255 -0.00353
H20 0.00732 -0.00046 -0.00777
H21 -0.00018 -0.00010 0.00064
H22 -0.00017 -0.00001 0.00426
H23 -0.00337 0.00215 -0.00378
H24 0.00435 0.00250 -0.00360
N1 -0.00132 0.00379 0.00812
N2 0.00002 0.00039 -0.00009
N3 -0.00109 0.00061 0.00125
N4 0.00006 -0.00019 0.00004
N5 0.00099 -0.00403 0.00825
N6 0.00021 0.00023 -0.00014
N7 0.00035 -0.00126 0.00164
N8 0.00063 0.00067 -0.00110
N9 0.00661 0.00481 -0.01182
N10 0.00039 -0.00054 -0.00077
N11 0.00054 -0.00031 0.00169
N12 0.00001 -0.00056 0.00011
Mg1 0.00207 0.00139 0.00568
Mg2 0.00935 0.00263 -0.00776
Mg3 -0.00017 0.00001 0.00568
Mg4 0.00017 -0.00027 -0.00387
Mg5 0.00003 -0.00213 0.00569
Mg6 0.00626 0.00673 -0.00726
Mg7 0.00004 0.00002 0.00692
Mg8 -0.00032 0.00013 -0.00340
Mg9 -0.00153 0.00094 0.00696
Mg10 0.01356 0.00711 0.00598
Mg11 -0.00028 0.00000 0.00569
Mg12 0.00056 0.00048 -0.00252
Ti1 -0.00373 0.00282 -0.00001
Ti2 -0.00019 -0.00044 -0.00047
Ti3 -0.00029 -0.00035 -0.00004
Ti4 -0.00034 0.00066 -0.00075
Ti5 0.00180 -0.00545 -0.00136
Ti6 -0.00114 0.00009 -0.00091
Ti7 0.00166 0.00107 -0.00139
Ti8 -0.00091 0.00010 -0.00067
Ti9 0.00224 0.00126 -0.00009
Ti10 0.00027 -0.00030 -0.00107
Ti11 -0.00132 0.00066 -0.00005
Ti12 0.00034 0.00018 -0.00103

H2 moved by -0.01299 -0.00750 0.00000
H1 -0.00024 0.00009 0.00079
H2 0.04779 0.02767 0.00365
H3 -0.00010 0.00393 -0.00342
H4 -0.00108 0.00612 -0.00535
H5 -0.00017 -0.00017 0.00074
H6 -0.00017 -0.00016 0.00442
H7 0.00034 -0.00429 -0.00386
H8 0.00024 -0.00467 -0.00319
H9 -0.00033 -0.00004 0.00111
H10 -0.00463 -0.00219 0.00443
H11 0.00442 -0.00237 -0.00406
H12 -0.00297 -0.00415 -0.00516
H13 -0.00029 0.00007 0.00106
H14 -0.00011 0.00000 0.00215
H15 0.00412 0.00210 -0.00388
H16 -0.00385 0.00246 -0.00319
H17 -0.00017 0.00006 0.00055
H18 -0.00403 -0.00264 0.00215
H19 -0.00352 -0.00177 -0.00401
H20 0.00138 -0.00454 0.00053
H21 -0.00006 -0.00003 0.00064
H22 -0.00017 -0.00001 0.00426
H23 -0.00346 0.00217 -0.00376
H24 0.00436 0.00251 -0.00359
N1 0.00238 -0.00325 -0.00479
N2 -0.00005 0.00036 -0.00008
N3 -0.00108 0.00062 0.00125
N4 0.00035 -0.00036 -0.00033
N5 -0.00323 0.00281 -0.00579
N6 0.00021 0.00031 -0.00014
N7 0.00036 -0.00125 0.00164
N8 0.00021 0.00044 -0.00042
N9 -0.00591 -0.00229 0.01523
N10 0.00044 -0.00058 -0.00076
N11 0.00055 -0.00030 0.00169
N12 -0.00005 -0.00018 -0.00028
Mg1 -0.00262 -0.00136 0.00567
Mg2 -0.00927 -0.00181 0.00019
Mg3 -0.00020 0.00003 0.00567
Mg4 0.00017 -0.00026 -0.00387
Mg5 -0.00040 0.00208 0.00568
Mg6 -0.00677 -0.00731 0.00060
Mg7 0.00006 0.00003 0.00695
Mg8 -0.00032 0.00012 -0.00340
Mg9 0.00163 -0.00097 0.00695
Mg10 -0.01098 -0.00720 -0.00998
Mg11 -0.00028 -0.00003 0.00568
Mg12 0.00055 0.00048 -0.00252
Ti1 0.00318 -0.00209 -0.00005
Ti2 -0.00066 -0.00071 -0.00088
Ti3 -0.00029 -0.00039 -0.00004
Ti4 -0.00052 0.00050 -0.00060
Ti5 0.00147 0.00333 -0.00140
Ti6 -0.00086 -0.00018 -0.00072
Ti7 0.00162 0.00108 -0.00139
Ti8 -0.00109 0.00000 -0.00097
Ti9 -0.00487 -0.00260 0.00000
Ti10 0.00018 0.00008 -0.00085
Ti11 -0.00130 0.00067 -0.00005
Ti12 0.00011 0.00004 -0.00090

H2 moved by -0.00201 0.00000 0.01486
H1 -0.00018 0.00011 0.00078
H2 0.00749 -0.00003 -0.05426
H3 0.00010 0.00390 -0.00109
H4 0.00400 0.00255 0.00061
H5 -0.00020 -0.00013 0.00074
H6 -0.00017 -0.00016 0.00455
H7 0.00035 -0.00424 -0.00380
H8 0.00024 -0.00468 -0.00307
H9 -0.00028 -0.00001 0.00108
H10 -0.00085 0.00018 0.00331
H11 0.00401 -0.00177 -0.00110
H12 -0.00375 0.00228 0.00111
H13 -0.00027 0.00003 0.00106
H14 -0.00011 0.00000 0.00231
H15 0.00411 0.00210 -0.00377
H16 -0.00386 0.00246 -0.00307
H17 -0.00014 0.00006 0.00065
H18 -0.00074 -0.00003 0.00065
H19 -0.00310 -0.00215 -0.00108
H20 -0.00005 -0.00517 0.00116
H21 -0.00010 -0.00006 0.00064
H22 -0.00017 -0.00001 0.00438
H23 -0.00341 0.00215 -0.00368
H24 0.00436 0.00251 -0.00347
N1 0.00089 0.00607 0.00927
N2 -0.00002 0.00036 0.00002
N3 -0.00107 0.00061 0.00170
N4 0.00025 0.00010 0.00055
N5 0.00324 -0.00295 0.00717
N6 0.00020 0.00028 -0.00006
N7 0.00035 -0.00125 0.00209
N8 0.00007 0.00037 -0.00016
N9 -0.00529 -0.00214 0.01079
N10 0.00043 -0.00056 -0.00088
N11 0.00054 -0.00030 0.00214
N12 0.00029 -0.00056 0.00056
Mg1 -0.00064 0.00001 -0.00309
Mg2 -0.00643 0.00331 0.00891
Mg3 -0.00019 0.00002 0.00540
Mg4 0.00017 -0.00027 -0.00410
Mg5 -0.00007 0.00024 0.00242
Mg6 -0.00117 -0.00563 0.00840
Mg7 0.00005 0.00002 0.00659
Mg8 -0.00032 0.00013 -0.00363
Mg9 0.00017 -0.00024 0.00520
Mg10 0.00355 0.00200 0.00834
Mg11 -0.00028 -0.00001 0.00541
Mg12 0.00056 0.00048 -0.00275
Ti1 -0.00008 -0.00009 -0.00326
Ti2 -0.00043 -0.00050 -0.00109
Ti3 -0.00028 -0.00038 -0.00006
Ti4 -0.00039 0.00049 0.00026
Ti5 0.00195 -0.00060 -0.00479
Ti6 -0.00089 -0.00010 -0.00122
Ti7 0.00163 0.00108 -0.00145
Ti8 -0.00101 0.00005 0.00008
Ti9 -0.00193 -0.00069 -0.00198
Ti10 0.00010 -0.00013 -0.00134
Ti11 -0.00132 0.00066 -0.00007
Ti12 0.00014 0.00020 -0.00004

H2 moved by 0.00201 0.00000 -0.01486
H1 -0.00020 0.00012 0.00072
H2 -0.00747 0.00002 0.06254
H3 0.00062 0.00459 -0.00668
H4 -0.00358 0.00683 -0.00701
H5 -0.00019 -0.00010 0.00075
H6 -0.00017 -0.00016 0.00429
H7 0.00036 -0.00425 -0.00396
H8 0.00024 -0.00466 -0.00331
H9 -0.00025 -0.00004 0.00105
H10 0.00051 0.00014 0.00552
H11 0.00420 -0.00244 -0.00660
H12 -0.00395 -0.00730 -0.00752
H13 -0.00025 0.00001 0.00107
H14 -0.00011 0.00000 0.00199
H15 0.00410 0.00209 -0.00391
H16 -0.00384 0.00246 -0.00330
H17 -0.00011 0.00007 0.00064
H18 0.00053 0.00005 0.00365
H19 -0.00373 -0.00217 -0.00646
H20 0.00885 0.00021 -0.00840
H21 -0.00015 -0.00007 0.00065
H22 -0.00017 -0.00001 0.00413
H23 -0.00342 0.00217 -0.00384
H24 0.00434 0.00250 -0.00371
N1 0.00022 -0.00537 -0.00586
N2 -0.00001 0.00039 -0.00018
N3 -0.00110 0.00062 0.00079
N4 0.00017 -0.00064 -0.00082
N5 -0.00536 0.00169 -0.00469
N6 0.00021 0.00026 -0.00022
N7 0.00036 -0.00126 0.00118
N8 0.00075 0.00075 -0.00135
N9 0.00590 0.00460 -0.00744
N10 0.00040 -0.00056 -0.00064
N11 0.00055 -0.00031 0.00123
N12 -0.00031 -0.00020 -0.00072
Mg1 0.00009 0.00002 0.01451
Mg2 0.00621 -0.00245 -0.01646
Mg3 -0.00018 0.00003 0.00597
Mg4 0.00017 -0.00026 -0.00363
Mg5 -0.00030 -0.00029 0.00894
Mg6 0.00055 0.00497 -0.01513
Mg7 0.00005 0.00002 0.00728
Mg8 -0.00031 0.00012 -0.00317
Mg9 -0.00007 0.00020 0.00864
Mg10 -0.00225 -0.00286 -0.01339
Mg11 -0.00028 -0.00001 0.00598
Mg12 0.00055 0.00048 -0.00228
Ti1 -0.00050 0.00082 0.00319
Ti2 -0.00042 -0.00066 -0.00028
Ti3 -0.00030 -0.00037 -0.00002
Ti4 -0.00047 0.00067 -0.00164
Ti5 0.00132 -0.00154 0.00202
Ti6 -0.00111 0.00001 -0.00044
Ti7 0.00165 0.00106 -0.00133
Ti8 -0.00099 0.00005 -0.00174
Ti9 -0.00070 -0.00065 0.00196
Ti10 0.00035 -0.00009 -0.00061
Ti11 -0.00130 0.00068 -0.00003
Ti12 0.00031 0.00002 -0.00192

H3 moved by 0.01299 -0.00750 0.00000
H1 -0.00176 -0.00323 0.00509
H2 -0.00011 0.00040 0.00421
H3 -0.06264 0.03300 -0.00441
H4 -0.00079 0.00116 -0.00575
H5 -0.00020 -0.00012 0.00075
H6 -0.00012 -0.00015 0.00442
H7 0.00035 -0.00424 -0.00388
H8 0.00024 -0.00467 -0.00319
H9 0.00588 -0.00308 -0.00713
H10 0.00031 -0.00012 0.00476
H11 0.00304 -0.00186 -0.00375
H12 0.00279 -0.00570 0.00159
H13 -0.00026 0.00002 0.00107
H14 -0.00013 0.00001 0.00217
H15 0.00410 0.00210 -0.00384
H16 -0.00385 0.00246 -0.00318
H17 0.00216 0.00351 0.00512
H18 -0.00038 -0.00031 0.00205
H19 -0.00440 -0.00135 -0.00391
H20 0.00703 -0.00003 -0.00603
H21 -0.00012 -0.00006 0.00064
H22 -0.00015 -0.00005 0.00426
H23 -0.00342 0.00216 -0.00377
H24 0.00435 0.00251 -0.00359
N1 0.00051 0.00032 0.00183
N2 -0.00020 0.00092 -0.00028
N3 -0.00096 0.00057 0.00140
N4 0.00021 -0.00027 -0.00013
N5 -0.00111 -0.00059 0.00137
N6 -0.00042 0.00059 0.00076
N7 0.00100 -0.00132 0.00163
N8 0.00041 0.00056 -0.00075
N9 0.00042 0.00121 0.00178
N10 -0.00032 -0.00052 -0.00057
N11 0.00096 -0.00100 0.00168
N12 -0.00002 -0.00038 -0.00007
Mg1 0.00973 0.00457 0.01110
Mg2 0.00003 0.00017 -0.00374
Mg3 -0.00018 0.00002 0.00567
Mg4 0.00017 -0.00029 -0.00388
Mg5 0.01830 -0.01255 -0.00410
Mg6 -0.00014 -0.00021 -0.00413
Mg7 0.00005 0.00002 0.00692
Mg8 -0.00039 0.00015 -0.00337
Mg9 0.00257 -0.00420 0.01096
Mg10 0.00056 -0.00031 -0.00241
Mg11 -0.00028 -0.00002 0.00568
Mg12 0.00057 0.00051 -0.00252
Ti1 -0.00029 0.00037 -0.00010
Ti2 0.01588 -0.00943 -0.00006
Ti3 0.00121 0.00107 -0.00027
Ti4 -0.00043 0.00058 -0.00065
Ti5 0.00166 -0.00107 -0.00147
Ti6 0.00342 0.00191 -0.00100
Ti7 -0.00079 0.00265 -0.00192
Ti8 -0.00100 0.00005 -0.00079
Ti9 -0.00131 -0.00068 -0.00013
Ti10 -0.00002 -0.00474 -0.00131
Ti11 -0.00193 -0.00113 0.00010
Ti12 0.00022 0.00011 -0.00094

H3 moved by -0.01299 0.00750 0.00000
H1 0.00144 0.00349 -0.00361
H2 -0.00023 -0.00038 0.00431
H3 0.06472 -0.02559 -0.00513
H4 0.00130 0.00816 -0.00064
H5 -0.00019 -0.00012 0.00075
H6 -0.00021 -0.00017 0.00442
H7 0.00035 -0.00424 -0.00388
H8 0.00024 -0.00467 -0.00319
H9 -0.00630 0.00300 0.00916
H10 -0.00064 0.00044 0.00409
H11 0.00520 -0.00234 -0.00393
H12 -0.01042 0.00075 -0.00788
H13 -0.00026 0.00002 0.00107
H14 -0.00009 -0.00002 0.00213
H15 0.00410 0.00210 -0.00384
H16 -0.00385 0.00246 -0.00319
H17 -0.00240 -0.00348 -0.00386
H18 0.00016 0.00031 0.00226
H19 -0.00244 -0.00299 -0.00363
H20 0.00169 -0.00501 -0.00114
H21 -0.00012 -0.00006 0.00064
H22 -0.00019 0.00004 0.00426
H23 -0.00341 0.00216 -0.00377
H24 0.00435 0.00251 -0.00359
N1 0.00058 0.00029 0.00156
N2 0.00018 -0.00016 0.00014
N3 -0.00121 0.00066 0.00110
N4 0.00021 -0.00027 -0.00014
N5 -0.00106 -0.00064 0.00114
N6 0.00083 -0.00005 -0.00098
N7 -0.00030 -0.00118 0.00164
N8 0.00042 0.00055 -0.00076
N9 0.00028 0.00130 0.00151
N10 0.00116 -0.00062 -0.00093
N11 0.00013 0.00040 0.00170
N12 -0.00001 -0.00037 -0.00009
Mg1 -0.01019 -0.00422 0.00047
Mg2 0.00031 0.00035 -0.00400
Mg3 -0.00019 0.00002 0.00569
Mg4 0.00017 -0.00024 -0.00385
Mg5 -0.02030 0.01359 0.01652
Mg6 -0.00050 -0.00004 -0.00268
Mg7 0.00006 0.00002 0.00695
Mg8 -0.00024 0.00010 -0.00342
Mg9 -0.00259 0.00405 0.00307
Mg10 0.00055 -0.00065 -0.00264
Mg11 -0.00028 -0.00001 0.00570
Mg12 0.00054 0.00045 -0.00251
Ti1 -0.00029 0.00037 0.00002
Ti2 -0.01674 0.00824 -0.00077
Ti3 -0.00178 -0.00183 0.00018
Ti4 -0.00043 0.00058 -0.00071
Ti5 0.00162 -0.00108 -0.00132
Ti6 -0.00550 -0.00204 -0.00072
Ti7 0.00408 -0.00051 -0.00090
Ti8 -0.00100 0.00005 -0.00086
Ti9 -0.00131 -0.00065 0.00002
Ti10 0.00047 0.00460 -0.00070
Ti11 -0.00067 0.00246 -0.00021
Ti12 0.00023 0.00011 -0.00100

H3 moved by 0.01299 0.00750 0.00000
H1 -0.00181 0.00349 -0.00360
H2 0.00030 0.00029 0.00392
H3 -0.06407 -0.02568 -0.00520
H4 -0.00082 0.00816 -0.00064
H5 -0.00019 -0.00011 0.00075
H6 -0.00012 -0.00017 0.00442
H7 0.00035 -0.00424 -0.00387
H8 0.00024 -0.00467 -0.00319
H9 0.00201 -0.00356 -0.00343
H10 -0.00011 -0.00023 0.00447
H11 0.00311 -0.00292 -0.00370
H12 -0.00119 -0.00496 -0.00073
H13 -0.00026 0.00002 0.00107
H14 -0.00010 0.00003 0.00215
H15 0.00410 0.00210 -0.00383
H16 -0.00385 0.00246 -0.00318
H17 0.00592 0.00310 0.00875
H18 -0.00038 0.00031 0.00225
H19 -0.00452 -0.00241 -0.00385
H20 0.01092 0.00070 -0.00828
H21 -0.00012 -0.00007 0.00065
H22 -0.00019 -0.00002 0.00424
H23 -0.00341 0.00216 -0.00376
H24 0.00435 0.00251 -0.00359
N1 0.00052 0.00028 0.00157
N2 -0.00063 0.00006 -0.00090
N3 -0.00096 0.00065 0.00114
N4 0.00020 -0.00028 -0.00013
N5 -0.00112 -0.00063 0.00111
N6 0.00000 -0.00028 0.00008
N7 0.00074 -0.00058 0.00161
N8 0.00042 0.00056 -0.00075
N9 0.00043 0.00130 0.00150
N10 -0.00033 -0.00064 -0.00095
N11 0.00120 -0.00027 0.00168
N12 -0.00002 -0.00037 -0.00008
Mg1 0.01987 0.01365 0.01654
Mg2 0.00003 0.00035 -0.00400
Mg3 -0.00018 0.00002 0.00569
Mg4 0.00010 -0.00029 -0.00389
Mg5 0.00971 -0.00424 0.00047
Mg6 -0.00031 -0.00029 -0.00351
Mg7 0.00005 0.00003 0.00694
Mg8 -0.00032 0.00015 -0.00338
Mg9 0.00269 0.00405 0.00307
Mg10 0.00073 -0.00040 -0.00179
Mg11 -0.00028 -0.00001 0.00571
Mg12 0.00057 0.00044 -0.00250
Ti1 -0.00029 0.00038 0.00003
Ti2 0.01591 0.00831 -0.00078
Ti3 0.00126 -0.00180 0.00014
Ti4 -0.00043 0.00058 -0.00073
Ti5 0.00166 -0.00108 -0.00132
Ti6 -0.00124 0.00466 -0.00055
Ti7 0.00103 0.00287 -0.00156
Ti8 -0.00100 0.00005 -0.00087
Ti9 -0.00131 -0.00066 0.00001
Ti10 0.00472 -0.00207 -0.00090
Ti11 -0.00381 -0.00089 0.00049
Ti12 0.00023 0.00011 -0.00102

H3 moved by -0.01299 -0.00750 0.00000
H1 0.00135 -0.00323 0.00507
H2 -0.00065 -0.00028 0.00460
H3 0.06340 0.03308 -0.00434
H4 0.00127 0.00116 -0.00575
H5 -0.00020 -0.00012 0.00074
H6 -0.00021 -0.00015 0.00442
H7 0.00035 -0.00424 -0.00388
H8 0.00024 -0.00467 -0.00319
H9 -0.00254 0.00343 0.00553
H10 -0.00022 0.00055 0.00438
H11 0.00509 -0.00129 -0.00398
H12 -0.00652 0.00001 -0.00562
H13 -0.00026 0.00002 0.00107
H14 -0.00012 -0.00004 0.00215
H15 0.00410 0.00210 -0.00385
H16 -0.00385 0.00246 -0.00319
H17 -0.00627 -0.00302 -0.00757
H18 0.00016 -0.00031 0.00205
H19 -0.00235 -0.00192 -0.00368
H20 -0.00228 -0.00574 0.00118
H21 -0.00012 -0.00006 0.00064
H22 -0.00015 0.00001 0.00427
H23 -0.00341 0.00216 -0.00377
H24 0.00435 0.00251 -0.00360
N1 0.00058 0.00033 0.00182
N2 0.00060 0.00069 0.00079
N3 -0.00120 0.00057 0.00135
N4 0.00021 -0.00026 -0.00013
N5 -0.00105 -0.00060 0.00139
N6 0.00040 0.00084 -0.00033
N7 -0.00002 -0.00192 0.00165
N8 0.00041 0.00056 -0.00075
N9 0.00028 0.00121 0.00179
N10 0.00115 -0.00051 -0.00055
N11 -0.00009 -0.00033 0.00169
N12 -0.00001 -0.00038 -0.00007
Mg1 -0.01879 -0.01254 -0.00410
Mg2 0.00031 0.00018 -0.00375
Mg3 -0.00019 0.00002 0.00568
Mg4 0.00024 -0.00024 -0.00384
Mg5 -0.01018 0.00452 0.01109
Mg6 -0.00033 0.00005 -0.00330
Mg7 0.00005 0.00002 0.00693
Mg8 -0.00032 0.00010 -0.00341
Mg9 -0.00246 -0.00420 0.01096
Mg10 0.00037 -0.00056 -0.00326
Mg11 -0.00027 -0.00001 0.00568
Mg12 0.00054 0.00052 -0.00253
Ti1 -0.00029 0.00036 -0.00012
Ti2 -0.01677 -0.00950 -0.00006
Ti3 -0.00185 0.00104 -0.00023
Ti4 -0.00043 0.00058 -0.00065
Ti5 0.00162 -0.00107 -0.00148
Ti6 -0.00076 -0.00468 -0.00118
Ti7 0.00222 -0.00072 -0.00123
Ti8 -0.00100 0.00005 -0.00079
Ti9 -0.00131 -0.00067 -0.00012
Ti10 -0.00419 0.00182 -0.00112
Ti11 0.00118 0.00221 -0.00062
Ti12 0.00023 0.00011 -0.00094

H3 moved by -0.00201 0.00000 0.01486
H1 0.00006 -0.00186 0.00209
H2 -0.00061 -0.00029 0.00702
H3 0.01042 0.00346 -0.10709
H4 0.00041 0.01573 0.00066
H5 -0.00020 -0.00013 0.00073
H6 -0.00018 -0.00013 0.00449
H7 0.00035 -0.00424 -0.00387
H8 0.00024 -0.00468 -0.00313
H9 -0.00264 0.00142 0.00330
H10 0.00018 -0.00002 0.00712
H11 0.00437 -0.00196 -0.00795
H12 0.00518 -0.00713 -0.00003
H13 -0.00027 0.00003 0.00105
H14 -0.00009 -0.00002 0.00225
H15 0.00410 0.00210 -0.00383
H16 -0.00385 0.00246 -0.00312
H17 0.00099 0.00050 0.00092
H18 -0.00006 0.00054 0.00536
H19 -0.00336 -0.00211 -0.00784
H20 -0.00615 -0.00808 0.00071
H21 -0.00011 -0.00006 0.00063
H22 -0.00020 -0.00002 0.00434
H23 -0.00342 0.00216 -0.00376
H24 0.00436 0.00251 -0.00353
N1 0.00056 0.00031 0.00620
N2 -0.00289 -0.00118 0.00164
N3 -0.00109 0.00069 0.00116
N4 0.00022 -0.00026 0.00030
N5 -0.00107 -0.00059 0.00576
N6 0.00319 -0.00118 0.00143
N7 0.00027 -0.00131 0.00213
N8 0.00040 0.00057 -0.00045
N9 0.00033 0.00123 0.00637
N10 0.00059 0.00189 0.00096
N11 0.00047 -0.00024 0.00218
N12 -0.00002 -0.00040 0.00036
Mg1 0.00189 0.00141 0.01810
Mg2 0.00019 0.00027 -0.00935
Mg3 -0.00019 0.00002 0.00552
Mg4 0.00013 -0.00030 -0.00400
Mg5 -0.00706 0.00419 0.02056
Mg6 -0.00045 -0.00011 -0.00886
Mg7 0.00005 0.00002 0.00674
Mg8 -0.00028 0.00009 -0.00354
Mg9 -0.00035 -0.00178 0.01740
Mg10 0.00066 -0.00050 -0.00811
Mg11 -0.00028 -0.00001 0.00553
Mg12 0.00056 0.00054 -0.00266
Ti1 -0.00023 0.00037 -0.00248
Ti2 -0.00298 -0.00439 0.04595
Ti3 -0.00052 -0.00122 -0.00033
Ti4 -0.00043 0.00053 0.00026
Ti5 0.00167 -0.00102 -0.00403
Ti6 -0.00135 -0.00045 0.00137
Ti7 0.00092 0.00125 -0.00136
Ti8 -0.00096 0.00008 0.00011
Ti9 -0.00140 -0.00072 -0.00248
Ti10 -0.00015 0.00049 0.00125
Ti11 -0.00010 0.00138 -0.00008
Ti12 0.00019 0.00013 -0.00003

H3 moved by 0.00201 0.00000 -0.01486
H1 -0.00046 0.00195 -0.00046
H2 0.00026 0.00030 0.00148
H3 -0.00924 0.00495 0.10384
H4 0.00008 -0.00631 -0.00706
H5 -0.00019 -0.00010 0.00076
H6 -0.00016 -0.00019 0.00435
H7 0.00035 -0.00424 -0.00388
H8 0.00024 -0.00466 -0.00325
H9 0.00199 -0.00140 -0.00107
H10 -0.00051 0.00035 0.00170
H11 0.00383 -0.00223 0.00030
H12 -0.01282 0.00219 -0.00637
H13 -0.00025 0.00001 0.00108
H14 -0.00013 0.00001 0.00205
H15 0.00410 0.00210 -0.00384
H16 -0.00384 0.00246 -0.00325
H17 -0.00109 -0.00028 0.00049
H18 -0.00015 -0.00052 -0.00107
H19 -0.00346 -0.00220 0.00034
H20 0.01471 0.00300 -0.00787
H21 -0.00014 -0.00007 0.00066
H22 -0.00014 0.00000 0.00418
H23 -0.00341 0.00216 -0.00376
H24 0.00435 0.00250 -0.00366
N1 0.00054 0.00030 -0.00284
N2 0.00292 0.00195 -0.00179
N3 -0.00108 0.00054 0.00134
N4 0.00019 -0.00028 -0.00055
N5 -0.00110 -0.00064 -0.00328
N6 -0.00285 0.00176 -0.00169
N7 0.00044 -0.00121 0.00116
N8 0.00043 0.00054 -0.00104
N9 0.00038 0.00129 -0.00311
N10 0.00025 -0.00306 -0.00248
N11 0.00062 -0.00038 0.00122
N12 -0.00002 -0.00035 -0.00049
Mg1 -0.00238 -0.00136 -0.00678
Mg2 0.00015 0.00027 0.00163
Mg3 -0.00018 0.00002 0.00584
Mg4 0.00020 -0.00023 -0.00373
Mg5 0.00625 -0.00397 -0.00915
Mg6 -0.00018 -0.00014 0.00208
Mg7 0.00005 0.00002 0.00713
Mg8 -0.00036 0.00016 -0.00326
Mg9 0.00045 0.00122 -0.00327
Mg10 0.00045 -0.00046 0.00309
Mg11 -0.00028 -0.00001 0.00585
Mg12 0.00055 0.00042 -0.00238
Ti1 -0.00035 0.00037 0.00240
Ti2 0.00209 0.00349 -0.05254
Ti3 -0.00006 0.00048 0.00026
Ti4 -0.00043 0.00062 -0.00167
Ti5 0.00160 -0.00112 0.00125
Ti6 -0.00063 0.00036 -0.00296
Ti7 0.00235 0.00090 -0.00144
Ti8 -0.00103 0.00002 -0.00181
Ti9 -0.00122 -0.00061 0.00239
Ti10 0.00061 -0.00072 -0.00313
Ti11 -0.00253 -0.00005 -0.00001
Ti12 0.00026 0.00009 -0.00196

H4 moved by 0.01299 -0.00750 0.00000
H1 0.00065 -0.00032 0.00064
H2 0.00299 -0.00170 0.00909
H3 -0.00070 0.00077 -0.00942
H4 -0.06478 0.04658 0.00036
H5 -0.00020 -0.00011 0.00075
H6 -0.00017 -0.00016 0.00442
H7 0.00035 -0.00424 -0.00388
H8 0.00024 -0.00467 -0.00319
H9 0.00034 0.00038 0.00112
H10 0.00128 0.00176 0.00199
H11 0.00635 0.00038 -0.00896
H12 -0.00042 -0.00473 -0.00304
H13 -0.00026 0.00002 0.00107
H14 -0.00011 -0.00001 0.00214
H15 0.00410 0.00210 -0.00384
H16 -0.00385 0.00246 -0.00319
H17 -0.00014 -0.00069 0.00073
H18 -0.00099 -0.00253 -0.00107
H19 0.00299 -0.00570 0.00723
H20 0.00726 -0.00300 -0.00364
H21 -0.00012 -0.00007 0.00064
H22 -0.00017 -0.00001 0.00425
H23 -0.00341 0.00216 -0.00377
H24 0.00435 0.00251 -0.00360
N1 0.00058 0.00097 0.00128
N2 0.00007 0.00036 0.00012
N3 -0.00107 0.00063 0.00122
N4 0.00020 -0.00020 -0.00015
N5 -0.00046 -0.00095 0.00165
N6 0.00023 0.00027 -0.00017
N7 0.00035 -0.00128 0.00160
N8 0.00036 0.00053 -0.00076
N9 -0.00017 0.00087 0.00119
N10 0.00048 -0.00057 -0.00071
N11 0.00051 -0.00029 0.00172
N12 0.00002 -0.00040 -0.00009
Mg1 0.02254 -0.01107 -0.00870
Mg2 0.00222 -0.00106 -0.00357
Mg3 -0.00019 0.00002 0.00569
Mg4 0.00017 -0.00026 -0.00385
Mg5 0.01441 -0.00019 0.01287
Mg6 0.00027 0.00222 -0.00317
Mg7 0.00005 0.00002 0.00695
Mg8 -0.00032 0.00012 -0.00339
Mg9 0.00561 -0.01788 0.01119
Mg10 -0.00138 -0.00183 -0.00246
Mg11 -0.00028 -0.00001 0.00570
Mg12 0.00056 0.00048 -0.00251
Ti1 -0.00028 0.00060 0.00000
Ti2 -0.00016 -0.00135 0.00058
Ti3 -0.00056 -0.00024 -0.00005
Ti4 -0.00042 0.00058 -0.00072
Ti5 0.00145 -0.00123 -0.00134
Ti6 -0.00029 0.00013 0.00035
Ti7 0.00179 0.00103 -0.00141
Ti8 -0.00100 0.00004 -0.00086
Ti9 -0.00106 -0.00080 0.00009
Ti10 0.00120 -0.00112 -0.00408
Ti11 -0.00123 0.00059 -0.00007
Ti12 0.00023 0.00011 -0.00101

H4 moved by -0.01299 0.00750 0.00000
H1 -0.00104 0.00055 0.00085
H2 -0.00332 0.00171 -0.00054
H3 0.00138 0.00777 0.00169
H4 0.06336 -0.03646 -0.00495
H5 -0.00019 -0.00012 0.00075
H6 -0.00016 -0.00016 0.00443
H7 0.00035 -0.00424 -0.00387
H8 0.00024 -0.00467 -0.00319
H9 -0.00087 -0.00042 0.00103
H10 -0.00158 -0.00145 0.00684
H11 0.00177 -0.00460 0.00134
H12 -0.00731 -0.00025 -0.00334
H13 -0.00026 0.00002 0.00107
H14 -0.00011 0.00000 0.00216
H15 0.00410 0.00210 -0.00384
H16 -0.00385 0.00246 -0.00318
H17 -0.00011 0.00082 0.00056
H18 0.00081 0.00251 0.00536
H19 -0.00984 0.00140 -0.01490
H20 0.00149 -0.00198 -0.00355
H21 -0.00012 -0.00006 0.00064
H22 -0.00017 -0.00001 0.00426
H23 -0.00342 0.00216 -0.00377
H24 0.00435 0.00251 -0.00359
N1 0.00052 -0.00036 0.00211
N2 -0.00010 0.00039 -0.00027
N3 -0.00109 0.00060 0.00127
N4 0.00022 -0.00034 -0.00012
N5 -0.00171 -0.00028 0.00084
N6 0.00018 0.00027 -0.00010
N7 0.00036 -0.00123 0.00167
N8 0.00047 0.00059 -0.00074
N9 0.00088 0.00164 0.00209
N10 0.00036 -0.00054 -0.00080
N11 0.00059 -0.00032 0.00166
N12 -0.00006 -0.00035 -0.00006
Mg1 -0.02108 0.01007 0.01870
Mg2 -0.00188 0.00159 -0.00415
Mg3 -0.00019 0.00002 0.00567
Mg4 0.00017 -0.00027 -0.00388
Mg5 -0.01510 -0.00025 -0.00175
Mg6 -0.00090 -0.00246 -0.00363
Mg7 0.00005 0.00002 0.00692
Mg8 -0.00032 0.00013 -0.00341
Mg9 -0.00522 0.01846 0.00257
Mg10 0.00248 0.00088 -0.00258
Mg11 -0.00028 -0.00001 0.00568
Mg12 0.00055 0.00048 -0.00252
Ti1 -0.00030 0.00015 -0.00008
Ti2 -0.00072 0.00021 -0.00197
Ti3 -0.00002 -0.00050 -0.00003
Ti4 -0.00044 0.00058 -0.00065
Ti5 0.00183 -0.00091 -0.00145
Ti6 -0.00173 -0.00022 -0.00204
Ti7 0.00149 0.00111 -0.00137
Ti8 -0.00100 0.00006 -0.00080
Ti9 -0.00156 -0.00053 -0.00020
Ti10 -0.00075 0.00091 0.00214
Ti11 -0.00138 0.00075 -0.00002
Ti12 0.00022 0.00011 -0.00095

H4 moved by 0.01299 0.00750 0.00000
H1 0.00066 0.00055 0.00085
H2 0.00124 -0.00160 0.00668
H3 -0.00068 0.00777 0.00170
H4 -0.06288 -0.03647 -0.00496
H5 -0.00020 -0.00012 0.00075
H6 -0.00017 -0.00016 0.00443
H7 0.00035 -0.00424 -0.00387
H8 0.00024 -0.00467 -0.00319
H9 -0.00027 0.00073 0.00099
H10 0.00299 0.00187 -0.00038
H11 0.01052 0.00147 -0.01498
H12 -0.00099 -0.00193 -0.00314
H13 -0.00026 0.00002 0.00107
H14 -0.00011 -0.00001 0.00216
H15 0.00410 0.00210 -0.00384
H16 -0.00385 0.00246 -0.00318
H17 0.00049 -0.00034 0.00061
H18 -0.00103 0.00250 0.00537
H19 -0.00109 -0.00466 0.00141
H20 0.00781 -0.00030 -0.00375
H21 -0.00013 -0.00007 0.00064
H22 -0.00017 -0.00001 0.00426
H23 -0.00341 0.00216 -0.00376
H24 0.00435 0.00251 -0.00359
N1 0.00117 0.00065 0.00129
N2 0.00002 0.00037 -0.00004
N3 -0.00107 0.00060 0.00127
N4 0.00014 -0.00024 -0.00012
N5 -0.00106 -0.00127 0.00166
N6 0.00030 0.00027 -0.00033
N7 0.00031 -0.00127 0.00161
N8 0.00041 0.00049 -0.00074
N9 -0.00018 0.00164 0.00209
N10 0.00048 -0.00055 -0.00080
N11 0.00054 -0.00028 0.00173
N12 0.00002 -0.00035 -0.00006
Mg1 0.01463 -0.00021 -0.00174
Mg2 0.00222 0.00159 -0.00415
Mg3 -0.00019 0.00002 0.00567
Mg4 0.00017 -0.00026 -0.00387
Mg5 0.02063 0.01004 0.01870
Mg6 -0.00224 0.00123 -0.00346
Mg7 0.00005 0.00002 0.00692
Mg8 -0.00032 0.00012 -0.00341
Mg9 0.00533 0.01846 0.00257
Mg10 0.00114 -0.00282 -0.00275
Mg11 -0.00028 -0.00001 0.00568
Mg12 0.00056 0.00048 -0.00252
Ti1 -0.00004 0.00050 -0.00019
Ti2 -0.00015 0.00022 -0.00197
Ti3 -0.00056 -0.00050 -0.00003
Ti4 -0.00042 0.00057 -0.00066
Ti5 0.00145 -0.00092 -0.00145
Ti6 -0.00003 0.00099 0.00229
Ti7 0.00171 0.00115 -0.00137
Ti8 -0.00099 0.00005 -0.00080
Ti9 -0.00129 -0.00090 -0.00009
Ti10 0.00095 -0.00026 -0.00219
Ti11 -0.00116 0.00070 -0.00003
Ti12 0.00024 0.00011 -0.00094

H4 moved by -0.01299 -0.00750 0.00000
H1 -0.00105 -0.00031 0.00064
H2 -0.00162 0.00160 0.00183
H3 0.00141 0.00077 -0.00942
H4 0.06527 0.04659 0.00037
H5 -0.00019 -0.00012 0.00075
H6 -0.00016 -0.00016 0.00442
H7 0.00035 -0.00425 -0.00388
H8 0.00024 -0.00467 -0.00319
H9 -0.00025 -0.00077 0.00116
H10 -0.00333 -0.00155 0.00926
H11 -0.00230 -0.00564 0.00716
H12 -0.00676 -0.00295 -0.00323
H13 -0.00026 0.00002 0.00107
H14 -0.00011 0.00000 0.00214
H15 0.00410 0.00210 -0.00384
H16 -0.00385 0.00246 -0.00319
H17 -0.00073 0.00047 0.00069
H18 0.00078 -0.00252 -0.00107
H19 -0.00567 0.00032 -0.00888
H20 0.00092 -0.00478 -0.00345
H21 -0.00012 -0.00006 0.00064
H22 -0.00017 -0.00001 0.00425
H23 -0.00342 0.00216 -0.00376
H24 0.00435 0.00251 -0.00360
N1 -0.00008 -0.00004 0.00209
N2 -0.00005 0.00038 -0.00011
N3 -0.00110 0.00063 0.00123
N4 0.00027 -0.00030 -0.00014
N5 -0.00111 0.00005 0.00084
N6 0.00011 0.00027 0.00007
N7 0.00039 -0.00124 0.00166
N8 0.00042 0.00062 -0.00076
N9 0.00089 0.00087 0.00118
N10 0.00035 -0.00057 -0.00071
N11 0.00056 -0.00033 0.00165
N12 -0.00005 -0.00040 -0.00009
Mg1 -0.01487 -0.00016 0.01288
Mg2 -0.00188 -0.00106 -0.00356
Mg3 -0.00019 0.00002 0.00570
Mg4 0.00017 -0.00027 -0.00386
Mg5 -0.02302 -0.01111 -0.00872
Mg6 0.00161 -0.00148 -0.00334
Mg7 0.00005 0.00002 0.00695
Mg8 -0.00031 0.00013 -0.00339
Mg9 -0.00551 -0.01789 0.01119
Mg10 -0.00003 0.00186 -0.00229
Mg11 -0.00028 -0.00001 0.00571
Mg12 0.00055 0.00048 -0.00250
Ti1 -0.00054 0.00024 0.00010
Ti2 -0.00069 -0.00136 0.00057
Ti3 -0.00002 -0.00024 -0.00005
Ti4 -0.00044 0.00059 -0.00072
Ti5 0.00182 -0.00122 -0.00133
Ti6 -0.00196 -0.00108 -0.00393
Ti7 0.00156 0.00100 -0.00142
Ti8 -0.00100 0.00004 -0.00086
Ti9 -0.00133 -0.00043 -0.00001
Ti10 -0.00048 0.00005 0.00021
Ti11 -0.00146 0.00062 -0.00007
Ti12 0.00022 0.00010 -0.00101

H4 moved by -0.00201 0.00000 0.01486
H1 -0.00032 -0.00006 0.00028
H2 0.00310 -0.00171 0.00800
H3 0.00051 0.00928 -0.00003
H4 0.00991 -0.00029 -0.05654
H5 -0.00019 -0.00013 0.00074
H6 -0.00017 -0.00016 0.00454
H7 0.00035 -0.00424 -0.00381
H8 0.00024 -0.00468 -0.00307
H9 -0.00039 -0.00019 0.00160
H10 -0.00417 -0.00207 0.00930
H11 -0.00057 -0.00497 0.00112
H12 -0.00419 -0.00237 -0.00424
H13 -0.00028 0.00002 0.00106
H14 -0.00011 0.00000 0.00230
H15 0.00409 0.00209 -0.00377
H16 -0.00386 0.00246 -0.00307
H17 -0.00009 0.00008 0.00117
H18 0.00003 0.00527 0.00706
H19 -0.00007 -0.00410 -0.00128
H20 0.00371 -0.00268 -0.00461
H21 -0.00012 -0.00006 0.00063
H22 -0.00017 -0.00001 0.00437
H23 -0.00341 0.00216 -0.00370
H24 0.00436 0.00251 -0.00348
N1 0.00026 0.00006 0.00645
N2 0.00015 0.00026 -0.00006
N3 -0.00108 0.00061 0.00166
N4 0.00023 -0.00027 0.00034
N5 -0.00089 -0.00069 0.00588
N6 0.00002 0.00018 -0.00008
N7 0.00035 -0.00125 0.00206
N8 0.00040 0.00058 -0.00042
N9 0.00043 0.00160 0.00632
N10 0.00041 -0.00039 -0.00089
N11 0.00055 -0.00031 0.00210
N12 -0.00002 -0.00039 0.00036
Mg1 -0.01272 0.00612 0.02033
Mg2 -0.00015 0.00050 -0.01118
Mg3 -0.00019 0.00002 0.00541
Mg4 0.00017 -0.00027 -0.00408
Mg5 0.00685 0.00459 0.01717
Mg6 -0.00049 -0.00056 -0.00741
Mg7 0.00005 0.00002 0.00661
Mg8 -0.00032 0.00013 -0.00361
Mg9 -0.00080 -0.00694 0.01578
Mg10 0.00093 -0.00034 -0.00649
Mg11 -0.00028 -0.00001 0.00542
Mg12 0.00056 0.00048 -0.00273
Ti1 -0.00022 0.00044 -0.00253
Ti2 -0.00047 0.00090 -0.00084
Ti3 -0.00025 -0.00038 -0.00002
Ti4 -0.00043 0.00052 0.00026
Ti5 0.00171 -0.00120 -0.00409
Ti6 -0.00220 -0.00081 -0.00138
Ti7 0.00161 0.00107 -0.00146
Ti8 -0.00096 0.00009 0.00011
Ti9 -0.00146 -0.00061 -0.00256
Ti10 0.00116 -0.00069 -0.00086
Ti11 -0.00132 0.00067 -0.00008
Ti12 0.00018 0.00012 -0.00003

H4 moved by 0.00201 0.00000 -0.01486
H1 -0.00006 0.00030 0.00118
H2 -0.00340 0.00170 0.00053
H3 0.00019 -0.00085 -0.00772
H4 -0.00995 0.01020 0.04996
H5 -0.00020 -0.00011 0.00075
H6 -0.00017 -0.00016 0.00430
H7 0.00035 -0.00425 -0.00394
H8 0.00024 -0.00466 -0.00330
H9 -0.00014 0.00015 0.00055
H10 0.00376 0.00235 -0.00042
H11 0.00882 0.00081 -0.00882
H12 -0.00350 -0.00255 -0.00211
H13 -0.00025 0.00002 0.00108
H14 -0.00011 0.00000 0.00200
H15 0.00411 0.00211 -0.00390
H16 -0.00384 0.00246 -0.00329
H17 -0.00016 0.00006 0.00013
H18 -0.00025 -0.00518 -0.00273
H19 -0.00676 -0.00021 -0.00620
H20 0.00499 -0.00232 -0.00255
H21 -0.00013 -0.00008 0.00065
H22 -0.00017 -0.00001 0.00414
H23 -0.00342 0.00216 -0.00382
H24 0.00434 0.00250 -0.00370
N1 0.00083 0.00054 -0.00308
N2 -0.00018 0.00049 -0.00008
N3 -0.00109 0.00062 0.00083
N4 0.00018 -0.00027 -0.00060
N5 -0.00127 -0.00055 -0.00339
N6 0.00039 0.00037 -0.00018
N7 0.00036 -0.00127 0.00121
N8 0.00043 0.00054 -0.00109
N9 0.00028 0.00093 -0.00305
N10 0.00041 -0.00073 -0.00061
N11 0.00054 -0.00030 0.00127
N12 -0.00001 -0.00036 -0.00051
Mg1 0.01285 -0.00648 -0.00905
Mg2 0.00049 0.00004 0.00344
Mg3 -0.00018 0.00002 0.00595
Mg4 0.00018 -0.00026 -0.00365
Mg5 -0.00738 -0.00472 -0.00569
Mg6 -0.00015 0.00030 0.00063
Mg7 0.00005 0.00002 0.00727
Mg8 -0.00032 0.00012 -0.00318
Mg9 0.00089 0.00676 -0.00170
Mg10 0.00018 -0.00062 0.00147
Mg11 -0.00028 -0.00001 0.00596
Mg12 0.00055 0.00048 -0.00230
Ti1 -0.00036 0.00030 0.00246
Ti2 -0.00039 -0.00207 -0.00059
Ti3 -0.00033 -0.00037 -0.00006
Ti4 -0.00043 0.00064 -0.00163
Ti5 0.00157 -0.00095 0.00131
Ti6 0.00022 0.00073 -0.00034
Ti7 0.00166 0.00108 -0.00132
Ti8 -0.00104 0.00001 -0.00177
Ti9 -0.00116 -0.00073 0.00246
Ti10 -0.00073 0.00049 -0.00115
Ti11 -0.00130 0.00066 -0.00002
Ti12 0.00027 0.00009 -0.00192

H6 moved by 0.01299 -0.00750 0.00000
H1 -0.00027 0.00015 0.00075
H2 -0.00017 0.00001 0.00426
H3 0.00040 0.00425 -0.00390
H4 0.00024 0.00467 -0.00319
H5 -0.00017 -0.00015 0.00084
H6 -0.04929 0.02827 0.00376
H7 0.00043 -0.00383 -0.00366
H8 0.00350 -0.00622 -0.00736
H9 -0.00029 -0.00009 0.00106
H10 -0.00017 0.00016 0.00442
H11 0.00411 -0.00214 -0.00385
H12 -0.00385 -0.00246 -0.00319
H13 -0.00021 -0.00003 0.00102
H14 0.00409 -0.00215 0.00215
H15 0.00460 0.00185 -0.00430
H16 -0.00278 0.00406 -0.00121
H17 -0.00009 0.00013 0.00065
H18 -0.00011 0.00001 0.00215
H19 -0.00344 -0.00215 -0.00374
H20 0.00435 -0.00251 -0.00360
H21 -0.00007 -0.00008 0.00059
H22 0.00414 -0.00263 0.00426
H23 -0.00370 0.00188 -0.00353
H24 0.00378 0.00061 -0.00142
N1 0.00054 0.00031 0.00169
N2 0.00015 0.00025 -0.00044
N3 -0.00307 -0.00296 0.00827
N4 0.00024 -0.00029 -0.00014
N5 -0.00109 -0.00061 0.00125
N6 0.00019 0.00044 0.00003
N7 0.00246 0.00216 0.00807
N8 0.00042 0.00059 -0.00076
N9 0.00035 0.00126 0.00163
N10 0.00028 -0.00069 -0.00058
N11 0.00665 -0.00394 -0.01171
N12 -0.00005 -0.00039 -0.00008
Mg1 -0.00029 0.00002 0.00568
Mg2 0.00017 0.00027 -0.00387
Mg3 0.00218 -0.00133 0.00567
Mg4 0.01306 -0.00762 0.00454
Mg5 -0.00019 -0.00004 0.00568
Mg6 -0.00032 -0.00012 -0.00340
Mg7 0.00010 0.00187 0.00695
Mg8 0.00891 -0.00216 -0.00723
Mg9 0.00006 -0.00002 0.00694
Mg10 0.00055 -0.00048 -0.00252
Mg11 -0.00200 -0.00126 0.00570
Mg12 0.00720 -0.00640 -0.00644
Ti1 -0.00030 0.00038 -0.00004
Ti2 -0.00027 -0.00062 -0.00077
Ti3 0.00323 -0.00248 -0.00001
Ti4 -0.00039 0.00077 -0.00078
Ti5 0.00164 -0.00109 -0.00139
Ti6 -0.00086 -0.00010 -0.00088
Ti7 -0.00202 -0.00126 -0.00146
Ti8 -0.00076 -0.00009 -0.00062
Ti9 -0.00129 -0.00066 -0.00005
Ti10 0.00034 -0.00017 -0.00085
Ti11 -0.00087 0.00487 0.00001
Ti12 0.00008 -0.00003 -0.00108

H6 moved by -0.01299 0.00750 0.00000
H1 -0.00012 0.00008 0.00074
H2 -0.00017 0.00001 0.00425
H3 0.00031 0.00424 -0.00386
H4 0.00025 0.00467 -0.00319
H5 -0.00022 -0.00008 0.00065
H6 0.04761 -0.02788 0.00372
H7 0.00028 -0.00466 -0.00410
H8 -0.00300 -0.00312 0.00093
H9 -0.00023 0.00005 0.00108
H10 -0.00017 0.00016 0.00442
H11 0.00409 -0.00205 -0.00383
H12 -0.00385 -0.00246 -0.00318
H13 -0.00031 0.00007 0.00111
H14 -0.00435 0.00206 0.00215
H15 0.00361 0.00234 -0.00338
H16 -0.00487 0.00086 -0.00516
H17 -0.00015 0.00000 0.00064
H18 -0.00011 0.00000 0.00215
H19 -0.00339 -0.00217 -0.00380
H20 0.00435 -0.00251 -0.00359
H21 -0.00017 -0.00005 0.00069
H22 -0.00443 0.00269 0.00426
H23 -0.00313 0.00244 -0.00401
H24 0.00495 0.00438 -0.00576
N1 0.00055 0.00030 0.00169
N2 -0.00018 0.00050 0.00029
N3 0.00087 0.00425 -0.00583
N4 0.00018 -0.00025 -0.00013
N5 -0.00108 -0.00062 0.00125
N6 0.00022 0.00009 -0.00030
N7 -0.00183 -0.00468 -0.00485
N8 0.00041 0.00052 -0.00075
N9 0.00036 0.00126 0.00164
N10 0.00056 -0.00042 -0.00094
N11 -0.00555 0.00333 0.01522
N12 0.00002 -0.00036 -0.00007
Mg1 -0.00026 0.00000 0.00569
Mg2 0.00017 0.00026 -0.00387
Mg3 -0.00255 0.00137 0.00567
Mg4 -0.01124 0.00625 -0.01124
Mg5 -0.00019 -0.00001 0.00568
Mg6 -0.00032 -0.00012 -0.00340
Mg7 0.00001 -0.00182 0.00696
Mg8 -0.00976 0.00213 0.00058
Mg9 0.00005 -0.00003 0.00693
Mg10 0.00055 -0.00048 -0.00252
Mg11 0.00143 0.00123 0.00571
Mg12 -0.00597 0.00773 0.00158
Ti1 -0.00028 0.00037 -0.00004
Ti2 -0.00059 -0.00054 -0.00061
Ti3 -0.00382 0.00174 -0.00006
Ti4 -0.00047 0.00039 -0.00059
Ti5 0.00164 -0.00106 -0.00140
Ti6 -0.00114 0.00001 -0.00079
Ti7 0.00532 0.00342 -0.00130
Ti8 -0.00123 0.00018 -0.00104
Ti9 -0.00133 -0.00067 -0.00006
Ti10 0.00011 -0.00005 -0.00111
Ti11 -0.00175 -0.00357 -0.00010
Ti12 0.00037 0.00025 -0.00087

H6 moved by 0.01299 0.00750 0.00000
H1 -0.00027 0.00008 0.00075
H2 -0.00017 0.00001 0.00426
H3 0.00040 0.00423 -0.00386
H4 0.00024 0.00467 -0.00319
H5 -0.00015 -0.00009 0.00079
H6 -0.04796 -0.02782 0.00372
H7 0.00081 -0.00394 -0.00342
H8 0.00156 -0.00612 -0.00536
H9 -0.00023 -0.00008 0.00106
H10 -0.00017 0.00016 0.00442
H11 0.00408 -0.00210 -0.00387
H12 -0.00385 -0.00246 -0.00319
H13 -0.00022 0.00002 0.00097
H14 0.00380 0.00264 0.00215
H15 0.00420 0.00171 -0.00409
H16 -0.00088 0.00449 0.00093
H17 -0.00015 0.00013 0.00065
H18 -0.00011 0.00000 0.00215
H19 -0.00340 -0.00211 -0.00376
H20 0.00435 -0.00250 -0.00360
H21 -0.00005 -0.00005 0.00069
H22 0.00429 0.00233 0.00426
H23 -0.00374 0.00243 -0.00400
H24 0.00347 0.00420 -0.00557
N1 0.00054 0.00030 0.00169
N2 0.00000 0.00017 -0.00027
N3 -0.00298 0.00424 -0.00526
N4 0.00024 -0.00025 -0.00014
N5 -0.00109 -0.00062 0.00125
N6 0.00037 0.00038 0.00023
N7 0.00651 0.00228 0.01518
N8 0.00039 0.00058 -0.00077
N9 0.00035 0.00125 0.00164
N10 0.00028 -0.00045 -0.00093
N11 0.00271 -0.00379 -0.00534
N12 -0.00002 -0.00041 -0.00009
Mg1 -0.00028 0.00003 0.00569
Mg2 0.00017 0.00027 -0.00387
Mg3 0.00216 0.00140 0.00567
Mg4 0.00962 0.00182 0.00016
Mg5 -0.00020 -0.00003 0.00568
Mg6 -0.00032 -0.00012 -0.00340
Mg7 -0.00152 0.00097 0.00696
Mg8 0.01103 0.00672 -0.01077
Mg9 0.00006 -0.00003 0.00693
Mg10 0.00056 -0.00048 -0.00252
Mg11 -0.00006 -0.00211 0.00570
Mg12 0.00701 0.00777 0.00151
Ti1 -0.00029 0.00039 -0.00004
Ti2 -0.00026 -0.00051 -0.00061
Ti3 0.00335 0.00157 -0.00005
Ti4 -0.00020 0.00072 -0.00087
Ti5 0.00163 -0.00108 -0.00138
Ti6 -0.00088 0.00001 -0.00095
Ti7 0.00186 -0.00333 -0.00144
Ti8 -0.00095 -0.00015 -0.00071
Ti9 -0.00129 -0.00067 -0.00005
Ti10 0.00034 -0.00004 -0.00091
Ti11 -0.00473 0.00313 0.00003
Ti12 0.00008 0.00024 -0.00086

H6 moved by -0.01299 -0.00750 0.00000
H1 -0.00012 0.00016 0.00075
H2 -0.00017 0.00001 0.00426
H3 0.00031 0.00425 -0.00390
H4 0.00025 0.00467 -0.00319
H5 -0.00024 -0.00015 0.00070
H6 0.04892 0.02831 0.00377
H7 -0.00011 -0.00455 -0.00434
H8 -0.00111 -0.00323 -0.00103
H9 -0.00029 0.00004 0.00107
H10 -0.00017 0.00016 0.00442
H11 0.00412 -0.00209 -0.00381
H12 -0.00385 -0.00246 -0.00319
H13 -0.00030 0.00002 0.00116
H14 -0.00406 -0.00258 0.00215
H15 0.00400 0.00249 -0.00360
H16 -0.00682 0.00041 -0.00735
H17 -0.00010 0.00000 0.00063
H18 -0.00011 0.00001 0.00215
H19 -0.00343 -0.00221 -0.00379
H20 0.00435 -0.00251 -0.00360
H21 -0.00019 -0.00008 0.00060
H22 -0.00459 -0.00243 0.00426
H23 -0.00309 0.00189 -0.00355
H24 0.00521 0.00078 -0.00162
N1 0.00055 0.00031 0.00169
N2 -0.00003 0.00057 0.00010
N3 0.00084 -0.00294 0.00770
N4 0.00017 -0.00029 -0.00014
N5 -0.00108 -0.00061 0.00125
N6 0.00004 0.00016 -0.00050
N7 -0.00580 -0.00480 -0.01177
N8 0.00044 0.00054 -0.00076
N9 0.00036 0.00126 0.00164
N10 0.00055 -0.00065 -0.00060
N11 -0.00155 0.00317 0.00869
N12 -0.00002 -0.00034 -0.00008
Mg1 -0.00028 0.00000 0.00569
Mg2 0.00017 0.00026 -0.00387
Mg3 -0.00254 -0.00135 0.00566
Mg4 -0.00901 -0.00263 -0.00774
Mg5 -0.00017 -0.00001 0.00567
Mg6 -0.00032 -0.00012 -0.00340
Mg7 0.00163 -0.00094 0.00695
Mg8 -0.01313 -0.00734 0.00501
Mg9 0.00005 -0.00002 0.00694
Mg10 0.00055 -0.00048 -0.00252
Mg11 -0.00050 0.00210 0.00569
Mg12 -0.00602 -0.00648 -0.00640
Ti1 -0.00029 0.00035 -0.00004
Ti2 -0.00060 -0.00065 -0.00076
Ti3 -0.00391 -0.00230 -0.00002
Ti4 -0.00067 0.00044 -0.00047
Ti5 0.00165 -0.00107 -0.00140
Ti6 -0.00111 -0.00011 -0.00070
Ti7 0.00143 0.00545 -0.00132
Ti8 -0.00105 0.00024 -0.00093
Ti9 -0.00133 -0.00066 -0.00005
Ti10 0.00012 -0.00018 -0.00103
Ti11 0.00209 -0.00178 -0.00012
Ti12 0.00037 -0.00002 -0.00106

H6 moved by -0.00201 0.00000 0.01486
H1 -0.00018 0.00013 0.00074
H2 -0.00017 0.00001 0.00438
H3 0.00035 0.00425 -0.00381
H4 0.00024 0.00468 -0.00307
H5 -0.00021 -0.00011 0.00075
H6 0.00752 -0.00021 -0.05410
H7 0.00053 -0.00401 -0.00119
H8 -0.00421 -0.00209 0.00157
H9 -0.00027 -0.00002 0.00106
H10 -0.00017 0.00016 0.00455
H11 0.00409 -0.00209 -0.00376
H12 -0.00386 -0.00246 -0.00307
H13 -0.00026 0.00003 0.00110
H14 -0.00074 -0.00004 0.00065
H15 0.00370 0.00219 -0.00105
H16 -0.00007 0.00456 0.00063
H17 -0.00012 0.00005 0.00064
H18 -0.00011 0.00000 0.00231
H19 -0.00340 -0.00216 -0.00369
H20 0.00436 -0.00251 -0.00347
H21 -0.00013 -0.00008 0.00066
H22 -0.00085 0.00001 0.00315
H23 -0.00322 0.00183 -0.00103
H24 0.00448 -0.00222 0.00068
N1 0.00055 0.00031 0.00214
N2 -0.00035 0.00060 0.00065
N3 -0.00080 -0.00512 0.00878
N4 0.00019 -0.00028 -0.00003
N5 -0.00108 -0.00061 0.00170
N6 0.00053 0.00042 0.00051
N7 0.00469 0.00107 0.00761
N8 0.00043 0.00055 -0.00087
N9 0.00035 0.00124 0.00209
N10 0.00042 -0.00092 -0.00020
N11 -0.00507 0.00317 0.01084
N12 -0.00001 -0.00036 0.00000
Mg1 -0.00027 0.00001 0.00541
Mg2 0.00017 0.00027 -0.00410
Mg3 -0.00055 0.00002 -0.00310
Mg4 0.00327 -0.00246 0.00698
Mg5 -0.00019 -0.00002 0.00540
Mg6 -0.00032 -0.00013 -0.00363
Mg7 0.00017 -0.00019 0.00520
Mg8 -0.00676 -0.00320 0.00937
Mg9 0.00005 -0.00002 0.00659
Mg10 0.00056 -0.00048 -0.00275
Mg11 -0.00016 0.00024 0.00243
Mg12 -0.00061 0.00605 0.00931
Ti1 -0.00030 0.00037 -0.00006
Ti2 -0.00045 -0.00058 0.00024
Ti3 -0.00085 -0.00044 -0.00198
Ti4 -0.00046 0.00045 -0.00105
Ti5 0.00164 -0.00106 -0.00145
Ti6 -0.00091 -0.00005 0.00012
Ti7 0.00197 0.00161 -0.00479
Ti8 -0.00092 0.00011 -0.00124
Ti9 -0.00131 -0.00068 -0.00007
Ti10 0.00010 -0.00012 -0.00005
Ti11 -0.00114 0.00015 -0.00327
Ti12 0.00016 0.00018 -0.00136

H6 moved by 0.00201 0.00000 -0.01486
H1 -0.00020 0.00010 0.00075
H2 -0.00017 0.00001 0.00413
H3 0.00036 0.00424 -0.00395
H4 0.00024 0.00466 -0.00331
H5 -0.00017 -0.00012 0.00074
H6 -0.00750 -0.00008 0.06271
H7 0.00017 -0.00448 -0.00658
H8 0.00479 -0.00730 -0.00801
H9 -0.00026 -0.00002 0.00107
H10 -0.00017 0.00016 0.00429
H11 0.00411 -0.00210 -0.00392
H12 -0.00384 -0.00246 -0.00330
H13 -0.00027 0.00001 0.00104
H14 0.00052 0.00004 0.00365
H15 0.00451 0.00200 -0.00665
H16 -0.00770 0.00032 -0.00702
H17 -0.00013 0.00009 0.00064
H18 -0.00011 0.00000 0.00199
H19 -0.00343 -0.00216 -0.00384
H20 0.00434 -0.00250 -0.00371
H21 -0.00012 -0.00005 0.00062
H22 0.00051 -0.00003 0.00535
H23 -0.00361 0.00250 -0.00651
H24 0.00422 0.00733 -0.00790
N1 0.00055 0.00030 0.00123
N2 0.00031 0.00015 -0.00081
N3 -0.00136 0.00627 -0.00626
N4 0.00022 -0.00027 -0.00024
N5 -0.00109 -0.00062 0.00079
N6 -0.00011 0.00013 -0.00078
N7 -0.00393 -0.00355 -0.00435
N8 0.00040 0.00057 -0.00064
N9 0.00035 0.00127 0.00118
N10 0.00041 -0.00020 -0.00131
N11 0.00607 -0.00372 -0.00738
N12 -0.00002 -0.00039 -0.00016
Mg1 -0.00028 0.00002 0.00598
Mg2 0.00017 0.00026 -0.00363
Mg3 0.00018 0.00003 0.01450
Mg4 -0.00274 0.00183 -0.01473
Mg5 -0.00018 -0.00002 0.00597
Mg6 -0.00031 -0.00012 -0.00317
Mg7 -0.00007 0.00024 0.00864
Mg8 0.00557 0.00311 -0.01599
Mg9 0.00005 -0.00002 0.00728
Mg10 0.00055 -0.00048 -0.00228
Mg11 -0.00039 -0.00028 0.00895
Mg12 0.00173 -0.00469 -0.01428
Ti1 -0.00028 0.00037 -0.00002
Ti2 -0.00041 -0.00058 -0.00161
Ti3 0.00026 -0.00031 0.00198
Ti4 -0.00040 0.00071 -0.00032
Ti5 0.00163 -0.00109 -0.00133
Ti6 -0.00109 -0.00005 -0.00178
Ti7 0.00130 0.00055 0.00202
Ti8 -0.00107 -0.00002 -0.00042
Ti9 -0.00131 -0.00066 -0.00003
Ti10 0.00036 -0.00010 -0.00190
Ti11 -0.00147 0.00117 0.00318
Ti12 0.00029 0.00004 -0.00059

H9 moved by 0.01299 -0.00750 0.00000
H1 -0.00071 -0.00144 0.00090
H2 -0.00011 0.00001 0.00423
H3 0.00639 0.00118 -0.00580
H4 0.00021 0.00396 -0.00322
H5 -0.00019 -0.00012 0.00075
H6 -0.00013 -0.00011 0.00441
H7 0.00035 -0.00424 -0.00387
H8 0.00024 -0.00467 -0.00320
H9 -0.07891 0.04027 0.00522
H10 -0.00014 0.00014 0.00442
H11 0.00180 -0.00510 -0.00292
H12 -0.00305 -0.00298 -0.00309
H13 -0.00026 0.00002 0.00107
H14 -0.00016 0.00003 0.00213
H15 0.00410 0.00210 -0.00383
H16 -0.00385 0.00246 -0.00318
H17 0.00097 0.00129 0.00076
H18 -0.00006 -0.00005 0.00212
H19 -0.00135 0.00090 -0.00280
H20 0.00498 -0.00211 -0.00367
H21 -0.00012 -0.00007 0.00065
H22 -0.00020 -0.00007 0.00424
H23 -0.00341 0.00216 -0.00375
H24 0.00435 0.00251 -0.00360
N1 0.00055 0.00030 0.00168
N2 0.00042 -0.00490 -0.00130
N3 -0.00172 0.00093 0.00141
N4 0.00021 -0.00027 -0.00013
N5 -0.00108 -0.00061 0.00124
N6 0.01013 -0.00516 0.00295
N7 0.00010 -0.00091 0.00150
N8 0.00041 0.00056 -0.00075
N9 0.00036 0.00125 0.00162
N10 0.00592 0.00200 -0.00176
N11 -0.00001 -0.00028 0.00164
N12 -0.00002 -0.00037 -0.00007
Mg1 0.00048 0.00081 0.00637
Mg2 0.00016 0.00026 -0.00385
Mg3 -0.00018 0.00003 0.00571
Mg4 0.00022 -0.00026 -0.00390
Mg5 -0.00188 0.00118 0.00424
Mg6 -0.00030 -0.00014 -0.00339
Mg7 0.00005 0.00002 0.00696
Mg8 -0.00029 0.00011 -0.00329
Mg9 -0.00003 -0.00062 0.00653
Mg10 0.00056 -0.00047 -0.00250
Mg11 -0.00028 -0.00002 0.00572
Mg12 0.00061 0.00043 -0.00253
Ti1 -0.00029 0.00037 -0.00004
Ti2 0.03172 -0.01883 0.00148
Ti3 0.00446 0.00202 -0.00010
Ti4 -0.00043 0.00058 -0.00069
Ti5 0.00164 -0.00108 -0.00140
Ti6 0.00217 -0.01986 -0.00267
Ti7 -0.00209 0.00337 -0.00142
Ti8 -0.00100 0.00005 -0.00083
Ti9 -0.00131 -0.00066 -0.00006
Ti10 0.02105 0.00859 -0.00505
Ti11 -0.00123 -0.00460 -0.00022
Ti12 0.00023 0.00011 -0.00098

H9 moved by -0.01299 0.00750 0.00000
H1 0.00033 0.00170 0.00061
H2 -0.00023 0.00001 0.00426
H3 -0.00575 0.00732 -0.00199
H4 0.00028 0.00538 -0.00316
H5 -0.00020 -0.00012 0.00075
H6 -0.00021 -0.00021 0.00442
H7 0.00035 -0.00424 -0.00387
H8 0.00025 -0.00467 -0.00318
H9 0.08171 -0.04229 -0.00087
H10 -0.00020 0.00018 0.00440
H11 0.00635 0.00098 -0.00475
H12 -0.00466 -0.00194 -0.00328
H13 -0.00026 0.00002 0.00107
H14 -0.00006 -0.00004 0.00216
H15 0.00410 0.00210 -0.00383
H16 -0.00385 0.00246 -0.00318
H17 -0.00123 -0.00118 0.00053
H18 -0.00015 0.00006 0.00216
H19 -0.00556 -0.00521 -0.00472
H20 0.00372 -0.00291 -0.00352
H21 -0.00012 -0.00006 0.00064
H22 -0.00014 0.00006 0.00426
H23 -0.00341 0.00216 -0.00376
H24 0.00435 0.00251 -0.00358
N1 0.00055 0.00031 0.00168
N2 -0.00036 0.00560 0.00124
N3 -0.00046 0.00030 0.00110
N4 0.00021 -0.00027 -0.00013
N5 -0.00109 -0.00062 0.00124
N6 -0.00984 0.00577 -0.00352
N7 0.00059 -0.00158 0.00174
N8 0.00042 0.00056 -0.00075
N9 0.00035 0.00126 0.00164
N10 -0.00498 -0.00316 0.00035
N11 0.00108 -0.00033 0.00171
N12 -0.00002 -0.00038 -0.00007
Mg1 -0.00103 -0.00078 0.00502
Mg2 0.00018 0.00027 -0.00386
Mg3 -0.00019 0.00002 0.00567
Mg4 0.00013 -0.00027 -0.00382
Mg5 0.00150 -0.00123 0.00714
Mg6 -0.00034 -0.00011 -0.00338
Mg7 0.00006 0.00002 0.00692
Mg8 -0.00035 0.00014 -0.00349
Mg9 0.00014 0.00057 0.00735
Mg10 0.00055 -0.00049 -0.00252
Mg11 -0.00028 -0.00001 0.00568
Mg12 0.00051 0.00053 -0.00248
Ti1 -0.00029 0.00037 -0.00004
Ti2 -0.03551 0.01930 -0.00435
Ti3 -0.00504 -0.00276 0.00001
Ti4 -0.00043 0.00058 -0.00070
Ti5 0.00164 -0.00107 -0.00139
Ti6 -0.00449 0.01949 0.00077
Ti7 0.00541 -0.00124 -0.00137
Ti8 -0.00100 0.00005 -0.00084
Ti9 -0.00131 -0.00067 -0.00005
Ti10 -0.02050 -0.00830 0.00279
Ti11 -0.00141 0.00593 0.00010
Ti12 0.00022 0.00011 -0.00098

H9 moved by 0.01299 0.00750 0.00000
H1 0.00090 -0.00113 0.00101
H2 -0.00011 0.00004 0.00426
H3 0.00270 0.00073 -0.00488
H4 0.00087 0.00430 -0.00331
H5 -0.00020 -0.00012 0.00075
H6 -0.00020 -0.00011 0.00441
H7 0.00035 -0.00424 -0.00389
H8 0.00024 -0.00467 -0.00320
H9 -0.08678 -0.04998 0.00843
H10 -0.00011 0.00020 0.00442
H11 0.00223 0.00169 -0.00485
H12 -0.00309 -0.00202 -0.00300
H13 -0.00026 0.00002 0.00107
H14 -0.00015 -0.00003 0.00213
H15 0.00410 0.00210 -0.00385
H16 -0.00385 0.00246 -0.00320
H17 -0.00065 0.00164 0.00090
H18 -0.00009 0.00001 0.00212
H19 0.00243 0.00122 -0.00187
H20 0.00435 -0.00178 -0.00371
H21 -0.00012 -0.00006 0.00064
H22 -0.00014 -0.00007 0.00424
H23 -0.00342 0.00216 -0.00378
H24 0.00435 0.00251 -0.00361
N1 0.00055 0.00031 0.00168
N2 0.00058 0.00645 0.00193
N3 -0.00153 0.00055 0.00127
N4 0.00021 -0.00027 -0.00014
N5 -0.00108 -0.00061 0.00124
N6 0.00577 -0.00225 0.00188
N7 0.00007 -0.00161 0.00166
N8 0.00042 0.00056 -0.00076
N9 0.00036 0.00125 0.00162
N10 0.01090 0.00549 -0.00301
N11 -0.00024 -0.00076 0.00164
N12 -0.00002 -0.00038 -0.00008
Mg1 0.00068 -0.00125 0.00491
Mg2 0.00017 0.00025 -0.00385
Mg3 -0.00019 0.00002 0.00571
Mg4 0.00021 -0.00022 -0.00380
Mg5 -0.00080 0.00144 0.00490
Mg6 -0.00029 -0.00011 -0.00341
Mg7 0.00005 0.00002 0.00697
Mg8 -0.00026 0.00014 -0.00334
Mg9 -0.00059 -0.00039 0.00611
Mg10 0.00054 -0.00047 -0.00250
Mg11 -0.00028 -0.00001 0.00572
Mg12 0.00058 0.00050 -0.00257
Ti1 -0.00029 0.00037 -0.00003
Ti2 0.01771 -0.00669 0.00034
Ti3 -0.00005 0.00472 -0.00024
Ti4 -0.00043 0.00058 -0.00069
Ti5 0.00164 -0.00108 -0.00139
Ti6 0.00278 0.01872 0.00020
Ti7 -0.00201 -0.00103 -0.00144
Ti8 -0.00100 0.00005 -0.00083
Ti9 -0.00131 -0.00067 -0.00005
Ti10 0.04037 0.02307 -0.00970
Ti11 0.00322 -0.00168 -0.00025
Ti12 0.00023 0.00011 -0.00097

H9 moved by -0.01299 -0.00750 0.00000
H1 -0.00129 0.00135 0.00049
H2 -0.00023 -0.00003 0.00425
H3 -0.00190 0.00778 -0.00288
H4 -0.00038 0.00503 -0.00308
H5 -0.00020 -0.00012 0.00075
H6 -0.00013 -0.00021 0.00443
H7 0.00035 -0.00424 -0.00386
H8 0.00025 -0.00467 -0.00318
H9 0.08266 0.04787 -0.00386
H10 -0.00023 0.00013 0.00441
H11 0.00604 -0.00582 -0.00284
H12 -0.00460 -0.00290 -0.00337
H13 -0.00026 0.00002 0.00107
H14 -0.00006 0.00002 0.00217
H15 0.00410 0.00210 -0.00382
H16 -0.00385 0.00246 -0.00317
H17 0.00039 -0.00150 0.00039
H18 -0.00013 0.00000 0.00217
H19 -0.00918 -0.00549 -0.00568
H20 0.00435 -0.00323 -0.00348
H21 -0.00012 -0.00006 0.00064
H22 -0.00020 0.00005 0.00427
H23 -0.00341 0.00216 -0.00375
H24 0.00435 0.00251 -0.00357
N1 0.00055 0.00030 0.00169
N2 -0.00072 -0.00580 -0.00199
N3 -0.00061 0.00069 0.00120
N4 0.00021 -0.00027 -0.00012
N5 -0.00109 -0.00062 0.00124
N6 -0.00549 0.00275 -0.00205
N7 0.00065 -0.00088 0.00159
N8 0.00042 0.00056 -0.00075
N9 0.00035 0.00126 0.00164
N10 -0.00994 -0.00654 0.00120
N11 0.00135 0.00016 0.00176
N12 -0.00002 -0.00037 -0.00007
Mg1 -0.00123 0.00128 0.00647
Mg2 0.00017 0.00028 -0.00387
Mg3 -0.00018 0.00002 0.00566
Mg4 0.00012 -0.00031 -0.00392
Mg5 0.00044 -0.00148 0.00646
Mg6 -0.00034 -0.00014 -0.00337
Mg7 0.00006 0.00002 0.00690
Mg8 -0.00038 0.00010 -0.00346
Mg9 0.00070 0.00035 0.00776
Mg10 0.00056 -0.00049 -0.00252
Mg11 -0.00028 -0.00001 0.00567
Mg12 0.00053 0.00047 -0.00246
Ti1 -0.00029 0.00037 -0.00004
Ti2 -0.01871 0.00597 -0.00200
Ti3 -0.00052 -0.00548 0.00017
Ti4 -0.00043 0.00058 -0.00070
Ti5 0.00164 -0.00107 -0.00139
Ti6 -0.00447 -0.01915 -0.00214
Ti7 0.00526 0.00316 -0.00135
Ti8 -0.00100 0.00005 -0.00084
Ti9 -0.00131 -0.00066 -0.00005
Ti10 -0.03666 -0.02140 0.00603
Ti11 -0.00585 0.00302 0.00016
Ti12 0.00022 0.00011 -0.00099

H9 moved by -0.00201 0.00000 0.01486
H1 -0.00022 0.00009 0.00035
H2 -0.00018 -0.00009 0.00428
H3 -0.00757 0.00842 -0.00246
H4 0.00017 0.00463 -0.00265
H5 -0.00019 -0.00012 0.00074
H6 -0.00017 -0.00016 0.00442
H7 0.00035 -0.00424 -0.00389
H8 0.00024 -0.00467 -0.00320
H9 0.01744 0.00353 -0.06112
H10 -0.00025 0.00021 0.00444
H11 0.00397 -0.01026 -0.00265
H12 -0.00415 -0.00256 -0.00362
H13 -0.00027 0.00002 0.00107
H14 -0.00010 -0.00001 0.00212
H15 0.00410 0.00210 -0.00385
H16 -0.00385 0.00246 -0.00319
H17 -0.00038 -0.00001 0.00025
H18 -0.00004 0.00005 0.00219
H19 0.00345 0.00166 -0.00272
H20 0.00418 -0.00255 -0.00305
H21 -0.00012 -0.00007 0.00064
H22 -0.00017 -0.00001 0.00425
H23 -0.00342 0.00216 -0.00378
H24 0.00435 0.00251 -0.00360
N1 0.00055 0.00029 0.00179
N2 -0.00026 -0.00421 0.00594
N3 -0.00132 0.00071 0.00119
N4 0.00021 -0.00027 -0.00012
N5 -0.00107 -0.00061 0.00135
N6 -0.00497 0.00300 0.00551
N7 0.00034 -0.00159 0.00160
N8 0.00041 0.00056 -0.00075
N9 0.00034 0.00127 0.00174
N10 0.00322 0.00111 0.00453
N11 0.00090 -0.00013 0.00181
N12 -0.00001 -0.00037 -0.00006
Mg1 -0.00021 0.00000 0.00562
Mg2 0.00017 0.00027 -0.00411
Mg3 -0.00019 0.00002 0.00571
Mg4 0.00015 -0.00025 -0.00381
Mg5 0.00004 -0.00004 0.00577
Mg6 -0.00033 -0.00013 -0.00344
Mg7 0.00005 0.00002 0.00697
Mg8 -0.00031 0.00010 -0.00336
Mg9 -0.00098 -0.00057 0.00758
Mg10 0.00056 -0.00048 -0.00276
Mg11 -0.00028 -0.00001 0.00572
Mg12 0.00055 0.00048 -0.00246
Ti1 -0.00029 0.00037 -0.00009
Ti2 0.00649 -0.00488 0.01167
Ti3 -0.00054 -0.00077 -0.00148
Ti4 -0.00043 0.00058 -0.00067
Ti5 0.00163 -0.00107 -0.00145
Ti6 -0.00150 0.01248 0.01184
Ti7 0.00191 0.00088 0.00108
Ti8 -0.00100 0.00005 -0.00081
Ti9 -0.00131 -0.00067 -0.00010
Ti10 -0.01845 -0.01061 0.01551
Ti11 -0.00144 0.00129 -0.00148
Ti12 0.00023 0.00011 -0.00096

H9 moved by 0.00201 0.00000 -0.01486
H1 -0.00017 0.00015 0.00116
H2 -0.00016 0.00011 0.00424
H3 0.00817 0.00013 -0.00533
H4 0.00031 0.00471 -0.00372
H5 -0.00020 -0.00012 0.00074
H6 -0.00016 -0.00016 0.00442
H7 0.00035 -0.00424 -0.00387
H8 0.00024 -0.00467 -0.00318
H9 -0.01867 -0.00372 0.06277
H10 -0.00008 0.00011 0.00441
H11 0.00425 0.00600 -0.00507
H12 -0.00356 -0.00237 -0.00267
H13 -0.00026 0.00002 0.00107
H14 -0.00012 0.00000 0.00217
H15 0.00410 0.00210 -0.00383
H16 -0.00385 0.00246 -0.00317
H17 0.00013 0.00014 0.00105
H18 -0.00018 -0.00004 0.00212
H19 -0.01021 -0.00595 -0.00483
H20 0.00452 -0.00246 -0.00413
H21 -0.00012 -0.00007 0.00064
H22 -0.00017 -0.00001 0.00426
H23 -0.00341 0.00216 -0.00375
H24 0.00435 0.00251 -0.00358
N1 0.00055 0.00032 0.00160
N2 0.00023 0.00516 -0.00618
N3 -0.00084 0.00051 0.00130
N4 0.00021 -0.00027 -0.00016
N5 -0.00110 -0.00062 0.00116
N6 0.00560 -0.00257 -0.00591
N7 0.00037 -0.00091 0.00167
N8 0.00042 0.00056 -0.00078
N9 0.00037 0.00125 0.00155
N10 -0.00253 -0.00231 -0.00612
N11 0.00019 -0.00049 0.00156
N12 -0.00002 -0.00038 -0.00010
Mg1 -0.00032 0.00003 0.00582
Mg2 0.00017 0.00026 -0.00365
Mg3 -0.00019 0.00002 0.00565
Mg4 0.00019 -0.00028 -0.00392
Mg5 -0.00041 0.00000 0.00564
Mg6 -0.00031 -0.00012 -0.00339
Mg7 0.00005 0.00002 0.00690
Mg8 -0.00032 0.00014 -0.00344
Mg9 0.00109 0.00053 0.00631
Mg10 0.00055 -0.00048 -0.00230
Mg11 -0.00028 -0.00001 0.00566
Mg12 0.00055 0.00047 -0.00257
Ti1 -0.00029 0.00037 0.00001
Ti2 -0.00739 0.00375 -0.01275
Ti3 -0.00005 0.00003 0.00144
Ti4 -0.00043 0.00058 -0.00069
Ti5 0.00164 -0.00107 -0.00133
Ti6 -0.00050 -0.01290 -0.01330
Ti7 0.00138 0.00127 -0.00389
Ti8 -0.00100 0.00005 -0.00083
Ti9 -0.00131 -0.00067 0.00000
Ti10 0.01960 0.01081 -0.01734
Ti11 -0.00118 0.00005 0.00142
Ti12 0.00022 0.00011 -0.00098

H11 moved by 0.01299 -0.00750 0.00000
H1 0.00135 0.00361 0.00442
H2 -0.00047 -0.00030 0.00397
H3 -0.00053 0.00487 -0.00383
H4 0.00286 0.00770 -0.00548
H5 -0.00019 -0.00012 0.00075
H6 -0.00016 -0.00021 0.00441
H7 0.00035 -0.00424 -0.00387
H8 0.00025 -0.00467 -0.00319
H9 -0.00253 -0.00309 0.00474
H10 -0.00005 0.00058 0.00413
H11 -0.04652 0.02707 -0.00547
H12 -0.00516 -0.00624 -0.00547
H13 -0.00026 0.00002 0.00107
H14 -0.00007 0.00001 0.00213
H15 0.00410 0.00210 -0.00383
H16 -0.00385 0.00246 -0.00319
H17 0.00576 -0.00331 -0.00811
H18 0.00043 -0.00031 0.00236
H19 -0.00441 -0.00171 -0.00371
H20 0.01043 -0.00602 0.00156
H21 -0.00012 -0.00007 0.00065
H22 -0.00019 0.00000 0.00426
H23 -0.00341 0.00216 -0.00376
H24 0.00435 0.00251 -0.00359
N1 0.00062 0.00026 0.00142
N2 -0.00056 0.00117 -0.00073
N3 -0.00058 0.00001 0.00123
N4 0.00020 -0.00027 -0.00015
N5 -0.00112 -0.00060 0.00100
N6 -0.00074 0.00033 -0.00077
N7 0.00043 -0.00130 0.00138
N8 0.00042 0.00056 -0.00076
N9 0.00032 0.00128 0.00139
N10 0.00031 -0.00050 -0.00111
N11 0.00129 -0.00047 0.00169
N12 -0.00002 -0.00037 -0.00009
Mg1 0.00247 -0.01262 0.01081
Mg2 0.00018 0.00046 -0.00326
Mg3 -0.00018 0.00002 0.00571
Mg4 0.00021 -0.00020 -0.00387
Mg5 0.01215 0.00393 0.01081
Mg6 -0.00048 -0.00023 -0.00280
Mg7 0.00006 0.00002 0.00696
Mg8 -0.00035 0.00006 -0.00341
Mg9 0.00684 -0.00394 -0.00056
Mg10 0.00071 -0.00057 -0.00280
Mg11 -0.00028 -0.00001 0.00571
Mg12 0.00049 0.00051 -0.00249
Ti1 -0.00028 0.00036 0.00008
Ti2 -0.00044 -0.00597 -0.00025
Ti3 -0.00100 -0.00211 0.00036
Ti4 -0.00043 0.00058 -0.00075
Ti5 0.00163 -0.00107 -0.00125
Ti6 0.01438 -0.00889 -0.00130
Ti7 0.00275 0.00255 -0.00104
Ti8 -0.00100 0.00005 -0.00089
Ti9 -0.00129 -0.00067 0.00007
Ti10 0.00491 0.00260 -0.00058
Ti11 -0.00377 0.00215 0.00033
Ti12 0.00023 0.00011 -0.00104

H11 moved by -0.01299 0.00750 0.00000
H1 -0.00171 -0.00344 -0.00291
H2 0.00013 0.00032 0.00455
H3 0.00121 0.00365 -0.00393
H4 -0.00235 0.00162 -0.00090
H5 -0.00019 -0.00012 0.00075
H6 -0.00018 -0.00011 0.00443
H7 0.00035 -0.00424 -0.00388
H8 0.00024 -0.00467 -0.00318
H9 0.00207 0.00306 -0.00260
H10 -0.00029 -0.00025 0.00471
H11 0.05511 -0.03149 -0.00396
H12 -0.00251 0.00131 -0.00089
H13 -0.00026 0.00002 0.00107
H14 -0.00014 -0.00002 0.00217
H15 0.00410 0.00210 -0.00384
H16 -0.00385 0.00246 -0.00317
H17 -0.00590 0.00338 0.00926
H18 -0.00064 0.00031 0.00195
H19 -0.00246 -0.00260 -0.00382
H20 -0.00168 0.00097 -0.00866
H21 -0.00012 -0.00007 0.00064
H22 -0.00015 -0.00002 0.00425
H23 -0.00341 0.00216 -0.00376
H24 0.00435 0.00251 -0.00359
N1 0.00047 0.00035 0.00197
N2 0.00054 -0.00045 0.00061
N3 -0.00160 0.00121 0.00126
N4 0.00021 -0.00027 -0.00011
N5 -0.00105 -0.00063 0.00151
N6 0.00117 0.00022 0.00052
N7 0.00028 -0.00121 0.00189
N8 0.00041 0.00056 -0.00074
N9 0.00039 0.00123 0.00189
N10 0.00051 -0.00062 -0.00034
N11 -0.00020 -0.00013 0.00168
N12 -0.00001 -0.00038 -0.00005
Mg1 -0.00322 0.01222 0.00085
Mg2 0.00016 0.00007 -0.00449
Mg3 -0.00019 0.00003 0.00567
Mg4 0.00013 -0.00033 -0.00385
Mg5 -0.01225 -0.00359 0.00083
Mg6 -0.00015 -0.00002 -0.00402
Mg7 0.00005 0.00002 0.00692
Mg8 -0.00028 0.00019 -0.00338
Mg9 -0.00745 0.00431 0.01525
Mg10 0.00040 -0.00039 -0.00226
Mg11 -0.00028 -0.00001 0.00568
Mg12 0.00061 0.00044 -0.00254
Ti1 -0.00030 0.00039 -0.00018
Ti2 -0.00042 0.00487 -0.00117
Ti3 0.00044 0.00136 -0.00045
Ti4 -0.00043 0.00058 -0.00064
Ti5 0.00165 -0.00108 -0.00155
Ti6 -0.01636 0.00879 0.00011
Ti7 0.00054 -0.00042 -0.00175
Ti8 -0.00100 0.00005 -0.00078
Ti9 -0.00133 -0.00066 -0.00019
Ti10 -0.00451 -0.00283 -0.00142
Ti11 0.00115 -0.00082 -0.00049
Ti12 0.00022 0.00011 -0.00092

H11 moved by 0.01299 0.00750 0.00000
H1 0.00546 0.00384 0.00885
H2 -0.00048 0.00025 0.00430
H3 -0.00086 0.00380 -0.00374
H4 0.00631 0.00875 -0.00788
H5 -0.00019 -0.00012 0.00075
H6 -0.00019 -0.00017 0.00441
H7 0.00035 -0.00424 -0.00387
H8 0.00024 -0.00467 -0.00319
H9 -0.00219 0.00372 -0.00343
H10 0.00031 0.00043 0.00408
H11 -0.05402 -0.04294 -0.00515
H12 -0.00468 0.00109 -0.00073
H13 -0.00026 0.00002 0.00107
H14 -0.00007 -0.00001 0.00215
H15 0.00410 0.00210 -0.00383
H16 -0.00385 0.00246 -0.00319
H17 0.00199 -0.00302 -0.00370
H18 0.00003 -0.00038 0.00225
H19 -0.00418 -0.00299 -0.00385
H20 0.00684 -0.00517 -0.00104
H21 -0.00012 -0.00007 0.00065
H22 -0.00016 0.00003 0.00426
H23 -0.00341 0.00216 -0.00376
H24 0.00435 0.00251 -0.00359
N1 0.00062 0.00034 0.00155
N2 -0.00060 0.00047 0.00014
N3 -0.00031 0.00062 0.00122
N4 0.00020 -0.00027 -0.00013
N5 -0.00112 -0.00064 0.00111
N6 -0.00037 -0.00010 -0.00095
N7 0.00045 -0.00117 0.00153
N8 0.00042 0.00055 -0.00075
N9 0.00032 0.00124 0.00152
N10 -0.00002 -0.00116 -0.00094
N11 0.00090 0.00024 0.00168
N12 -0.00001 -0.00037 -0.00007
Mg1 0.00102 0.01070 0.00048
Mg2 0.00033 0.00038 -0.00315
Mg3 -0.00019 0.00002 0.00570
Mg4 0.00019 -0.00028 -0.00384
Mg5 0.02171 0.01061 0.01654
Mg6 -0.00046 -0.00003 -0.00351
Mg7 0.00006 0.00002 0.00695
Mg8 -0.00037 0.00007 -0.00342
Mg9 0.00489 0.00023 0.00307
Mg10 0.00056 -0.00064 -0.00265
Mg11 -0.00028 -0.00001 0.00570
Mg12 0.00053 0.00051 -0.00250
Ti1 -0.00029 0.00037 0.00002
Ti2 0.00353 -0.00315 -0.00041
Ti3 -0.00289 -0.00176 0.00050
Ti4 -0.00043 0.00058 -0.00073
Ti5 0.00164 -0.00105 -0.00132
Ti6 0.01487 0.00966 -0.00093
Ti7 0.00289 -0.00035 -0.00156
Ti8 -0.00100 0.00005 -0.00087
Ti9 -0.00130 -0.00067 0.00002
Ti10 0.00077 0.00477 -0.00090
Ti11 -0.00177 0.00272 0.00013
Ti12 0.00023 0.00011 -0.00102

H11 moved by -0.01299 -0.00750 0.00000
H1 -0.00594 -0.00366 -0.00746
H2 0.00014 -0.00023 0.00422
H3 0.00155 0.00470 -0.00402
H4 -0.00588 0.00054 0.00158
H5 -0.00019 -0.00012 0.00075
H6 -0.00014 -0.00015 0.00443
H7 0.00035 -0.00424 -0.00388
H8 0.00024 -0.00467 -0.00319
H9 0.00158 -0.00372 0.00553
H10 -0.00065 -0.00011 0.00476
H11 0.06060 0.03809 -0.00430
H12 -0.00305 -0.00601 -0.00562
H13 -0.00026 0.00002 0.00107
H14 -0.00014 0.00000 0.00215
H15 0.00410 0.00210 -0.00384
H16 -0.00385 0.00246 -0.00318
H17 -0.00225 0.00307 0.00497
H18 -0.00024 0.00039 0.00205
H19 -0.00267 -0.00136 -0.00368
H20 0.00183 0.00014 -0.00615
H21 -0.00012 -0.00006 0.00064
H22 -0.00018 -0.00005 0.00425
H23 -0.00341 0.00216 -0.00377
H24 0.00435 0.00251 -0.00360
N1 0.00047 0.00027 0.00184
N2 0.00057 0.00026 -0.00028
N3 -0.00185 0.00062 0.00127
N4 0.00021 -0.00027 -0.00012
N5 -0.00105 -0.00059 0.00139
N6 0.00079 0.00065 0.00074
N7 0.00026 -0.00134 0.00174
N8 0.00042 0.00056 -0.00075
N9 0.00039 0.00127 0.00176
N10 0.00083 0.00005 -0.00055
N11 0.00020 -0.00085 0.00169
N12 -0.00002 -0.00038 -0.00007
Mg1 -0.00134 -0.01092 0.01110
Mg2 0.00001 0.00015 -0.00460
Mg3 -0.00018 0.00002 0.00568
Mg4 0.00015 -0.00025 -0.00388
Mg5 -0.02032 -0.00978 -0.00411
Mg6 -0.00017 -0.00022 -0.00330
Mg7 0.00005 0.00002 0.00693
Mg8 -0.00026 0.00017 -0.00337
Mg9 -0.00482 -0.00012 0.01096
Mg10 0.00055 -0.00031 -0.00239
Mg11 -0.00028 -0.00001 0.00569
Mg12 0.00058 0.00044 -0.00253
Ti1 -0.00029 0.00038 -0.00011
Ti2 -0.00432 0.00195 -0.00104
Ti3 0.00229 0.00101 -0.00061
Ti4 -0.00043 0.00058 -0.00065
Ti5 0.00163 -0.00109 -0.00147
Ti6 -0.01689 -0.00974 -0.00021
Ti7 0.00038 0.00248 -0.00123
Ti8 -0.00100 0.00005 -0.00080
Ti9 -0.00132 -0.00066 -0.00013
Ti10 -0.00031 -0.00490 -0.00112
Ti11 -0.00087 -0.00139 -0.00024
Ti12 0.00022 0.00011 -0.00094

H11 moved by -0.00201 0.00000 0.01486
H1 0.00094 0.00062 0.00109
H2 -0.00014 0.00047 0.00701
H3 0.00065 0.00428 -0.00799
H4 -0.00977 -0.00180 0.00109
H5 -0.00019 -0.00013 0.00073
H6 -0.00019 -0.00017 0.00450
H7 0.00035 -0.00424 -0.00387
H8 0.00024 -0.00467 -0.00313
H9 0.00000 -0.00204 0.00239
H10 -0.00062 -0.00011 0.00720
H11 0.01203 -0.00089 -0.10697
H12 -0.00323 0.00858 0.00053
H13 -0.00027 0.00003 0.00105
H14 -0.00011 0.00001 0.00225
H15 0.00410 0.00210 -0.00383
H16 -0.00385 0.00246 -0.00312
H17 -0.00244 0.00155 0.00298
H18 0.00030 -0.00021 0.00533
H19 -0.00325 -0.00227 -0.00786
H20 0.01325 -0.00755 -0.00035
H21 -0.00011 -0.00006 0.00063
H22 -0.00014 -0.00003 0.00433
H23 -0.00342 0.00216 -0.00376
H24 0.00436 0.00251 -0.00353
N1 0.00053 0.00031 0.00645
N2 0.00026 0.00357 0.00160
N3 -0.00119 0.00066 0.00174
N4 0.00023 -0.00027 0.00031
N5 -0.00107 -0.00060 0.00578
N6 -0.00247 -0.00149 0.00161
N7 0.00042 -0.00129 0.00158
N8 0.00040 0.00057 -0.00045
N9 0.00035 0.00124 0.00617
N10 0.00260 -0.00169 0.00100
N11 0.00048 -0.00034 0.00218
N12 -0.00001 -0.00039 0.00037
Mg1 -0.00042 -0.00515 0.01935
Mg2 0.00021 0.00035 -0.00949
Mg3 -0.00019 0.00002 0.00552
Mg4 0.00016 -0.00022 -0.00401
Mg5 0.00184 0.00137 0.01812
Mg6 -0.00036 -0.00022 -0.00896
Mg7 0.00005 0.00002 0.00674
Mg8 -0.00036 0.00012 -0.00354
Mg9 -0.00248 0.00121 0.01838
Mg10 0.00054 -0.00046 -0.00797
Mg11 -0.00028 -0.00001 0.00553
Mg12 0.00061 0.00045 -0.00266
Ti1 -0.00035 0.00038 -0.00249
Ti2 -0.00065 -0.00005 0.00147
Ti3 0.00085 0.00049 -0.00009
Ti4 -0.00044 0.00054 0.00026
Ti5 0.00174 -0.00113 -0.00404
Ti6 -0.00674 0.00179 0.04587
Ti7 0.00136 0.00002 -0.00142
Ti8 -0.00097 0.00008 0.00012
Ti9 -0.00134 -0.00061 -0.00250
Ti10 -0.00013 -0.00079 0.00120
Ti11 -0.00182 0.00082 -0.00039
Ti12 0.00019 0.00013 -0.00003

H11 moved by 0.00201 0.00000 -0.01486
H1 -0.00119 -0.00029 0.00053
H2 -0.00020 -0.00045 0.00149
H3 0.00006 0.00420 0.00026
H4 0.01013 0.01104 -0.00745
H5 -0.00020 -0.00010 0.00076
H6 -0.00014 -0.00015 0.00434
H7 0.00035 -0.00424 -0.00388
H8 0.00024 -0.00466 -0.00325
H9 -0.00054 0.00185 -0.00014
H10 0.00028 0.00043 0.00163
H11 -0.00341 -0.00331 0.10381
H12 -0.00444 -0.01340 -0.00691
H13 -0.00025 0.00001 0.00108
H14 -0.00010 -0.00002 0.00205
H15 0.00410 0.00210 -0.00384
H16 -0.00384 0.00246 -0.00325
H17 0.00208 -0.00136 -0.00158
H18 -0.00052 0.00022 -0.00105
H19 -0.00357 -0.00205 0.00035
H20 -0.00451 0.00252 -0.00689
H21 -0.00014 -0.00007 0.00066
H22 -0.00020 0.00001 0.00419
H23 -0.00341 0.00216 -0.00377
H24 0.00435 0.00251 -0.00366
N1 0.00056 0.00030 -0.00309
N2 -0.00029 -0.00289 -0.00175
N3 -0.00098 0.00057 0.00077
N4 0.00019 -0.00027 -0.00055
N5 -0.00110 -0.00063 -0.00331
N6 0.00294 0.00206 -0.00188
N7 0.00029 -0.00123 0.00170
N8 0.00044 0.00054 -0.00104
N9 0.00036 0.00127 -0.00292
N10 -0.00182 0.00061 -0.00252
N11 0.00062 -0.00027 0.00122
N12 -0.00002 -0.00036 -0.00050
Mg1 -0.00013 0.00493 -0.00799
Mg2 0.00013 0.00018 0.00178
Mg3 -0.00018 0.00002 0.00584
Mg4 0.00018 -0.00031 -0.00373
Mg5 -0.00216 -0.00137 -0.00681
Mg6 -0.00028 -0.00002 0.00218
Mg7 0.00005 0.00002 0.00713
Mg8 -0.00027 0.00013 -0.00326
Mg9 0.00198 -0.00090 -0.00412
Mg10 0.00057 -0.00050 0.00296
Mg11 -0.00028 -0.00001 0.00585
Mg12 0.00050 0.00051 -0.00237
Ti1 -0.00023 0.00037 0.00242
Ti2 -0.00020 -0.00111 -0.00277
Ti3 -0.00143 -0.00123 0.00002
Ti4 -0.00042 0.00062 -0.00167
Ti5 0.00154 -0.00102 0.00126
Ti6 0.00492 -0.00201 -0.05280
Ti7 0.00192 0.00212 -0.00137
Ti8 -0.00103 0.00002 -0.00182
Ti9 -0.00127 -0.00072 0.00241
Ti10 0.00057 0.00057 -0.00308
Ti11 -0.00081 0.00051 0.00030
Ti12 0.00026 0.00009 -0.00196

H12 moved by 0.01299 -0.00750 0.00000
H1 -0.00024 -0.00061 0.00079
H2 -0.00083 -0.00204 0.00183
H3 0.00662 0.00047 0.00713
H4 0.00393 0.00283 -0.00304
H5 -0.00019 -0.00012 0.00075
H6 -0.00016 -0.00016 0.00441
H7 0.00035 -0.00425 -0.00388
H8 0.00024 -0.00467 -0.00319
H9 0.00054 -0.00054 0.00097
H10 0.00289 -0.00173 0.00926
H11 0.00308 -0.00529 -0.00896
H12 -0.07264 0.03286 0.00036
H13 -0.00026 0.00002 0.00107
H14 -0.00011 0.00000 0.00214
H15 0.00410 0.00210 -0.00384
H16 -0.00385 0.00246 -0.00319
H17 0.00052 0.00045 0.00073
H18 0.00164 0.00204 -0.00107
H19 -0.00094 0.00049 -0.00931
H20 0.00623 -0.00478 -0.00364
H21 -0.00013 -0.00007 0.00064
H22 -0.00017 -0.00001 0.00425
H23 -0.00341 0.00216 -0.00376
H24 0.00435 0.00251 -0.00360
N1 -0.00002 -0.00005 0.00128
N2 0.00001 0.00035 -0.00011
N3 -0.00112 0.00064 0.00128
N4 0.00024 -0.00029 -0.00014
N5 -0.00101 0.00004 0.00080
N6 0.00026 0.00020 0.00007
N7 0.00037 -0.00124 0.00159
N8 0.00042 0.00062 -0.00076
N9 0.00096 0.00088 0.00204
N10 0.00046 -0.00061 -0.00071
N11 0.00054 -0.00032 0.00166
N12 -0.00008 -0.00040 -0.00009
Mg1 0.00717 -0.01253 0.01288
Mg2 -0.00157 -0.00141 -0.00364
Mg3 -0.00019 0.00002 0.00570
Mg4 0.00017 -0.00026 -0.00386
Mg5 0.02080 -0.01423 -0.00870
Mg6 0.00186 -0.00124 -0.00310
Mg7 0.00005 0.00002 0.00695
Mg8 -0.00032 0.00012 -0.00338
Mg9 0.01830 0.00409 0.01119
Mg10 0.00076 0.00187 -0.00246
Mg11 -0.00028 -0.00001 0.00571
Mg12 0.00056 0.00047 -0.00250
Ti1 -0.00005 0.00022 0.00010
Ti2 0.00094 -0.00090 -0.00380
Ti3 -0.00017 -0.00047 -0.00005
Ti4 -0.00042 0.00058 -0.00072
Ti5 0.00168 -0.00083 -0.00134
Ti6 -0.00080 -0.00074 0.00035
Ti7 0.00139 0.00123 -0.00140
Ti8 -0.00099 0.00004 -0.00087
Ti9 -0.00150 -0.00079 -0.00001
Ti10 0.00102 0.00006 0.00029
Ti11 -0.00121 0.00063 -0.00007
Ti12 0.00023 0.00010 -0.00101

H12 moved by -0.01299 0.00750 0.00000
H1 -0.00016 0.00085 0.00071
H2 0.00052 0.00204 0.00668
H3 -0.00595 0.00802 -0.01502
H4 -0.00340 0.00656 -0.00335
H5 -0.00020 -0.00012 0.00075
H6 -0.00017 -0.00016 0.00443
H7 0.00035 -0.00424 -0.00388
H8 0.00024 -0.00467 -0.00319
H9 -0.00107 0.00050 0.00117
H10 -0.00322 0.00204 -0.00038
H11 0.00510 0.00117 0.00134
H12 0.06331 -0.03653 -0.00494
H13 -0.00026 0.00002 0.00107
H14 -0.00010 -0.00001 0.00216
H15 0.00410 0.00210 -0.00384
H16 -0.00385 0.00246 -0.00318
H17 -0.00077 -0.00032 0.00056
H18 -0.00182 -0.00204 0.00537
H19 -0.00595 -0.00481 0.00181
H20 0.00246 -0.00030 -0.00355
H21 -0.00012 -0.00007 0.00064
H22 -0.00017 0.00000 0.00426
H23 -0.00342 0.00216 -0.00377
H24 0.00435 0.00251 -0.00359
N1 0.00111 0.00066 0.00211
N2 -0.00003 0.00041 -0.00004
N3 -0.00105 0.00059 0.00122
N4 0.00017 -0.00025 -0.00012
N5 -0.00115 -0.00126 0.00170
N6 0.00015 0.00035 -0.00033
N7 0.00034 -0.00127 0.00167
N8 0.00042 0.00049 -0.00074
N9 -0.00025 0.00163 0.00123
N10 0.00037 -0.00051 -0.00080
N11 0.00055 -0.00029 0.00171
N12 0.00005 -0.00035 -0.00006
Mg1 -0.00754 0.01302 -0.00173
Mg2 0.00191 0.00194 -0.00410
Mg3 -0.00018 0.00002 0.00567
Mg4 0.00017 -0.00027 -0.00387
Mg5 -0.01927 0.01296 0.01868
Mg6 -0.00249 0.00099 -0.00369
Mg7 0.00005 0.00002 0.00692
Mg8 -0.00031 0.00012 -0.00341
Mg9 -0.01858 -0.00469 0.00257
Mg10 0.00034 -0.00282 -0.00258
Mg11 -0.00028 -0.00001 0.00568
Mg12 0.00055 0.00048 -0.00252
Ti1 -0.00053 0.00052 -0.00019
Ti2 -0.00180 -0.00026 0.00244
Ti3 -0.00040 -0.00027 -0.00002
Ti4 -0.00044 0.00058 -0.00066
Ti5 0.00160 -0.00132 -0.00145
Ti6 -0.00121 0.00066 -0.00204
Ti7 0.00188 0.00091 -0.00138
Ti8 -0.00101 0.00006 -0.00080
Ti9 -0.00112 -0.00054 -0.00009
Ti10 -0.00059 -0.00027 -0.00226
Ti11 -0.00141 0.00069 -0.00002
Ti12 0.00022 0.00011 -0.00095

H12 moved by 0.01299 0.00750 0.00000
H1 0.00042 -0.00025 0.00088
H2 -0.00095 0.00155 0.00664
H3 0.00337 0.00121 0.00206
H4 0.00293 0.00554 -0.00309
H5 -0.00020 -0.00012 0.00075
H6 -0.00017 -0.00016 0.00441
H7 0.00035 -0.00425 -0.00388
H8 0.00024 -0.00467 -0.00320
H9 0.00049 0.00042 0.00086
H10 0.00077 -0.00129 0.00681
H11 0.00298 0.00203 0.00210
H12 -0.07429 -0.04313 0.00270
H13 -0.00026 0.00002 0.00107
H14 -0.00011 -0.00001 0.00214
H15 0.00410 0.00210 -0.00384
H16 -0.00385 0.00246 -0.00319
H17 -0.00013 0.00078 0.00078
H18 0.00424 0.00251 -0.00426
H19 0.00266 0.00135 -0.01497
H20 0.00645 -0.00061 -0.00349
H21 -0.00013 -0.00007 0.00064
H22 -0.00017 -0.00001 0.00424
H23 -0.00341 0.00216 -0.00377
H24 0.00435 0.00251 -0.00360
N1 -0.00003 0.00066 0.00168
N2 -0.00004 0.00043 0.00009
N3 -0.00109 0.00064 0.00124
N4 0.00025 -0.00025 -0.00016
N5 -0.00042 -0.00023 0.00035
N6 0.00024 0.00022 0.00003
N7 0.00038 -0.00128 0.00163
N8 0.00036 0.00059 -0.00077
N9 0.00037 0.00057 0.00163
N10 0.00044 -0.00054 -0.00067
N11 0.00052 -0.00032 0.00164
N12 -0.00002 -0.00044 -0.00010
Mg1 0.00522 0.01152 -0.00075
Mg2 0.00057 -0.00240 -0.00357
Mg3 -0.00019 0.00002 0.00571
Mg4 0.00017 -0.00026 -0.00384
Mg5 0.01253 -0.00101 -0.00076
Mg6 0.00197 0.00120 -0.00281
Mg7 0.00005 0.00002 0.00696
Mg8 -0.00032 0.00012 -0.00338
Mg9 0.03003 0.01729 0.01513
Mg10 -0.00155 0.00120 -0.00223
Mg11 -0.00028 -0.00001 0.00572
Mg12 0.00055 0.00048 -0.00250
Ti1 -0.00026 0.00012 0.00014
Ti2 0.00044 -0.00037 -0.00261
Ti3 -0.00015 -0.00038 -0.00008
Ti4 -0.00041 0.00059 -0.00075
Ti5 0.00190 -0.00091 -0.00128
Ti6 -0.00038 0.00060 -0.00275
Ti7 0.00141 0.00094 -0.00141
Ti8 -0.00100 0.00004 -0.00090
Ti9 -0.00151 -0.00050 0.00014
Ti10 0.00158 0.00068 0.00159
Ti11 -0.00125 0.00079 -0.00009
Ti12 0.00023 0.00011 -0.00105

H12 moved by -0.01299 -0.00750 0.00000
H1 -0.00081 0.00048 0.00062
H2 0.00059 -0.00156 0.00185
H3 -0.00260 0.00728 -0.00978
H4 -0.00240 0.00376 -0.00330
H5 -0.00019 -0.00011 0.00075
H6 -0.00017 -0.00016 0.00443
H7 0.00035 -0.00424 -0.00387
H8 0.00024 -0.00467 -0.00318
H9 -0.00102 -0.00046 0.00127
H10 -0.00114 0.00160 0.00202
H11 0.00525 -0.00617 -0.00974
H12 0.06956 0.03993 -0.00783
H13 -0.00026 0.00002 0.00107
H14 -0.00010 0.00000 0.00216
H15 0.00410 0.00210 -0.00383
H16 -0.00385 0.00246 -0.00317
H17 -0.00011 -0.00065 0.00052
H18 -0.00448 -0.00252 0.00862
H19 -0.00946 -0.00565 0.00729
H20 0.00224 -0.00434 -0.00370
H21 -0.00012 -0.00007 0.00064
H22 -0.00017 -0.00001 0.00426
H23 -0.00342 0.00216 -0.00375
H24 0.00435 0.00251 -0.00358
N1 0.00113 -0.00005 0.00170
N2 0.00000 0.00032 -0.00023
N3 -0.00107 0.00058 0.00125
N4 0.00016 -0.00030 -0.00009
N5 -0.00176 -0.00100 0.00215
N6 0.00017 0.00031 -0.00029
N7 0.00033 -0.00123 0.00163
N8 0.00047 0.00053 -0.00072
N9 0.00033 0.00194 0.00164
N10 0.00039 -0.00057 -0.00083
N11 0.00057 -0.00029 0.00173
N12 -0.00001 -0.00031 -0.00003
Mg1 -0.00598 -0.01120 0.01201
Mg2 -0.00023 0.00293 -0.00417
Mg3 -0.00018 0.00002 0.00567
Mg4 0.00017 -0.00026 -0.00388
Mg5 -0.01275 0.00064 0.01199
Mg6 -0.00261 -0.00145 -0.00399
Mg7 0.00005 0.00002 0.00692
Mg8 -0.00032 0.00012 -0.00341
Mg9 -0.03296 -0.01909 -0.00214
Mg10 0.00267 -0.00216 -0.00281
Mg11 -0.00028 -0.00001 0.00568
Mg12 0.00055 0.00048 -0.00253
Ti1 -0.00032 0.00063 -0.00023
Ti2 -0.00128 -0.00078 0.00121
Ti3 -0.00042 -0.00037 0.00001
Ti4 -0.00045 0.00057 -0.00064
Ti5 0.00137 -0.00123 -0.00152
Ti6 -0.00160 -0.00069 0.00106
Ti7 0.00186 0.00120 -0.00137
Ti8 -0.00099 0.00005 -0.00078
Ti9 -0.00111 -0.00083 -0.00024
Ti10 -0.00112 -0.00089 -0.00353
Ti11 -0.00138 0.00055 0.00000
Ti12 0.00022 0.00010 -0.00093

H12 moved by -0.00201 0.00000 0.01486
H1 -0.00021 0.00031 0.00126
H2 -0.00017 0.00418 0.00857
H3 0.00374 0.00250 -0.00145
H4 -0.00014 0.00464 -0.00425
H5 -0.00020 -0.00013 0.00074
H6 -0.00017 -0.00016 0.00454
H7 0.00036 -0.00423 -0.00381
H8 0.00024 -0.00468 -0.00307
H9 -0.00023 0.00008 0.00061
H10 0.00305 -0.00174 0.00817
H11 0.00435 0.00251 -0.00017
H12 0.01111 0.00062 -0.05709
H13 -0.00027 0.00003 0.00106
H14 -0.00011 0.00000 0.00230
H15 0.00409 0.00210 -0.00377
H16 -0.00386 0.00246 -0.00307
H17 -0.00006 -0.00005 0.00116
H18 -0.00515 -0.00299 0.00782
H19 -0.00843 -0.00515 0.00137
H20 0.00400 -0.00233 -0.00463
H21 -0.00011 -0.00007 0.00064
H22 -0.00017 -0.00001 0.00437
H23 -0.00341 0.00215 -0.00370
H24 0.00436 0.00251 -0.00347
N1 0.00066 0.00059 0.00642
N2 -0.00001 0.00056 -0.00005
N3 -0.00107 0.00060 0.00166
N4 0.00022 -0.00026 0.00030
N5 -0.00144 -0.00086 0.00604
N6 0.00037 0.00019 -0.00013
N7 0.00035 -0.00124 0.00205
N8 0.00040 0.00056 -0.00041
N9 0.00056 0.00120 0.00631
N10 0.00027 -0.00063 -0.00090
N11 0.00055 -0.00030 0.00211
N12 -0.00001 -0.00039 0.00040
Mg1 -0.00107 -0.01101 0.01869
Mg2 0.00026 0.00092 -0.00791
Mg3 -0.00019 0.00002 0.00541
Mg4 0.00017 -0.00028 -0.00408
Mg5 -0.01211 0.00676 0.02025
Mg6 -0.00087 -0.00026 -0.01078
Mg7 0.00005 0.00002 0.00661
Mg8 -0.00033 0.00013 -0.00362
Mg9 0.00223 0.00172 0.01475
Mg10 0.00097 -0.00096 -0.00653
Mg11 -0.00028 -0.00001 0.00542
Mg12 0.00057 0.00049 -0.00274
Ti1 -0.00040 0.00050 -0.00257
Ti2 0.00053 -0.00116 -0.00052
Ti3 -0.00031 -0.00036 -0.00006
Ti4 -0.00045 0.00052 0.00026
Ti5 0.00174 -0.00108 -0.00411
Ti6 -0.00101 0.00123 -0.00099
Ti7 0.00167 0.00107 -0.00139
Ti8 -0.00095 0.00008 0.00012
Ti9 -0.00132 -0.00080 -0.00257
Ti10 -0.00123 -0.00092 -0.00143
Ti11 -0.00132 0.00065 -0.00007
Ti12 0.00019 0.00014 -0.00003

H12 moved by 0.00201 0.00000 -0.01486
H1 -0.00018 -0.00008 0.00024
H2 -0.00017 -0.00410 -0.00003
H3 -0.00304 0.00599 -0.00626
H4 0.00062 0.00470 -0.00211
H5 -0.00019 -0.00010 0.00075
H6 -0.00017 -0.00016 0.00430
H7 0.00035 -0.00425 -0.00394
H8 0.00024 -0.00466 -0.00330
H9 -0.00030 -0.00012 0.00148
H10 -0.00333 0.00203 0.00069
H11 0.00384 -0.00674 -0.00749
H12 -0.01964 -0.00567 0.05064
H13 -0.00026 0.00001 0.00108
H14 -0.00011 0.00000 0.00199
H15 0.00411 0.00210 -0.00390
H16 -0.00384 0.00246 -0.00330
H17 -0.00019 0.00019 0.00014
H18 0.00484 0.00294 -0.00347
H19 0.00167 0.00087 -0.00893
H20 0.00469 -0.00269 -0.00253
H21 -0.00013 -0.00007 0.00065
H22 -0.00017 -0.00001 0.00414
H23 -0.00342 0.00216 -0.00382
H24 0.00434 0.00250 -0.00370
N1 0.00043 0.00002 -0.00305
N2 -0.00002 0.00018 -0.00009
N3 -0.00110 0.00063 0.00083
N4 0.00020 -0.00028 -0.00056
N5 -0.00074 -0.00038 -0.00354
N6 0.00004 0.00036 -0.00013
N7 0.00036 -0.00127 0.00121
N8 0.00043 0.00056 -0.00109
N9 0.00016 0.00131 -0.00303
N10 0.00056 -0.00048 -0.00060
N11 0.00054 -0.00031 0.00126
N12 -0.00002 -0.00036 -0.00055
Mg1 0.00048 0.01146 -0.00728
Mg2 0.00008 -0.00038 0.00019
Mg3 -0.00019 0.00002 0.00596
Mg4 0.00017 -0.00025 -0.00365
Mg5 0.01238 -0.00723 -0.00898
Mg6 0.00022 0.00001 0.00398
Mg7 0.00005 0.00002 0.00727
Mg8 -0.00031 0.00012 -0.00318
Mg9 -0.00190 -0.00163 -0.00073
Mg10 0.00015 -0.00001 0.00151
Mg11 -0.00028 -0.00001 0.00597
Mg12 0.00054 0.00047 -0.00229
Ti1 -0.00018 0.00025 0.00249
Ti2 -0.00140 0.00002 -0.00091
Ti3 -0.00026 -0.00038 -0.00001
Ti4 -0.00041 0.00064 -0.00164
Ti5 0.00153 -0.00107 0.00132
Ti6 -0.00098 -0.00135 -0.00072
Ti7 0.00160 0.00107 -0.00140
Ti8 -0.00105 0.00002 -0.00178
Ti9 -0.00130 -0.00054 0.00247
Ti10 0.00170 0.00072 -0.00057
Ti11 -0.00130 0.00068 -0.00002
Ti12 0.00026 0.00008 -0.00193

H14 moved by 0.01299 -0.00750 0.00000
H1 -0.00016 0.00016 0.00074
H2 -0.00017 0.00001 0.00426
H3 0.00033 0.00426 -0.00386
H4 0.00025 0.00467 -0.00319
H5 -0.00012 -0.00013 0.00070
H6 0.00378 -0.00274 0.00442
H7 0.00009 -0.00455 -0.00361
H8 -0.00064 -0.00720 -0.00055
H9 -0.00031 0.00002 0.00107
H10 -0.00017 0.00016 0.00442
H11 0.00413 -0.00209 -0.00385
H12 -0.00385 -0.00246 -0.00319
H13 -0.00024 0.00001 0.00115
H14 -0.04106 0.02356 0.00165
H15 0.00424 0.00249 -0.00357
H16 0.00052 -0.00006 -0.00849
H17 -0.00015 0.00002 0.00064
H18 -0.00011 0.00000 0.00215
H19 -0.00341 -0.00219 -0.00378
H20 0.00435 -0.00251 -0.00360
H21 -0.00008 -0.00012 0.00060
H22 0.00404 -0.00214 0.00426
H23 -0.00287 0.00185 -0.00430
H24 0.00610 0.00455 -0.00095
N1 0.00054 0.00031 0.00169
N2 -0.00013 0.00032 0.00003
N3 0.00349 -0.00199 -0.00892
N4 0.00017 -0.00030 -0.00014
N5 -0.00109 -0.00061 0.00125
N6 0.00032 0.00022 -0.00036
N7 -0.00106 -0.00389 0.00674
N8 0.00045 0.00054 -0.00076
N9 0.00035 0.00126 0.00164
N10 0.00043 -0.00044 -0.00065
N11 0.00213 0.00225 0.00681
N12 -0.00001 -0.00033 -0.00008
Mg1 -0.00027 0.00002 0.00569
Mg2 0.00017 0.00026 -0.00387
Mg3 -0.00206 -0.00170 0.00568
Mg4 0.00581 -0.00337 -0.00520
Mg5 -0.00020 -0.00002 0.00568
Mg6 -0.00032 -0.00012 -0.00340
Mg7 0.00540 -0.00306 0.00693
Mg8 0.00578 -0.00340 -0.00020
Mg9 0.00005 -0.00003 0.00694
Mg10 0.00055 -0.00048 -0.00252
Mg11 0.00028 0.00247 0.00569
Mg12 0.00614 -0.00281 -0.00390
Ti1 -0.00027 0.00037 -0.00004
Ti2 -0.00036 -0.00063 -0.00056
Ti3 -0.00003 0.00290 -0.00010
Ti4 -0.00058 0.00040 -0.00077
Ti5 0.00163 -0.00107 -0.00139
Ti6 -0.00093 -0.00010 -0.00089
Ti7 0.00454 -0.00064 -0.00138
Ti8 -0.00092 0.00027 -0.00092
Ti9 -0.00130 -0.00068 -0.00005
Ti10 0.00031 -0.00018 -0.00104
Ti11 -0.00403 -0.00123 0.00000
Ti12 0.00054 -0.00007 -0.00078

H14 moved by -0.01299 0.00750 0.00000
H1 -0.00023 0.00008 0.00075
H2 -0.00017 0.00001 0.00426
H3 0.00037 0.00423 -0.00390
H4 0.00024 0.00467 -0.00319
H5 -0.00027 -0.00011 0.00079
H6 -0.00407 0.00248 0.00442
H7 0.00062 -0.00394 -0.00415
H8 0.00116 -0.00217 -0.00582
H9 -0.00021 -0.00006 0.00107
H10 -0.00017 0.00016 0.00442
H11 0.00407 -0.00211 -0.00383
H12 -0.00384 -0.00246 -0.00318
H13 -0.00028 0.00003 0.00098
H14 0.03993 -0.02304 0.00160
H15 0.00397 0.00171 -0.00411
H16 -0.00820 0.00497 0.00206
H17 -0.00010 0.00010 0.00064
H18 -0.00011 0.00000 0.00215
H19 -0.00342 -0.00213 -0.00376
H20 0.00435 -0.00251 -0.00359
H21 -0.00017 0.00000 0.00068
H22 -0.00442 0.00206 0.00426
H23 -0.00395 0.00247 -0.00323
H24 0.00265 0.00046 -0.00623
N1 0.00055 0.00030 0.00169
N2 0.00010 0.00044 -0.00019
N3 -0.00566 0.00322 0.01153
N4 0.00025 -0.00024 -0.00014
N5 -0.00108 -0.00062 0.00124
N6 0.00009 0.00032 0.00010
N7 0.00174 0.00142 -0.00348
N8 0.00039 0.00057 -0.00076
N9 0.00036 0.00125 0.00163
N10 0.00039 -0.00068 -0.00086
N11 -0.00108 -0.00286 -0.00344
N12 -0.00002 -0.00042 -0.00008
Mg1 -0.00029 0.00001 0.00569
Mg2 0.00017 0.00027 -0.00386
Mg3 0.00168 0.00174 0.00568
Mg4 -0.00540 0.00309 -0.00240
Mg5 -0.00017 -0.00003 0.00569
Mg6 -0.00032 -0.00012 -0.00340
Mg7 -0.00529 0.00310 0.00694
Mg8 -0.00543 0.00308 -0.00586
Mg9 0.00005 -0.00001 0.00693
Mg10 0.00056 -0.00048 -0.00251
Mg11 -0.00083 -0.00249 0.00569
Mg12 -0.00521 0.00358 -0.00101
Ti1 -0.00031 0.00037 -0.00004
Ti2 -0.00050 -0.00053 -0.00080
Ti3 -0.00055 -0.00365 0.00002
Ti4 -0.00028 0.00076 -0.00059
Ti5 0.00165 -0.00108 -0.00139
Ti6 -0.00107 0.00001 -0.00077
Ti7 -0.00127 0.00279 -0.00141
Ti8 -0.00108 -0.00017 -0.00074
Ti9 -0.00132 -0.00064 -0.00005
Ti10 0.00014 -0.00003 -0.00090
Ti11 0.00142 0.00256 -0.00010
Ti12 -0.00008 0.00029 -0.00116

H14 moved by 0.01299 0.00750 0.00000
H1 -0.00021 0.00016 0.00074
H2 -0.00017 0.00001 0.00426
H3 0.00036 0.00428 -0.00387
H4 0.00024 0.00467 -0.00319
H5 -0.00012 -0.00011 0.00079
H6 0.00407 0.00191 0.00442
H7 0.00009 -0.00393 -0.00415
H8 -0.00067 -0.00217 -0.00582
H9 -0.00031 -0.00004 0.00107
H10 -0.00017 0.00016 0.00442
H11 0.00414 -0.00211 -0.00383
H12 -0.00385 -0.00246 -0.00319
H13 -0.00022 0.00008 0.00111
H14 -0.04021 -0.02316 0.00170
H15 0.00464 0.00241 -0.00330
H16 -0.00214 0.00042 -0.00582
H17 -0.00010 0.00003 0.00064
H18 -0.00011 0.00000 0.00215
H19 -0.00343 -0.00217 -0.00379
H20 0.00435 -0.00251 -0.00359
H21 -0.00011 -0.00006 0.00056
H22 0.00375 0.00263 0.00426
H23 -0.00328 0.00177 -0.00404
H24 0.00870 0.00502 0.00166
N1 0.00054 0.00030 0.00169
N2 -0.00011 0.00045 -0.00021
N3 0.00052 -0.00187 -0.00387
N4 0.00021 -0.00032 -0.00015
N5 -0.00109 -0.00062 0.00125
N6 0.00022 0.00015 -0.00026
N7 -0.00100 0.00138 -0.00348
N8 0.00045 0.00057 -0.00077
N9 0.00035 0.00125 0.00164
N10 0.00055 -0.00048 -0.00055
N11 0.00518 0.00237 0.01201
N12 -0.00005 -0.00035 -0.00009
Mg1 -0.00027 0.00001 0.00568
Mg2 0.00017 0.00026 -0.00387
Mg3 0.00036 -0.00245 0.00567
Mg4 0.00573 0.00309 -0.00239
Mg5 -0.00019 -0.00001 0.00567
Mg6 -0.00032 -0.00012 -0.00340
Mg7 0.00540 0.00311 0.00692
Mg8 0.00537 0.00326 -0.00192
Mg9 0.00004 -0.00003 0.00694
Mg10 0.00055 -0.00048 -0.00252
Mg11 -0.00215 0.00170 0.00568
Mg12 0.00581 0.00351 -0.00505
Ti1 -0.00027 0.00037 -0.00004
Ti2 -0.00037 -0.00054 -0.00061
Ti3 -0.00304 0.00150 -0.00005
Ti4 -0.00058 0.00076 -0.00058
Ti5 0.00165 -0.00105 -0.00139
Ti6 -0.00093 -0.00001 -0.00075
Ti7 0.00451 0.00273 -0.00136
Ti8 -0.00069 0.00023 -0.00100
Ti9 -0.00132 -0.00067 -0.00005
Ti10 0.00029 -0.00007 -0.00110
Ti11 -0.00106 -0.00265 -0.00006
Ti12 0.00031 -0.00011 -0.00087

H14 moved by -0.01299 -0.00750 0.00000
H1 -0.00018 0.00008 0.00075
H2 -0.00017 0.00001 0.00426
H3 0.00034 0.00421 -0.00389
H4 0.00024 0.00467 -0.00319
H5 -0.00027 -0.00013 0.00070
H6 -0.00437 -0.00231 0.00442
H7 0.00062 -0.00456 -0.00361
H8 0.00113 -0.00721 -0.00055
H9 -0.00022 0.00001 0.00107
H10 -0.00017 0.00016 0.00442
H11 0.00406 -0.00209 -0.00385
H12 -0.00384 -0.00246 -0.00318
H13 -0.00031 -0.00004 0.00102
H14 0.04092 0.02368 0.00154
H15 0.00356 0.00179 -0.00438
H16 -0.00560 0.00450 -0.00054
H17 -0.00015 0.00009 0.00065
H18 -0.00011 0.00000 0.00215
H19 -0.00340 -0.00215 -0.00375
H20 0.00435 -0.00251 -0.00359
H21 -0.00014 -0.00007 0.00072
H22 -0.00413 -0.00258 0.00425
H23 -0.00355 0.00255 -0.00350
H24 -0.00002 -0.00002 -0.00890
N1 0.00055 0.00031 0.00169
N2 0.00008 0.00031 0.00004
N3 -0.00264 0.00310 0.00636
N4 0.00020 -0.00022 -0.00014
N5 -0.00108 -0.00061 0.00125
N6 0.00020 0.00039 -0.00002
N7 0.00173 -0.00385 0.00675
N8 0.00039 0.00054 -0.00076
N9 0.00036 0.00126 0.00163
N10 0.00029 -0.00063 -0.00097
N11 -0.00408 -0.00298 -0.00851
N12 0.00002 -0.00040 -0.00008
Mg1 -0.00029 0.00002 0.00569
Mg2 0.00017 0.00026 -0.00387
Mg3 -0.00074 0.00251 0.00569
Mg4 -0.00546 -0.00337 -0.00522
Mg5 -0.00018 -0.00003 0.00568
Mg6 -0.00032 -0.00012 -0.00340
Mg7 -0.00530 -0.00307 0.00694
Mg8 -0.00582 -0.00320 -0.00475
Mg9 0.00006 -0.00002 0.00692
Mg10 0.00056 -0.00048 -0.00252
Mg11 0.00160 -0.00174 0.00570
Mg12 -0.00570 -0.00313 0.00076
Ti1 -0.00031 0.00038 -0.00004
Ti2 -0.00049 -0.00062 -0.00075
Ti3 0.00244 -0.00223 -0.00003
Ti4 -0.00028 0.00040 -0.00077
Ti5 0.00163 -0.00109 -0.00139
Ti6 -0.00106 -0.00008 -0.00089
Ti7 -0.00123 -0.00058 -0.00143
Ti8 -0.00131 -0.00013 -0.00063
Ti9 -0.00130 -0.00066 -0.00005
Ti10 0.00016 -0.00015 -0.00083
Ti11 -0.00155 0.00396 -0.00004
Ti12 0.00014 0.00033 -0.00106

H14 moved by -0.00201 0.00000 0.01486
H1 -0.00019 0.00012 0.00075
H2 -0.00017 0.00001 0.00441
H3 0.00037 0.00422 -0.00378
H4 0.00024 0.00468 -0.00304
H5 -0.00020 -0.00014 0.00079
H6 -0.00080 -0.00013 0.00292
H7 0.00039 -0.00444 -0.00066
H8 0.00038 -0.01100 0.00169
H9 -0.00027 -0.00003 0.00104
H10 -0.00017 0.00016 0.00458
H11 0.00409 -0.00208 -0.00374
H12 -0.00386 -0.00246 -0.00303
H13 -0.00029 0.00003 0.00110
H14 0.00638 0.00005 -0.05949
H15 0.00422 0.00215 -0.00068
H16 -0.00980 0.00597 0.00230
H17 -0.00011 0.00007 0.00064
H18 -0.00011 0.00000 0.00235
H19 -0.00342 -0.00216 -0.00367
H20 0.00436 -0.00251 -0.00344
H21 -0.00011 -0.00005 0.00069
H22 -0.00081 -0.00004 0.00275
H23 -0.00364 0.00231 -0.00048
H24 0.00938 0.00533 0.00069
N1 0.00056 0.00030 0.00225
N2 0.00001 0.00012 0.00069
N3 -0.00619 0.00367 0.01085
N4 0.00020 -0.00027 -0.00004
N5 -0.00107 -0.00059 0.00181
N6 -0.00002 0.00042 0.00066
N7 0.00056 -0.00658 0.01003
N8 0.00042 0.00055 -0.00094
N9 0.00034 0.00123 0.00220
N10 0.00061 -0.00045 -0.00017
N11 0.00465 0.00193 0.00890
N12 -0.00001 -0.00037 0.00002
Mg1 -0.00028 0.00002 0.00533
Mg2 0.00017 0.00027 -0.00416
Mg3 -0.00008 0.00034 0.00176
Mg4 -0.00070 0.00081 0.00587
Mg5 -0.00018 -0.00003 0.00532
Mg6 -0.00033 -0.00013 -0.00369
Mg7 -0.00078 0.00002 0.00584
Mg8 -0.00032 -0.00038 0.00597
Mg9 0.00005 -0.00002 0.00650
Mg10 0.00056 -0.00048 -0.00282
Mg11 -0.00018 -0.00033 0.00177
Mg12 -0.00141 -0.00016 0.00766
Ti1 -0.00029 0.00036 -0.00007
Ti2 -0.00057 -0.00043 0.00046
Ti3 -0.00007 -0.00084 -0.00364
Ti4 -0.00040 0.00048 -0.00111
Ti5 0.00162 -0.00106 -0.00146
Ti6 -0.00094 -0.00023 0.00033
Ti7 0.00126 0.00112 -0.00449
Ti8 -0.00094 0.00006 -0.00123
Ti9 -0.00129 -0.00065 -0.00008
Ti10 0.00027 -0.00008 0.00019
Ti11 -0.00116 0.00113 -0.00366
Ti12 0.00010 0.00019 -0.00143

H14 moved by 0.00201 0.00000 -0.01486
H1 -0.00019 0.00011 0.00074
H2 -0.00017 0.00001 0.00409
H3 0.00034 0.00427 -0.00397
H4 0.00024 0.00466 -0.00334
H5 -0.00018 -0.00009 0.00071
H6 0.00046 -0.00020 0.00592
H7 0.00031 -0.00404 -0.00710
H8 0.00010 0.00176 -0.00810
H9 -0.00026 -0.00001 0.00110
H10 -0.00017 0.00016 0.00426
H11 0.00411 -0.00212 -0.00394
H12 -0.00384 -0.00245 -0.00334
H13 -0.00024 0.00001 0.00104
H14 -0.00631 -0.00004 0.06441
H15 0.00397 0.00205 -0.00700
H16 0.00220 -0.00112 -0.00871
H17 -0.00014 0.00007 0.00064
H18 -0.00011 0.00000 0.00194
H19 -0.00341 -0.00216 -0.00385
H20 0.00434 -0.00250 -0.00374
H21 -0.00014 -0.00008 0.00059
H22 0.00046 0.00003 0.00575
H23 -0.00318 0.00200 -0.00706
H24 -0.00074 -0.00035 -0.00788
N1 0.00054 0.00031 0.00112
N2 -0.00004 0.00062 -0.00085
N3 0.00394 -0.00239 -0.00828
N4 0.00021 -0.00027 -0.00023
N5 -0.00110 -0.00064 0.00068
N6 0.00043 0.00013 -0.00093
N7 0.00016 0.00399 -0.00673
N8 0.00041 0.00057 -0.00057
N9 0.00037 0.00128 0.00107
N10 0.00022 -0.00066 -0.00135
N11 -0.00351 -0.00252 -0.00554
N12 -0.00002 -0.00038 -0.00017
Mg1 -0.00027 0.00001 0.00606
Mg2 0.00017 0.00026 -0.00357
Mg3 -0.00029 -0.00030 0.00961
Mg4 0.00105 -0.00097 -0.01346
Mg5 -0.00019 -0.00002 0.00605
Mg6 -0.00031 -0.00012 -0.00310
Mg7 0.00087 0.00002 0.00699
Mg8 -0.00012 0.00052 -0.01270
Mg9 0.00005 -0.00002 0.00738
Mg10 0.00055 -0.00047 -0.00221
Mg11 -0.00038 0.00031 0.00962
Mg12 0.00206 0.00084 -0.01246
Ti1 -0.00028 0.00039 -0.00001
Ti2 -0.00029 -0.00073 -0.00184
Ti3 -0.00051 0.00009 0.00357
Ti4 -0.00046 0.00068 -0.00027
Ti5 0.00165 -0.00108 -0.00132
Ti6 -0.00105 0.00014 -0.00200
Ti7 0.00200 0.00102 0.00179
Ti8 -0.00106 0.00003 -0.00043
Ti9 -0.00132 -0.00068 -0.00002
Ti10 0.00018 -0.00014 -0.00215
Ti11 -0.00146 0.00021 0.00357
Ti12 0.00035 0.00002 -0.00053

H17 moved by 0.01299 -0.00750 0.00000
H1 0.00089 0.00132 0.00049
H2 -0.00011 -0.00003 0.00425
H3 0.00261 0.00778 -0.00286
H4 0.00087 0.00504 -0.00308
H5 -0.00020 -0.00012 0.00075
H6 -0.00020 -0.00021 0.00443
H7 0.00035 -0.00424 -0.00386
H8 0.00024 -0.00467 -0.00318
H9 -0.00077 -0.00159 0.00081
H10 -0.00011 0.00013 0.00441
H11 0.00988 -0.00544 -0.00577
H12 -0.00385 -0.00319 -0.00307
H13 -0.00026 0.00002 0.00107
H14 -0.00009 0.00003 0.00216
H15 0.00410 0.00210 -0.00382
H16 -0.00385 0.00246 -0.00317
H17 -0.08266 0.04774 -0.00427
H18 -0.00009 0.00000 0.00217
H19 -0.00535 -0.00591 -0.00277
H20 0.00510 -0.00294 -0.00378
H21 -0.00012 -0.00006 0.00064
H22 -0.00024 0.00003 0.00427
H23 -0.00341 0.00216 -0.00375
H24 0.00435 0.00251 -0.00357
N1 0.00055 0.00030 0.00169
N2 0.00563 0.00289 -0.00201
N3 -0.00159 0.00066 0.00118
N4 0.00020 -0.00027 -0.00012
N5 -0.00108 -0.00062 0.00125
N6 0.00089 -0.00594 -0.00200
N7 -0.00051 -0.00080 0.00174
N8 0.00042 0.00056 -0.00075
N9 0.00036 0.00126 0.00164
N10 0.01076 -0.00652 0.00121
N11 0.00022 0.00008 0.00166
N12 -0.00002 -0.00037 -0.00007
Mg1 -0.00091 -0.00145 0.00647
Mg2 0.00017 0.00028 -0.00387
Mg3 -0.00019 0.00002 0.00566
Mg4 0.00023 -0.00028 -0.00392
Mg5 0.00077 0.00125 0.00647
Mg6 -0.00033 -0.00013 -0.00340
Mg7 0.00006 0.00002 0.00690
Mg8 -0.00028 0.00008 -0.00345
Mg9 -0.00060 0.00036 0.00776
Mg10 0.00058 -0.00049 -0.00249
Mg11 -0.00028 -0.00001 0.00567
Mg12 0.00058 0.00046 -0.00246
Ti1 -0.00029 0.00037 -0.00004
Ti2 0.01789 0.00582 -0.00195
Ti3 0.00013 -0.00538 0.00016
Ti4 -0.00043 0.00058 -0.00070
Ti5 0.00164 -0.00107 -0.00139
Ti6 0.03553 -0.02127 0.00602
Ti7 0.00610 0.00340 -0.00121
Ti8 -0.00099 0.00005 -0.00084
Ti9 -0.00131 -0.00067 -0.00005
Ti10 0.00378 -0.01885 -0.00220
Ti11 -0.00493 0.00268 -0.00004
Ti12 0.00023 0.00011 -0.00099

H17 moved by -0.01299 0.00750 0.00000
H1 -0.00128 -0.00111 0.00100
H2 -0.00023 0.00004 0.00426
H3 -0.00199 0.00073 -0.00490
H4 -0.00039 0.00430 -0.00331
H5 -0.00020 -0.00012 0.00075
H6 -0.00013 -0.00011 0.00441
H7 0.00035 -0.00424 -0.00389
H8 0.00025 -0.00467 -0.00320
H9 0.00027 0.00156 0.00133
H10 -0.00023 0.00020 0.00442
H11 -0.00176 0.00128 -0.00193
H12 -0.00385 -0.00173 -0.00330
H13 -0.00026 0.00002 0.00107
H14 -0.00013 -0.00004 0.00213
H15 0.00410 0.00210 -0.00385
H16 -0.00385 0.00246 -0.00319
H17 0.08598 -0.04968 0.00797
H18 -0.00012 0.00001 0.00212
H19 -0.00154 0.00165 -0.00477
H20 0.00360 -0.00207 -0.00341
H21 -0.00012 -0.00006 0.00064
H22 -0.00011 -0.00004 0.00424
H23 -0.00342 0.00216 -0.00378
H24 0.00435 0.00251 -0.00361
N1 0.00054 0.00031 0.00168
N2 -0.00552 -0.00218 0.00195
N3 -0.00060 0.00057 0.00130
N4 0.00021 -0.00027 -0.00014
N5 -0.00109 -0.00061 0.00123
N6 -0.00037 0.00638 0.00183
N7 0.00120 -0.00170 0.00156
N8 0.00042 0.00056 -0.00076
N9 0.00035 0.00125 0.00162
N10 -0.01005 0.00547 -0.00302
N11 0.00086 -0.00067 0.00170
N12 -0.00002 -0.00038 -0.00008
Mg1 0.00035 0.00148 0.00491
Mg2 0.00017 0.00025 -0.00384
Mg3 -0.00018 0.00003 0.00571
Mg4 0.00011 -0.00025 -0.00380
Mg5 -0.00115 -0.00129 0.00490
Mg6 -0.00031 -0.00011 -0.00338
Mg7 0.00005 0.00002 0.00697
Mg8 -0.00035 0.00017 -0.00334
Mg9 0.00069 -0.00040 0.00611
Mg10 0.00053 -0.00046 -0.00253
Mg11 -0.00027 -0.00001 0.00572
Mg12 0.00053 0.00050 -0.00256
Ti1 -0.00029 0.00037 -0.00003
Ti2 -0.01860 -0.00654 0.00029
Ti3 -0.00071 0.00463 -0.00023
Ti4 -0.00043 0.00058 -0.00069
Ti5 0.00164 -0.00108 -0.00139
Ti6 -0.04077 0.02305 -0.00939
Ti7 -0.00281 -0.00124 -0.00158
Ti8 -0.00100 0.00005 -0.00083
Ti9 -0.00131 -0.00066 -0.00005
Ti10 -0.00364 0.01830 -0.00002
Ti11 0.00233 -0.00137 -0.00006
Ti12 0.00022 0.00011 -0.00097

H17 moved by 0.01299 0.00750 0.00000
H1 -0.00071 0.00167 0.00061
H2 -0.00014 0.00003 0.00424
H3 0.00646 0.00733 -0.00197
H4 0.00021 0.00539 -0.00316
H5 -0.00020 -0.00012 0.00075
H6 -0.00013 -0.00021 0.00442
H7 0.00035 -0.00424 -0.00387
H8 0.00024 -0.00467 -0.00319
H9 0.00084 -0.00126 0.00096
H10 -0.00011 0.00016 0.00443
H11 0.00627 -0.00516 -0.00479
H12 -0.00321 -0.00286 -0.00311
H13 -0.00026 0.00002 0.00107
H14 -0.00013 0.00004 0.00216
H15 0.00410 0.00210 -0.00383
H16 -0.00385 0.00246 -0.00318
H17 -0.08171 -0.04202 -0.00129
H18 -0.00006 0.00006 0.00216
H19 -0.00567 0.00091 -0.00470
H20 0.00516 -0.00199 -0.00369
H21 -0.00012 -0.00006 0.00064
H22 -0.00024 -0.00006 0.00426
H23 -0.00341 0.00216 -0.00376
H24 0.00435 0.00251 -0.00358
N1 0.00055 0.00030 0.00169
N2 0.01002 0.00589 -0.00344
N3 -0.00174 0.00024 0.00108
N4 0.00021 -0.00027 -0.00013
N5 -0.00108 -0.00061 0.00124
N6 0.00050 0.00544 0.00121
N7 -0.00021 -0.00131 0.00165
N8 0.00042 0.00056 -0.00075
N9 0.00036 0.00126 0.00164
N10 0.00583 -0.00322 0.00032
N11 0.00031 -0.00068 0.00183
N12 -0.00002 -0.00038 -0.00007
Mg1 -0.00197 -0.00119 0.00715
Mg2 0.00016 0.00027 -0.00386
Mg3 -0.00018 0.00002 0.00567
Mg4 0.00021 -0.00025 -0.00395
Mg5 0.00057 -0.00082 0.00502
Mg6 -0.00031 -0.00014 -0.00340
Mg7 0.00005 0.00003 0.00692
Mg8 -0.00028 0.00011 -0.00335
Mg9 -0.00003 0.00058 0.00734
Mg10 0.00058 -0.00046 -0.00250
Mg11 -0.00028 -0.00001 0.00568
Mg12 0.00060 0.00052 -0.00249
Ti1 -0.00029 0.00037 -0.00004
Ti2 0.03438 0.01906 -0.00421
Ti3 0.00450 -0.00255 0.00001
Ti4 -0.00043 0.00058 -0.00070
Ti5 0.00164 -0.00107 -0.00139
Ti6 0.01944 -0.00802 0.00284
Ti7 0.00171 0.00627 -0.00124
Ti8 -0.00100 0.00005 -0.00084
Ti9 -0.00131 -0.00066 -0.00005
Ti10 0.00389 0.01947 0.00056
Ti11 -0.00502 -0.00168 -0.00004
Ti12 0.00022 0.00011 -0.00098

H17 moved by -0.01299 -0.00750 0.00000
H1 0.00030 -0.00141 0.00089
H2 -0.00020 -0.00001 0.00426
H3 -0.00570 0.00117 -0.00582
H4 0.00028 0.00395 -0.00323
H5 -0.00020 -0.00012 0.00074
H6 -0.00020 -0.00012 0.00442
H7 0.00035 -0.00425 -0.00388
H8 0.00024 -0.00467 -0.00319
H9 -0.00135 0.00121 0.00118
H10 -0.00023 0.00016 0.00441
H11 0.00201 0.00097 -0.00289
H12 -0.00448 -0.00206 -0.00327
H13 -0.00026 0.00002 0.00107
H14 -0.00009 -0.00005 0.00214
H15 0.00410 0.00210 -0.00384
H16 -0.00385 0.00246 -0.00319
H17 0.07815 0.04019 0.00477
H18 -0.00015 -0.00006 0.00213
H19 -0.00111 -0.00515 -0.00284
H20 0.00355 -0.00302 -0.00350
H21 -0.00012 -0.00006 0.00064
H22 -0.00010 0.00004 0.00425
H23 -0.00341 0.00216 -0.00378
H24 0.00435 0.00251 -0.00360
N1 0.00054 0.00031 0.00168
N2 -0.00992 -0.00507 0.00299
N3 -0.00042 0.00099 0.00143
N4 0.00021 -0.00027 -0.00014
N5 -0.00109 -0.00062 0.00124
N6 -0.00018 -0.00495 -0.00139
N7 0.00093 -0.00119 0.00161
N8 0.00042 0.00056 -0.00076
N9 0.00035 0.00125 0.00162
N10 -0.00510 0.00206 -0.00172
N11 0.00079 0.00008 0.00153
N12 -0.00002 -0.00038 -0.00008
Mg1 0.00143 0.00122 0.00425
Mg2 0.00018 0.00026 -0.00385
Mg3 -0.00019 0.00002 0.00569
Mg4 0.00014 -0.00028 -0.00377
Mg5 -0.00094 0.00079 0.00635
Mg6 -0.00032 -0.00011 -0.00338
Mg7 0.00005 0.00002 0.00695
Mg8 -0.00036 0.00013 -0.00344
Mg9 0.00013 -0.00063 0.00653
Mg10 0.00053 -0.00049 -0.00252
Mg11 -0.00027 -0.00001 0.00570
Mg12 0.00051 0.00043 -0.00254
Ti1 -0.00030 0.00037 -0.00003
Ti2 -0.03231 -0.01860 0.00135
Ti3 -0.00507 0.00181 -0.00010
Ti4 -0.00043 0.00058 -0.00069
Ti5 0.00164 -0.00108 -0.00138
Ti6 -0.02153 0.00843 -0.00480
Ti7 0.00158 -0.00412 -0.00156
Ti8 -0.00100 0.00005 -0.00083
Ti9 -0.00131 -0.00066 -0.00004
Ti10 -0.00311 -0.01996 -0.00275
Ti11 0.00236 0.00299 -0.00006
Ti12 0.00022 0.00011 -0.00098

H17 moved by -0.00201 0.00000 0.01486
H1 -0.00025 -0.00035 0.00041
H2 -0.00010 0.00006 0.00428
H3 0.00695 0.00737 -0.00294
H4 0.00022 0.00446 -0.00268
H5 -0.00019 -0.00012 0.00074
H6 -0.00016 -0.00015 0.00442
H7 0.00035 -0.00424 -0.00389
H8 0.00024 -0.00467 -0.00320
H9 -0.00009 0.00034 0.00073
H10 -0.00018 0.00007 0.00444
H11 -0.00404 0.00276 -0.00235
H12 -0.00378 -0.00233 -0.00267
H13 -0.00026 0.00002 0.00107
H14 -0.00011 -0.00002 0.00215
H15 0.00410 0.00210 -0.00386
H16 -0.00385 0.00246 -0.00320
H17 0.00711 0.00246 -0.06026
H18 -0.00018 0.00004 0.00219
H19 -0.00262 -0.01022 -0.00259
H20 0.00441 -0.00262 -0.00398
H21 -0.00012 -0.00007 0.00064
H22 -0.00016 -0.00001 0.00425
H23 -0.00342 0.00216 -0.00378
H24 0.00435 0.00251 -0.00361
N1 0.00053 0.00031 0.00180
N2 0.00273 0.00181 0.00638
N3 -0.00065 0.00079 0.00124
N4 0.00021 -0.00027 -0.00012
N5 -0.00108 -0.00063 0.00136
N6 0.00025 -0.00407 0.00595
N7 0.00019 -0.00114 0.00174
N8 0.00042 0.00056 -0.00075
N9 0.00037 0.00126 0.00175
N10 -0.00470 0.00239 0.00400
N11 0.00066 -0.00067 0.00165
N12 -0.00002 -0.00038 -0.00007
Mg1 -0.00015 0.00041 0.00543
Mg2 0.00017 0.00027 -0.00412
Mg3 -0.00019 0.00002 0.00571
Mg4 0.00015 -0.00029 -0.00381
Mg5 -0.00051 -0.00011 0.00558
Mg6 -0.00032 -0.00012 -0.00365
Mg7 0.00005 0.00002 0.00697
Mg8 -0.00032 0.00015 -0.00335
Mg9 0.00119 -0.00072 0.00737
Mg10 0.00056 -0.00049 -0.00258
Mg11 -0.00028 -0.00001 0.00572
Mg12 0.00055 0.00048 -0.00248
Ti1 -0.00029 0.00037 -0.00010
Ti2 -0.01491 -0.00858 0.01219
Ti3 -0.00084 0.00037 -0.00149
Ti4 -0.00043 0.00058 -0.00066
Ti5 0.00164 -0.00108 -0.00145
Ti6 0.00873 -0.00587 0.01399
Ti7 0.00106 0.00051 -0.00282
Ti8 -0.00100 0.00005 -0.00080
Ti9 -0.00131 -0.00067 -0.00011
Ti10 -0.00044 0.01210 0.01162
Ti11 -0.00042 0.00051 0.00248
Ti12 0.00022 0.00011 -0.00095

H17 moved by 0.00201 0.00000 -0.01486
H1 -0.00013 0.00058 0.00110
H2 -0.00025 -0.00004 0.00424
H3 -0.00622 0.00112 -0.00487
H4 0.00026 0.00488 -0.00370
H5 -0.00020 -0.00012 0.00075
H6 -0.00017 -0.00017 0.00442
H7 0.00035 -0.00424 -0.00386
H8 0.00024 -0.00467 -0.00318
H9 -0.00042 -0.00038 0.00142
H10 -0.00016 0.00026 0.00441
H11 0.01209 -0.00686 -0.00534
H12 -0.00392 -0.00259 -0.00370
H13 -0.00026 0.00002 0.00107
H14 -0.00011 0.00001 0.00215
H15 0.00410 0.00210 -0.00383
H16 -0.00385 0.00246 -0.00317
H17 -0.00790 -0.00241 0.06103
H18 -0.00003 -0.00003 0.00212
H19 -0.00418 0.00583 -0.00498
H20 0.00430 -0.00240 -0.00313
H21 -0.00012 -0.00006 0.00064
H22 -0.00018 -0.00001 0.00426
H23 -0.00341 0.00216 -0.00375
H24 0.00435 0.00251 -0.00358
N1 0.00056 0.00030 0.00160
N2 -0.00291 -0.00115 -0.00662
N3 -0.00152 0.00044 0.00125
N4 0.00021 -0.00027 -0.00016
N5 -0.00108 -0.00060 0.00116
N6 0.00017 0.00483 -0.00633
N7 0.00053 -0.00138 0.00153
N8 0.00042 0.00056 -0.00078
N9 0.00034 0.00125 0.00155
N10 0.00574 -0.00363 -0.00564
N11 0.00043 0.00007 0.00173
N12 -0.00002 -0.00038 -0.00010
Mg1 -0.00042 -0.00038 0.00601
Mg2 0.00017 0.00026 -0.00365
Mg3 -0.00019 0.00002 0.00565
Mg4 0.00019 -0.00025 -0.00393
Mg5 0.00014 0.00007 0.00584
Mg6 -0.00031 -0.00012 -0.00318
Mg7 0.00005 0.00002 0.00690
Mg8 -0.00032 0.00010 -0.00345
Mg9 -0.00109 0.00068 0.00650
Mg10 0.00055 -0.00047 -0.00249
Mg11 -0.00028 -0.00001 0.00566
Mg12 0.00057 0.00048 -0.00256
Ti1 -0.00029 0.00037 0.00001
Ti2 0.01468 0.00778 -0.01349
Ti3 0.00026 -0.00111 0.00145
Ti4 -0.00043 0.00058 -0.00069
Ti5 0.00164 -0.00107 -0.00133
Ti6 -0.01076 0.00580 -0.01526
Ti7 0.00221 0.00163 0.00008
Ti8 -0.00100 0.00005 -0.00084
Ti9 -0.00131 -0.00066 0.00000
Ti10 0.00089 -0.01266 -0.01337
Ti11 -0.00218 0.00082 -0.00260
Ti12 0.00023 0.00011 -0.00098

H19 moved by 0.01299 -0.00750 0.00000
H1 0.00553 -0.00369 -0.00746
H2 0.00031 -0.00026 0.00460
H3 -0.00084 0.00469 -0.00402
H4 0.00637 0.00054 0.00158
H5 -0.00019 -0.00012 0.00074
H6 -0.00019 -0.00015 0.00443
H7 0.00035 -0.00424 -0.00388
H8 0.00024 -0.00467 -0.00319
H9 0.00185 0.00300 0.00539
H10 -0.00047 -0.00008 0.00438
H11 0.00335 -0.00129 -0.00375
H12 -0.00132 0.00018 -0.00574
H13 -0.00026 0.00002 0.00107
H14 -0.00010 -0.00004 0.00214
H15 0.00410 0.00210 -0.00384
H16 -0.00385 0.00246 -0.00318
H17 -0.00196 -0.00364 0.00511
H18 0.00003 0.00039 0.00205
H19 -0.05988 0.03813 -0.00424
H20 0.00355 -0.00606 -0.00602
H21 -0.00012 -0.00006 0.00064
H22 -0.00012 0.00000 0.00426
H23 -0.00341 0.00216 -0.00377
H24 0.00435 0.00251 -0.00359
N1 0.00052 0.00032 0.00183
N2 -0.00061 0.00075 0.00080
N3 -0.00029 0.00065 0.00125
N4 0.00021 -0.00026 -0.00013
N5 -0.00101 -0.00065 0.00139
N6 -0.00036 0.00015 -0.00031
N7 0.00070 -0.00175 0.00167
N8 0.00041 0.00056 -0.00076
N9 0.00032 0.00127 0.00176
N10 0.00002 0.00009 -0.00056
N11 0.00064 -0.00038 0.00180
N12 -0.00002 -0.00038 -0.00007
Mg1 0.01986 -0.00976 -0.00411
Mg2 0.00033 0.00015 -0.00461
Mg3 -0.00019 0.00002 0.00567
Mg4 0.00011 -0.00022 -0.00384
Mg5 0.00087 -0.01098 0.01110
Mg6 -0.00031 0.00004 -0.00328
Mg7 0.00005 0.00002 0.00693
Mg8 -0.00029 0.00014 -0.00342
Mg9 0.00492 -0.00013 0.01095
Mg10 0.00041 -0.00057 -0.00242
Mg11 -0.00027 -0.00001 0.00569
Mg12 0.00053 0.00045 -0.00253
Ti1 -0.00028 0.00038 -0.00012
Ti2 0.00346 0.00194 -0.00100
Ti3 -0.00292 0.00092 -0.00062
Ti4 -0.00043 0.00058 -0.00064
Ti5 0.00165 -0.00109 -0.00147
Ti6 -0.00047 -0.00485 -0.00102
Ti7 0.00118 -0.00095 -0.00165
Ti8 -0.00100 0.00005 -0.00079
Ti9 -0.00131 -0.00066 -0.00012
Ti10 0.01606 -0.00988 -0.00032
Ti11 -0.00002 0.00207 0.00013
Ti12 0.00022 0.00011 -0.00093

H19 moved by -0.01299 0.00750 0.00000
H1 -0.00583 0.00387 0.00885
H2 -0.00065 0.00028 0.00392
H3 0.00156 0.00381 -0.00374
H4 -0.00583 0.00875 -0.00788
H5 -0.00020 -0.00012 0.00075
H6 -0.00015 -0.00017 0.00441
H7 0.00035 -0.00424 -0.00388
H8 0.00024 -0.00467 -0.00320
H9 -0.00236 -0.00311 -0.00328
H10 0.00014 0.00041 0.00447
H11 0.00487 -0.00293 -0.00393
H12 -0.00634 -0.00512 -0.00063
H13 -0.00026 0.00002 0.00107
H14 -0.00012 0.00003 0.00216
H15 0.00410 0.00210 -0.00384
H16 -0.00385 0.00246 -0.00319
H17 0.00179 0.00382 -0.00385
H18 -0.00024 -0.00038 0.00226
H19 0.05467 -0.04310 -0.00508
H20 0.00519 0.00104 -0.00115
H21 -0.00012 -0.00007 0.00064
H22 -0.00022 -0.00002 0.00426
H23 -0.00342 0.00216 -0.00377
H24 0.00435 0.00251 -0.00359
N1 0.00058 0.00028 0.00156
N2 0.00058 0.00000 -0.00092
N3 -0.00189 0.00058 0.00125
N4 0.00021 -0.00028 -0.00014
N5 -0.00116 -0.00058 0.00112
N6 0.00077 0.00038 0.00005
N7 0.00000 -0.00075 0.00160
N8 0.00042 0.00056 -0.00076
N9 0.00039 0.00124 0.00152
N10 0.00084 -0.00120 -0.00094
N11 0.00045 -0.00023 0.00159
N12 -0.00002 -0.00037 -0.00008
Mg1 -0.02218 0.01066 0.01655
Mg2 0.00001 0.00038 -0.00315
Mg3 -0.00018 0.00002 0.00569
Mg4 0.00023 -0.00031 -0.00389
Mg5 -0.00148 0.01068 0.00045
Mg6 -0.00033 -0.00029 -0.00353
Mg7 0.00005 0.00003 0.00694
Mg8 -0.00034 0.00011 -0.00338
Mg9 -0.00478 0.00024 0.00308
Mg10 0.00070 -0.00039 -0.00263
Mg11 -0.00028 -0.00001 0.00569
Mg12 0.00058 0.00051 -0.00250
Ti1 -0.00030 0.00037 0.00003
Ti2 -0.00439 -0.00314 -0.00043
Ti3 0.00235 -0.00167 0.00050
Ti4 -0.00043 0.00058 -0.00072
Ti5 0.00163 -0.00105 -0.00132
Ti6 -0.00154 0.00484 -0.00070
Ti7 0.00211 0.00309 -0.00115
Ti8 -0.00100 0.00005 -0.00086
Ti9 -0.00131 -0.00067 0.00001
Ti10 -0.01558 0.00968 -0.00108
Ti11 -0.00259 -0.00076 -0.00023
Ti12 0.00023 0.00011 -0.00100

H19 moved by 0.01299 0.00750 0.00000
H1 0.00131 -0.00346 -0.00293
H2 -0.00005 -0.00041 0.00455
H3 -0.00050 0.00364 -0.00393
H4 0.00284 0.00162 -0.00089
H5 -0.00019 -0.00012 0.00074
H6 -0.00015 -0.00011 0.00443
H7 0.00035 -0.00424 -0.00388
H8 0.00024 -0.00467 -0.00318
H9 0.00549 0.00330 0.00967
H10 -0.00047 0.00047 0.00472
H11 0.00315 -0.00254 -0.00389
H12 0.00218 0.00102 -0.00825
H13 -0.00026 0.00002 0.00107
H14 -0.00012 -0.00001 0.00214
H15 0.00410 0.00210 -0.00384
H16 -0.00385 0.00246 -0.00317
H17 -0.00247 0.00316 -0.00303
H18 0.00043 0.00031 0.00195
H19 -0.05432 -0.03155 -0.00382
H20 0.00301 0.00127 -0.00129
H21 -0.00012 -0.00007 0.00064
H22 -0.00012 -0.00002 0.00427
H23 -0.00341 0.00216 -0.00376
H24 0.00435 0.00251 -0.00359
N1 0.00051 0.00029 0.00195
N2 -0.00100 0.00032 0.00063
N3 -0.00054 0.00121 0.00128
N4 0.00021 -0.00027 -0.00011
N5 -0.00101 -0.00057 0.00153
N6 -0.00033 -0.00055 0.00057
N7 0.00114 -0.00108 0.00167
N8 0.00041 0.00056 -0.00074
N9 0.00032 0.00123 0.00190
N10 0.00035 -0.00059 -0.00033
N11 0.00062 -0.00026 0.00190
N12 -0.00002 -0.00038 -0.00005
Mg1 0.01179 -0.00357 0.00085
Mg2 0.00018 0.00007 -0.00450
Mg3 -0.00019 0.00003 0.00567
Mg4 0.00014 -0.00020 -0.00386
Mg5 0.00275 0.01221 0.00084
Mg6 -0.00016 -0.00003 -0.00315
Mg7 0.00005 0.00002 0.00693
Mg8 -0.00028 0.00007 -0.00339
Mg9 0.00752 0.00429 0.01523
Mg10 0.00039 -0.00037 -0.00315
Mg11 -0.00027 -0.00001 0.00568
Mg12 0.00049 0.00044 -0.00254
Ti1 -0.00028 0.00038 -0.00018
Ti2 -0.00042 0.00487 -0.00116
Ti3 -0.00107 0.00132 -0.00043
Ti4 -0.00043 0.00058 -0.00063
Ti5 0.00163 -0.00108 -0.00155
Ti6 0.00372 -0.00277 -0.00131
Ti7 -0.00081 -0.00034 -0.00193
Ti8 -0.00100 0.00005 -0.00078
Ti9 -0.00130 -0.00066 -0.00019
Ti10 0.01548 0.00870 0.00003
Ti11 -0.00023 -0.00086 -0.00044
Ti12 0.00022 0.00011 -0.00092

H19 moved by -0.01299 -0.00750 0.00000
H1 -0.00172 0.00363 0.00443
H2 -0.00029 0.00042 0.00396
H3 0.00123 0.00488 -0.00383
H4 -0.00238 0.00770 -0.00548
H5 -0.00019 -0.00011 0.00075
H6 -0.00018 -0.00021 0.00441
H7 0.00035 -0.00424 -0.00387
H8 0.00024 -0.00467 -0.00319
H9 -0.00612 -0.00341 -0.00768
H10 0.00013 -0.00015 0.00413
H11 0.00509 -0.00166 -0.00379
H12 -0.00993 -0.00597 0.00197
H13 -0.00026 0.00002 0.00107
H14 -0.00009 0.00000 0.00216
H15 0.00410 0.00210 -0.00383
H16 -0.00385 0.00246 -0.00319
H17 0.00215 -0.00302 0.00433
H18 -0.00065 -0.00031 0.00236
H19 0.04711 0.02700 -0.00545
H20 0.00567 -0.00629 -0.00589
H21 -0.00012 -0.00007 0.00064
H22 -0.00022 0.00001 0.00424
H23 -0.00341 0.00216 -0.00376
H24 0.00435 0.00251 -0.00359
N1 0.00058 0.00032 0.00144
N2 0.00095 0.00043 -0.00074
N3 -0.00162 0.00002 0.00121
N4 0.00020 -0.00028 -0.00015
N5 -0.00116 -0.00066 0.00098
N6 0.00074 0.00108 -0.00080
N7 -0.00043 -0.00143 0.00160
N8 0.00042 0.00056 -0.00077
N9 0.00039 0.00128 0.00139
N10 0.00049 -0.00052 -0.00110
N11 0.00047 -0.00035 0.00147
N12 -0.00001 -0.00037 -0.00009
Mg1 -0.01262 0.00398 0.01082
Mg2 0.00016 0.00046 -0.00326
Mg3 -0.00019 0.00002 0.00570
Mg4 0.00020 -0.00033 -0.00387
Mg5 -0.00292 -0.01269 0.01081
Mg6 -0.00047 -0.00021 -0.00367
Mg7 0.00006 0.00002 0.00694
Mg8 -0.00036 0.00018 -0.00340
Mg9 -0.00671 -0.00393 -0.00054
Mg10 0.00072 -0.00058 -0.00190
Mg11 -0.00028 -0.00001 0.00570
Mg12 0.00062 0.00051 -0.00249
Ti1 -0.00030 0.00037 0.00009
Ti2 -0.00042 -0.00598 -0.00026
Ti3 0.00047 -0.00207 0.00034
Ti4 -0.00043 0.00058 -0.00075
Ti5 0.00164 -0.00107 -0.00124
Ti6 -0.00567 0.00266 -0.00040
Ti7 0.00409 0.00249 -0.00092
Ti8 -0.00100 0.00005 -0.00089
Ti9 -0.00132 -0.00068 0.00008
Ti10 -0.01506 -0.00893 -0.00151
Ti11 -0.00240 0.00217 0.00033
Ti12 0.00023 0.00011 -0.00104

H19 moved by -0.00201 0.00000 0.01486
H1 -0.00245 0.00172 0.00291
H2 0.00019 -0.00016 0.00694
H3 0.00038 0.00430 -0.00796
H4 0.00887 -0.00066 -0.00003
H5 -0.00020 -0.00013 0.00073
H6 -0.00014 -0.00018 0.00450
H7 0.00035 -0.00424 -0.00387
H8 0.00024 -0.00468 -0.00313
H9 0.00083 0.00047 0.00141
H10 -0.00011 0.00062 0.00714
H11 0.00421 -0.00226 -0.00794
H12 -0.01412 -0.00849 0.00128
H13 -0.00027 0.00003 0.00105
H14 -0.00013 -0.00001 0.00224
H15 0.00410 0.00210 -0.00383
H16 -0.00385 0.00246 -0.00312
H17 0.00024 -0.00188 0.00184
H18 -0.00062 -0.00032 0.00539
H19 0.00591 -0.00264 -0.10707
H20 0.00408 0.00849 0.00015
H21 -0.00011 -0.00006 0.00063
H22 -0.00018 0.00002 0.00433
H23 -0.00342 0.00216 -0.00376
H24 0.00435 0.00251 -0.00353
N1 0.00055 0.00030 0.00617
N2 0.00284 -0.00151 0.00146
N3 -0.00120 0.00057 0.00173
N4 0.00023 -0.00026 0.00029
N5 -0.00108 -0.00059 0.00595
N6 0.00005 0.00365 0.00148
N7 0.00027 -0.00124 0.00211
N8 0.00040 0.00056 -0.00046
N9 0.00034 0.00124 0.00612
N10 -0.00162 -0.00181 0.00095
N11 0.00045 -0.00035 0.00157
N12 -0.00002 -0.00039 0.00035
Mg1 -0.00766 0.00367 0.02055
Mg2 0.00010 0.00040 -0.00929
Mg3 -0.00019 0.00002 0.00553
Mg4 0.00023 -0.00030 -0.00400
Mg5 -0.00066 -0.00547 0.01929
Mg6 -0.00033 -0.00014 -0.00892
Mg7 0.00005 0.00002 0.00675
Mg8 -0.00032 0.00018 -0.00353
Mg9 0.00055 0.00050 0.01642
Mg10 0.00064 -0.00058 -0.00801
Mg11 -0.00028 -0.00001 0.00554
Mg12 0.00052 0.00046 -0.00265
Ti1 -0.00029 0.00048 -0.00246
Ti2 -0.00075 -0.00122 0.00155
Ti3 -0.00092 0.00002 0.00006
Ti4 -0.00044 0.00054 0.00026
Ti5 0.00161 -0.00113 -0.00401
Ti6 -0.00144 0.00053 0.00140
Ti7 0.00257 0.00175 -0.00167
Ti8 -0.00096 0.00008 0.00013
Ti9 -0.00128 -0.00072 -0.00247
Ti10 0.00111 0.00188 0.04556
Ti11 -0.00140 -0.00042 0.00000
Ti12 0.00020 0.00013 -0.00002

H19 moved by 0.00201 0.00000 -0.01486
H1 0.00194 -0.00141 -0.00132
H2 -0.00052 0.00017 0.00156
H3 0.00032 0.00417 0.00023
H4 -0.00833 0.00996 -0.00639
H5 -0.00019 -0.00010 0.00076
H6 -0.00019 -0.00014 0.00434
H7 0.00035 -0.00424 -0.00388
H8 0.00024 -0.00466 -0.00325
H9 -0.00122 -0.00043 0.00087
H10 -0.00023 -0.00029 0.00169
H11 0.00398 -0.00193 0.00028
H12 0.00631 0.00350 -0.00763
H13 -0.00025 0.00001 0.00108
H14 -0.00009 0.00000 0.00206
H15 0.00410 0.00210 -0.00384
H16 -0.00384 0.00246 -0.00325
H17 -0.00049 0.00185 -0.00044
H18 0.00040 0.00032 -0.00110
H19 -0.01222 -0.00168 0.10404
H20 0.00462 -0.01339 -0.00734
H21 -0.00013 -0.00007 0.00066
H22 -0.00016 -0.00004 0.00418
H23 -0.00341 0.00216 -0.00376
H24 0.00435 0.00251 -0.00366
N1 0.00054 0.00031 -0.00281
N2 -0.00295 0.00231 -0.00159
N3 -0.00097 0.00066 0.00078
N4 0.00019 -0.00028 -0.00054
N5 -0.00109 -0.00064 -0.00347
N6 0.00037 -0.00319 -0.00173
N7 0.00044 -0.00127 0.00117
N8 0.00043 0.00055 -0.00104
N9 0.00037 0.00127 -0.00286
N10 0.00249 0.00071 -0.00246
N11 0.00065 -0.00026 0.00181
N12 -0.00001 -0.00036 -0.00049
Mg1 0.00665 -0.00340 -0.00913
Mg2 0.00024 0.00014 0.00157
Mg3 -0.00019 0.00002 0.00584
Mg4 0.00012 -0.00023 -0.00373
Mg5 0.00029 0.00515 -0.00795
Mg6 -0.00031 -0.00010 0.00213
Mg7 0.00005 0.00002 0.00712
Mg8 -0.00032 0.00007 -0.00326
Mg9 -0.00015 -0.00036 -0.00238
Mg10 0.00047 -0.00038 0.00299
Mg11 -0.00028 -0.00001 0.00585
Mg12 0.00059 0.00050 -0.00238
Ti1 -0.00029 0.00026 0.00239
Ti2 -0.00011 0.00008 -0.00288
Ti3 0.00033 -0.00076 -0.00014
Ti4 -0.00043 0.00062 -0.00166
Ti5 0.00166 -0.00102 0.00123
Ti6 -0.00055 -0.00064 -0.00302
Ti7 0.00070 0.00040 -0.00110
Ti8 -0.00104 0.00002 -0.00181
Ti9 -0.00134 -0.00061 0.00238
Ti10 -0.00093 -0.00224 -0.05268
Ti11 -0.00122 0.00174 -0.00009
Ti12 0.00026 0.00009 -0.00195

H20 moved by 0.01299 -0.00750 0.00000
H1 0.00042 0.00049 0.00062
H2 0.00080 0.00145 0.00185
H3 0.00331 0.00728 -0.00977
H4 0.00289 0.00376 -0.00330
H5 -0.00019 -0.00012 0.00075
H6 -0.00017 -0.00017 0.00443
H7 0.00035 -0.00424 -0.00386
H8 0.00024 -0.00467 -0.00318
H9 -0.00028 -0.00073 0.00094
H10 -0.00093 -0.00140 0.00201
H11 0.01014 -0.00559 0.00721
H12 -0.00174 -0.00429 -0.00329
H13 -0.00027 0.00002 0.00107
H14 -0.00011 0.00000 0.00216
H15 0.00410 0.00210 -0.00383
H16 -0.00385 0.00246 -0.00317
H17 0.00063 -0.00036 0.00085
H18 0.00427 -0.00252 0.00863
H19 -0.00457 -0.00624 -0.00966
H20 -0.06901 0.03985 -0.00824
H21 -0.00012 -0.00007 0.00064
H22 -0.00018 -0.00001 0.00426
H23 -0.00342 0.00216 -0.00375
H24 0.00435 0.00251 -0.00358
N1 0.00123 -0.00009 0.00260
N2 0.00002 0.00043 -0.00023
N3 -0.00110 0.00058 0.00124
N4 0.00015 -0.00030 -0.00009
N5 -0.00167 -0.00097 0.00125
N6 0.00019 0.00022 -0.00029
N7 0.00032 -0.00124 0.00167
N8 0.00046 0.00053 -0.00072
N9 0.00037 0.00194 0.00164
N10 0.00044 -0.00057 -0.00084
N11 0.00057 -0.00028 0.00169
N12 -0.00002 -0.00031 -0.00003
Mg1 0.01228 0.00068 0.01200
Mg2 0.00057 0.00294 -0.00416
Mg3 -0.00019 0.00002 0.00567
Mg4 0.00017 -0.00026 -0.00388
Mg5 0.00552 -0.01123 0.01199
Mg6 -0.00243 -0.00181 -0.00370
Mg7 0.00005 0.00002 0.00692
Mg8 -0.00032 0.00012 -0.00341
Mg9 0.03302 -0.01906 -0.00213
Mg10 0.00286 -0.00181 -0.00310
Mg11 -0.00028 -0.00001 0.00568
Mg12 0.00056 0.00048 -0.00253
Ti1 -0.00049 0.00022 -0.00023
Ti2 0.00042 -0.00079 0.00120
Ti3 -0.00014 -0.00037 0.00001
Ti4 -0.00044 0.00057 -0.00064
Ti5 0.00191 -0.00123 -0.00151
Ti6 0.00035 -0.00084 -0.00338
Ti7 0.00170 0.00095 -0.00135
Ti8 -0.00099 0.00006 -0.00078
Ti9 -0.00127 -0.00042 -0.00024
Ti10 0.00083 -0.00076 0.00091
Ti11 -0.00154 0.00080 -0.00002
Ti12 0.00024 0.00010 -0.00094

H20 moved by -0.01299 0.00750 0.00000
H1 -0.00081 -0.00025 0.00088
H2 -0.00111 -0.00144 0.00665
H3 -0.00266 0.00121 0.00205
H4 -0.00245 0.00554 -0.00309
H5 -0.00019 -0.00011 0.00075
H6 -0.00017 -0.00016 0.00441
H7 0.00035 -0.00424 -0.00388
H8 0.00024 -0.00467 -0.00320
H9 -0.00026 0.00069 0.00120
H10 0.00062 0.00170 0.00681
H11 -0.00197 0.00141 -0.01503
H12 -0.00594 -0.00056 -0.00309
H13 -0.00026 0.00002 0.00107
H14 -0.00011 -0.00001 0.00214
H15 0.00410 0.00210 -0.00384
H16 -0.00385 0.00246 -0.00319
H17 -0.00088 0.00050 0.00044
H18 -0.00446 0.00252 -0.00427
H19 -0.00229 0.00197 0.00217
H20 0.07475 -0.04315 0.00230
H21 -0.00012 -0.00007 0.00064
H22 -0.00017 -0.00001 0.00425
H23 -0.00341 0.00216 -0.00376
H24 0.00435 0.00251 -0.00360
N1 -0.00013 0.00069 0.00078
N2 -0.00005 0.00032 0.00009
N3 -0.00107 0.00064 0.00124
N4 0.00027 -0.00024 -0.00016
N5 -0.00050 -0.00026 0.00125
N6 0.00023 0.00033 0.00003
N7 0.00038 -0.00128 0.00159
N8 0.00037 0.00058 -0.00077
N9 0.00034 0.00057 0.00164
N10 0.00039 -0.00055 -0.00066
N11 0.00053 -0.00033 0.00168
N12 -0.00001 -0.00044 -0.00010
Mg1 -0.01298 -0.00098 -0.00075
Mg2 -0.00023 -0.00240 -0.00358
Mg3 -0.00019 0.00002 0.00571
Mg4 0.00017 -0.00026 -0.00385
Mg5 -0.00568 0.01147 -0.00076
Mg6 0.00179 0.00156 -0.00311
Mg7 0.00005 0.00002 0.00696
Mg8 -0.00032 0.00012 -0.00338
Mg9 -0.02988 0.01726 0.01512
Mg10 -0.00175 0.00085 -0.00192
Mg11 -0.00028 -0.00001 0.00571
Mg12 0.00055 0.00048 -0.00250
Ti1 -0.00009 0.00053 0.00015
Ti2 -0.00130 -0.00035 -0.00261
Ti3 -0.00043 -0.00038 -0.00008
Ti4 -0.00043 0.00058 -0.00076
Ti5 0.00137 -0.00092 -0.00128
Ti6 -0.00236 0.00075 0.00173
Ti7 0.00158 0.00120 -0.00144
Ti8 -0.00100 0.00004 -0.00090
Ti9 -0.00134 -0.00092 0.00014
Ti10 -0.00040 0.00055 -0.00289
Ti11 -0.00108 0.00053 -0.00007
Ti12 0.00022 0.00011 -0.00103

H20 moved by 0.01299 0.00750 0.00000
H1 -0.00024 0.00085 0.00071
H2 0.00289 0.00189 -0.00055
H3 0.00665 0.00802 -0.01501
H4 0.00389 0.00656 -0.00335
H5 -0.00020 -0.00012 0.00075
H6 -0.00016 -0.00016 0.00443
H7 0.00035 -0.00424 -0.00388
H8 0.00024 -0.00467 -0.00319
H9 0.00038 -0.00040 0.00099
H10 -0.00085 0.00219 0.00685
H11 0.00664 -0.00475 0.00173
H12 -0.00196 -0.00025 -0.00314
H13 -0.00026 0.00002 0.00107
H14 -0.00011 0.00000 0.00216
H15 0.00410 0.00210 -0.00384
H16 -0.00385 0.00246 -0.00318
H17 0.00067 0.00059 0.00075
H18 0.00160 -0.00204 0.00537
H19 -0.00441 0.00110 0.00141
H20 -0.06278 -0.03659 -0.00536
H21 -0.00012 -0.00007 0.00064
H22 -0.00018 -0.00001 0.00426
H23 -0.00341 0.00216 -0.00377
H24 0.00435 0.00251 -0.00359
N1 0.00062 -0.00035 0.00215
N2 0.00003 0.00046 -0.00027
N3 -0.00112 0.00059 0.00122
N4 0.00020 -0.00034 -0.00012
N5 -0.00165 -0.00026 0.00167
N6 0.00022 0.00030 -0.00010
N7 0.00035 -0.00124 0.00166
N8 0.00046 0.00058 -0.00075
N9 0.00097 0.00163 0.00122
N10 0.00046 -0.00051 -0.00080
N11 0.00056 -0.00032 0.00173
N12 -0.00008 -0.00035 -0.00006
Mg1 0.01881 0.01299 0.01869
Mg2 -0.00157 0.00194 -0.00410
Mg3 -0.00018 0.00002 0.00567
Mg4 0.00017 -0.00026 -0.00388
Mg5 0.00708 0.01298 -0.00174
Mg6 -0.00011 -0.00247 -0.00346
Mg7 0.00005 0.00002 0.00692
Mg8 -0.00032 0.00012 -0.00341
Mg9 0.01867 -0.00468 0.00257
Mg10 0.00274 0.00064 -0.00280
Mg11 -0.00028 -0.00001 0.00568
Mg12 0.00056 0.00048 -0.00253
Ti1 -0.00048 0.00050 -0.00008
Ti2 0.00095 -0.00026 0.00243
Ti3 -0.00018 -0.00026 -0.00002
Ti4 -0.00043 0.00059 -0.00066
Ti5 0.00168 -0.00131 -0.00145
Ti6 -0.00017 -0.00020 -0.00211
Ti7 0.00174 0.00110 -0.00137
Ti8 -0.00099 0.00006 -0.00079
Ti9 -0.00107 -0.00051 -0.00020
Ti10 0.00046 0.00060 -0.00219
Ti11 -0.00156 0.00050 -0.00004
Ti12 0.00023 0.00011 -0.00095

H20 moved by -0.01299 -0.00750 0.00000
H1 -0.00015 -0.00061 0.00079
H2 -0.00323 -0.00188 0.00910
H3 -0.00592 0.00048 0.00712
H4 -0.00344 0.00283 -0.00304
H5 -0.00019 -0.00012 0.00075
H6 -0.00017 -0.00016 0.00441
H7 0.00035 -0.00424 -0.00388
H8 0.00024 -0.00467 -0.00319
H9 -0.00090 0.00037 0.00116
H10 0.00050 -0.00189 0.00199
H11 0.00163 0.00056 -0.00939
H12 -0.00573 -0.00473 -0.00324
H13 -0.00026 0.00002 0.00107
H14 -0.00011 -0.00001 0.00214
H15 0.00410 0.00210 -0.00384
H16 -0.00385 0.00246 -0.00319
H17 -0.00092 -0.00045 0.00054
H18 -0.00186 0.00204 -0.00108
H19 -0.00239 -0.00535 -0.00888
H20 0.07312 0.03282 -0.00005
H21 -0.00012 -0.00007 0.00064
H22 -0.00016 0.00000 0.00425
H23 -0.00341 0.00216 -0.00376
H24 0.00435 0.00251 -0.00360
N1 0.00047 0.00097 0.00124
N2 -0.00006 0.00029 0.00012
N3 -0.00105 0.00064 0.00127
N4 0.00021 -0.00020 -0.00015
N5 -0.00052 -0.00098 0.00084
N6 0.00019 0.00024 -0.00017
N7 0.00036 -0.00127 0.00161
N8 0.00037 0.00053 -0.00076
N9 -0.00026 0.00088 0.00205
N10 0.00038 -0.00061 -0.00071
N11 0.00053 -0.00029 0.00165
N12 0.00005 -0.00040 -0.00009
Mg1 -0.02126 -0.01420 -0.00869
Mg2 0.00191 -0.00141 -0.00364
Mg3 -0.00019 0.00002 0.00569
Mg4 0.00017 -0.00026 -0.00385
Mg5 -0.00763 -0.01256 0.01286
Mg6 -0.00053 0.00223 -0.00334
Mg7 0.00005 0.00002 0.00695
Mg8 -0.00032 0.00012 -0.00339
Mg9 -0.01817 0.00408 0.01119
Mg10 -0.00163 -0.00160 -0.00222
Mg11 -0.00028 -0.00001 0.00570
Mg12 0.00055 0.00048 -0.00251
Ti1 -0.00010 0.00024 0.00000
Ti2 -0.00180 -0.00089 -0.00379
Ti3 -0.00040 -0.00048 -0.00006
Ti4 -0.00043 0.00057 -0.00072
Ti5 0.00159 -0.00084 -0.00134
Ti6 -0.00181 0.00012 0.00043
Ti7 0.00154 0.00104 -0.00142
Ti8 -0.00101 0.00004 -0.00087
Ti9 -0.00155 -0.00082 0.00010
Ti10 0.00001 -0.00080 0.00021
Ti11 -0.00106 0.00083 -0.00006
Ti12 0.00022 0.00011 -0.00101

H20 moved by -0.00201 0.00000 0.01486
H1 -0.00027 0.00014 0.00129
H2 -0.00402 -0.00242 0.00914
H3 -0.00444 0.00146 0.00115
H4 -0.00036 0.00448 -0.00421
H5 -0.00019 -0.00013 0.00074
H6 -0.00017 -0.00016 0.00453
H7 0.00035 -0.00424 -0.00381
H8 0.00024 -0.00468 -0.00307
H9 -0.00042 0.00003 0.00161
H10 0.00006 0.00427 0.00874
H11 0.00781 -0.00415 -0.00126
H12 -0.00412 -0.00234 -0.00422
H13 -0.00028 0.00003 0.00106
H14 -0.00011 0.00000 0.00229
H15 0.00410 0.00210 -0.00377
H16 -0.00386 0.00246 -0.00307
H17 -0.00040 0.00015 0.00015
H18 0.00398 -0.00227 0.00631
H19 -0.00333 0.00258 0.00002
H20 0.01069 -0.00057 -0.05639
H21 -0.00011 -0.00006 0.00063
H22 -0.00017 -0.00001 0.00437
H23 -0.00342 0.00216 -0.00370
H24 0.00436 0.00251 -0.00348
N1 0.00080 0.00021 0.00627
N2 -0.00019 0.00026 -0.00001
N3 -0.00108 0.00061 0.00166
N4 0.00023 -0.00026 0.00033
N5 -0.00101 -0.00031 0.00592
N6 0.00019 0.00048 -0.00008
N7 0.00035 -0.00125 0.00205
N8 0.00039 0.00057 -0.00046
N9 0.00003 0.00103 0.00638
N10 0.00056 -0.00064 -0.00088
N11 0.00054 -0.00030 0.00210
N12 -0.00001 -0.00040 0.00039
Mg1 0.00680 0.00472 0.01725
Mg2 0.00028 0.00024 -0.00782
Mg3 -0.00019 0.00002 0.00542
Mg4 0.00018 -0.00027 -0.00408
Mg5 -0.00143 -0.01123 0.01882
Mg6 -0.00043 0.00003 -0.00737
Mg7 0.00005 0.00002 0.00661
Mg8 -0.00032 0.00012 -0.00361
Mg9 -0.00970 0.00511 0.01680
Mg10 0.00041 -0.00058 -0.00979
Mg11 -0.00028 -0.00001 0.00543
Mg12 0.00055 0.00049 -0.00273
Ti1 -0.00025 0.00030 -0.00253
Ti2 -0.00171 -0.00118 -0.00130
Ti3 -0.00030 -0.00038 -0.00008
Ti4 -0.00044 0.00054 0.00025
Ti5 0.00155 -0.00101 -0.00409
Ti6 0.00012 -0.00071 -0.00069
Ti7 0.00162 0.00107 -0.00147
Ti8 -0.00097 0.00007 0.00010
Ti9 -0.00126 -0.00066 -0.00253
Ti10 0.00011 0.00115 -0.00126
Ti11 -0.00128 0.00067 -0.00003
Ti12 0.00020 0.00012 -0.00004

H20 moved by 0.00201 0.00000 -0.01486
H1 -0.00012 0.00009 0.00021
H2 0.00361 0.00239 -0.00059
H3 0.00521 0.00705 -0.00893
H4 0.00085 0.00484 -0.00216
H5 -0.00019 -0.00010 0.00076
H6 -0.00017 -0.00016 0.00430
H7 0.00035 -0.00424 -0.00394
H8 0.00024 -0.00466 -0.00330
H9 -0.00010 -0.00008 0.00053
H10 -0.00039 -0.00388 0.00013
H11 0.00037 -0.00003 -0.00639
H12 -0.00357 -0.00258 -0.00213
H13 -0.00025 0.00001 0.00108
H14 -0.00011 0.00000 0.00200
H15 0.00410 0.00210 -0.00390
H16 -0.00384 0.00246 -0.00329
H17 0.00016 -0.00002 0.00110
H18 -0.00414 0.00225 -0.00200
H19 -0.00350 -0.00694 -0.00754
H20 -0.00192 -0.00475 0.04887
H21 -0.00014 -0.00008 0.00065
H22 -0.00017 -0.00001 0.00413
H23 -0.00341 0.00216 -0.00382
H24 0.00434 0.00250 -0.00370
N1 0.00030 0.00040 -0.00291
N2 0.00017 0.00049 -0.00013
N3 -0.00109 0.00062 0.00082
N4 0.00019 -0.00029 -0.00060
N5 -0.00116 -0.00091 -0.00343
N6 0.00022 0.00007 -0.00017
N7 0.00036 -0.00126 0.00122
N8 0.00044 0.00055 -0.00105
N9 0.00067 0.00147 -0.00311
N10 0.00026 -0.00048 -0.00062
N11 0.00055 -0.00031 0.00127
N12 -0.00002 -0.00035 -0.00054
Mg1 -0.00754 -0.00478 -0.00576
Mg2 0.00006 0.00029 0.00011
Mg3 -0.00018 0.00002 0.00595
Mg4 0.00016 -0.00026 -0.00365
Mg5 0.00104 0.01165 -0.00743
Mg6 -0.00020 -0.00027 0.00059
Mg7 0.00005 0.00002 0.00726
Mg8 -0.00031 0.00013 -0.00318
Mg9 0.00989 -0.00522 -0.00270
Mg10 0.00070 -0.00038 0.00476
Mg11 -0.00028 -0.00001 0.00596
Mg12 0.00055 0.00047 -0.00230
Ti1 -0.00032 0.00044 0.00245
Ti2 0.00088 0.00003 -0.00014
Ti3 -0.00027 -0.00037 0.00000
Ti4 -0.00042 0.00061 -0.00163
Ti5 0.00172 -0.00114 0.00130
Ti6 -0.00212 0.00062 -0.00103
Ti7 0.00165 0.00107 -0.00132
Ti8 -0.00102 0.00003 -0.00177
Ti9 -0.00135 -0.00067 0.00243
Ti10 0.00034 -0.00139 -0.00076
Ti11 -0.00134 0.00066 -0.00007
Ti12 0.00025 0.00009 -0.00192

N1 moved by 0.01299 -0.00750 0.00000
H1 -0.00019 0.00012 0.00076
H2 -0.00207 -0.00339 0.00143
H3 0.00032 0.00427 -0.00386
H4 0.00028 0.00534 -0.00330
H5 -0.00060 -0.00005 0.00061
H6 -0.00017 -0.00016 0.00442
H7 0.00069 -0.00481 -0.00387
H8 0.00023 -0.00470 -0.00319
H9 -0.00026 -0.00003 0.00108
H10 0.00183 0.00350 0.00160
H11 0.00418 -0.00214 -0.00383
H12 -0.00442 -0.00283 -0.00329
H13 -0.00106 0.00048 0.00136
H14 -0.00011 0.00000 0.00216
H15 0.00476 0.00209 -0.00383
H16 -0.00387 0.00247 -0.00318
H17 -0.00012 0.00006 0.00063
H18 0.00454 -0.00268 0.00745
H19 -0.00345 -0.00215 -0.00375
H20 0.00503 -0.00290 -0.00322
H21 -0.00039 0.00025 0.00051
H22 -0.00017 -0.00001 0.00425
H23 -0.00334 0.00212 -0.00387
H24 0.00437 0.00254 -0.00359
N1 -0.18237 0.10592 0.00756
N2 -0.00002 0.00037 -0.00008
N3 -0.00109 0.00061 0.00125
N4 -0.00253 -0.01155 -0.00209
N5 0.03315 -0.01975 0.00057
N6 0.00021 0.00028 -0.00014
N7 0.00035 -0.00126 0.00164
N8 0.02022 -0.01088 0.00177
N9 0.03404 -0.01883 0.00096
N10 0.00042 -0.00056 -0.00076
N11 0.00055 -0.00030 0.00169
N12 0.00838 0.00763 -0.00203
Mg1 -0.00042 -0.00010 0.00614
Mg2 0.01328 -0.00301 -0.00007
Mg3 -0.00014 0.00005 0.00584
Mg4 0.00017 -0.00027 -0.00386
Mg5 -0.00016 0.00015 0.00613
Mg6 0.00907 -0.00983 0.00039
Mg7 0.00001 0.00004 0.00677
Mg8 -0.00032 0.00013 -0.00340
Mg9 0.00032 -0.00017 0.00496
Mg10 0.02154 -0.01259 -0.01448
Mg11 -0.00028 -0.00006 0.00585
Mg12 0.00056 0.00048 -0.00251
Ti1 0.01046 -0.01764 -0.00734
Ti2 -0.00045 -0.00059 -0.00069
Ti3 -0.00029 -0.00037 -0.00004
Ti4 0.00346 0.00263 -0.00046
Ti5 0.00261 -0.00164 0.01570
Ti6 -0.00097 -0.00006 -0.00083
Ti7 0.00164 0.00107 -0.00139
Ti8 -0.00083 -0.00435 -0.00061
Ti9 0.01967 -0.00098 -0.00735
Ti10 0.00022 -0.00009 -0.00098
Ti11 -0.00131 0.00067 -0.00004
Ti12 0.00487 -0.00257 -0.00157

N1 moved by -0.01299 0.00750 0.00000
H1 -0.00020 0.00012 0.00074
H2 0.00170 0.00354 0.00713
H3 0.00038 0.00422 -0.00386
H4 0.00021 0.00399 -0.00305
H5 0.00022 -0.00022 0.00087
H6 -0.00016 -0.00016 0.00443
H7 0.00002 -0.00368 -0.00389
H8 0.00026 -0.00464 -0.00319
H9 -0.00026 -0.00001 0.00106
H10 -0.00229 -0.00322 0.00730
H11 0.00402 -0.00205 -0.00382
H12 -0.00328 -0.00209 -0.00305
H13 0.00053 -0.00044 0.00077
H14 -0.00011 -0.00001 0.00214
H15 0.00345 0.00211 -0.00386
H16 -0.00382 0.00245 -0.00318
H17 -0.00013 0.00007 0.00066
H18 -0.00471 0.00266 -0.00318
H19 -0.00338 -0.00217 -0.00375
H20 0.00367 -0.00212 -0.00393
H21 0.00017 -0.00037 0.00076
H22 -0.00017 -0.00001 0.00426
H23 -0.00350 0.00221 -0.00366
H24 0.00433 0.00248 -0.00359
N1 0.18380 -0.10549 -0.00513
N2 -0.00001 0.00038 -0.00008
N3 -0.00108 0.00061 0.00126
N4 0.00302 0.01108 0.00177
N5 -0.03582 0.01789 0.00183
N6 0.00021 0.00027 -0.00014
N7 0.00036 -0.00126 0.00164
N8 -0.01956 0.01209 -0.00276
N9 -0.03304 0.02208 0.00222
N10 0.00041 -0.00055 -0.00076
N11 0.00055 -0.00031 0.00170
N12 -0.00844 -0.00849 0.00182
Mg1 -0.00013 0.00012 0.00518
Mg2 -0.01348 0.00310 -0.00803
Mg3 -0.00023 -0.00001 0.00552
Mg4 0.00017 -0.00026 -0.00388
Mg5 -0.00021 -0.00020 0.00517
Mg6 -0.00960 0.01027 -0.00756
Mg7 0.00009 0.00000 0.00709
Mg8 -0.00031 0.00012 -0.00341
Mg9 -0.00021 0.00013 0.00885
Mg10 -0.01813 0.01031 0.00745
Mg11 -0.00027 0.00004 0.00553
Mg12 0.00055 0.00048 -0.00253
Ti1 -0.01038 0.01909 0.00787
Ti2 -0.00041 -0.00057 -0.00068
Ti3 -0.00029 -0.00037 -0.00004
Ti4 -0.00434 -0.00146 -0.00083
Ti5 -0.00148 0.00073 -0.01660
Ti6 -0.00102 -0.00003 -0.00082
Ti7 0.00164 0.00107 -0.00140
Ti8 -0.00119 0.00446 -0.00097
Ti9 -0.02258 -0.00128 0.00786
Ti10 0.00022 -0.00013 -0.00097
Ti11 -0.00131 0.00067 -0.00006
Ti12 -0.00439 0.00277 -0.00021

N1 moved by 0.01299 0.00750 0.00000
H1 -0.00019 0.00012 0.00077
H2 -0.00208 0.00371 0.00720
H3 0.00032 0.00423 -0.00386
H4 0.00086 0.00502 -0.00346
H5 -0.00084 -0.00049 0.00037
H6 -0.00017 -0.00016 0.00442
H7 0.00107 -0.00407 -0.00388
H8 0.00021 -0.00469 -0.00319
H9 -0.00026 -0.00002 0.00106
H10 0.00597 0.00366 -0.00137
H11 0.00417 -0.00206 -0.00382
H12 -0.00442 -0.00211 -0.00300
H13 -0.00081 -0.00002 0.00121
H14 -0.00011 -0.00001 0.00215
H15 0.00454 0.00279 -0.00382
H16 -0.00386 0.00248 -0.00318
H17 -0.00012 0.00007 0.00064
H18 0.00155 -0.00257 0.00484
H19 -0.00345 -0.00218 -0.00375
H20 0.00443 -0.00317 -0.00340
H21 -0.00042 -0.00050 0.00089
H22 -0.00017 -0.00001 0.00425
H23 -0.00331 0.00224 -0.00381
H24 0.00437 0.00249 -0.00359
N1 -0.18012 -0.10105 0.00441
N2 -0.00002 0.00038 -0.00007
N3 -0.00109 0.00061 0.00125
N4 -0.00240 0.01115 0.00229
N5 0.03324 0.01837 0.00062
N6 0.00021 0.00028 -0.00013
N7 0.00035 -0.00126 0.00164
N8 0.00942 -0.00691 0.00037
N9 0.03302 0.01968 0.00153
N10 0.00042 -0.00056 -0.00076
N11 0.00055 -0.00030 0.00169
N12 0.01962 0.01120 -0.00417
Mg1 -0.00043 0.00011 0.00513
Mg2 0.01658 0.01010 0.00367
Mg3 -0.00013 0.00001 0.00554
Mg4 0.00017 -0.00027 -0.00387
Mg5 0.00000 0.00007 0.00666
Mg6 0.00930 0.01057 -0.00807
Mg7 0.00002 0.00002 0.00685
Mg8 -0.00032 0.00013 -0.00340
Mg9 0.00010 -0.00024 0.00592
Mg10 0.01566 0.00206 -0.00819
Mg11 -0.00032 -0.00002 0.00599
Mg12 0.00056 0.00048 -0.00252
Ti1 0.00074 0.00026 -0.01640
Ti2 -0.00043 -0.00060 -0.00069
Ti3 -0.00029 -0.00037 -0.00004
Ti4 -0.00048 0.00440 -0.00074
Ti5 0.01255 0.01640 0.00701
Ti6 -0.00097 -0.00004 -0.00084
Ti7 0.00164 0.00107 -0.00139
Ti8 0.00255 -0.00249 -0.00053
Ti9 0.01934 -0.00127 0.00985
Ti10 0.00020 -0.00010 -0.00098
Ti11 -0.00131 0.00067 -0.00005
Ti12 0.00482 0.00274 -0.00123

N1 moved by -0.01299 -0.00750 0.00000
H1 -0.00020 0.00011 0.00073
H2 0.00176 -0.00357 0.00136
H3 0.00039 0.00426 -0.00387
H4 -0.00037 0.00432 -0.00289
H5 0.00047 0.00026 0.00111
H6 -0.00016 -0.00016 0.00442
H7 -0.00038 -0.00440 -0.00387
H8 0.00028 -0.00464 -0.00319
H9 -0.00026 -0.00002 0.00108
H10 -0.00637 -0.00337 0.01016
H11 0.00403 -0.00214 -0.00382
H12 -0.00328 -0.00280 -0.00333
H13 0.00028 0.00003 0.00091
H14 -0.00010 0.00000 0.00215
H15 0.00366 0.00139 -0.00386
H16 -0.00384 0.00244 -0.00318
H17 -0.00013 0.00007 0.00065
H18 -0.00167 0.00254 -0.00048
H19 -0.00338 -0.00214 -0.00375
H20 0.00428 -0.00185 -0.00375
H21 0.00014 0.00039 0.00039
H22 -0.00017 -0.00001 0.00426
H23 -0.00350 0.00209 -0.00371
H24 0.00434 0.00252 -0.00359
N1 0.18093 0.10148 -0.00179
N2 -0.00001 0.00037 -0.00008
N3 -0.00108 0.00062 0.00125
N4 0.00274 -0.01159 -0.00259
N5 -0.03574 -0.01891 0.00177
N6 0.00020 0.00027 -0.00014
N7 0.00036 -0.00125 0.00164
N8 -0.00853 0.00792 -0.00190
N9 -0.03186 -0.01779 0.00164
N10 0.00041 -0.00055 -0.00076
N11 0.00055 -0.00031 0.00170
N12 -0.01949 -0.01184 0.00456
Mg1 -0.00013 -0.00008 0.00619
Mg2 -0.01843 -0.01089 -0.01329
Mg3 -0.00024 0.00004 0.00583
Mg4 0.00017 -0.00026 -0.00387
Mg5 -0.00036 -0.00012 0.00464
Mg6 -0.01004 -0.01006 0.00087
Mg7 0.00008 0.00003 0.00701
Mg8 -0.00032 0.00012 -0.00341
Mg9 0.00000 0.00019 0.00786
Mg10 -0.01398 -0.00350 0.00275
Mg11 -0.00023 0.00000 0.00538
Mg12 0.00055 0.00048 -0.00253
Ti1 0.00067 0.00163 0.01799
Ti2 -0.00043 -0.00055 -0.00068
Ti3 -0.00029 -0.00037 -0.00004
Ti4 -0.00034 -0.00324 -0.00057
Ti5 -0.00990 -0.01781 -0.00916
Ti6 -0.00102 -0.00006 -0.00082
Ti7 0.00164 0.00107 -0.00140
Ti8 -0.00450 0.00261 -0.00105
Ti9 -0.02167 -0.00092 -0.00938
Ti10 0.00025 -0.00012 -0.00097
Ti11 -0.00131 0.00066 -0.00005
Ti12 -0.00441 -0.00255 -0.00055

N1 moved by -0.00201 0.00000 0.01486
H1 -0.00019 0.00012 0.00084
H2 -0.00020 0.01328 0.01174
H3 0.00036 0.00399 0.00063
H4 -0.00027 0.00460 0.00153
H5 0.00007 -0.00008 0.00075
H6 -0.00017 -0.00016 0.00488
H7 0.00026 -0.00422 -0.00340
H8 0.00028 -0.00467 -0.00276
H9 -0.00026 -0.00003 0.00116
H10 -0.01245 -0.00672 0.01256
H11 0.00385 -0.00196 0.00089
H12 -0.00400 -0.00206 0.00150
H13 -0.00020 0.00001 0.00114
H14 -0.00011 0.00000 0.00271
H15 0.00402 0.00205 -0.00336
H16 -0.00388 0.00248 -0.00276
H17 -0.00012 0.00006 0.00075
H18 0.00817 -0.00465 0.00992
H19 -0.00318 -0.00204 0.00074
H20 0.00507 -0.00287 0.00105
H21 -0.00001 -0.00022 0.00060
H22 -0.00017 -0.00001 0.00471
H23 -0.00324 0.00205 -0.00385
H24 0.00438 0.00248 -0.00317
N1 0.03423 -0.00315 -0.23779
N2 -0.00002 0.00036 0.00011
N3 -0.00107 0.00059 0.00246
N4 0.00091 0.00269 0.01021
N5 -0.00608 -0.00116 -0.02928
N6 0.00019 0.00028 0.00005
N7 0.00034 -0.00123 0.00285
N8 0.00085 0.00049 0.00841
N9 -0.00409 0.00136 -0.02893
N10 0.00043 -0.00055 -0.00095
N11 0.00055 -0.00030 0.00290
N12 -0.00468 -0.00366 0.01083
Mg1 -0.00025 -0.00002 -0.00428
Mg2 0.00011 0.00168 0.01947
Mg3 -0.00021 -0.00017 0.00479
Mg4 0.00017 -0.00029 -0.00476
Mg5 -0.00017 -0.00003 -0.00441
Mg6 -0.00236 -0.00295 0.02080
Mg7 -0.00005 0.00009 0.00585
Mg8 -0.00033 0.00013 -0.00430
Mg9 0.00026 -0.00013 -0.00505
Mg10 -0.00531 0.00202 0.02403
Mg11 -0.00011 0.00010 0.00476
Mg12 0.00057 0.00049 -0.00342
Ti1 0.00238 0.00379 0.05719
Ti2 -0.00042 -0.00043 -0.00119
Ti3 -0.00029 -0.00037 -0.00029
Ti4 -0.00110 0.00009 0.00282
Ti5 -0.00506 0.00099 0.05388
Ti6 -0.00086 -0.00012 -0.00143
Ti7 0.00163 0.00106 -0.00173
Ti8 -0.00145 0.00093 0.00265
Ti9 -0.00446 -0.00486 0.05524
Ti10 0.00008 -0.00019 -0.00148
Ti11 -0.00131 0.00066 -0.00031
Ti12 -0.00100 0.00040 0.00147

N1 moved by 0.00201 0.00000 -0.01486
H1 -0.00020 0.00011 0.00065
H2 -0.00015 -0.01340 -0.00329
H3 0.00034 0.00450 -0.00840
H4 0.00077 0.00475 -0.00791
H5 -0.00047 -0.00016 0.00072
H6 -0.00017 -0.00016 0.00397
H7 0.00044 -0.00426 -0.00436
H8 0.00020 -0.00466 -0.00362
H9 -0.00026 -0.00001 0.00097
H10 0.01227 0.00714 -0.00382
H11 0.00435 -0.00223 -0.00859
H12 -0.00370 -0.00287 -0.00787
H13 -0.00030 0.00001 0.00097
H14 -0.00011 -0.00001 0.00159
H15 0.00418 0.00214 -0.00433
H16 -0.00381 0.00244 -0.00361
H17 -0.00012 0.00007 0.00054
H18 -0.00847 0.00471 -0.00568
H19 -0.00365 -0.00228 -0.00829
H20 0.00362 -0.00214 -0.00824
H21 -0.00024 0.00010 0.00067
H22 -0.00017 -0.00001 0.00380
H23 -0.00358 0.00227 -0.00371
H24 0.00433 0.00254 -0.00402
N1 -0.03298 0.00378 0.24025
N2 -0.00002 0.00039 -0.00026
N3 -0.00110 0.00064 0.00003
N4 -0.00047 -0.00283 -0.01020
N5 0.00389 -0.00007 0.03171
N6 0.00022 0.00026 -0.00032
N7 0.00037 -0.00128 0.00042
N8 0.00023 0.00050 -0.00968
N9 0.00481 0.00115 0.03214
N10 0.00040 -0.00057 -0.00056
N11 0.00055 -0.00031 0.00048
N12 0.00418 0.00262 -0.01065
Mg1 -0.00031 0.00004 0.01572
Mg2 -0.00066 -0.00166 -0.02792
Mg3 -0.00017 0.00021 0.00657
Mg4 0.00017 -0.00025 -0.00297
Mg5 -0.00020 -0.00001 0.01583
Mg6 0.00171 0.00413 -0.02858
Mg7 0.00016 -0.00004 0.00803
Mg8 -0.00030 0.00012 -0.00250
Mg9 -0.00016 0.00009 0.01898
Mg10 0.00817 -0.00401 -0.03045
Mg11 -0.00044 -0.00012 0.00662
Mg12 0.00054 0.00047 -0.00161
Ti1 -0.00175 -0.00236 -0.05654
Ti2 -0.00044 -0.00073 -0.00019
Ti3 -0.00029 -0.00038 0.00021
Ti4 0.00022 0.00106 -0.00407
Ti5 0.00629 -0.00192 -0.05539
Ti6 -0.00114 0.00002 -0.00023
Ti7 0.00165 0.00108 -0.00105
Ti8 -0.00056 -0.00081 -0.00418
Ti9 0.00189 0.00174 -0.05436
Ti10 0.00037 -0.00002 -0.00047
Ti11 -0.00131 0.00067 0.00021
Ti12 0.00141 -0.00017 -0.00319

N2 moved by 0.01299 -0.00750 0.00000
H1 0.00937 -0.00607 -0.00374
H2 -0.00014 -0.00001 0.00427
H3 -0.00010 0.00430 -0.00569
H4 0.00031 0.00462 -0.00297
H5 -0.00020 -0.00012 0.00075
H6 0.00003 -0.00026 0.00404
H7 0.00035 -0.00424 -0.00389
H8 0.00028 -0.00469 -0.00320
H9 -0.00004 -0.00552 0.00324
H10 -0.00020 0.00014 0.00444
H11 0.00326 -0.00179 -0.00534
H12 -0.00386 -0.00254 -0.00326
H13 -0.00026 0.00002 0.00107
H14 -0.00022 -0.00006 0.00228
H15 0.00410 0.00210 -0.00384
H16 -0.00391 0.00243 -0.00319
H17 0.00535 0.00246 0.00308
H18 -0.00011 0.00005 0.00217
H19 -0.00432 -0.00225 -0.00033
H20 0.00436 -0.00250 -0.00368
H21 -0.00013 -0.00006 0.00064
H22 -0.00014 0.00018 0.00442
H23 -0.00342 0.00217 -0.00378
H24 0.00435 0.00258 -0.00360
N1 0.00054 0.00030 0.00172
N2 -0.21125 0.12115 0.00007
N3 0.00802 0.00879 0.00262
N4 0.00021 -0.00027 -0.00012
N5 -0.00108 -0.00062 0.00128
N6 0.01397 -0.00792 -0.00007
N7 -0.00247 -0.01263 0.00309
N8 0.00042 0.00056 -0.00074
N9 0.00036 0.00126 0.00167
N10 0.01304 -0.00794 -0.00036
N11 0.01999 -0.01157 -0.00127
N12 -0.00002 -0.00038 -0.00006
Mg1 -0.00036 0.00008 0.00567
Mg2 0.00017 0.00026 -0.00394
Mg3 -0.00018 0.00002 0.00578
Mg4 0.00022 -0.00022 -0.00385
Mg5 -0.00042 -0.00028 0.00568
Mg6 -0.00032 -0.00012 -0.00342
Mg7 0.00005 0.00002 0.00691
Mg8 0.00041 0.00101 -0.00337
Mg9 -0.00008 -0.00014 0.00693
Mg10 0.00055 -0.00048 -0.00254
Mg11 -0.00028 -0.00001 0.00569
Mg12 0.00015 -0.00065 -0.00244
Ti1 -0.00029 0.00037 -0.00007
Ti2 0.02312 -0.00573 -0.00987
Ti3 0.02367 -0.01431 0.00675
Ti4 -0.00043 0.00058 -0.00069
Ti5 0.00164 -0.00108 -0.00142
Ti6 0.01751 -0.01923 -0.01075
Ti7 0.02330 -0.01260 -0.00580
Ti8 -0.00100 0.00005 -0.00083
Ti9 -0.00131 -0.00066 -0.00008
Ti10 0.03487 -0.01716 0.01901
Ti11 0.02238 -0.01151 -0.00413
Ti12 0.00022 0.00011 -0.00097

N2 moved by -0.01299 0.00750 0.00000
H1 -0.00974 0.00626 0.00539
H2 -0.00020 0.00002 0.00426
H3 0.00083 0.00419 -0.00207
H4 0.00018 0.00472 -0.00339
H5 -0.00020 -0.00012 0.00075
H6 -0.00033 -0.00008 0.00479
H7 0.00036 -0.00424 -0.00387
H8 0.00021 -0.00465 -0.00319
H9 -0.00058 0.00540 -0.00113
H10 -0.00013 0.00018 0.00443
H11 0.00493 -0.00242 -0.00234
H12 -0.00385 -0.00239 -0.00308
H13 -0.00026 0.00002 0.00107
H14 0.00000 0.00004 0.00201
H15 0.00410 0.00210 -0.00384
H16 -0.00379 0.00249 -0.00318
H17 -0.00557 -0.00220 -0.00183
H18 -0.00011 -0.00004 0.00216
H19 -0.00256 -0.00202 -0.00708
H20 0.00435 -0.00250 -0.00348
H21 -0.00012 -0.00006 0.00064
H22 -0.00019 -0.00018 0.00408
H23 -0.00341 0.00215 -0.00376
H24 0.00436 0.00244 -0.00359
N1 0.00055 0.00031 0.00170
N2 0.21157 -0.12078 0.00041
N3 -0.00983 -0.00751 0.00015
N4 0.00021 -0.00027 -0.00013
N5 -0.00109 -0.00061 0.00126
N6 -0.01388 0.00782 0.00000
N7 0.00333 0.00981 0.00044
N8 0.00042 0.00056 -0.00075
N9 0.00035 0.00125 0.00165
N10 -0.01182 0.00743 -0.00093
N11 -0.01928 0.01119 0.00432
N12 -0.00002 -0.00038 -0.00007
Mg1 -0.00018 -0.00006 0.00566
Mg2 0.00017 0.00027 -0.00385
Mg3 -0.00019 0.00002 0.00561
Mg4 0.00016 -0.00033 -0.00384
Mg5 0.00006 0.00024 0.00567
Mg6 -0.00032 -0.00012 -0.00343
Mg7 0.00006 0.00002 0.00699
Mg8 -0.00105 -0.00073 -0.00339
Mg9 0.00017 0.00009 0.00692
Mg10 0.00055 -0.00048 -0.00255
Mg11 -0.00028 -0.00001 0.00572
Mg12 0.00092 0.00159 -0.00255
Ti1 -0.00029 0.00037 -0.00005
Ti2 -0.02474 0.00430 0.00901
Ti3 -0.02732 0.01532 -0.00951
Ti4 -0.00043 0.00058 -0.00069
Ti5 0.00164 -0.00107 -0.00140
Ti6 -0.01959 0.01996 0.00957
Ti7 -0.02001 0.01354 0.00210
Ti8 -0.00100 0.00004 -0.00084
Ti9 -0.00131 -0.00067 -0.00006
Ti10 -0.03210 0.01561 -0.01904
Ti11 -0.02394 0.01347 0.00308
Ti12 0.00023 0.00011 -0.00098

N2 moved by 0.01299 0.00750 0.00000
H1 0.00459 -0.00236 -0.00145
H2 -0.00014 0.00003 0.00426
H3 0.00005 0.00345 -0.00718
H4 0.00030 0.00463 -0.00309
H5 -0.00020 -0.00012 0.00075
H6 -0.00018 -0.00032 0.00424
H7 0.00035 -0.00424 -0.00387
H8 0.00028 -0.00464 -0.00319
H9 0.00056 0.00585 -0.00142
H10 -0.00017 0.00012 0.00443
H11 0.00379 -0.00249 -0.00201
H12 -0.00384 -0.00246 -0.00307
H13 -0.00026 0.00002 0.00107
H14 -0.00021 0.00007 0.00202
H15 0.00410 0.00209 -0.00383
H16 -0.00386 0.00239 -0.00318
H17 0.00994 0.00534 0.00529
H18 -0.00015 0.00003 0.00216
H19 -0.00411 -0.00270 -0.00230
H20 0.00443 -0.00249 -0.00379
H21 -0.00013 -0.00006 0.00064
H22 0.00000 0.00006 0.00462
H23 -0.00341 0.00216 -0.00377
H24 0.00429 0.00254 -0.00359
N1 0.00054 0.00031 0.00170
N2 -0.21166 -0.12067 0.00050
N3 0.01883 0.01192 0.00389
N4 0.00021 -0.00027 -0.00012
N5 -0.00108 -0.00062 0.00126
N6 0.01397 0.00870 -0.00029
N7 -0.00252 0.01041 0.00044
N8 0.00042 0.00056 -0.00075
N9 0.00036 0.00126 0.00165
N10 0.01333 0.00590 -0.00061
N11 0.00870 -0.00821 0.00066
N12 -0.00002 -0.00038 -0.00007
Mg1 -0.00040 -0.00003 0.00565
Mg2 0.00017 0.00026 -0.00390
Mg3 -0.00019 0.00002 0.00572
Mg4 0.00010 -0.00020 -0.00384
Mg5 -0.00009 -0.00039 0.00567
Mg6 -0.00032 -0.00012 -0.00343
Mg7 0.00005 0.00002 0.00698
Mg8 -0.00066 0.00119 -0.00343
Mg9 0.00010 -0.00019 0.00693
Mg10 0.00056 -0.00048 -0.00250
Mg11 -0.00028 -0.00001 0.00562
Mg12 0.00132 -0.00041 -0.00250
Ti1 -0.00029 0.00037 -0.00005
Ti2 0.02947 0.01921 -0.01874
Ti3 0.02284 0.01213 0.00391
Ti4 -0.00043 0.00058 -0.00069
Ti5 0.00164 -0.00108 -0.00140
Ti6 0.01522 0.01843 0.00896
Ti7 0.02332 0.01298 0.00113
Ti8 -0.00100 0.00005 -0.00084
Ti9 -0.00132 -0.00066 -0.00006
Ti10 0.02703 0.00608 0.00933
Ti11 0.02581 0.01633 -0.00961
Ti12 0.00022 0.00011 -0.00098

N2 moved by -0.01299 -0.00750 0.00000
H1 -0.00501 0.00271 0.00292
H2 -0.00020 -0.00001 0.00427
H3 0.00072 0.00506 -0.00044
H4 0.00019 0.00472 -0.00327
H5 -0.00020 -0.00012 0.00075
H6 -0.00016 0.00001 0.00459
H7 0.00036 -0.00425 -0.00389
H8 0.00020 -0.00470 -0.00320
H9 -0.00099 -0.00598 0.00352
H10 -0.00017 0.00020 0.00444
H11 0.00440 -0.00172 -0.00567
H12 -0.00385 -0.00247 -0.00327
H13 -0.00026 0.00002 0.00107
H14 0.00000 -0.00009 0.00227
H15 0.00410 0.00210 -0.00386
H16 -0.00384 0.00253 -0.00320
H17 -0.01023 -0.00521 -0.00386
H18 -0.00007 -0.00002 0.00217
H19 -0.00273 -0.00161 -0.00524
H20 0.00427 -0.00253 -0.00338
H21 -0.00012 -0.00006 0.00064
H22 -0.00037 -0.00009 0.00387
H23 -0.00342 0.00216 -0.00377
H24 0.00441 0.00248 -0.00361
N1 0.00055 0.00030 0.00172
N2 0.21116 0.12125 -0.00002
N3 -0.02061 -0.01048 -0.00171
N4 0.00021 -0.00027 -0.00013
N5 -0.00108 -0.00061 0.00128
N6 -0.01395 -0.00755 0.00023
N7 0.00309 -0.01325 0.00312
N8 0.00042 0.00056 -0.00075
N9 0.00035 0.00125 0.00167
N10 -0.01219 -0.00764 -0.00067
N11 -0.00795 0.00763 0.00297
N12 -0.00002 -0.00038 -0.00007
Mg1 -0.00017 0.00004 0.00568
Mg2 0.00017 0.00027 -0.00389
Mg3 -0.00019 0.00002 0.00568
Mg4 0.00021 -0.00035 -0.00385
Mg5 -0.00028 0.00033 0.00569
Mg6 -0.00032 -0.00013 -0.00342
Mg7 0.00006 0.00002 0.00692
Mg8 0.00006 -0.00096 -0.00333
Mg9 0.00000 0.00016 0.00692
Mg10 0.00055 -0.00048 -0.00259
Mg11 -0.00028 -0.00001 0.00579
Mg12 -0.00021 0.00141 -0.00249
Ti1 -0.00029 0.00037 -0.00006
Ti2 -0.03265 -0.02169 0.01928
Ti3 -0.02450 -0.01227 -0.00490
Ti4 -0.00043 0.00058 -0.00068
Ti5 0.00164 -0.00107 -0.00141
Ti6 -0.01708 -0.01775 -0.01013
Ti7 -0.02003 -0.01204 -0.00487
Ti8 -0.00100 0.00005 -0.00083
Ti9 -0.00130 -0.00066 -0.00007
Ti10 -0.02581 -0.00664 -0.01077
Ti11 -0.02537 -0.01323 0.00682
Ti12 0.00023 0.00011 -0.00097

N2 moved by -0.00201 0.00000 0.01486
H1 0.00120 -0.00106 0.00745
H2 -0.00018 0.00001 0.00436
H3 -0.00019 0.00366 -0.00179
H4 0.00036 0.00452 -0.00317
H5 -0.00019 -0.00012 0.00075
H6 -0.00049 0.00004 0.00512
H7 0.00035 -0.00422 -0.00347
H8 0.00024 -0.00470 -0.00276
H9 0.00007 0.00312 0.00727
H10 -0.00016 0.00017 0.00450
H11 0.00392 -0.00122 -0.00219
H12 -0.00378 -0.00226 -0.00315
H13 -0.00027 0.00002 0.00107
H14 -0.00010 -0.00023 0.00290
H15 0.00408 0.00209 -0.00342
H16 -0.00387 0.00248 -0.00271
H17 -0.00433 -0.00177 0.00625
H18 -0.00011 0.00000 0.00223
H19 -0.00241 -0.00229 -0.00249
H20 0.00414 -0.00255 -0.00353
H21 -0.00012 -0.00007 0.00065
H22 0.00013 0.00014 0.00487
H23 -0.00340 0.00215 -0.00334
H24 0.00438 0.00252 -0.00312
N1 0.00055 0.00031 0.00187
N2 0.03273 0.00069 -0.26078
N3 0.00025 0.00137 0.01096
N4 0.00021 -0.00027 -0.00009
N5 -0.00108 -0.00061 0.00143
N6 -0.00223 0.00024 -0.00683
N7 0.00073 -0.00455 0.01145
N8 0.00041 0.00056 -0.00075
N9 0.00035 0.00125 0.00181
N10 -0.00122 -0.00049 -0.00744
N11 -0.00496 0.00345 0.01201
N12 -0.00001 -0.00037 -0.00003
Mg1 -0.00026 0.00001 0.01040
Mg2 0.00017 0.00026 -0.00399
Mg3 -0.00018 0.00003 0.00488
Mg4 0.00017 -0.00026 -0.00357
Mg5 -0.00018 0.00003 0.00633
Mg6 -0.00032 -0.00012 -0.00353
Mg7 0.00005 0.00002 0.00595
Mg8 -0.00040 -0.00004 -0.00389
Mg9 0.00006 0.00000 0.00729
Mg10 0.00055 -0.00048 -0.00265
Mg11 -0.00028 -0.00001 0.00490
Mg12 0.00059 0.00063 -0.00308
Ti1 -0.00029 0.00038 -0.00012
Ti2 -0.02113 -0.01118 0.03352
Ti3 -0.00465 0.00058 0.03862
Ti4 -0.00043 0.00056 -0.00073
Ti5 0.00164 -0.00107 -0.00148
Ti6 -0.00354 0.01920 0.03146
Ti7 -0.00231 -0.00174 0.03718
Ti8 -0.00098 0.00005 -0.00087
Ti9 -0.00131 -0.00067 -0.00014
Ti10 0.01149 -0.00874 0.02842
Ti11 -0.00366 0.00044 0.04023
Ti12 0.00021 0.00012 -0.00102

N2 moved by 0.00201 0.00000 -0.01486
H1 -0.00174 0.00137 -0.00581
H2 -0.00017 0.00001 0.00414
H3 0.00089 0.00482 -0.00589
H4 0.00012 0.00482 -0.00319
H5 -0.00019 -0.00012 0.00074
H6 0.00016 -0.00037 0.00368
H7 0.00035 -0.00427 -0.00430
H8 0.00025 -0.00464 -0.00363
H9 -0.00056 -0.00321 -0.00502
H10 -0.00017 0.00016 0.00433
H11 0.00427 -0.00296 -0.00544
H12 -0.00392 -0.00266 -0.00320
H13 -0.00026 0.00002 0.00106
H14 -0.00012 0.00023 0.00135
H15 0.00412 0.00211 -0.00427
H16 -0.00383 0.00244 -0.00366
H17 0.00403 0.00189 -0.00488
H18 -0.00011 0.00001 0.00205
H19 -0.00441 -0.00203 -0.00501
H20 0.00456 -0.00247 -0.00364
H21 -0.00013 -0.00007 0.00064
H22 -0.00048 -0.00015 0.00360
H23 -0.00343 0.00217 -0.00419
H24 0.00432 0.00250 -0.00407
N1 0.00055 0.00030 0.00149
N2 -0.03295 0.00003 0.26066
N3 -0.00264 -0.00027 -0.00885
N4 0.00021 -0.00027 -0.00018
N5 -0.00109 -0.00062 0.00105
N6 0.00264 0.00036 0.00665
N7 -0.00006 0.00246 -0.00859
N8 0.00041 0.00056 -0.00077
N9 0.00036 0.00126 0.00144
N10 0.00207 -0.00067 0.00599
N11 0.00658 -0.00438 -0.00911
N12 -0.00002 -0.00038 -0.00012
Mg1 -0.00030 0.00001 0.00110
Mg2 0.00017 0.00027 -0.00374
Mg3 -0.00019 0.00002 0.00655
Mg4 0.00017 -0.00027 -0.00417
Mg5 -0.00019 -0.00007 0.00504
Mg6 -0.00032 -0.00013 -0.00327
Mg7 0.00005 0.00002 0.00800
Mg8 -0.00023 0.00029 -0.00286
Mg9 0.00004 -0.00004 0.00659
Mg10 0.00056 -0.00048 -0.00238
Mg11 -0.00028 -0.00001 0.00655
Mg12 0.00052 0.00033 -0.00190
Ti1 -0.00029 0.00037 0.00004
Ti2 0.01839 0.00888 -0.03302
Ti3 0.00288 -0.00061 -0.03981
Ti4 -0.00043 0.00060 -0.00065
Ti5 0.00164 -0.00107 -0.00129
Ti6 0.00158 -0.01752 -0.03163
Ti7 0.00559 0.00218 -0.04131
Ti8 -0.00101 0.00004 -0.00079
Ti9 -0.00131 -0.00066 0.00003
Ti10 -0.00984 0.00782 -0.02918
Ti11 0.00297 0.00199 -0.04203
Ti12 0.00024 0.00010 -0.00093

N3 moved by 0.01299 -0.00750 0.00000
H1 -0.00054 0.00055 0.00089
H2 -0.00017 0.00001 0.00427
H3 0.00048 0.00419 -0.00390
H4 0.00025 0.00469 -0.00318
H5 -0.00019 -0.00012 0.00074
H6 -0.00209 -0.00378 0.00730
H7 0.00032 -0.00422 -0.00384
H8 0.00028 -0.00398 -0.00304
H9 -0.00087 0.00031 0.00072
H10 -0.00017 0.00016 0.00443
H11 0.00491 -0.00217 -0.00384
H12 -0.00388 -0.00245 -0.00317
H13 -0.00026 0.00002 0.00108
H14 0.00441 -0.00264 -0.00320
H15 0.00406 0.00211 -0.00381
H16 -0.00318 0.00207 -0.00351
H17 -0.00061 0.00015 0.00086
H18 -0.00012 0.00001 0.00217
H19 -0.00292 -0.00265 -0.00378
H20 0.00434 -0.00253 -0.00358
H21 -0.00012 -0.00007 0.00063
H22 0.00200 0.00344 0.00716
H23 -0.00334 0.00211 -0.00372
H24 0.00378 0.00213 -0.00344
N1 0.00055 0.00031 0.00172
N2 0.00874 0.00825 0.00194
N3 -0.18446 0.10651 -0.00764
N4 0.00020 -0.00027 -0.00014
N5 -0.00109 -0.00062 0.00128
N6 0.02044 -0.01100 -0.00335
N7 0.03366 -0.02216 0.00158
N8 0.00042 0.00055 -0.00076
N9 0.00035 0.00126 0.00167
N10 -0.00128 -0.01198 0.00064
N11 0.03522 -0.01872 0.00167
N12 -0.00001 -0.00037 -0.00008
Mg1 -0.00027 -0.00005 0.00553
Mg2 0.00017 0.00027 -0.00390
Mg3 -0.00033 -0.00009 0.00512
Mg4 0.01400 -0.00296 -0.00799
Mg5 -0.00021 0.00001 0.00594
Mg6 -0.00032 -0.00012 -0.00343
Mg7 0.00032 -0.00013 0.00879
Mg8 0.01854 -0.01078 0.00678
Mg9 0.00004 0.00001 0.00681
Mg10 0.00056 -0.00048 -0.00255
Mg11 -0.00026 0.00017 0.00513
Mg12 0.00993 -0.00991 -0.00653
Ti1 -0.00029 0.00037 -0.00005
Ti2 0.00417 -0.00325 -0.00068
Ti3 0.02071 0.00162 0.00937
Ti4 -0.00045 0.00057 -0.00068
Ti5 0.00164 -0.00107 -0.00141
Ti6 -0.00160 -0.00413 -0.00053
Ti7 0.00597 -0.00168 -0.01504
Ti8 -0.00100 0.00007 -0.00082
Ti9 -0.00131 -0.00067 -0.00006
Ti10 0.00334 0.00158 -0.00115
Ti11 0.00731 -0.01855 0.00954
Ti12 0.00025 0.00009 -0.00097

N3 moved by -0.01299 0.00750 0.00000
H1 0.00012 -0.00034 0.00059
H2 -0.00017 0.00001 0.00424
H3 0.00024 0.00428 -0.00385
H4 0.00023 0.00465 -0.00320
H5 -0.00020 -0.00012 0.00076
H6 0.00178 0.00332 0.00160
H7 0.00038 -0.00427 -0.00388
H8 0.00021 -0.00535 -0.00331
H9 0.00036 -0.00036 0.00140
H10 -0.00017 0.00016 0.00441
H11 0.00328 -0.00203 -0.00384
H12 -0.00381 -0.00248 -0.00319
H13 -0.00027 0.00002 0.00105
H14 -0.00468 0.00266 0.00747
H15 0.00414 0.00209 -0.00384
H16 -0.00452 0.00285 -0.00283
H17 0.00036 0.00001 0.00041
H18 -0.00010 0.00000 0.00213
H19 -0.00390 -0.00165 -0.00375
H20 0.00436 -0.00249 -0.00360
H21 -0.00012 -0.00006 0.00065
H22 -0.00222 -0.00341 0.00141
H23 -0.00349 0.00220 -0.00378
H24 0.00493 0.00288 -0.00372
N1 0.00055 0.00030 0.00167
N2 -0.00873 -0.00740 -0.00214
N3 0.18191 -0.10505 0.00918
N4 0.00021 -0.00027 -0.00014
N5 -0.00108 -0.00061 0.00122
N6 -0.01985 0.01144 0.00362
N7 -0.03326 0.01891 0.00160
N8 0.00041 0.00056 -0.00076
N9 0.00036 0.00125 0.00161
N10 0.00205 0.01078 -0.00218
N11 -0.03365 0.01875 0.00162
N12 -0.00002 -0.00038 -0.00008
Mg1 -0.00029 0.00008 0.00585
Mg2 0.00017 0.00026 -0.00384
Mg3 -0.00004 0.00013 0.00618
Mg4 -0.01312 0.00288 -0.00011
Mg5 -0.00016 -0.00006 0.00541
Mg6 -0.00031 -0.00013 -0.00337
Mg7 -0.00021 0.00017 0.00501
Mg8 -0.02150 0.01237 -0.01559
Mg9 0.00007 -0.00005 0.00705
Mg10 0.00055 -0.00048 -0.00249
Mg11 -0.00030 -0.00019 0.00619
Mg12 -0.00893 0.01019 0.00114
Ti1 -0.00029 0.00037 -0.00003
Ti2 -0.00507 0.00212 -0.00052
Ti3 -0.02102 -0.00148 -0.00888
Ti4 -0.00041 0.00059 -0.00069
Ti5 0.00164 -0.00107 -0.00137
Ti6 -0.00037 0.00402 -0.00106
Ti7 -0.00045 0.00253 0.01420
Ti8 -0.00100 0.00002 -0.00084
Ti9 -0.00131 -0.00066 -0.00004
Ti10 -0.00288 -0.00183 -0.00074
Ti11 -0.01057 0.01920 -0.00906
Ti12 0.00020 0.00012 -0.00098

N3 moved by 0.01299 0.00750 0.00000
H1 -0.00048 -0.00041 0.00057
H2 -0.00017 0.00001 0.00426
H3 0.00046 0.00428 -0.00383
H4 0.00026 0.00465 -0.00319
H5 -0.00019 -0.00011 0.00073
H6 -0.00212 0.00342 0.00155
H7 0.00032 -0.00426 -0.00387
H8 0.00086 -0.00431 -0.00289
H9 -0.00074 -0.00005 0.00084
H10 -0.00017 0.00016 0.00442
H11 0.00456 -0.00156 -0.00384
H12 -0.00385 -0.00244 -0.00318
H13 -0.00026 0.00002 0.00107
H14 0.00145 -0.00252 -0.00050
H15 0.00407 0.00207 -0.00382
H16 -0.00378 0.00181 -0.00335
H17 -0.00080 -0.00028 0.00101
H18 -0.00012 0.00000 0.00215
H19 -0.00256 -0.00211 -0.00377
H20 0.00431 -0.00252 -0.00359
H21 -0.00012 -0.00006 0.00065
H22 0.00600 0.00358 0.00999
H23 -0.00334 0.00220 -0.00375
H24 0.00378 0.00285 -0.00374
N1 0.00054 0.00031 0.00170
N2 0.01981 0.01120 0.00457
N3 -0.18148 -0.10049 -0.00225
N4 0.00020 -0.00027 -0.00014
N5 -0.00108 -0.00062 0.00126
N6 0.00890 -0.00780 -0.00194
N7 0.03248 0.01776 0.00163
N8 0.00042 0.00055 -0.00076
N9 0.00035 0.00126 0.00164
N10 -0.00139 0.01067 -0.00252
N11 0.03525 0.01808 0.00224
N12 -0.00001 -0.00037 -0.00008
Mg1 -0.00031 -0.00002 0.00538
Mg2 0.00017 0.00026 -0.00388
Mg3 -0.00034 0.00012 0.00617
Mg4 0.01875 0.01092 -0.01328
Mg5 -0.00018 0.00003 0.00581
Mg6 -0.00032 -0.00012 -0.00341
Mg7 0.00010 -0.00019 0.00787
Mg8 0.01434 0.00295 0.00196
Mg9 0.00003 -0.00005 0.00701
Mg10 0.00055 -0.00048 -0.00253
Mg11 -0.00010 0.00008 0.00466
Mg12 0.01039 0.01019 0.00165
Ti1 -0.00029 0.00037 -0.00004
Ti2 0.00420 0.00207 -0.00026
Ti3 0.02009 0.00002 -0.00926
Ti4 -0.00043 0.00056 -0.00068
Ti5 0.00164 -0.00107 -0.00139
Ti6 0.00237 -0.00174 -0.00057
Ti7 0.01312 0.01780 -0.00925
Ti8 -0.00102 0.00006 -0.00082
Ti9 -0.00131 -0.00067 -0.00005
Ti10 -0.00053 0.00425 -0.00137
Ti11 -0.00252 -0.00014 0.01795
Ti12 0.00025 0.00012 -0.00097

N3 moved by -0.01299 -0.00750 0.00000
H1 0.00013 0.00063 0.00091
H2 -0.00017 0.00001 0.00425
H3 0.00022 0.00420 -0.00393
H4 0.00023 0.00469 -0.00319
H5 -0.00020 -0.00012 0.00077
H6 0.00177 -0.00387 0.00734
H7 0.00039 -0.00423 -0.00385
H8 -0.00037 -0.00503 -0.00346
H9 0.00021 0.00004 0.00128
H10 -0.00016 0.00016 0.00442
H11 0.00363 -0.00262 -0.00384
H12 -0.00384 -0.00248 -0.00318
H13 -0.00027 0.00002 0.00106
H14 -0.00176 0.00255 0.00486
H15 0.00413 0.00212 -0.00382
H16 -0.00392 0.00312 -0.00299
H17 0.00054 0.00041 0.00026
H18 -0.00010 0.00001 0.00215
H19 -0.00426 -0.00222 -0.00375
H20 0.00439 -0.00249 -0.00359
H21 -0.00013 -0.00007 0.00064
H22 -0.00628 -0.00356 -0.00153
H23 -0.00349 0.00212 -0.00374
H24 0.00493 0.00216 -0.00341
N1 0.00055 0.00031 0.00169
N2 -0.02001 -0.01055 -0.00419
N3 0.17960 0.10192 0.00399
N4 0.00021 -0.00028 -0.00013
N5 -0.00108 -0.00061 0.00125
N6 -0.00854 0.00845 0.00164
N7 -0.03222 -0.01966 0.00154
N8 0.00041 0.00056 -0.00075
N9 0.00036 0.00126 0.00163
N10 0.00229 -0.01188 0.00098
N11 -0.03383 -0.01937 0.00104
N12 -0.00002 -0.00038 -0.00007
Mg1 -0.00025 0.00005 0.00599
Mg2 0.00017 0.00027 -0.00386
Mg3 -0.00003 -0.00007 0.00512
Mg4 -0.01622 -0.01013 0.00367
Mg5 -0.00019 -0.00008 0.00555
Mg6 -0.00032 -0.00013 -0.00340
Mg7 0.00000 0.00024 0.00591
Mg8 -0.01555 -0.00221 -0.00916
Mg9 0.00007 0.00000 0.00685
Mg10 0.00056 -0.00048 -0.00252
Mg11 -0.00046 -0.00011 0.00667
Mg12 -0.00917 -0.00998 -0.00708
Ti1 -0.00029 0.00037 -0.00004
Ti2 -0.00503 -0.00321 -0.00095
Ti3 -0.02095 0.00008 0.00974
Ti4 -0.00043 0.00060 -0.00070
Ti5 0.00164 -0.00107 -0.00139
Ti6 -0.00439 0.00161 -0.00102
Ti7 -0.00921 -0.01639 0.00712
Ti8 -0.00098 0.00004 -0.00084
Ti9 -0.00131 -0.00067 -0.00005
Ti10 0.00094 -0.00449 -0.00051
Ti11 -0.00210 0.00035 -0.01640
Ti12 0.00020 0.00010 -0.00099

N3 moved by -0.00201 0.00000 0.01486
H1 -0.00017 0.00020 0.00086
H2 -0.00017 0.00001 0.00471
H3 0.00036 0.00399 -0.00398
H4 0.00024 0.00471 -0.00277
H5 -0.00020 -0.00012 0.00085
H6 0.00045 -0.01350 0.01195
H7 0.00035 -0.00399 0.00063
H8 0.00065 -0.00475 0.00147
H9 -0.00007 -0.00016 0.00106
H10 -0.00017 0.00016 0.00487
H11 0.00398 -0.00214 -0.00336
H12 -0.00383 -0.00250 -0.00276
H13 -0.00026 0.00002 0.00116
H14 -0.00930 0.00542 0.01109
H15 0.00388 0.00198 0.00067
H16 -0.00467 0.00298 0.00153
H17 -0.00016 -0.00002 0.00056
H18 -0.00011 0.00001 0.00271
H19 -0.00350 -0.00209 -0.00328
H20 0.00434 -0.00254 -0.00317
H21 -0.00012 -0.00006 0.00074
H22 0.01086 0.00582 0.01109
H23 -0.00318 0.00202 0.00096
H24 0.00467 0.00210 0.00111
N1 0.00055 0.00031 0.00290
N2 0.00019 0.00053 0.00977
N3 0.02067 0.00539 -0.23663
N4 0.00019 -0.00028 0.00005
N5 -0.00107 -0.00059 0.00245
N6 -0.00456 0.00324 0.01046
N7 -0.00470 -0.00113 -0.02898
N8 0.00043 0.00055 -0.00095
N9 0.00034 0.00123 0.00285
N10 0.00049 -0.00383 0.00902
N11 -0.00549 -0.00036 -0.02897
N12 -0.00002 -0.00036 0.00011
Mg1 -0.00045 -0.00006 0.00484
Mg2 0.00017 0.00028 -0.00476
Mg3 -0.00017 0.00005 -0.00430
Mg4 -0.00422 -0.00260 0.02111
Mg5 -0.00001 -0.00011 0.00473
Mg6 -0.00034 -0.00013 -0.00429
Mg7 -0.00020 0.00018 -0.00548
Mg8 0.00077 -0.00136 0.02118
Mg9 0.00005 0.00011 0.00585
Mg10 0.00058 -0.00049 -0.00342
Mg11 -0.00033 -0.00004 -0.00417
Mg12 -0.00041 0.00300 0.02130
Ti1 -0.00030 0.00036 -0.00029
Ti2 -0.00123 0.00009 0.00167
Ti3 -0.00359 0.00322 0.05544
Ti4 -0.00042 0.00043 -0.00119
Ti5 0.00163 -0.00107 -0.00173
Ti6 -0.00069 0.00043 0.00266
Ti7 0.00635 -0.00345 0.05725
Ti8 -0.00086 0.00011 -0.00133
Ti9 -0.00131 -0.00065 -0.00030
Ti10 -0.00013 -0.00074 0.00260
Ti11 -0.00584 -0.00001 0.05343
Ti12 0.00007 0.00020 -0.00158

N3 moved by 0.00201 0.00000 -0.01486
H1 -0.00022 0.00001 0.00062
H2 -0.00017 0.00001 0.00380
H3 0.00034 0.00449 -0.00381
H4 0.00025 0.00463 -0.00362
H5 -0.00019 -0.00011 0.00064
H6 -0.00080 0.01332 -0.00318
H7 0.00036 -0.00450 -0.00840
H8 -0.00018 -0.00459 -0.00785
H9 -0.00046 0.00013 0.00105
H10 -0.00017 0.00016 0.00397
H11 0.00421 -0.00205 -0.00433
H12 -0.00387 -0.00242 -0.00361
H13 -0.00026 0.00002 0.00097
H14 0.00921 -0.00551 -0.00692
H15 0.00432 0.00221 -0.00836
H16 -0.00301 0.00192 -0.00790
H17 -0.00007 0.00016 0.00070
H18 -0.00011 0.00000 0.00159
H19 -0.00333 -0.00222 -0.00426
H20 0.00436 -0.00248 -0.00402
H21 -0.00013 -0.00007 0.00054
H22 -0.01130 -0.00589 -0.00261
H23 -0.00365 0.00230 -0.00851
H24 0.00402 0.00292 -0.00829
N1 0.00055 0.00030 0.00048
N2 0.00000 0.00034 -0.00968
N3 -0.02256 -0.00418 0.23818
N4 0.00022 -0.00026 -0.00032
N5 -0.00110 -0.00064 0.00004
N6 0.00451 -0.00241 -0.01040
N7 0.00539 -0.00139 0.03220
N8 0.00040 0.00057 -0.00056
N9 0.00037 0.00128 0.00042
N10 0.00036 0.00229 -0.01024
N11 0.00659 -0.00025 0.03230
N12 -0.00002 -0.00039 -0.00026
Mg1 -0.00011 0.00009 0.00655
Mg2 0.00017 0.00025 -0.00297
Mg3 -0.00020 -0.00001 0.01572
Mg4 0.00618 0.00304 -0.03015
Mg5 -0.00035 0.00006 0.00663
Mg6 -0.00030 -0.00012 -0.00250
Mg7 0.00031 -0.00014 0.01943
Mg8 -0.00239 0.00217 -0.02873
Mg9 0.00005 -0.00015 0.00802
Mg10 0.00054 -0.00047 -0.00161
Mg11 -0.00023 0.00002 0.01560
Mg12 0.00149 -0.00344 -0.02731
Ti1 -0.00028 0.00038 0.00021
Ti2 0.00035 -0.00124 -0.00281
Ti3 0.00304 -0.00217 -0.05453
Ti4 -0.00044 0.00073 -0.00019
Ti5 0.00164 -0.00108 -0.00105
Ti6 -0.00131 -0.00052 -0.00419
Ti7 -0.00180 0.00487 -0.05933
Ti8 -0.00113 -0.00002 -0.00033
Ti9 -0.00131 -0.00067 0.00020
Ti10 0.00057 0.00051 -0.00442
Ti11 0.00130 0.00020 -0.05226
Ti12 0.00038 0.00002 -0.00037

N4 moved by 0.01299 -0.00750 0.00000
H1 -0.00020 0.00012 0.00074
H2 -0.00031 -0.00007 0.00408
H3 0.00035 0.00424 -0.00387
H4 0.00018 0.00464 -0.00318
H5 0.00940 -0.00620 0.00540
H6 -0.00013 -0.00018 0.00442
H7 -0.00014 -0.00417 -0.00204
H8 0.00030 -0.00473 -0.00338
H9 -0.00026 -0.00002 0.00107
H10 -0.00002 0.00005 0.00478
H11 0.00409 -0.00210 -0.00383
H12 -0.00381 -0.00248 -0.00317
H13 0.00523 0.00224 -0.00142
H14 -0.00011 0.00004 0.00215
H15 0.00326 0.00196 -0.00715
H16 -0.00384 0.00245 -0.00306
H17 -0.00013 0.00007 0.00064
H18 -0.00010 0.00012 0.00202
H19 -0.00342 -0.00215 -0.00376
H20 0.00435 -0.00244 -0.00358
H21 0.00012 -0.00544 -0.00155
H22 -0.00020 -0.00003 0.00426
H23 -0.00423 0.00249 -0.00229
H24 0.00435 0.00244 -0.00348
N1 -0.00222 -0.01071 0.00067
N2 -0.00002 0.00038 -0.00008
N3 -0.00109 0.00061 0.00125
N4 -0.21046 0.12246 0.00046
N5 0.00758 0.00772 0.00005
N6 0.00021 0.00027 -0.00014
N7 0.00036 -0.00125 0.00164
N8 0.01247 -0.00740 -0.00062
N9 0.02010 -0.01034 0.00428
N10 0.00041 -0.00056 -0.00076
N11 0.00055 -0.00031 0.00169
N12 0.01416 -0.00808 -0.00024
Mg1 -0.00028 0.00001 0.00572
Mg2 0.00093 0.00109 -0.00391
Mg3 -0.00028 0.00011 0.00565
Mg4 0.00017 -0.00027 -0.00385
Mg5 -0.00018 -0.00002 0.00560
Mg6 -0.00030 -0.00003 -0.00338
Mg7 -0.00006 -0.00011 0.00693
Mg8 -0.00032 0.00012 -0.00343
Mg9 0.00005 -0.00002 0.00698
Mg10 0.00016 -0.00160 -0.00251
Mg11 -0.00055 -0.00028 0.00569
Mg12 0.00055 0.00048 -0.00255
Ti1 0.02685 -0.01529 -0.00962
Ti2 -0.00043 -0.00058 -0.00069
Ti3 -0.00029 -0.00037 -0.00004
Ti4 0.02369 -0.00422 0.00911
Ti5 0.02279 -0.01389 0.00114
Ti6 -0.00100 -0.00004 -0.00083
Ti7 0.00164 0.00107 -0.00138
Ti8 0.03111 -0.01596 -0.01888
Ti9 0.02108 -0.01444 0.00391
Ti10 0.00022 -0.00011 -0.00097
Ti11 -0.00131 0.00067 -0.00005
Ti12 0.01898 -0.02000 0.00933

N4 moved by -0.01299 0.00750 0.00000
H1 -0.00019 0.00012 0.00075
H2 -0.00002 0.00009 0.00443
H3 0.00035 0.00424 -0.00388
H4 0.00031 0.00469 -0.00320
H5 -0.00982 0.00600 -0.00375
H6 -0.00020 -0.00014 0.00444
H7 0.00083 -0.00432 -0.00571
H8 0.00018 -0.00461 -0.00297
H9 -0.00026 -0.00002 0.00107
H10 -0.00034 0.00029 0.00404
H11 0.00411 -0.00210 -0.00386
H12 -0.00389 -0.00244 -0.00320
H13 -0.00578 -0.00233 0.00352
H14 -0.00011 -0.00005 0.00217
H15 0.00499 0.00218 -0.00040
H16 -0.00386 0.00246 -0.00327
H17 -0.00012 0.00006 0.00064
H18 -0.00013 -0.00013 0.00227
H19 -0.00341 -0.00217 -0.00378
H20 0.00436 -0.00258 -0.00361
H21 -0.00029 0.00540 0.00281
H22 -0.00014 0.00001 0.00427
H23 -0.00259 0.00184 -0.00524
H24 0.00437 0.00258 -0.00367
N1 0.00316 0.01163 0.00297
N2 -0.00002 0.00038 -0.00007
N3 -0.00108 0.00062 0.00128
N4 0.21049 -0.12271 -0.00009
N5 -0.01011 -0.00898 0.00273
N6 0.00021 0.00027 -0.00013
N7 0.00035 -0.00126 0.00167
N8 -0.01202 0.00793 -0.00067
N9 -0.01901 0.01262 -0.00132
N10 0.00042 -0.00056 -0.00075
N11 0.00054 -0.00030 0.00172
N12 -0.01387 0.00798 0.00029
Mg1 -0.00028 0.00001 0.00568
Mg2 -0.00058 -0.00060 -0.00380
Mg3 -0.00011 -0.00006 0.00567
Mg4 0.00017 -0.00026 -0.00393
Mg5 -0.00019 -0.00002 0.00578
Mg6 -0.00038 -0.00020 -0.00339
Mg7 0.00018 0.00016 0.00692
Mg8 -0.00032 0.00012 -0.00342
Mg9 0.00005 -0.00003 0.00692
Mg10 0.00098 0.00065 -0.00250
Mg11 -0.00002 0.00025 0.00570
Mg12 0.00056 0.00048 -0.00254
Ti1 -0.02436 0.01426 0.00683
Ti2 -0.00043 -0.00058 -0.00068
Ti3 -0.00029 -0.00037 -0.00006
Ti4 -0.02380 0.00564 -0.01000
Ti5 -0.02055 0.01113 -0.00487
Ti6 -0.00100 -0.00005 -0.00082
Ti7 0.00164 0.00108 -0.00141
Ti8 -0.03540 0.01740 0.01914
Ti9 -0.02372 0.01434 -0.00491
Ti10 0.00022 -0.00011 -0.00097
Ti11 -0.00131 0.00066 -0.00007
Ti12 -0.01845 0.01937 -0.01076

N4 moved by 0.01299 0.00750 0.00000
H1 -0.00020 0.00012 0.00075
H2 -0.00034 0.00014 0.00445
H3 0.00035 0.00424 -0.00386
H4 0.00023 0.00460 -0.00318
H5 0.00468 -0.00271 0.00285
H6 -0.00013 -0.00014 0.00442
H7 -0.00003 -0.00507 -0.00048
H8 0.00030 -0.00473 -0.00328
H9 -0.00026 -0.00002 0.00107
H10 -0.00017 -0.00003 0.00462
H11 0.00409 -0.00210 -0.00383
H12 -0.00381 -0.00243 -0.00317
H13 0.00987 0.00527 -0.00351
H14 -0.00015 0.00002 0.00215
H15 0.00343 0.00155 -0.00540
H16 -0.00377 0.00249 -0.00298
H17 -0.00013 0.00007 0.00064
H18 0.00001 0.00007 0.00189
H19 -0.00341 -0.00216 -0.00375
H20 0.00429 -0.00248 -0.00358
H21 0.00059 0.00591 0.00301
H22 -0.00017 -0.00005 0.00426
H23 -0.00369 0.00179 -0.00567
H24 0.00435 0.00253 -0.00369
N1 -0.00203 0.01199 0.00347
N2 -0.00002 0.00037 -0.00008
N3 -0.00109 0.00062 0.00125
N4 -0.20917 -0.12120 0.00042
N5 0.01874 0.01073 -0.00157
N6 0.00021 0.00027 -0.00013
N7 0.00036 -0.00125 0.00164
N8 0.01294 0.00782 -0.00090
N9 0.00856 -0.00658 0.00333
N10 0.00042 -0.00056 -0.00076
N11 0.00055 -0.00031 0.00169
N12 0.01405 0.00729 -0.00020
Mg1 -0.00028 0.00001 0.00564
Mg2 -0.00021 0.00132 -0.00391
Mg3 -0.00028 0.00000 0.00563
Mg4 0.00017 -0.00026 -0.00385
Mg5 -0.00019 -0.00002 0.00562
Mg6 -0.00032 -0.00003 -0.00337
Mg7 0.00010 -0.00017 0.00693
Mg8 -0.00031 0.00012 -0.00343
Mg9 0.00005 -0.00002 0.00702
Mg10 0.00131 -0.00139 -0.00256
Mg11 -0.00020 -0.00035 0.00568
Mg12 0.00055 0.00048 -0.00250
Ti1 0.02505 0.01162 -0.00509
Ti2 -0.00043 -0.00058 -0.00069
Ti3 -0.00029 -0.00037 -0.00004
Ti4 0.03220 0.02219 0.02000
Ti5 0.02237 0.01086 0.00428
Ti6 -0.00100 -0.00005 -0.00084
Ti7 0.00164 0.00107 -0.00139
Ti8 0.02423 0.00678 -0.01012
Ti9 0.02117 0.01499 -0.00422
Ti10 0.00022 -0.00011 -0.00098
Ti11 -0.00131 0.00067 -0.00005
Ti12 0.01632 0.01718 -0.00966

N4 moved by -0.01299 -0.00750 0.00000
H1 -0.00019 0.00012 0.00075
H2 -0.00001 -0.00011 0.00405
H3 0.00036 0.00425 -0.00389
H4 0.00025 0.00474 -0.00321
H5 -0.00505 0.00235 -0.00138
H6 -0.00020 -0.00018 0.00444
H7 0.00066 -0.00344 -0.00714
H8 0.00018 -0.00462 -0.00307
H9 -0.00026 -0.00002 0.00107
H10 -0.00016 0.00035 0.00421
H11 0.00411 -0.00210 -0.00386
H12 -0.00389 -0.00248 -0.00320
H13 -0.01035 -0.00523 0.00580
H14 -0.00007 -0.00003 0.00217
H15 0.00478 0.00263 -0.00228
H16 -0.00392 0.00243 -0.00336
H17 -0.00012 0.00007 0.00064
H18 -0.00021 -0.00005 0.00239
H19 -0.00342 -0.00216 -0.00379
H20 0.00441 -0.00254 -0.00361
H21 -0.00094 -0.00595 -0.00176
H22 -0.00017 0.00003 0.00428
H23 -0.00313 0.00255 -0.00186
H24 0.00435 0.00250 -0.00347
N1 0.00328 -0.01105 0.00019
N2 -0.00002 0.00038 -0.00007
N3 -0.00108 0.00061 0.00129
N4 0.20991 0.12072 -0.00011
N5 -0.02130 -0.01216 0.00377
N6 0.00021 0.00027 -0.00013
N7 0.00035 -0.00126 0.00168
N8 -0.01243 -0.00607 -0.00040
N9 -0.00751 0.00908 0.00020
N10 0.00042 -0.00056 -0.00075
N11 0.00055 -0.00030 0.00173
N12 -0.01368 -0.00864 0.00025
Mg1 -0.00027 0.00001 0.00577
Mg2 0.00052 -0.00078 -0.00379
Mg3 -0.00007 0.00006 0.00568
Mg4 0.00017 -0.00026 -0.00394
Mg5 -0.00018 -0.00002 0.00576
Mg6 -0.00028 -0.00019 -0.00339
Mg7 0.00001 0.00020 0.00692
Mg8 -0.00032 0.00012 -0.00342
Mg9 0.00005 -0.00002 0.00688
Mg10 -0.00020 0.00040 -0.00244
Mg11 -0.00036 0.00034 0.00570
Mg12 0.00055 0.00048 -0.00258
Ti1 -0.02457 -0.01147 0.00408
Ti2 -0.00043 -0.00058 -0.00067
Ti3 -0.00029 -0.00037 -0.00007
Ti4 -0.03073 -0.01970 -0.01946
Ti5 -0.02203 -0.01472 -0.00968
Ti6 -0.00100 -0.00005 -0.00081
Ti7 0.00164 0.00107 -0.00142
Ti8 -0.02698 -0.00635 0.00898
Ti9 -0.02380 -0.01510 0.00315
Ti10 0.00023 -0.00011 -0.00096
Ti11 -0.00131 0.00066 -0.00008
Ti12 -0.01600 -0.01773 0.00823

N4 moved by -0.00201 0.00000 0.01486
H1 -0.00019 0.00012 0.00075
H2 -0.00014 0.00037 0.00491
H3 0.00035 0.00422 -0.00346
H4 0.00025 0.00471 -0.00272
H5 -0.00388 0.00254 0.00638
H6 -0.00017 -0.00016 0.00452
H7 0.00103 -0.00352 -0.00262
H8 0.00010 -0.00450 -0.00312
H9 -0.00026 -0.00002 0.00107
H10 0.00012 -0.00001 0.00504
H11 0.00408 -0.00209 -0.00343
H12 -0.00388 -0.00248 -0.00276
H13 0.00143 0.00064 0.00781
H14 -0.00011 -0.00001 0.00223
H15 0.00336 0.00235 -0.00177
H16 -0.00365 0.00250 -0.00317
H17 -0.00012 0.00007 0.00065
H18 -0.00032 -0.00012 0.00293
H19 -0.00340 -0.00215 -0.00335
H20 0.00438 -0.00253 -0.00313
H21 -0.00054 -0.00326 0.00679
H22 -0.00017 0.00000 0.00434
H23 -0.00304 0.00131 -0.00206
H24 0.00428 0.00232 -0.00355
N1 0.00124 0.00438 0.01169
N2 -0.00001 0.00038 -0.00003
N3 -0.00108 0.00061 0.00143
N4 0.03299 -0.00031 -0.26087
N5 -0.00609 -0.00367 0.01134
N6 0.00021 0.00027 -0.00009
N7 0.00035 -0.00125 0.00182
N8 -0.00135 0.00034 -0.00740
N9 0.00194 0.00079 0.01133
N10 0.00041 -0.00056 -0.00075
N11 0.00054 -0.00030 0.00187
N12 -0.00233 -0.00012 -0.00676
Mg1 -0.00028 0.00001 0.00490
Mg2 0.00010 0.00016 -0.00435
Mg3 -0.00017 0.00002 0.01039
Mg4 0.00017 -0.00026 -0.00401
Mg5 -0.00019 -0.00002 0.00490
Mg6 -0.00030 -0.00013 -0.00310
Mg7 0.00006 0.00004 0.00729
Mg8 -0.00031 0.00013 -0.00353
Mg9 0.00005 -0.00002 0.00594
Mg10 0.00055 -0.00038 -0.00307
Mg11 -0.00027 0.00004 0.00634
Mg12 0.00055 0.00047 -0.00265
Ti1 -0.00353 -0.00063 0.04032
Ti2 -0.00043 -0.00056 -0.00073
Ti3 -0.00029 -0.00038 -0.00013
Ti4 0.01178 0.00869 0.02914
Ti5 -0.00438 -0.00192 0.03647
Ti6 -0.00098 -0.00005 -0.00087
Ti7 0.00164 0.00107 -0.00148
Ti8 -0.02192 0.01037 0.03340
Ti9 -0.00441 0.00032 0.03938
Ti10 0.00021 -0.00012 -0.00102
Ti11 -0.00131 0.00067 -0.00014
Ti12 -0.00266 -0.01837 0.03073

N4 moved by 0.00201 0.00000 -0.01486
H1 -0.00019 0.00011 0.00074
H2 -0.00020 -0.00036 0.00356
H3 0.00035 0.00426 -0.00430
H4 0.00024 0.00463 -0.00367
H5 0.00347 -0.00273 -0.00480
H6 -0.00016 -0.00016 0.00431
H7 -0.00033 -0.00495 -0.00510
H8 0.00038 -0.00483 -0.00324
H9 -0.00026 -0.00002 0.00106
H10 -0.00046 0.00034 0.00377
H11 0.00412 -0.00211 -0.00427
H12 -0.00381 -0.00244 -0.00362
H13 -0.00208 -0.00070 -0.00553
H14 -0.00011 0.00000 0.00205
H15 0.00483 0.00184 -0.00584
H16 -0.00404 0.00242 -0.00318
H17 -0.00013 0.00007 0.00064
H18 0.00011 0.00013 0.00132
H19 -0.00343 -0.00217 -0.00419
H20 0.00432 -0.00248 -0.00406
H21 0.00029 0.00319 -0.00539
H22 -0.00017 -0.00001 0.00416
H23 -0.00378 0.00300 -0.00541
H24 0.00442 0.00269 -0.00362
N1 -0.00018 -0.00421 -0.00873
N2 -0.00002 0.00037 -0.00012
N3 -0.00109 0.00062 0.00105
N4 -0.03276 -0.00023 0.26064
N5 0.00442 0.00277 -0.00932
N6 0.00021 0.00027 -0.00018
N7 0.00035 -0.00126 0.00144
N8 0.00218 0.00073 0.00595
N9 -0.00147 0.00182 -0.00843
N10 0.00041 -0.00056 -0.00076
N11 0.00055 -0.00031 0.00149
N12 0.00232 -0.00057 0.00669
Mg1 -0.00028 0.00001 0.00655
Mg2 0.00024 0.00037 -0.00333
Mg3 -0.00020 0.00003 0.00109
Mg4 0.00017 -0.00027 -0.00373
Mg5 -0.00019 -0.00002 0.00653
Mg6 -0.00033 -0.00012 -0.00370
Mg7 0.00005 0.00000 0.00659
Mg8 -0.00032 0.00012 -0.00327
Mg9 0.00005 -0.00002 0.00801
Mg10 0.00056 -0.00058 -0.00191
Mg11 -0.00029 -0.00006 0.00504
Mg12 0.00056 0.00048 -0.00238
Ti1 0.00486 0.00026 -0.04209
Ti2 -0.00043 -0.00060 -0.00065
Ti3 -0.00029 -0.00037 0.00004
Ti4 -0.01141 -0.00685 -0.02934
Ti5 0.00648 -0.00090 -0.04035
Ti6 -0.00101 -0.00004 -0.00079
Ti7 0.00164 0.00107 -0.00130
Ti8 0.01800 -0.00919 -0.03317
Ti9 0.00182 0.00011 -0.04085
Ti10 0.00024 -0.00010 -0.00094
Ti11 -0.00131 0.00067 0.00003
Ti12 0.00313 0.01683 -0.03118

N7 moved by 0.01299 -0.00750 0.00000
H1 -0.00065 0.00018 0.00089
H2 -0.00017 0.00001 0.00425
H3 0.00070 0.00365 -0.00388
H4 0.00023 0.00464 -0.00320
H5 -0.00019 -0.00012 0.00074
H6 0.00203 0.00328 0.00734
H7 0.00042 -0.00429 -0.00389
H8 -0.00029 -0.00506 -0.00301
H9 -0.00054 0.00029 0.00118
H10 -0.00017 0.00016 0.00441
H11 0.00418 -0.00215 -0.00376
H12 -0.00383 -0.00244 -0.00319
H13 -0.00026 0.00002 0.00106
H14 -0.00147 -0.00266 0.00483
H15 0.00407 0.00212 -0.00384
H16 -0.00384 0.00312 -0.00302
H17 -0.00095 0.00057 0.00032
H18 -0.00011 0.00001 0.00212
H19 -0.00276 -0.00213 -0.00376
H20 0.00432 -0.00249 -0.00360
H21 -0.00011 -0.00007 0.00066
H22 0.00603 -0.00360 -0.00151
H23 -0.00345 0.00218 -0.00377
H24 0.00498 0.00215 -0.00388
N1 0.00055 0.00031 0.00167
N2 -0.00309 -0.01111 0.00160
N3 0.03257 -0.01966 0.00126
N4 0.00021 -0.00027 -0.00013
N5 -0.00108 -0.00061 0.00123
N6 0.00845 0.00848 0.00218
N7 -0.17770 0.10461 0.00639
N8 0.00041 0.00056 -0.00076
N9 0.00035 0.00125 0.00162
N10 0.02003 -0.01209 -0.00366
N11 0.03289 -0.01930 0.00221
N12 -0.00001 -0.00038 -0.00008
Mg1 -0.00024 0.00003 0.00556
Mg2 0.00017 0.00026 -0.00384
Mg3 -0.00018 0.00020 0.00517
Mg4 0.00983 -0.01209 -0.00967
Mg5 -0.00018 -0.00007 0.00553
Mg6 -0.00031 -0.00012 -0.00338
Mg7 -0.00011 -0.00013 0.00598
Mg8 0.01357 -0.00297 -0.00811
Mg9 0.00001 0.00000 0.00713
Mg10 0.00055 -0.00048 -0.00249
Mg11 -0.00010 -0.00012 0.00672
Mg12 0.01709 -0.00869 0.00479
Ti1 -0.00029 0.00037 -0.00003
Ti2 0.00367 0.00167 -0.00069
Ti3 0.01094 -0.01798 0.00816
Ti4 -0.00041 0.00057 -0.00069
Ti5 0.00164 -0.00107 -0.00138
Ti6 0.00360 -0.00271 -0.00032
Ti7 0.02242 -0.00114 0.00541
Ti8 -0.00102 0.00004 -0.00083
Ti9 -0.00131 -0.00067 -0.00004
Ti10 0.00062 -0.00479 -0.00115
Ti11 -0.00190 0.00059 -0.01785
Ti12 0.00022 0.00013 -0.00098

N7 moved by -0.01299 0.00750 0.00000
H1 0.00026 0.00009 0.00059
H2 -0.00017 0.00001 0.00426
H3 0.00001 0.00485 -0.00388
H4 0.00026 0.00470 -0.00318
H5 -0.00020 -0.00011 0.00075
H6 -0.00225 -0.00356 0.00156
H7 0.00028 -0.00420 -0.00383
H8 0.00077 -0.00429 -0.00333
H9 -0.00002 -0.00034 0.00094
H10 -0.00016 0.00016 0.00443
H11 0.00403 -0.00206 -0.00392
H12 -0.00387 -0.00248 -0.00317
H13 -0.00027 0.00002 0.00108
H14 0.00127 0.00255 -0.00048
H15 0.00413 0.00208 -0.00381
H16 -0.00385 0.00180 -0.00331
H17 0.00071 -0.00044 0.00096
H18 -0.00011 0.00000 0.00218
H19 -0.00408 -0.00220 -0.00377
H20 0.00438 -0.00253 -0.00358
H21 -0.00013 -0.00006 0.00063
H22 -0.00643 0.00362 0.00998
H23 -0.00338 0.00214 -0.00373
H24 0.00373 0.00287 -0.00327
N1 0.00055 0.00030 0.00172
N2 0.00297 0.01177 -0.00180
N3 -0.03429 0.02150 0.00115
N4 0.00021 -0.00028 -0.00014
N5 -0.00108 -0.00062 0.00128
N6 -0.00799 -0.00781 -0.00250
N7 0.17814 -0.10698 -0.00389
N8 0.00042 0.00056 -0.00076
N9 0.00035 0.00126 0.00166
N10 -0.01904 0.01088 0.00266
N11 -0.03210 0.01799 0.00108
N12 -0.00002 -0.00037 -0.00008
Mg1 -0.00032 -0.00001 0.00582
Mg2 0.00017 0.00027 -0.00390
Mg3 -0.00019 -0.00015 0.00612
Mg4 -0.00962 0.01082 0.00153
Mg5 -0.00019 0.00002 0.00583
Mg6 -0.00032 -0.00013 -0.00343
Mg7 0.00021 0.00017 0.00780
Mg8 -0.01361 0.00369 0.00091
Mg9 0.00010 -0.00005 0.00673
Mg10 0.00056 -0.00048 -0.00255
Mg11 -0.00045 0.00009 0.00461
Mg12 -0.01819 0.01087 -0.01168
Ti1 -0.00029 0.00037 -0.00005
Ti2 -0.00449 -0.00285 -0.00059
Ti3 -0.01212 0.01652 -0.00765
Ti4 -0.00045 0.00059 -0.00068
Ti5 0.00164 -0.00107 -0.00141
Ti6 -0.00562 0.00262 -0.00117
Ti7 -0.01879 0.00423 -0.00752
Ti8 -0.00098 0.00006 -0.00082
Ti9 -0.00131 -0.00066 -0.00006
Ti10 -0.00014 0.00454 -0.00070
Ti11 0.00117 -0.00037 0.01936
Ti12 0.00023 0.00009 -0.00097

N7 moved by 0.01299 0.00750 0.00000
H1 -0.00084 -0.00030 0.00112
H2 -0.00017 0.00001 0.00426
H3 0.00105 0.00437 -0.00388
H4 0.00021 0.00464 -0.00319
H5 -0.00019 -0.00011 0.00075
H6 0.00602 0.00339 0.01016
H7 0.00042 -0.00420 -0.00386
H8 -0.00029 -0.00428 -0.00335
H9 -0.00052 -0.00042 0.00084
H10 -0.00017 0.00016 0.00443
H11 0.00419 -0.00202 -0.00379
H12 -0.00383 -0.00248 -0.00318
H13 -0.00025 0.00002 0.00105
H14 -0.00151 0.00261 -0.00050
H15 0.00406 0.00208 -0.00382
H16 -0.00323 0.00281 -0.00288
H17 -0.00073 0.00008 0.00047
H18 -0.00011 0.00000 0.00215
H19 -0.00294 -0.00144 -0.00377
H20 0.00434 -0.00249 -0.00359
H21 -0.00012 -0.00007 0.00065
H22 0.00195 -0.00349 0.00139
H23 -0.00344 0.00214 -0.00376
H24 0.00436 0.00184 -0.00374
N1 0.00054 0.00030 0.00170
N2 -0.00266 0.01194 -0.00188
N3 0.03145 0.01893 0.00124
N4 0.00021 -0.00027 -0.00014
N5 -0.00109 -0.00061 0.00126
N6 0.01949 0.01203 0.00451
N7 -0.17738 -0.10693 -0.00189
N8 0.00041 0.00056 -0.00076
N9 0.00036 0.00125 0.00164
N10 0.00923 -0.00774 -0.00252
N11 0.03382 0.02056 0.00224
N12 -0.00001 -0.00038 -0.00008
Mg1 -0.00023 -0.00001 0.00582
Mg2 0.00017 0.00026 -0.00388
Mg3 -0.00001 0.00013 0.00465
Mg4 0.00995 0.01103 0.00150
Mg5 -0.00023 -0.00003 0.00537
Mg6 -0.00031 -0.00013 -0.00341
Mg7 -0.00011 0.00017 0.00787
Mg8 0.01864 0.01062 -0.01280
Mg9 0.00002 -0.00002 0.00701
Mg10 0.00055 -0.00048 -0.00253
Mg11 -0.00027 -0.00019 0.00618
Mg12 0.01389 0.00413 0.00166
Ti1 -0.00029 0.00037 -0.00004
Ti2 -0.00021 0.00319 -0.00043
Ti3 -0.00161 -0.00102 0.01797
Ti4 -0.00041 0.00059 -0.00068
Ti5 0.00164 -0.00107 -0.00139
Ti6 0.00362 0.00264 -0.00040
Ti7 0.02187 0.00266 -0.00925
Ti8 -0.00100 0.00002 -0.00082
Ti9 -0.00131 -0.00066 -0.00005
Ti10 0.00362 -0.00294 -0.00137
Ti11 0.00921 0.01811 -0.00928
Ti12 0.00020 0.00012 -0.00097

N7 moved by -0.01299 -0.00750 0.00000
H1 0.00043 0.00053 0.00037
H2 -0.00017 0.00001 0.00426
H3 -0.00033 0.00410 -0.00387
H4 0.00028 0.00469 -0.00319
H5 -0.00019 -0.00012 0.00074
H6 -0.00629 -0.00368 -0.00137
H7 0.00028 -0.00429 -0.00386
H8 0.00078 -0.00506 -0.00299
H9 0.00003 0.00036 0.00128
H10 -0.00016 0.00016 0.00441
H11 0.00400 -0.00219 -0.00389
H12 -0.00386 -0.00245 -0.00318
H13 -0.00027 0.00002 0.00109
H14 0.00127 -0.00272 0.00486
H15 0.00414 0.00211 -0.00382
H16 -0.00447 0.00211 -0.00345
H17 0.00048 0.00009 0.00081
H18 -0.00010 0.00001 0.00215
H19 -0.00389 -0.00286 -0.00376
H20 0.00436 -0.00253 -0.00359
H21 -0.00013 -0.00007 0.00064
H22 -0.00242 0.00352 0.00718
H23 -0.00338 0.00218 -0.00374
H24 0.00434 0.00318 -0.00341
N1 0.00055 0.00031 0.00169
N2 0.00270 -0.01129 0.00169
N3 -0.03331 -0.01840 0.00115
N4 0.00020 -0.00027 -0.00013
N5 -0.00108 -0.00061 0.00125
N6 -0.01925 -0.01158 -0.00424
N7 0.17841 0.10457 0.00440
N8 0.00042 0.00056 -0.00075
N9 0.00035 0.00126 0.00164
N10 -0.00845 0.00673 0.00098
N11 -0.03315 -0.02054 0.00104
N12 -0.00002 -0.00037 -0.00007
Mg1 -0.00033 0.00003 0.00556
Mg2 0.00017 0.00027 -0.00387
Mg3 -0.00036 -0.00009 0.00666
Mg4 -0.00947 -0.01229 -0.00963
Mg5 -0.00014 -0.00002 0.00598
Mg6 -0.00032 -0.00012 -0.00340
Mg7 0.00022 -0.00013 0.00591
Mg8 -0.01705 -0.00913 0.00413
Mg9 0.00008 -0.00002 0.00685
Mg10 0.00055 -0.00048 -0.00252
Mg11 -0.00028 0.00017 0.00513
Mg12 -0.01337 -0.00271 -0.00709
Ti1 -0.00029 0.00037 -0.00004
Ti2 -0.00069 -0.00435 -0.00087
Ti3 -0.00094 -0.00090 -0.01639
Ti4 -0.00045 0.00056 -0.00069
Ti5 0.00164 -0.00107 -0.00139
Ti6 -0.00557 -0.00271 -0.00109
Ti7 -0.01891 0.00041 0.00712
Ti8 -0.00100 0.00007 -0.00084
Ti9 -0.00131 -0.00067 -0.00005
Ti10 -0.00321 0.00270 -0.00051
Ti11 -0.01124 -0.01745 0.00974
Ti12 0.00025 0.00010 -0.00099

N7 moved by -0.00201 0.00000 0.01486
H1 -0.00027 0.00009 0.00067
H2 -0.00017 0.00001 0.00471
H3 0.00026 0.00427 -0.00340
H4 0.00021 0.00468 -0.00277
H5 -0.00020 -0.00012 0.00085
H6 0.01054 0.00623 0.01126
H7 0.00034 -0.00397 0.00085
H8 0.00033 -0.00555 0.00149
H9 -0.00027 0.00013 0.00103
H10 -0.00017 0.00016 0.00487
H11 0.00388 -0.00195 -0.00395
H12 -0.00388 -0.00243 -0.00276
H13 -0.00027 0.00002 0.00116
H14 0.00010 -0.01008 0.01049
H15 0.00389 0.00196 0.00067
H16 -0.00367 0.00278 0.00147
H17 0.00005 -0.00004 0.00079
H18 -0.00011 0.00000 0.00271
H19 -0.00347 -0.00222 -0.00328
H20 0.00439 -0.00253 -0.00317
H21 -0.00012 -0.00007 0.00074
H22 -0.01220 0.00748 0.01244
H23 -0.00319 0.00202 0.00074
H24 0.00407 0.00299 0.00114
N1 0.00055 0.00031 0.00290
N2 0.00044 -0.00249 0.01008
N3 -0.00617 0.00082 -0.02938
N4 0.00019 -0.00028 0.00005
N5 -0.00107 -0.00059 0.00246
N6 0.00068 0.00001 0.00968
N7 0.02920 -0.00954 -0.23728
N8 0.00043 0.00055 -0.00095
N9 0.00034 0.00123 0.00285
N10 -0.00479 0.00240 0.00941
N11 -0.00498 -0.00102 -0.02902
N12 -0.00002 -0.00036 0.00011
Mg1 -0.00027 0.00020 0.00477
Mg2 0.00017 0.00029 -0.00476
Mg3 -0.00022 -0.00003 -0.00418
Mg4 -0.00134 0.00390 0.02188
Mg5 -0.00034 -0.00012 0.00482
Mg6 -0.00034 -0.00014 -0.00430
Mg7 0.00008 -0.00024 -0.00527
Mg8 -0.00525 -0.00121 0.02161
Mg9 0.00017 -0.00009 0.00583
Mg10 0.00057 -0.00049 -0.00342
Mg11 -0.00027 -0.00002 -0.00441
Mg12 0.00076 0.00008 0.02050
Ti1 -0.00030 0.00037 -0.00029
Ti2 -0.00049 -0.00061 0.00283
Ti3 -0.00494 -0.00132 0.05354
Ti4 -0.00042 0.00042 -0.00129
Ti5 0.00163 -0.00107 -0.00173
Ti6 -0.00118 -0.00045 0.00149
Ti7 -0.00152 0.00814 0.05575
Ti8 -0.00086 0.00012 -0.00133
Ti9 -0.00130 -0.00066 -0.00030
Ti10 -0.00029 0.00042 0.00260
Ti11 0.00100 -0.00260 0.05745
Ti12 0.00008 0.00019 -0.00148

N7 moved by 0.00201 0.00000 -0.01486
H1 -0.00010 0.00015 0.00080
H2 -0.00017 0.00001 0.00380
H3 0.00044 0.00421 -0.00437
H4 0.00028 0.00466 -0.00362
H5 -0.00020 -0.00012 0.00064
H6 -0.01097 -0.00660 -0.00245
H7 0.00037 -0.00452 -0.00863
H8 0.00016 -0.00377 -0.00787
H9 -0.00025 -0.00019 0.00109
H10 -0.00017 0.00016 0.00397
H11 0.00431 -0.00224 -0.00376
H12 -0.00382 -0.00249 -0.00361
H13 -0.00025 0.00002 0.00097
H14 -0.00032 0.01019 -0.00628
H15 0.00431 0.00223 -0.00836
H16 -0.00403 0.00213 -0.00784
H17 -0.00031 0.00018 0.00048
H18 -0.00011 0.00001 0.00159
H19 -0.00336 -0.00210 -0.00426
H20 0.00432 -0.00248 -0.00402
H21 -0.00013 -0.00006 0.00055
H22 0.01200 -0.00759 -0.00403
H23 -0.00364 0.00230 -0.00829
H24 0.00464 0.00201 -0.00833
N1 0.00055 0.00030 0.00047
N2 -0.00044 0.00283 -0.00997
N3 0.00400 0.00041 0.03181
N4 0.00022 -0.00026 -0.00032
N5 -0.00110 -0.00064 0.00003
N6 -0.00003 0.00064 -0.00972
N7 -0.02827 0.00707 0.23961
N8 0.00040 0.00057 -0.00056
N9 0.00037 0.00128 0.00042
N10 0.00514 -0.00322 -0.01057
N11 0.00604 0.00041 0.03234
N12 -0.00002 -0.00039 -0.00026
Mg1 -0.00028 -0.00017 0.00661
Mg2 0.00017 0.00025 -0.00297
Mg3 -0.00015 0.00007 0.01559
Mg4 0.00165 -0.00599 -0.03065
Mg5 -0.00003 0.00008 0.00654
Mg6 -0.00030 -0.00011 -0.00250
Mg7 0.00003 0.00029 0.01921
Mg8 0.00626 0.00240 -0.02972
Mg9 -0.00006 0.00005 0.00805
Mg10 0.00054 -0.00047 -0.00161
Mg11 -0.00028 -0.00001 0.01585
Mg12 -0.00053 0.00138 -0.02626
Ti1 -0.00029 0.00037 0.00022
Ti2 -0.00039 -0.00055 -0.00407
Ti3 0.00242 -0.00056 -0.05235
Ti4 -0.00043 0.00074 -0.00008
Ti5 0.00165 -0.00107 -0.00105
Ti6 -0.00083 0.00035 -0.00292
Ti7 0.00483 -0.00409 -0.05757
Ti8 -0.00113 -0.00002 -0.00033
Ti9 -0.00132 -0.00067 0.00020
Ti10 0.00072 -0.00062 -0.00442
Ti11 -0.00239 0.00323 -0.05680
Ti12 0.00037 0.00003 -0.00047

N8 moved by 0.01299 -0.00750 0.00000
H1 -0.00020 0.00012 0.00075
H2 -0.00014 0.00019 0.00405
H3 0.00035 0.00425 -0.00390
H4 0.00024 0.00473 -0.00321
H5 0.00034 -0.00608 -0.00157
H6 -0.00019 -0.00018 0.00444
H7 -0.00039 -0.00418 -0.00258
H8 0.00031 -0.00469 -0.00308
H9 -0.00026 -0.00002 0.00107
H10 -0.00031 0.00004 0.00422
H11 0.00410 -0.00210 -0.00387
H12 -0.00390 -0.00249 -0.00321
H13 0.01013 -0.00598 0.00593
H14 -0.00008 -0.00002 0.00218
H15 0.00367 0.00271 -0.00254
H16 -0.00383 0.00245 -0.00333
H17 -0.00012 0.00006 0.00064
H18 0.00001 -0.00007 0.00238
H19 -0.00342 -0.00216 -0.00379
H20 0.00440 -0.00253 -0.00361
H21 0.00531 0.00246 -0.00168
H22 -0.00017 0.00003 0.00428
H23 -0.00344 0.00218 -0.00615
H24 0.00440 0.00246 -0.00348
N1 0.02062 -0.01129 0.00453
N2 -0.00002 0.00038 -0.00007
N3 -0.00108 0.00061 0.00129
N4 0.01301 -0.00686 0.00025
N5 -0.00295 -0.01161 -0.00036
N6 0.00021 0.00027 -0.00013
N7 0.00035 -0.00126 0.00168
N8 -0.21380 0.12421 -0.00077
N9 0.00895 0.00837 0.00003
N10 0.00042 -0.00056 -0.00075
N11 0.00055 -0.00030 0.00173
N12 0.01209 -0.00817 0.00030
Mg1 -0.00028 0.00001 0.00578
Mg2 -0.00027 -0.00082 -0.00378
Mg3 -0.00067 -0.00043 0.00569
Mg4 0.00017 -0.00027 -0.00393
Mg5 -0.00019 -0.00002 0.00577
Mg6 0.00040 0.00080 -0.00331
Mg7 -0.00014 0.00013 0.00689
Mg8 -0.00032 0.00012 -0.00343
Mg9 0.00006 -0.00002 0.00689
Mg10 0.00062 -0.00052 -0.00249
Mg11 -0.00012 0.00063 0.00570
Mg12 0.00056 0.00048 -0.00258
Ti1 0.02140 -0.01506 0.00469
Ti2 -0.00043 -0.00058 -0.00067
Ti3 -0.00029 -0.00037 -0.00007
Ti4 0.01668 -0.01936 0.01000
Ti5 0.02655 -0.01545 -0.01196
Ti6 -0.00100 -0.00005 -0.00081
Ti7 0.00164 0.00107 -0.00142
Ti8 0.02483 -0.00480 0.00985
Ti9 0.02291 -0.01172 0.00469
Ti10 0.00023 -0.00011 -0.00096
Ti11 -0.00131 0.00066 -0.00008
Ti12 0.03387 -0.01931 -0.02209

N8 moved by -0.01299 0.00750 0.00000
H1 -0.00019 0.00012 0.00075
H2 -0.00021 -0.00019 0.00445
H3 0.00035 0.00424 -0.00386
H4 0.00025 0.00461 -0.00317
H5 -0.00062 0.00594 0.00304
H6 -0.00014 -0.00014 0.00442
H7 0.00109 -0.00428 -0.00517
H8 0.00019 -0.00465 -0.00327
H9 -0.00026 -0.00002 0.00107
H10 -0.00002 0.00029 0.00462
H11 0.00410 -0.00210 -0.00382
H12 -0.00379 -0.00243 -0.00317
H13 -0.01070 0.00605 -0.00363
H14 -0.00014 0.00001 0.00215
H15 0.00451 0.00148 -0.00513
H16 -0.00388 0.00248 -0.00301
H17 -0.00012 0.00007 0.00064
H18 -0.00025 0.00009 0.00190
H19 -0.00341 -0.00216 -0.00375
H20 0.00430 -0.00248 -0.00358
H21 -0.00559 -0.00273 0.00294
H22 -0.00017 -0.00004 0.00426
H23 -0.00332 0.00210 -0.00127
H24 0.00431 0.00255 -0.00367
N1 -0.01915 0.01168 -0.00141
N2 -0.00002 0.00037 -0.00008
N3 -0.00109 0.00062 0.00125
N4 -0.01233 0.00698 -0.00029
N5 0.00062 0.01073 0.00311
N6 0.00021 0.00027 -0.00013
N7 0.00036 -0.00125 0.00164
N8 0.21441 -0.12298 -0.00026
N9 -0.00862 -0.00589 0.00349
N10 0.00042 -0.00056 -0.00076
N11 0.00055 -0.00031 0.00169
N12 -0.01256 0.00686 -0.00023
Mg1 -0.00028 0.00001 0.00563
Mg2 0.00064 0.00137 -0.00391
Mg3 0.00029 0.00047 0.00568
Mg4 0.00017 -0.00026 -0.00385
Mg5 -0.00018 -0.00002 0.00562
Mg6 -0.00104 -0.00108 -0.00345
Mg7 0.00022 -0.00008 0.00690
Mg8 -0.00032 0.00012 -0.00342
Mg9 0.00005 -0.00002 0.00701
Mg10 0.00046 -0.00043 -0.00250
Mg11 -0.00043 -0.00065 0.00568
Mg12 0.00055 0.00048 -0.00250
Ti1 -0.02194 0.01700 -0.00571
Ti2 -0.00043 -0.00058 -0.00069
Ti3 -0.00029 -0.00037 -0.00004
Ti4 -0.01746 0.01968 -0.01083
Ti5 -0.02026 0.01157 0.00647
Ti6 -0.00100 -0.00005 -0.00083
Ti7 0.00164 0.00107 -0.00139
Ti8 -0.02606 0.00525 -0.01097
Ti9 -0.02654 0.00976 -0.00573
Ti10 0.00022 -0.00011 -0.00098
Ti11 -0.00131 0.00067 -0.00005
Ti12 -0.03577 0.02089 0.02213

N8 moved by 0.01299 0.00750 0.00000
H1 -0.00020 0.00012 0.00075
H2 0.00004 0.00015 0.00388
H3 0.00035 0.00425 -0.00389
H4 0.00019 0.00470 -0.00321
H5 0.00017 0.00593 0.00310
H6 -0.00016 -0.00020 0.00444
H7 -0.00038 -0.00429 -0.00508
H8 0.00030 -0.00466 -0.00326
H9 -0.00026 -0.00002 0.00107
H10 -0.00030 0.00028 0.00459
H11 0.00410 -0.00210 -0.00386
H12 -0.00385 -0.00252 -0.00320
H13 0.00521 -0.00263 0.00345
H14 -0.00008 0.00001 0.00217
H15 0.00396 0.00203 -0.00129
H16 -0.00380 0.00251 -0.00325
H17 -0.00012 0.00006 0.00064
H18 -0.00009 -0.00012 0.00226
H19 -0.00342 -0.00216 -0.00378
H20 0.00440 -0.00248 -0.00361
H21 0.01033 0.00590 -0.00395
H22 -0.00020 0.00001 0.00428
H23 -0.00382 0.00152 -0.00499
H24 0.00438 0.00253 -0.00341
N1 0.00971 -0.00713 0.00330
N2 -0.00002 0.00038 -0.00007
N3 -0.00108 0.00061 0.00128
N4 0.01268 0.00714 0.00000
N5 -0.00274 0.01104 0.00274
N6 0.00021 0.00027 -0.00013
N7 0.00035 -0.00125 0.00167
N8 -0.21450 -0.12467 -0.00071
N9 0.01976 0.01253 -0.00160
N10 0.00042 -0.00056 -0.00075
N11 0.00055 -0.00030 0.00172
N12 0.01270 0.00690 0.00030
Mg1 -0.00028 0.00001 0.00579
Mg2 0.00091 -0.00069 -0.00378
Mg3 -0.00002 -0.00061 0.00568
Mg4 0.00017 -0.00026 -0.00390
Mg5 -0.00019 -0.00002 0.00568
Mg6 -0.00080 0.00100 -0.00338
Mg7 -0.00012 -0.00008 0.00689
Mg8 -0.00032 0.00012 -0.00343
Mg9 0.00005 -0.00003 0.00692
Mg10 0.00063 -0.00046 -0.00249
Mg11 -0.00076 0.00045 0.00570
Mg12 0.00055 0.00048 -0.00258
Ti1 0.02126 0.01580 -0.00557
Ti2 -0.00043 -0.00058 -0.00068
Ti3 -0.00029 -0.00037 -0.00006
Ti4 0.01672 0.02045 -0.01131
Ti5 0.02425 0.00990 -0.00645
Ti6 -0.00100 -0.00004 -0.00082
Ti7 0.00164 0.00107 -0.00141
Ti8 0.03461 0.02076 0.02149
Ti9 0.02395 0.01380 0.00889
Ti10 0.00023 -0.00011 -0.00097
Ti11 -0.00131 0.00066 -0.00007
Ti12 0.02576 0.00499 -0.01176

N8 moved by -0.01299 -0.00750 0.00000
H1 -0.00019 0.00012 0.00074
H2 -0.00036 -0.00012 0.00461
H3 0.00035 0.00424 -0.00387
H4 0.00030 0.00464 -0.00318
H5 -0.00067 -0.00606 -0.00163
H6 -0.00017 -0.00013 0.00442
H7 0.00109 -0.00417 -0.00267
H8 0.00017 -0.00468 -0.00309
H9 -0.00026 -0.00002 0.00107
H10 -0.00004 0.00005 0.00425
H11 0.00410 -0.00209 -0.00383
H12 -0.00385 -0.00240 -0.00317
H13 -0.00570 0.00253 -0.00134
H14 -0.00014 -0.00002 0.00215
H15 0.00417 0.00213 -0.00628
H16 -0.00389 0.00240 -0.00308
H17 -0.00012 0.00007 0.00064
H18 -0.00013 0.00012 0.00202
H19 -0.00341 -0.00216 -0.00375
H20 0.00431 -0.00253 -0.00358
H21 -0.01053 -0.00600 0.00539
H22 -0.00014 -0.00003 0.00426
H23 -0.00299 0.00280 -0.00254
H24 0.00433 0.00249 -0.00375
N1 -0.00824 0.00770 0.00033
N2 -0.00002 0.00038 -0.00008
N3 -0.00109 0.00062 0.00125
N4 -0.01183 -0.00823 -0.00004
N5 0.00071 -0.01192 0.00001
N6 0.00021 0.00027 -0.00013
N7 0.00036 -0.00126 0.00164
N8 0.21571 0.12597 -0.00029
N9 -0.01943 -0.01023 0.00460
N10 0.00041 -0.00056 -0.00076
N11 0.00054 -0.00031 0.00170
N12 -0.01301 -0.00699 -0.00022
Mg1 -0.00028 0.00001 0.00562
Mg2 -0.00057 0.00119 -0.00392
Mg3 -0.00035 0.00066 0.00568
Mg4 0.00017 -0.00027 -0.00390
Mg5 -0.00018 -0.00002 0.00571
Mg6 0.00014 -0.00123 -0.00339
Mg7 0.00024 0.00014 0.00690
Mg8 -0.00032 0.00012 -0.00343
Mg9 0.00005 -0.00002 0.00698
Mg10 0.00051 -0.00048 -0.00250
Mg11 0.00021 -0.00049 0.00569
Mg12 0.00056 0.00048 -0.00251
Ti1 -0.02188 -0.01384 0.00458
Ti2 -0.00042 -0.00058 -0.00069
Ti3 -0.00029 -0.00037 -0.00005
Ti4 -0.01766 -0.02015 0.01049
Ti5 -0.01996 -0.01268 0.00274
Ti6 -0.00100 -0.00005 -0.00083
Ti7 0.00164 0.00108 -0.00138
Ti8 -0.03427 -0.01930 -0.02116
Ti9 -0.02970 -0.01695 -0.01177
Ti10 0.00022 -0.00011 -0.00098
Ti11 -0.00131 0.00066 -0.00006
Ti12 -0.02608 -0.00442 0.01034

N8 moved by -0.00201 0.00000 0.01486
H1 -0.00019 0.00012 0.00075
H2 -0.00047 -0.00019 0.00483
H3 0.00035 0.00423 -0.00359
H4 0.00025 0.00468 -0.00285
H5 -0.00030 -0.00217 0.00586
H6 -0.00017 -0.00016 0.00430
H7 0.00045 -0.00385 -0.00214
H8 0.00023 -0.00458 -0.00332
H9 -0.00026 -0.00002 0.00107
H10 -0.00014 0.00049 0.00495
H11 0.00409 -0.00209 -0.00356
H12 -0.00386 -0.00246 -0.00285
H13 -0.00331 0.00174 0.00563
H14 -0.00011 0.00000 0.00195
H15 0.00380 0.00187 -0.00240
H16 -0.00378 0.00242 -0.00330
H17 -0.00012 0.00007 0.00065
H18 0.00006 -0.00008 0.00272
H19 -0.00340 -0.00215 -0.00348
H20 0.00436 -0.00252 -0.00329
H21 0.00035 0.00030 0.00632
H22 -0.00017 -0.00001 0.00414
H23 -0.00304 0.00201 -0.00170
H24 0.00427 0.00246 -0.00374
N1 0.00014 0.00071 0.01046
N2 -0.00001 0.00038 -0.00007
N3 -0.00108 0.00061 0.00104
N4 -0.00185 -0.00059 -0.00680
N5 -0.00103 0.00227 0.01066
N6 0.00021 0.00027 -0.00012
N7 0.00035 -0.00125 0.00143
N8 0.03338 0.00082 -0.26226
N9 -0.00439 -0.00141 0.01137
N10 0.00041 -0.00056 -0.00076
N11 0.00054 -0.00031 0.00149
N12 -0.00179 -0.00010 -0.00676
Mg1 -0.00028 0.00001 0.00518
Mg2 0.00019 0.00046 -0.00421
Mg3 -0.00016 0.00010 0.00639
Mg4 0.00017 -0.00024 -0.00356
Mg5 -0.00019 -0.00002 0.00518
Mg6 -0.00035 -0.00034 -0.00374
Mg7 0.00007 0.00003 0.01052
Mg8 -0.00030 0.00011 -0.00310
Mg9 0.00005 -0.00002 0.00632
Mg10 0.00052 -0.00046 -0.00207
Mg11 -0.00024 -0.00010 0.00640
Mg12 0.00053 0.00047 -0.00221
Ti1 -0.00350 -0.00201 0.03986
Ti2 -0.00043 -0.00057 -0.00079
Ti3 -0.00029 -0.00037 0.00006
Ti4 -0.00299 -0.02487 0.03301
Ti5 -0.00224 -0.00070 0.03845
Ti6 -0.00099 -0.00005 -0.00093
Ti7 0.00164 0.00107 -0.00127
Ti8 0.01622 0.01140 0.03021
Ti9 -0.00291 0.00019 0.03881
Ti10 0.00021 -0.00012 -0.00108
Ti11 -0.00131 0.00067 0.00006
Ti12 -0.02717 0.01441 0.03588

N8 moved by 0.00201 0.00000 -0.01486
H1 -0.00019 0.00012 0.00074
H2 0.00014 0.00021 0.00364
H3 0.00035 0.00426 -0.00418
H4 0.00024 0.00465 -0.00354
H5 -0.00008 0.00203 -0.00428
H6 -0.00017 -0.00017 0.00452
H7 0.00025 -0.00461 -0.00558
H8 0.00025 -0.00475 -0.00304
H9 -0.00026 -0.00002 0.00106
H10 -0.00020 -0.00018 0.00385
H11 0.00411 -0.00211 -0.00414
H12 -0.00383 -0.00245 -0.00353
H13 0.00278 -0.00169 -0.00343
H14 -0.00010 0.00000 0.00233
H15 0.00438 0.00231 -0.00525
H16 -0.00391 0.00250 -0.00305
H17 -0.00013 0.00007 0.00064
H18 -0.00028 0.00009 0.00154
H19 -0.00343 -0.00217 -0.00406
H20 0.00434 -0.00250 -0.00390
H21 -0.00077 -0.00054 -0.00491
H22 -0.00017 0.00000 0.00436
H23 -0.00377 0.00229 -0.00577
H24 0.00443 0.00255 -0.00342
N1 0.00072 0.00002 -0.00747
N2 -0.00001 0.00038 -0.00008
N3 -0.00109 0.00062 0.00143
N4 0.00227 0.00010 0.00662
N5 -0.00118 -0.00395 -0.00860
N6 0.00021 0.00027 -0.00014
N7 0.00035 -0.00126 0.00182
N8 -0.03266 0.00029 0.26103
N9 0.00563 0.00425 -0.00859
N10 0.00041 -0.00056 -0.00075
N11 0.00055 -0.00030 0.00187
N12 0.00175 -0.00070 0.00670
Mg1 -0.00028 0.00001 0.00628
Mg2 0.00015 0.00006 -0.00346
Mg3 -0.00021 -0.00005 0.00497
Mg4 0.00017 -0.00029 -0.00417
Mg5 -0.00018 -0.00002 0.00626
Mg6 -0.00028 0.00010 -0.00300
Mg7 0.00003 0.00002 0.00345
Mg8 -0.00034 0.00014 -0.00370
Mg9 0.00005 -0.00002 0.00764
Mg10 0.00059 -0.00049 -0.00296
Mg11 -0.00031 0.00007 0.00498
Mg12 0.00057 0.00049 -0.00282
Ti1 0.00293 0.00451 -0.04141
Ti2 -0.00043 -0.00059 -0.00059
Ti3 -0.00029 -0.00037 -0.00015
Ti4 0.00219 0.02416 -0.03282
Ti5 0.00739 -0.00253 -0.04300
Ti6 -0.00101 -0.00004 -0.00073
Ti7 0.00164 0.00107 -0.00150
Ti8 -0.01691 -0.01060 -0.03063
Ti9 -0.00090 -0.00222 -0.04011
Ti10 0.00024 -0.00010 -0.00088
Ti11 -0.00131 0.00067 -0.00017
Ti12 0.02560 -0.01300 -0.03591

Mg1 moved by 0.01299 -0.00750 0.00000
H1 -0.00184 0.00138 0.00068
H2 0.00217 -0.00136 0.00425
H3 0.00988 0.00792 -0.00145
H4 0.02058 -0.00618 -0.01408
H5 -0.00019 -0.00012 0.00075
H6 -0.00018 -0.00015 0.00442
H7 0.00035 -0.00424 -0.00388
H8 0.00024 -0.00467 -0.00319
H9 0.00074 0.00120 0.00127
H10 -0.00188 -0.00108 0.00443
H11 0.00661 -0.01495 -0.00116
H12 0.00301 -0.01627 0.00285
H13 -0.00026 0.00002 0.00107
H14 -0.00010 0.00000 0.00214
H15 0.00410 0.00209 -0.00384
H16 -0.00385 0.00246 -0.00318
H17 -0.00052 -0.00101 0.00053
H18 0.00045 0.00248 0.00216
H19 0.01813 -0.01346 -0.00947
H20 0.01660 -0.00242 0.00199
H21 -0.00013 -0.00006 0.00064
H22 -0.00017 -0.00002 0.00425
H23 -0.00341 0.00216 -0.00377
H24 0.00435 0.00251 -0.00359
N1 0.00040 0.00020 0.00173
N2 -0.00013 0.00040 -0.00004
N3 -0.00107 0.00057 0.00114
N4 0.00021 -0.00027 -0.00014
N5 -0.00090 -0.00071 0.00122
N6 -0.00006 0.00001 -0.00012
N7 0.00040 -0.00122 0.00155
N8 0.00042 0.00056 -0.00076
N9 0.00036 0.00144 0.00165
N10 0.00057 0.00008 -0.00074
N11 0.00050 -0.00029 0.00187
N12 -0.00002 -0.00037 -0.00008
Mg1 -0.12449 0.07175 0.00545
Mg2 0.00028 0.00012 -0.00644
Mg3 -0.00019 0.00002 0.00568
Mg4 0.00016 -0.00025 -0.00386
Mg5 0.02486 -0.01194 0.00570
Mg6 -0.00048 -0.00020 -0.00206
Mg7 0.00005 0.00002 0.00694
Mg8 -0.00031 0.00009 -0.00339
Mg9 0.02143 -0.01277 0.00702
Mg10 0.00059 -0.00034 -0.00132
Mg11 -0.00028 -0.00001 0.00569
Mg12 0.00057 0.00050 -0.00251
Ti1 -0.00024 0.00038 -0.00005
Ti2 0.00126 -0.00044 0.00399
Ti3 -0.00053 -0.00031 0.00020
Ti4 -0.00042 0.00057 -0.00068
Ti5 0.00166 -0.00113 -0.00140
Ti6 -0.00054 -0.00178 0.00475
Ti7 0.00178 0.00117 -0.00153
Ti8 -0.00100 0.00005 -0.00082
Ti9 -0.00137 -0.00062 -0.00006
Ti10 0.00299 -0.00202 -0.01132
Ti11 -0.00132 0.00041 -0.00015
Ti12 0.00022 0.00010 -0.00096

Mg1 moved by -0.01299 0.00750 0.00000
H1 0.00148 -0.00116 0.00079
H2 -0.00253 0.00139 0.00425
H3 -0.00930 0.00040 -0.00638
H4 -0.02212 0.01658 0.00886
H5 -0.00020 -0.00012 0.00075
H6 -0.00015 -0.00017 0.00442
H7 0.00035 -0.00424 -0.00388
H8 0.00024 -0.00467 -0.00319
H9 -0.00124 -0.00121 0.00090
H10 0.00155 0.00140 0.00443
H11 0.00165 0.01117 -0.00667
H12 -0.01076 0.01091 -0.00901
H13 -0.00026 0.00002 0.00107
H14 -0.00012 -0.00001 0.00215
H15 0.00410 0.00210 -0.00384
H16 -0.00385 0.00246 -0.00318
H17 0.00026 0.00111 0.00079
H18 -0.00066 -0.00248 0.00216
H19 -0.02318 0.00822 0.00103
H20 -0.00773 -0.00245 -0.00904
H21 -0.00012 -0.00007 0.00064
H22 -0.00017 0.00001 0.00426
H23 -0.00342 0.00216 -0.00377
H24 0.00435 0.00251 -0.00359
N1 0.00069 0.00041 0.00168
N2 0.00011 0.00034 -0.00005
N3 -0.00110 0.00066 0.00135
N4 0.00021 -0.00027 -0.00014
N5 -0.00126 -0.00052 0.00129
N6 0.00047 0.00053 -0.00012
N7 0.00031 -0.00129 0.00172
N8 0.00042 0.00056 -0.00076
N9 0.00035 0.00108 0.00164
N10 0.00027 -0.00119 -0.00076
N11 0.00059 -0.00032 0.00150
N12 -0.00002 -0.00038 -0.00008
Mg1 0.12404 -0.07169 0.00531
Mg2 0.00006 0.00041 -0.00131
Mg3 -0.00019 0.00002 0.00568
Mg4 0.00018 -0.00027 -0.00386
Mg5 -0.02562 0.01127 0.00571
Mg6 -0.00015 -0.00005 -0.00477
Mg7 0.00005 0.00002 0.00693
Mg8 -0.00032 0.00016 -0.00340
Mg9 -0.02098 0.01329 0.00703
Mg10 0.00052 -0.00061 -0.00375
Mg11 -0.00028 -0.00001 0.00569
Mg12 0.00054 0.00046 -0.00252
Ti1 -0.00034 0.00036 -0.00004
Ti2 -0.00213 -0.00073 -0.00536
Ti3 -0.00006 -0.00043 -0.00027
Ti4 -0.00044 0.00058 -0.00068
Ti5 0.00162 -0.00102 -0.00140
Ti6 -0.00145 0.00170 -0.00642
Ti7 0.00150 0.00097 -0.00126
Ti8 -0.00100 0.00005 -0.00083
Ti9 -0.00125 -0.00071 -0.00006
Ti10 -0.00241 0.00173 0.00925
Ti11 -0.00129 0.00092 0.00005
Ti12 0.00023 0.00011 -0.00097

Mg1 moved by 0.01299 0.00750 0.00000
H1 -0.00074 0.00157 0.00057
H2 0.00220 0.00136 0.00425
H3 0.01921 0.01616 0.00091
H4 0.01529 0.00397 -0.00902
H5 -0.00020 -0.00012 0.00075
H6 -0.00017 -0.00015 0.00442
H7 0.00035 -0.00424 -0.00388
H8 0.00024 -0.00467 -0.00319
H9 0.00044 -0.00086 0.00122
H10 0.00005 -0.00195 0.00443
H11 0.00561 0.00817 -0.00634
H12 0.00225 0.00798 -0.00864
H13 -0.00026 0.00002 0.00107
H14 -0.00010 -0.00001 0.00215
H15 0.00410 0.00210 -0.00384
H16 -0.00385 0.00246 -0.00319
H17 -0.00207 -0.00074 0.00069
H18 -0.00199 0.00172 0.00216
H19 0.00932 -0.00669 -0.00661
H20 0.02582 0.01089 0.00844
H21 -0.00013 -0.00007 0.00064
H22 -0.00018 -0.00001 0.00425
H23 -0.00341 0.00216 -0.00377
H24 0.00435 0.00251 -0.00359
N1 0.00039 0.00040 0.00170
N2 -0.00011 0.00030 -0.00005
N3 -0.00112 0.00060 0.00106
N4 0.00020 -0.00027 -0.00014
N5 -0.00106 -0.00079 0.00123
N6 0.00029 -0.00007 -0.00014
N7 0.00040 -0.00126 0.00175
N8 0.00042 0.00056 -0.00076
N9 0.00053 0.00136 0.00168
N10 -0.00007 -0.00010 -0.00075
N11 0.00054 -0.00025 0.00178
N12 -0.00002 -0.00038 -0.00008
Mg1 -0.12453 -0.07174 0.00534
Mg2 0.00015 0.00009 -0.00524
Mg3 -0.00019 0.00002 0.00568
Mg4 0.00016 -0.00027 -0.00387
Mg5 0.02231 0.01635 0.00571
Mg6 -0.00041 -0.00003 -0.00462
Mg7 0.00005 0.00002 0.00693
Mg8 -0.00029 0.00011 -0.00340
Mg9 0.02209 0.01154 0.00703
Mg10 0.00074 -0.00045 0.00006
Mg11 -0.00028 -0.00001 0.00569
Mg12 0.00055 0.00050 -0.00252
Ti1 -0.00027 0.00043 -0.00004
Ti2 0.00249 0.00077 0.00954
Ti3 -0.00031 -0.00020 0.00009
Ti4 -0.00042 0.00058 -0.00068
Ti5 0.00170 -0.00109 -0.00140
Ti6 -0.00026 0.00147 -0.00549
Ti7 0.00185 0.00093 -0.00129
Ti8 -0.00099 0.00005 -0.00082
Ti9 -0.00138 -0.00070 -0.00005
Ti10 0.00199 -0.00062 -0.00657
Ti11 -0.00147 0.00048 -0.00028
Ti12 0.00022 0.00011 -0.00096

Mg1 moved by -0.01299 -0.00750 0.00000
H1 0.00037 -0.00137 0.00096
H2 -0.00253 -0.00133 0.00426
H3 -0.02019 -0.00875 -0.00957
H4 -0.01515 0.00563 0.00284
H5 -0.00019 -0.00012 0.00075
H6 -0.00017 -0.00018 0.00442
H7 0.00035 -0.00425 -0.00388
H8 0.00025 -0.00467 -0.00319
H9 -0.00099 0.00085 0.00094
H10 -0.00039 0.00227 0.00443
H11 0.00251 -0.01217 -0.00142
H12 -0.00990 -0.01312 0.00240
H13 -0.00026 0.00002 0.00107
H14 -0.00012 0.00000 0.00215
H15 0.00410 0.00210 -0.00384
H16 -0.00385 0.00246 -0.00318
H17 0.00180 0.00086 0.00058
H18 0.00176 -0.00171 0.00216
H19 -0.01582 0.00211 -0.00108
H20 -0.01518 -0.01468 -0.01447
H21 -0.00012 -0.00006 0.00064
H22 -0.00016 0.00000 0.00426
H23 -0.00342 0.00216 -0.00377
H24 0.00435 0.00251 -0.00359
N1 0.00070 0.00021 0.00171
N2 0.00007 0.00045 -0.00005
N3 -0.00105 0.00063 0.00144
N4 0.00021 -0.00027 -0.00014
N5 -0.00110 -0.00044 0.00129
N6 0.00012 0.00061 -0.00012
N7 0.00031 -0.00125 0.00153
N8 0.00041 0.00056 -0.00076
N9 0.00018 0.00115 0.00162
N10 0.00090 -0.00102 -0.00076
N11 0.00055 -0.00036 0.00161
N12 -0.00002 -0.00037 -0.00008
Mg1 0.12396 0.07165 0.00541
Mg2 0.00019 0.00045 -0.00252
Mg3 -0.00019 0.00002 0.00568
Mg4 0.00018 -0.00026 -0.00387
Mg5 -0.02304 -0.01575 0.00571
Mg6 -0.00022 -0.00022 -0.00221
Mg7 0.00005 0.00002 0.00694
Mg8 -0.00035 0.00014 -0.00340
Mg9 -0.02167 -0.01215 0.00702
Mg10 0.00037 -0.00050 -0.00511
Mg11 -0.00028 -0.00001 0.00569
Mg12 0.00056 0.00046 -0.00252
Ti1 -0.00031 0.00032 -0.00004
Ti2 -0.00347 -0.00201 -0.01102
Ti3 -0.00028 -0.00054 -0.00017
Ti4 -0.00044 0.00058 -0.00068
Ti5 0.00158 -0.00106 -0.00140
Ti6 -0.00173 -0.00155 0.00385
Ti7 0.00143 0.00121 -0.00149
Ti8 -0.00101 0.00004 -0.00082
Ti9 -0.00124 -0.00063 -0.00006
Ti10 -0.00153 0.00039 0.00463
Ti11 -0.00114 0.00085 0.00019
Ti12 0.00023 0.00011 -0.00097

Mg1 moved by -0.00201 0.00000 0.01486
H1 -0.00121 0.00068 0.00064
H2 -0.00054 0.00001 -0.00462
H3 0.00703 0.00795 0.00919
H4 -0.01500 0.01217 0.01130
H5 -0.00019 -0.00009 0.00077
H6 -0.00017 -0.00016 0.00413
H7 0.00035 -0.00426 -0.00403
H8 0.00024 -0.00465 -0.00346
H9 -0.00046 -0.00146 0.00092
H10 -0.00005 0.00041 0.00119
H11 0.00358 -0.01200 0.00977
H12 -0.00431 -0.01604 0.00986
H13 -0.00024 0.00001 0.00109
H14 -0.00011 -0.00001 0.00178
H15 0.00411 0.00210 -0.00399
H16 -0.00383 0.00245 -0.00345
H17 0.00131 0.00087 0.00052
H18 -0.00001 -0.00032 -0.00174
H19 -0.01456 0.00419 0.01045
H20 0.01340 0.00379 0.00812
H21 -0.00015 -0.00008 0.00067
H22 -0.00016 -0.00001 0.00396
H23 -0.00342 0.00217 -0.00392
H24 0.00433 0.00250 -0.00386
N1 0.00054 -0.00071 -0.00835
N2 0.00000 0.00036 0.00457
N3 -0.00135 0.00047 0.00037
N4 0.00018 -0.00036 -0.00099
N5 -0.00200 -0.00011 -0.00878
N6 0.00021 0.00032 0.00053
N7 0.00035 -0.00099 0.00071
N8 0.00050 0.00058 -0.00132
N9 0.00126 0.00177 -0.00841
N10 0.00045 -0.00064 -0.00002
N11 0.00081 -0.00046 0.00077
N12 -0.00007 -0.00031 -0.00093
Mg1 0.01909 -0.00004 -0.05442
Mg2 -0.00285 0.00185 0.00741
Mg3 -0.00018 0.00002 0.00635
Mg4 0.00017 -0.00025 -0.00328
Mg5 -0.00391 -0.00036 -0.01289
Mg6 -0.00014 -0.00351 0.00756
Mg7 0.00005 0.00002 0.00774
Mg8 -0.00031 0.00012 -0.00283
Mg9 -0.00331 0.00006 -0.00920
Mg10 0.00339 0.00134 0.00815
Mg11 -0.00028 -0.00001 0.00635
Mg12 0.00054 0.00047 -0.00194
Ti1 -0.00029 0.00029 0.00520
Ti2 0.00096 0.00051 0.00364
Ti3 0.00049 -0.00070 -0.00035
Ti4 -0.00044 0.00068 -0.00277
Ti5 0.00156 -0.00102 0.00424
Ti6 -0.00093 -0.00210 0.00455
Ti7 0.00152 0.00188 -0.00159
Ti8 -0.00106 0.00000 -0.00291
Ti9 -0.00123 -0.00062 0.00524
Ti10 -0.00199 0.00096 0.00569
Ti11 -0.00196 0.00023 -0.00031
Ti12 0.00029 0.00005 -0.00307

Mg1 moved by 0.00201 0.00000 -0.01486
H1 0.00087 -0.00046 0.00083
H2 0.00018 0.00000 0.01297
H3 -0.00631 0.00057 -0.01690
H4 0.01470 -0.00238 -0.01752
H5 -0.00019 -0.00014 0.00072
H6 -0.00016 -0.00016 0.00471
H7 0.00035 -0.00423 -0.00373
H8 0.00024 -0.00469 -0.00292
H9 -0.00006 0.00147 0.00119
H10 -0.00028 -0.00009 0.00770
H11 0.00459 0.00796 -0.01746
H12 -0.00336 0.01061 -0.01620
H13 -0.00029 0.00003 0.00104
H14 -0.00011 0.00000 0.00251
H15 0.00409 0.00209 -0.00369
H16 -0.00387 0.00247 -0.00291
H17 -0.00161 -0.00076 0.00074
H18 -0.00021 0.00033 0.00611
H19 0.00811 -0.00873 -0.01808
H20 -0.00448 -0.00869 -0.01537
H21 -0.00010 -0.00006 0.00061
H22 -0.00018 -0.00001 0.00454
H23 -0.00341 0.00215 -0.00361
H24 0.00437 0.00252 -0.00332
N1 0.00055 0.00129 0.01166
N2 -0.00003 0.00039 -0.00476
N3 -0.00082 0.00076 0.00211
N4 0.00023 -0.00019 0.00072
N5 -0.00020 -0.00110 0.01121
N6 0.00020 0.00022 -0.00080
N7 0.00036 -0.00152 0.00256
N8 0.00033 0.00054 -0.00020
N9 -0.00052 0.00076 0.01162
N10 0.00038 -0.00047 -0.00148
N11 0.00028 -0.00015 0.00260
N12 0.00005 -0.00044 0.00077
Mg1 -0.01948 0.00006 0.06713
Mg2 0.00309 -0.00126 -0.01510
Mg3 -0.00019 0.00002 0.00503
Mg4 0.00017 -0.00028 -0.00445
Mg5 0.00352 0.00034 0.02432
Mg6 -0.00049 0.00315 -0.01432
Mg7 0.00005 0.00002 0.00614
Mg8 -0.00033 0.00013 -0.00396
Mg9 0.00337 -0.00013 0.02297
Mg10 -0.00218 -0.00224 -0.01316
Mg11 -0.00028 -0.00001 0.00504
Mg12 0.00057 0.00049 -0.00308
Ti1 -0.00028 0.00045 -0.00526
Ti2 -0.00201 -0.00178 -0.00533
Ti3 -0.00109 -0.00003 0.00027
Ti4 -0.00042 0.00048 0.00139
Ti5 0.00171 -0.00112 -0.00699
Ti6 -0.00108 0.00228 -0.00659
Ti7 0.00176 0.00024 -0.00119
Ti8 -0.00094 0.00009 0.00124
Ti9 -0.00139 -0.00071 -0.00532
Ti10 0.00273 -0.00135 -0.00807
Ti11 -0.00064 0.00112 0.00021
Ti12 0.00016 0.00017 0.00110

Mg2 moved by 0.01299 -0.00750 0.00000
H1 -0.00017 0.00010 0.00074
H2 0.01268 -0.00744 -0.00149
H3 0.00021 0.00415 -0.00388
H4 0.00230 0.00334 -0.00330
H5 -0.00017 -0.00013 0.00076
H6 -0.00017 -0.00016 0.00442
H7 0.00030 -0.00418 -0.00394
H8 0.00024 -0.00467 -0.00320
H9 -0.00026 0.00000 0.00106
H10 0.00906 -0.00205 0.00716
H11 0.00410 -0.00193 -0.00385
H12 -0.00327 -0.00011 -0.00336
H13 -0.00020 0.00000 0.00107
H14 -0.00011 0.00000 0.00215
H15 0.00414 0.00215 -0.00383
H16 -0.00385 0.00246 -0.00320
H17 -0.00013 0.00006 0.00064
H18 0.00547 -0.00311 0.00255
H19 -0.00324 -0.00225 -0.00388
H20 0.00242 -0.00387 -0.00375
H21 -0.00008 -0.00006 0.00062
H22 -0.00017 -0.00001 0.00425
H23 -0.00343 0.00213 -0.00374
H24 0.00435 0.00251 -0.00359
N1 0.01401 -0.00282 0.00310
N2 -0.00002 0.00037 -0.00008
N3 -0.00108 0.00062 0.00124
N4 -0.00015 -0.00135 -0.00019
N5 0.01559 -0.01012 -0.00149
N6 0.00021 0.00027 -0.00014
N7 0.00035 -0.00126 0.00163
N8 0.00115 0.00152 -0.00074
N9 0.01014 -0.01051 0.00427
N10 0.00042 -0.00056 -0.00075
N11 0.00054 -0.00030 0.00168
N12 0.00000 -0.00031 -0.00007
Mg1 -0.00014 -0.00009 0.00232
Mg2 -0.12369 0.06909 -0.00400
Mg3 -0.00016 0.00004 0.00569
Mg4 0.00017 -0.00026 -0.00386
Mg5 -0.00023 0.00011 0.00750
Mg6 0.02395 -0.01841 -0.00360
Mg7 0.00005 0.00000 0.00694
Mg8 -0.00032 0.00012 -0.00339
Mg9 -0.00013 -0.00014 0.01052
Mg10 0.02722 -0.01013 -0.00262
Mg11 -0.00029 0.00000 0.00570
Mg12 0.00056 0.00048 -0.00251
Ti1 0.00147 0.01480 -0.00683
Ti2 -0.00043 -0.00058 -0.00069
Ti3 -0.00028 -0.00037 -0.00004
Ti4 -0.00057 0.00058 -0.00138
Ti5 -0.01048 -0.01039 -0.00827
Ti6 -0.00100 -0.00005 -0.00083
Ti7 0.00164 0.00108 -0.00139
Ti8 -0.00132 0.00003 -0.00051
Ti9 0.01389 -0.00923 0.01400
Ti10 0.00024 -0.00011 -0.00093
Ti11 -0.00131 0.00066 -0.00005
Ti12 -0.00001 0.00029 -0.00068

Mg2 moved by -0.01299 0.00750 0.00000
H1 -0.00022 0.00013 0.00075
H2 -0.01150 0.00660 0.00920
H3 0.00049 0.00433 -0.00387
H4 -0.00180 0.00599 -0.00306
H5 -0.00022 -0.00010 0.00073
H6 -0.00017 -0.00016 0.00442
H7 0.00040 -0.00431 -0.00382
H8 0.00024 -0.00467 -0.00318
H9 -0.00026 -0.00003 0.00107
H10 -0.00967 0.00222 0.00154
H11 0.00410 -0.00227 -0.00383
H12 -0.00444 -0.00480 -0.00302
H13 -0.00032 0.00004 0.00107
H14 -0.00011 0.00000 0.00215
H15 0.00406 0.00205 -0.00385
H16 -0.00385 0.00246 -0.00317
H17 -0.00011 0.00007 0.00065
H18 -0.00573 0.00334 0.00166
H19 -0.00359 -0.00207 -0.00366
H20 0.00627 -0.00115 -0.00345
H21 -0.00017 -0.00008 0.00066
H22 -0.00017 -0.00001 0.00426
H23 -0.00340 0.00219 -0.00379
H24 0.00435 0.00251 -0.00359
N1 -0.01257 0.00360 0.00051
N2 -0.00002 0.00038 -0.00008
N3 -0.00109 0.00061 0.00125
N4 0.00056 0.00079 -0.00007
N5 -0.01986 0.01012 0.00565
N6 0.00021 0.00027 -0.00013
N7 0.00035 -0.00125 0.00164
N8 -0.00031 -0.00039 -0.00076
N9 -0.00942 0.01258 -0.00075
N10 0.00042 -0.00056 -0.00077
N11 0.00055 -0.00031 0.00170
N12 -0.00005 -0.00043 -0.00007
Mg1 -0.00042 0.00011 0.00904
Mg2 0.12436 -0.06858 -0.00515
Mg3 -0.00021 0.00001 0.00568
Mg4 0.00017 -0.00026 -0.00387
Mg5 -0.00014 -0.00016 0.00388
Mg6 -0.02496 0.01744 -0.00320
Mg7 0.00006 0.00004 0.00693
Mg8 -0.00032 0.00012 -0.00340
Mg9 0.00024 0.00010 0.00337
Mg10 -0.02565 0.00982 -0.00241
Mg11 -0.00026 -0.00002 0.00569
Mg12 0.00055 0.00048 -0.00252
Ti1 -0.00195 -0.01409 0.00672
Ti2 -0.00043 -0.00058 -0.00067
Ti3 -0.00030 -0.00037 -0.00004
Ti4 -0.00030 0.00058 -0.00001
Ti5 0.01384 0.00818 0.00545
Ti6 -0.00100 -0.00005 -0.00082
Ti7 0.00164 0.00107 -0.00139
Ti8 -0.00068 0.00007 -0.00117
Ti9 -0.01653 0.00792 -0.01372
Ti10 0.00021 -0.00010 -0.00101
Ti11 -0.00131 0.00067 -0.00005
Ti12 0.00045 -0.00008 -0.00129

Mg2 moved by 0.01299 0.00750 0.00000
H1 -0.00017 0.00013 0.00075
H2 0.00932 0.00208 0.00139
H3 0.00021 0.00433 -0.00388
H4 0.00228 0.00599 -0.00307
H5 -0.00018 -0.00008 0.00076
H6 -0.00017 -0.00016 0.00442
H7 0.00034 -0.00418 -0.00390
H8 0.00024 -0.00467 -0.00320
H9 -0.00027 -0.00001 0.00107
H10 0.01117 0.00676 0.00938
H11 0.00427 -0.00201 -0.00374
H12 -0.00576 -0.00110 -0.00304
H13 -0.00023 0.00004 0.00105
H14 -0.00011 0.00000 0.00215
H15 0.00412 0.00207 -0.00388
H16 -0.00385 0.00246 -0.00318
H17 -0.00012 0.00005 0.00064
H18 0.00551 0.00335 0.00165
H19 -0.00342 -0.00233 -0.00377
H20 0.00494 -0.00485 -0.00343
H21 -0.00008 -0.00003 0.00064
H22 -0.00017 -0.00001 0.00426
H23 -0.00349 0.00214 -0.00371
H24 0.00435 0.00251 -0.00359
N1 0.01919 0.01126 0.00611
N2 -0.00002 0.00037 -0.00008
N3 -0.00108 0.00061 0.00125
N4 0.00094 -0.00113 -0.00015
N5 0.01206 0.00280 0.00006
N6 0.00021 0.00027 -0.00014
N7 0.00035 -0.00126 0.00165
N8 -0.00003 0.00166 -0.00070
N9 0.01001 0.01261 -0.00072
N10 0.00042 -0.00056 -0.00077
N11 0.00055 -0.00030 0.00170
N12 -0.00006 -0.00029 -0.00009
Mg1 -0.00032 -0.00012 0.00388
Mg2 -0.12403 -0.06860 -0.00517
Mg3 -0.00018 0.00005 0.00567
Mg4 0.00017 -0.00027 -0.00387
Mg5 -0.00005 0.00007 0.00902
Mg6 0.02590 0.01016 -0.00330
Mg7 0.00007 0.00000 0.00693
Mg8 -0.00032 0.00012 -0.00340
Mg9 -0.00013 0.00010 0.00337
Mg10 0.02522 0.01706 -0.00232
Mg11 -0.00029 -0.00002 0.00568
Mg12 0.00055 0.00048 -0.00252
Ti1 0.01497 0.00889 -0.01371
Ti2 -0.00043 -0.00058 -0.00067
Ti3 -0.00028 -0.00037 -0.00004
Ti4 -0.00059 0.00027 -0.00101
Ti5 -0.01051 0.00795 0.00510
Ti6 -0.00098 -0.00004 -0.00086
Ti7 0.00164 0.00107 -0.00139
Ti8 -0.00124 -0.00004 -0.00111
Ti9 0.00051 -0.01527 0.00704
Ti10 0.00023 -0.00011 -0.00096
Ti11 -0.00131 0.00066 -0.00005
Ti12 0.00016 -0.00002 -0.00027

Mg2 moved by -0.01299 -0.00750 0.00000
H1 -0.00022 0.00010 0.00074
H2 -0.00938 -0.00221 0.00699
H3 0.00049 0.00415 -0.00388
H4 -0.00182 0.00334 -0.00330
H5 -0.00021 -0.00016 0.00073
H6 -0.00017 -0.00016 0.00442
H7 0.00037 -0.00431 -0.00386
H8 0.00025 -0.00467 -0.00319
H9 -0.00025 -0.00003 0.00106
H10 -0.01302 -0.00730 -0.00133
H11 0.00393 -0.00219 -0.00394
H12 -0.00192 -0.00382 -0.00333
H13 -0.00029 0.00000 0.00109
H14 -0.00011 -0.00001 0.00214
H15 0.00408 0.00213 -0.00381
H16 -0.00385 0.00246 -0.00319
H17 -0.00013 0.00008 0.00064
H18 -0.00569 -0.00312 0.00256
H19 -0.00341 -0.00199 -0.00377
H20 0.00377 -0.00015 -0.00376
H21 -0.00017 -0.00010 0.00064
H22 -0.00017 -0.00001 0.00425
H23 -0.00334 0.00218 -0.00382
H24 0.00435 0.00250 -0.00360
N1 -0.01600 -0.00941 -0.00106
N2 -0.00002 0.00038 -0.00008
N3 -0.00109 0.00062 0.00124
N4 -0.00054 0.00060 -0.00012
N5 -0.01458 -0.00386 0.00267
N6 0.00021 0.00027 -0.00013
N7 0.00036 -0.00125 0.00162
N8 0.00087 -0.00056 -0.00081
N9 -0.00931 -0.01053 0.00425
N10 0.00042 -0.00056 -0.00074
N11 0.00055 -0.00031 0.00168
N12 0.00004 -0.00045 -0.00006
Mg1 -0.00023 0.00014 0.00751
Mg2 0.12405 0.06910 -0.00399
Mg3 -0.00019 -0.00001 0.00569
Mg4 0.00017 -0.00026 -0.00386
Mg5 -0.00033 -0.00012 0.00231
Mg6 -0.02700 -0.00976 -0.00350
Mg7 0.00004 0.00004 0.00695
Mg8 -0.00032 0.00012 -0.00339
Mg9 0.00023 -0.00014 0.01051
Mg10 -0.02373 -0.01875 -0.00272
Mg11 -0.00026 -0.00001 0.00570
Mg12 0.00056 0.00048 -0.00251
Ti1 -0.01553 -0.00813 0.01401
Ti2 -0.00043 -0.00058 -0.00070
Ti3 -0.00030 -0.00037 -0.00004
Ti4 -0.00026 0.00089 -0.00036
Ti5 0.01370 -0.01017 -0.00792
Ti6 -0.00102 -0.00005 -0.00080
Ti7 0.00164 0.00107 -0.00139
Ti8 -0.00075 0.00015 -0.00054
Ti9 -0.00323 0.01391 -0.00718
Ti10 0.00022 -0.00011 -0.00099
Ti11 -0.00131 0.00067 -0.00005
Ti12 0.00029 0.00024 -0.00168

Mg2 moved by -0.00201 0.00000 0.01486
H1 -0.00020 0.00013 0.00070
H2 -0.00828 0.00407 0.01653
H3 0.00038 0.00400 -0.00935
H4 -0.00007 0.00409 -0.01041
H5 -0.00012 -0.00006 0.00080
H6 -0.00017 -0.00016 0.00419
H7 0.00034 -0.00424 -0.00401
H8 0.00024 -0.00465 -0.00340
H9 -0.00026 -0.00002 0.00084
H10 0.00482 0.00361 0.01555
H11 0.00485 -0.00202 -0.00937
H12 -0.00344 -0.00268 -0.00720
H13 -0.00026 -0.00008 0.00112
H14 -0.00011 0.00000 0.00185
H15 0.00410 0.00207 -0.00397
H16 -0.00383 0.00245 -0.00340
H17 -0.00013 0.00008 0.00041
H18 -0.00097 -0.00260 0.01170
H19 -0.00419 -0.00204 -0.00927
H20 0.00415 -0.00215 -0.00761
H21 -0.00022 -0.00004 0.00070
H22 -0.00017 -0.00001 0.00402
H23 -0.00339 0.00218 -0.00390
H24 0.00434 0.00250 -0.00381
N1 0.00557 0.00436 0.02626
N2 -0.00004 0.00041 -0.00021
N3 -0.00110 0.00064 0.00035
N4 0.00011 -0.00013 -0.00064
N5 -0.01125 0.00478 0.02688
N6 0.00025 0.00028 -0.00026
N7 0.00037 -0.00128 0.00074
N8 0.00046 0.00040 -0.00112
N9 -0.00117 -0.01041 0.02834
N10 0.00039 -0.00060 -0.00046
N11 0.00055 -0.00030 0.00079
N12 -0.00001 -0.00040 0.00025
Mg1 -0.00248 0.00120 0.01704
Mg2 0.01957 -0.00077 -0.12994
Mg3 -0.00019 0.00002 0.00625
Mg4 0.00017 -0.00025 -0.00344
Mg5 0.00200 0.00113 0.01624
Mg6 -0.00454 0.00041 -0.02884
Mg7 0.00005 0.00003 0.00761
Mg8 -0.00031 0.00012 -0.00297
Mg9 0.00008 -0.00330 0.02049
Mg10 -0.00310 -0.00119 -0.02795
Mg11 -0.00028 -0.00001 0.00628
Mg12 0.00054 0.00047 -0.00208
Ti1 -0.01358 -0.00835 0.02543
Ti2 -0.00044 -0.00097 0.00005
Ti3 -0.00029 -0.00039 -0.00006
Ti4 -0.00088 0.00094 -0.00309
Ti5 0.00338 0.01236 0.02179
Ti6 -0.00097 0.00013 -0.00007
Ti7 0.00165 0.00108 -0.00132
Ti8 -0.00103 -0.00043 -0.00328
Ti9 0.00942 -0.00548 0.02207
Ti10 0.00020 0.00009 -0.00022
Ti11 -0.00132 0.00068 -0.00007
Ti12 0.00079 0.00032 -0.00355

Mg2 moved by 0.00201 0.00000 -0.01486
H1 -0.00019 0.00010 0.00078
H2 0.00860 -0.00443 -0.00826
H3 0.00033 0.00451 0.00162
H4 0.00057 0.00526 0.00420
H5 -0.00027 -0.00017 0.00070
H6 -0.00017 -0.00016 0.00465
H7 0.00037 -0.00425 -0.00375
H8 0.00024 -0.00469 -0.00297
H9 -0.00028 -0.00003 0.00130
H10 -0.00539 -0.00342 -0.00673
H11 0.00333 -0.00219 0.00171
H12 -0.00425 -0.00223 0.00080
H13 -0.00027 0.00012 0.00101
H14 -0.00011 0.00000 0.00244
H15 0.00410 0.00213 -0.00371
H16 -0.00386 0.00247 -0.00296
H17 -0.00011 0.00006 0.00088
H18 0.00075 0.00299 -0.00763
H19 -0.00262 -0.00229 0.00178
H20 0.00454 -0.00285 0.00039
H21 -0.00003 -0.00010 0.00059
H22 -0.00017 -0.00001 0.00449
H23 -0.00344 0.00214 -0.00362
H24 0.00437 0.00252 -0.00337
N1 -0.00389 -0.00341 -0.02231
N2 0.00002 0.00034 0.00005
N3 -0.00107 0.00059 0.00215
N4 0.00030 -0.00042 0.00040
N5 0.00778 -0.00523 -0.02321
N6 0.00016 0.00027 -0.00001
N7 0.00034 -0.00123 0.00253
N8 0.00036 0.00072 -0.00037
N9 0.00189 0.01174 -0.02417
N10 0.00043 -0.00052 -0.00106
N11 0.00054 -0.00031 0.00259
N12 -0.00002 -0.00035 -0.00035
Mg1 0.00202 -0.00122 -0.00566
Mg2 -0.01889 0.00140 0.11878
Mg3 -0.00018 0.00003 0.00511
Mg4 0.00017 -0.00028 -0.00430
Mg5 -0.00247 -0.00122 -0.00487
Mg6 0.00392 -0.00063 0.02196
Mg7 0.00005 0.00002 0.00626
Mg8 -0.00033 0.00013 -0.00383
Mg9 0.00002 0.00340 -0.00661
Mg10 0.00422 0.00023 0.02284
Mg11 -0.00028 -0.00001 0.00510
Mg12 0.00057 0.00049 -0.00296
Ti1 0.01254 0.00881 -0.02500
Ti2 -0.00042 -0.00018 -0.00142
Ti3 -0.00029 -0.00036 -0.00002
Ti4 0.00000 0.00024 0.00172
Ti5 -0.00007 -0.01406 -0.02421
Ti6 -0.00103 -0.00022 -0.00159
Ti7 0.00162 0.00106 -0.00146
Ti8 -0.00096 0.00049 0.00161
Ti9 -0.01171 0.00397 -0.02190
Ti10 0.00025 -0.00031 -0.00173
Ti11 -0.00130 0.00066 -0.00004
Ti12 -0.00031 -0.00008 0.00158

Mg3 moved by 0.01299 -0.00750 0.00000
H1 -0.00020 0.00012 0.00075
H2 -0.00016 0.00002 0.00426
H3 0.00036 0.00424 -0.00388
H4 0.00024 0.00467 -0.00319
H5 -0.00187 0.00117 0.00079
H6 0.00219 -0.00154 0.00442
H7 0.01000 -0.00042 -0.00638
H8 0.02262 -0.01659 0.00886
H9 -0.00026 -0.00002 0.00107
H10 -0.00018 0.00017 0.00442
H11 0.00410 -0.00210 -0.00384
H12 -0.00385 -0.00246 -0.00319
H13 -0.00064 -0.00101 0.00122
H14 0.00044 0.00248 0.00216
H15 0.02386 -0.00828 0.00095
H16 0.00824 0.00240 -0.00864
H17 -0.00012 0.00007 0.00064
H18 -0.00011 -0.00001 0.00215
H19 -0.00342 -0.00216 -0.00377
H20 0.00435 -0.00251 -0.00359
H21 0.00086 0.00114 0.00046
H22 -0.00189 -0.00125 0.00427
H23 -0.00097 -0.01113 -0.00661
H24 0.01126 -0.01085 -0.00941
N1 0.00059 0.00034 0.00178
N2 -0.00002 0.00038 -0.00008
N3 -0.00123 0.00051 0.00124
N4 0.00009 -0.00023 -0.00011
N5 -0.00107 -0.00066 0.00136
N6 0.00021 0.00027 -0.00013
N7 0.00036 -0.00108 0.00164
N8 0.00057 0.00121 -0.00075
N9 0.00032 0.00128 0.00145
N10 0.00042 -0.00056 -0.00076
N11 0.00073 -0.00040 0.00173
N12 -0.00027 -0.00062 -0.00008
Mg1 -0.00028 0.00001 0.00569
Mg2 0.00017 0.00023 -0.00387
Mg3 -0.12449 0.07176 0.00531
Mg4 0.00028 -0.00041 -0.00131
Mg5 -0.00019 -0.00002 0.00568
Mg6 -0.00033 -0.00012 -0.00340
Mg7 0.02108 -0.01329 0.00703
Mg8 -0.00028 0.00025 -0.00462
Mg9 0.00005 -0.00002 0.00693
Mg10 0.00057 -0.00046 -0.00252
Mg11 0.02516 -0.01131 0.00572
Mg12 0.00039 0.00041 -0.00390
Ti1 -0.00053 0.00042 -0.00027
Ti2 -0.00043 -0.00059 -0.00068
Ti3 -0.00035 -0.00033 -0.00004
Ti4 0.00125 0.00070 -0.00534
Ti5 0.00162 -0.00133 -0.00129
Ti6 -0.00100 -0.00005 -0.00082
Ti7 0.00165 0.00102 -0.00140
Ti8 0.00163 -0.00180 0.00940
Ti9 -0.00117 -0.00056 0.00008
Ti10 0.00023 -0.00011 -0.00097
Ti11 -0.00126 0.00068 -0.00005
Ti12 0.00067 -0.00168 -0.00657

Mg3 moved by -0.01299 0.00750 0.00000
H1 -0.00019 0.00012 0.00075
H2 -0.00018 0.00000 0.00425
H3 0.00035 0.00424 -0.00388
H4 0.00024 0.00467 -0.00319
H5 0.00145 -0.00139 0.00068
H6 -0.00251 0.00121 0.00442
H7 -0.00916 -0.00791 -0.00146
H8 -0.02010 0.00618 -0.01409
H9 -0.00026 -0.00002 0.00107
H10 -0.00015 0.00015 0.00443
H11 0.00410 -0.00209 -0.00384
H12 -0.00385 -0.00246 -0.00318
H13 0.00013 0.00108 0.00094
H14 -0.00067 -0.00248 0.00216
H15 -0.01743 0.01339 -0.00954
H16 -0.01610 0.00237 0.00240
H17 -0.00013 0.00006 0.00064
H18 -0.00011 0.00002 0.00215
H19 -0.00341 -0.00216 -0.00377
H20 0.00435 -0.00251 -0.00359
H21 -0.00113 -0.00129 0.00086
H22 0.00154 0.00124 0.00426
H23 -0.00592 0.01503 -0.00108
H24 -0.00251 0.01631 0.00244
N1 0.00050 0.00027 0.00160
N2 -0.00002 0.00037 -0.00008
N3 -0.00094 0.00072 0.00128
N4 0.00031 -0.00031 -0.00011
N5 -0.00110 -0.00057 0.00114
N6 0.00021 0.00027 -0.00014
N7 0.00035 -0.00144 0.00165
N8 0.00026 -0.00009 -0.00075
N9 0.00039 0.00123 0.00183
N10 0.00042 -0.00056 -0.00076
N11 0.00037 -0.00021 0.00167
N12 0.00024 -0.00013 -0.00006
Mg1 -0.00028 0.00001 0.00569
Mg2 0.00017 0.00030 -0.00386
Mg3 0.12401 -0.07175 0.00543
Mg4 0.00006 -0.00012 -0.00643
Mg5 -0.00019 -0.00002 0.00568
Mg6 -0.00030 -0.00013 -0.00340
Mg7 -0.02132 0.01277 0.00702
Mg8 -0.00035 -0.00001 -0.00221
Mg9 0.00005 -0.00002 0.00694
Mg10 0.00054 -0.00050 -0.00252
Mg11 -0.02532 0.01191 0.00572
Mg12 0.00072 0.00055 -0.00116
Ti1 -0.00004 0.00032 0.00020
Ti2 -0.00043 -0.00057 -0.00068
Ti3 -0.00023 -0.00041 -0.00004
Ti4 -0.00210 0.00046 0.00399
Ti5 0.00165 -0.00082 -0.00149
Ti6 -0.00100 -0.00005 -0.00083
Ti7 0.00162 0.00113 -0.00140
Ti8 -0.00376 0.00197 -0.01116
Ti9 -0.00145 -0.00076 -0.00018
Ti10 0.00022 -0.00011 -0.00097
Ti11 -0.00136 0.00066 -0.00005
Ti12 -0.00022 0.00188 0.00463

Mg3 moved by 0.01299 0.00750 0.00000
H1 -0.00020 0.00012 0.00075
H2 -0.00016 0.00000 0.00425
H3 0.00036 0.00424 -0.00388
H4 0.00024 0.00467 -0.00319
H5 -0.00075 0.00136 0.00095
H6 0.00219 0.00118 0.00442
H7 0.02086 0.00873 -0.00955
H8 0.01565 -0.00564 0.00285
H9 -0.00026 -0.00002 0.00107
H10 -0.00017 0.00018 0.00442
H11 0.00410 -0.00210 -0.00384
H12 -0.00385 -0.00246 -0.00319
H13 -0.00217 -0.00077 0.00101
H14 -0.00197 0.00171 0.00216
H15 0.01651 -0.00217 -0.00115
H16 0.01569 0.01463 -0.01407
H17 -0.00012 0.00007 0.00064
H18 -0.00012 0.00000 0.00215
H19 -0.00341 -0.00216 -0.00377
H20 0.00435 -0.00251 -0.00359
H21 0.00061 -0.00094 0.00052
H22 0.00005 -0.00211 0.00426
H23 -0.00184 0.01226 -0.00134
H24 0.01040 0.01316 0.00198
N1 0.00060 0.00029 0.00158
N2 -0.00002 0.00037 -0.00008
N3 -0.00124 0.00071 0.00127
N4 0.00013 -0.00034 -0.00011
N5 -0.00112 -0.00064 0.00143
N6 0.00021 0.00027 -0.00014
N7 0.00053 -0.00115 0.00161
N8 -0.00005 0.00103 -0.00076
N9 0.00035 0.00132 0.00155
N10 0.00042 -0.00056 -0.00076
N11 0.00057 -0.00048 0.00173
N12 0.00009 -0.00072 -0.00007
Mg1 -0.00028 0.00001 0.00569
Mg2 0.00020 0.00025 -0.00387
Mg3 -0.12438 -0.07161 0.00535
Mg4 0.00015 -0.00045 -0.00252
Mg5 -0.00019 -0.00002 0.00568
Mg6 -0.00033 -0.00013 -0.00340
Mg7 0.02178 0.01216 0.00702
Mg8 -0.00014 0.00015 -0.00597
Mg9 0.00005 -0.00002 0.00693
Mg10 0.00055 -0.00046 -0.00252
Mg11 0.02257 0.01571 0.00572
Mg12 0.00046 0.00058 -0.00132
Ti1 -0.00030 0.00053 -0.00017
Ti2 -0.00043 -0.00058 -0.00068
Ti3 -0.00036 -0.00040 -0.00004
Ti4 0.00259 0.00200 -0.01100
Ti5 0.00146 -0.00125 -0.00116
Ti6 -0.00099 -0.00005 -0.00082
Ti7 0.00169 0.00106 -0.00140
Ti8 0.00072 -0.00043 0.00477
Ti9 -0.00110 -0.00080 -0.00016
Ti10 0.00023 -0.00011 -0.00097
Ti11 -0.00130 0.00072 -0.00005
Ti12 0.00094 0.00160 0.00372

Mg3 moved by -0.01299 -0.00750 0.00000
H1 -0.00019 0.00012 0.00075
H2 -0.00018 0.00002 0.00426
H3 0.00035 0.00424 -0.00388
H4 0.00024 0.00467 -0.00319
H5 0.00034 -0.00157 0.00057
H6 -0.00254 -0.00151 0.00442
H7 -0.01847 -0.01614 0.00089
H8 -0.01481 -0.00396 -0.00902
H9 -0.00026 -0.00002 0.00107
H10 -0.00017 0.00015 0.00442
H11 0.00410 -0.00210 -0.00384
H12 -0.00385 -0.00246 -0.00319
H13 0.00167 0.00082 0.00111
H14 0.00177 -0.00172 0.00216
H15 -0.00864 0.00663 -0.00668
H16 -0.02532 -0.01094 0.00885
H17 -0.00012 0.00006 0.00064
H18 -0.00010 0.00001 0.00214
H19 -0.00341 -0.00216 -0.00377
H20 0.00435 -0.00251 -0.00359
H21 -0.00084 0.00078 0.00079
H22 -0.00039 0.00210 0.00427
H23 -0.00492 -0.00814 -0.00628
H24 -0.00174 -0.00793 -0.00905
N1 0.00049 0.00031 0.00180
N2 -0.00002 0.00038 -0.00008
N3 -0.00093 0.00052 0.00126
N4 0.00029 -0.00019 -0.00011
N5 -0.00105 -0.00059 0.00106
N6 0.00021 0.00027 -0.00014
N7 0.00018 -0.00136 0.00168
N8 0.00089 0.00009 -0.00075
N9 0.00036 0.00119 0.00172
N10 0.00042 -0.00056 -0.00076
N11 0.00052 -0.00013 0.00168
N12 -0.00012 -0.00003 -0.00007
Mg1 -0.00028 0.00001 0.00569
Mg2 0.00014 0.00028 -0.00387
Mg3 0.12404 0.07177 0.00539
Mg4 0.00019 -0.00009 -0.00524
Mg5 -0.00019 -0.00002 0.00568
Mg6 -0.00030 -0.00012 -0.00340
Mg7 -0.02198 -0.01154 0.00702
Mg8 -0.00050 0.00010 -0.00084
Mg9 0.00005 -0.00002 0.00693
Mg10 0.00056 -0.00050 -0.00252
Mg11 -0.02277 -0.01638 0.00572
Mg12 0.00065 0.00038 -0.00375
Ti1 -0.00027 0.00021 0.00009
Ti2 -0.00043 -0.00058 -0.00068
Ti3 -0.00022 -0.00034 -0.00004
Ti4 -0.00332 -0.00076 0.00952
Ti5 0.00180 -0.00090 -0.00162
Ti6 -0.00101 -0.00005 -0.00082
Ti7 0.00158 0.00109 -0.00140
Ti8 -0.00273 0.00054 -0.00642
Ti9 -0.00152 -0.00052 0.00006
Ti10 0.00022 -0.00011 -0.00097
Ti11 -0.00132 0.00061 -0.00005
Ti12 -0.00050 -0.00140 -0.00564

Mg3 moved by -0.00201 0.00000 0.01486
H1 -0.00019 0.00009 0.00077
H2 -0.00017 0.00001 0.00396
H3 0.00035 0.00425 -0.00403
H4 0.00024 0.00465 -0.00346
H5 0.00118 -0.00109 0.00060
H6 -0.00054 -0.00015 -0.00446
H7 -0.01067 -0.01032 0.01031
H8 0.00953 -0.01011 0.00849
H9 -0.00024 0.00000 0.00109
H10 -0.00016 0.00015 0.00413
H11 0.00411 -0.00210 -0.00399
H12 -0.00383 -0.00245 -0.00345
H13 -0.00134 -0.00049 0.00094
H14 -0.00001 -0.00033 -0.00174
H15 0.01030 -0.00200 0.00921
H16 -0.01823 -0.00600 0.01127
H17 -0.00015 0.00008 0.00067
H18 -0.00011 0.00001 0.00178
H19 -0.00342 -0.00216 -0.00391
H20 0.00433 -0.00250 -0.00386
H21 -0.00019 0.00132 0.00054
H22 -0.00005 0.00025 0.00103
H23 -0.00355 0.01251 0.00990
H24 0.00283 0.01657 0.00951
N1 0.00054 0.00000 0.00079
N2 0.00005 0.00031 -0.00093
N3 -0.00106 0.00168 -0.00879
N4 0.00020 -0.00028 0.00452
N5 -0.00085 -0.00048 0.00030
N6 0.00012 0.00025 -0.00099
N7 -0.00052 -0.00182 -0.00839
N8 0.00044 0.00047 -0.00002
N9 0.00010 0.00140 0.00076
N10 0.00044 -0.00048 -0.00132
N11 0.00140 -0.00082 -0.00835
N12 0.00000 -0.00032 0.00059
Mg1 -0.00028 0.00001 0.00635
Mg2 0.00017 0.00025 -0.00329
Mg3 0.01911 0.00000 -0.05443
Mg4 0.00317 -0.00180 0.00679
Mg5 -0.00018 -0.00002 0.00635
Mg6 -0.00030 -0.00012 -0.00281
Mg7 -0.00332 0.00010 -0.00920
Mg8 -0.00319 -0.00172 0.00786
Mg9 0.00005 -0.00002 0.00774
Mg10 0.00054 -0.00048 -0.00194
Mg11 -0.00399 -0.00035 -0.01288
Mg12 0.00042 0.00387 0.00846
Ti1 -0.00101 0.00069 -0.00029
Ti2 -0.00042 -0.00065 -0.00277
Ti3 -0.00028 -0.00029 0.00525
Ti4 -0.00247 -0.00070 0.00589
Ti5 0.00230 -0.00056 -0.00162
Ti6 -0.00109 -0.00001 -0.00292
Ti7 0.00155 0.00104 0.00423
Ti8 0.00058 -0.00068 0.00342
Ti9 -0.00123 -0.00148 -0.00033
Ti10 0.00031 -0.00008 -0.00307
Ti11 -0.00125 0.00063 0.00519
Ti12 -0.00003 0.00223 0.00456

Mg3 moved by 0.00201 0.00000 -0.01486
H1 -0.00019 0.00015 0.00072
H2 -0.00017 0.00000 0.00454
H3 0.00036 0.00424 -0.00373
H4 0.00024 0.00469 -0.00292
H5 -0.00161 0.00089 0.00087
H6 0.00019 -0.00017 0.01313
H7 0.01173 0.00207 -0.01816
H8 -0.00884 0.00066 -0.01494
H9 -0.00029 -0.00004 0.00104
H10 -0.00017 0.00017 0.00471
H11 0.00409 -0.00209 -0.00369
H12 -0.00387 -0.00247 -0.00291
H13 0.00085 0.00055 0.00117
H14 -0.00020 0.00032 0.00611
H15 -0.00207 0.00617 -0.01683
H16 0.00979 0.01045 -0.01748
H17 -0.00010 0.00005 0.00062
H18 -0.00011 0.00000 0.00252
H19 -0.00341 -0.00216 -0.00361
H20 0.00437 -0.00252 -0.00332
H21 -0.00006 -0.00150 0.00072
H22 -0.00029 -0.00027 0.00753
H23 -0.00331 -0.00838 -0.01744
H24 0.00589 -0.01100 -0.01667
N1 0.00055 0.00061 0.00258
N2 -0.00007 0.00044 0.00077
N3 -0.00111 -0.00042 0.01122
N4 0.00021 -0.00026 -0.00482
N5 -0.00132 -0.00075 0.00219
N6 0.00029 0.00029 0.00072
N7 0.00120 -0.00071 0.01160
N8 0.00038 0.00066 -0.00149
N9 0.00061 0.00111 0.00250
N10 0.00038 -0.00064 -0.00020
N11 -0.00028 0.00019 0.01167
N12 -0.00002 -0.00044 -0.00074
Mg1 -0.00028 0.00001 0.00504
Mg2 0.00017 0.00028 -0.00443
Mg3 -0.01932 0.00004 0.06711
Mg4 -0.00273 0.00121 -0.01450
Mg5 -0.00019 -0.00002 0.00503
Mg6 -0.00033 -0.00013 -0.00398
Mg7 0.00336 -0.00008 0.02297
Mg8 0.00245 0.00191 -0.01462
Mg9 0.00005 -0.00002 0.00614
Mg10 0.00057 -0.00048 -0.00308
Mg11 0.00345 0.00035 0.02433
Mg12 0.00069 -0.00279 -0.01346
Ti1 0.00045 0.00004 0.00021
Ti2 -0.00044 -0.00051 0.00139
Ti3 -0.00029 -0.00045 -0.00531
Ti4 0.00190 0.00203 -0.00769
Ti5 0.00095 -0.00160 -0.00116
Ti6 -0.00091 -0.00009 0.00125
Ti7 0.00172 0.00111 -0.00699
Ti8 -0.00277 0.00088 -0.00540
Ti9 -0.00139 0.00016 0.00023
Ti10 0.00014 -0.00014 0.00110
Ti11 -0.00137 0.00071 -0.00527
Ti12 0.00047 -0.00229 -0.00689

Mg6 moved by 0.01299 -0.00750 0.00000
H1 -0.00021 0.00011 0.00074
H2 0.00636 -0.00688 0.00700
H3 0.00052 0.00414 -0.00398
H4 -0.00150 0.00299 -0.00336
H5 -0.00018 -0.00016 0.00073
H6 -0.00017 -0.00016 0.00442
H7 0.00033 -0.00431 -0.00386
H8 0.00024 -0.00467 -0.00319
H9 -0.00024 -0.00003 0.00106
H10 0.01271 -0.00724 -0.00133
H11 0.00395 -0.00218 -0.00385
H12 -0.00167 -0.00358 -0.00329
H13 -0.00021 -0.00002 0.00107
H14 -0.00011 -0.00001 0.00215
H15 0.00402 0.00211 -0.00390
H16 -0.00385 0.00246 -0.00319
H17 -0.00012 0.00008 0.00064
H18 0.00538 -0.00327 0.00255
H19 -0.00341 -0.00199 -0.00377
H20 0.00456 -0.00016 -0.00375
H21 -0.00010 -0.00008 0.00066
H22 -0.00017 -0.00001 0.00425
H23 -0.00339 0.00219 -0.00374
H24 0.00435 0.00251 -0.00360
N1 0.00999 -0.00978 0.00309
N2 -0.00002 0.00038 -0.00008
N3 -0.00109 0.00062 0.00124
N4 0.00016 -0.00032 -0.00013
N5 0.01399 -0.00321 0.00388
N6 0.00021 0.00027 -0.00013
N7 0.00036 -0.00125 0.00163
N8 -0.00005 -0.00056 -0.00074
N9 0.01691 -0.00843 -0.00109
N10 0.00042 -0.00056 -0.00075
N11 0.00055 -0.00031 0.00168
N12 0.00074 0.00047 -0.00014
Mg1 -0.00041 -0.00001 0.00751
Mg2 0.02815 -0.01161 -0.00406
Mg3 -0.00020 0.00003 0.00569
Mg4 0.00017 -0.00027 -0.00386
Mg5 -0.00003 -0.00010 0.00231
Mg6 -0.12184 0.07272 -0.00354
Mg7 0.00007 0.00004 0.00694
Mg8 -0.00032 0.00012 -0.00339
Mg9 0.00007 0.00019 0.01052
Mg10 0.02225 -0.01875 -0.00262
Mg11 -0.00028 -0.00004 0.00570
Mg12 0.00055 0.00048 -0.00251
Ti1 0.01472 -0.00851 0.01401
Ti2 -0.00042 -0.00059 -0.00065
Ti3 -0.00029 -0.00037 -0.00004
Ti4 -0.00058 0.00087 -0.00037
Ti5 0.00365 0.01408 -0.00827
Ti6 -0.00100 -0.00005 -0.00084
Ti7 0.00164 0.00107 -0.00139
Ti8 -0.00107 0.00016 -0.00153
Ti9 -0.01293 -0.00940 -0.00683
Ti10 0.00022 -0.00011 -0.00098
Ti11 -0.00131 0.00067 -0.00005
Ti12 -0.00005 0.00022 -0.00068

Mg6 moved by -0.01299 0.00750 0.00000
H1 -0.00018 0.00013 0.00075
H2 -0.00671 0.00721 0.00138
H3 0.00019 0.00435 -0.00377
H4 0.00198 0.00635 -0.00303
H5 -0.00021 -0.00007 0.00076
H6 -0.00017 -0.00016 0.00442
H7 0.00037 -0.00418 -0.00389
H8 0.00025 -0.00467 -0.00319
H9 -0.00029 0.00000 0.00107
H10 -0.01154 0.00668 0.00937
H11 0.00425 -0.00202 -0.00383
H12 -0.00601 -0.00135 -0.00306
H13 -0.00031 0.00006 0.00107
H14 -0.00011 0.00000 0.00215
H15 0.00418 0.00209 -0.00378
H16 -0.00385 0.00246 -0.00318
H17 -0.00013 0.00005 0.00065
H18 -0.00581 0.00320 0.00166
H19 -0.00342 -0.00233 -0.00376
H20 0.00413 -0.00485 -0.00345
H21 -0.00015 -0.00005 0.00063
H22 -0.00017 -0.00001 0.00426
H23 -0.00343 0.00213 -0.00379
H24 0.00435 0.00251 -0.00358
N1 -0.00887 0.01000 0.00052
N2 -0.00001 0.00037 -0.00007
N3 -0.00108 0.00061 0.00126
N4 0.00024 -0.00021 -0.00014
N5 -0.01577 0.00219 -0.00113
N6 0.00021 0.00027 -0.00014
N7 0.00035 -0.00126 0.00164
N8 0.00088 0.00166 -0.00077
N9 -0.01832 0.01214 0.00603
N10 0.00042 -0.00056 -0.00077
N11 0.00055 -0.00030 0.00169
N12 -0.00076 -0.00121 -0.00001
Mg1 -0.00014 0.00004 0.00389
Mg2 -0.02736 0.01283 -0.00367
Mg3 -0.00017 0.00002 0.00568
Mg4 0.00017 -0.00026 -0.00387
Mg5 -0.00034 0.00005 0.00903
Mg6 0.12138 -0.07323 -0.00468
Mg7 0.00004 0.00000 0.00693
Mg8 -0.00032 0.00012 -0.00340
Mg9 0.00003 -0.00024 0.00337
Mg10 -0.02147 0.01707 -0.00241
Mg11 -0.00028 0.00002 0.00569
Mg12 0.00055 0.00048 -0.00252
Ti1 -0.01533 0.00926 -0.01370
Ti2 -0.00044 -0.00057 -0.00072
Ti3 -0.00029 -0.00037 -0.00004
Ti4 -0.00029 0.00029 -0.00102
Ti5 -0.00027 -0.01626 0.00546
Ti6 -0.00100 -0.00004 -0.00082
Ti7 0.00163 0.00108 -0.00139
Ti8 -0.00093 -0.00007 -0.00015
Ti9 0.01039 0.00800 0.00670
Ti10 0.00023 -0.00011 -0.00096
Ti11 -0.00131 0.00066 -0.00005
Ti12 0.00050 0.00000 -0.00129

Mg6 moved by 0.01299 0.00750 0.00000
H1 -0.00019 0.00011 0.00074
H2 0.00641 0.00708 0.00166
H3 0.00037 0.00405 -0.00399
H4 0.00064 0.00201 -0.00350
H5 -0.00017 -0.00010 0.00073
H6 -0.00017 -0.00016 0.00441
H7 0.00030 -0.00431 -0.00383
H8 0.00024 -0.00467 -0.00319
H9 -0.00024 0.00000 0.00105
H10 0.00926 0.00231 0.00182
H11 0.00395 -0.00198 -0.00395
H12 -0.00157 -0.00114 -0.00340
H13 -0.00021 0.00001 0.00109
H14 -0.00011 0.00000 0.00214
H15 0.00409 0.00213 -0.00388
H16 -0.00385 0.00246 -0.00320
H17 -0.00013 0.00007 0.00064
H18 0.00498 0.00294 0.00279
H19 -0.00326 -0.00207 -0.00377
H20 0.00225 -0.00083 -0.00390
H21 -0.00007 -0.00005 0.00064
H22 -0.00017 -0.00001 0.00425
H23 -0.00337 0.00211 -0.00379
H24 0.00435 0.00250 -0.00360
N1 0.01012 0.01054 -0.00041
N2 -0.00002 0.00038 -0.00009
N3 -0.00108 0.00062 0.00123
N4 0.00027 -0.00032 -0.00012
N5 0.02011 0.01148 0.00714
N6 0.00021 0.00027 -0.00014
N7 0.00036 -0.00126 0.00162
N8 0.00113 -0.00038 -0.00080
N9 0.01397 0.00429 -0.00044
N10 0.00042 -0.00056 -0.00075
N11 0.00054 -0.00031 0.00167
N12 -0.00039 0.00067 -0.00012
Mg1 -0.00040 0.00016 0.00415
Mg2 0.02354 0.01558 -0.00415
Mg3 -0.00020 0.00001 0.00569
Mg4 0.00017 -0.00027 -0.00385
Mg5 -0.00012 -0.00020 0.00414
Mg6 -0.11998 -0.06922 -0.00328
Mg7 0.00005 0.00004 0.00695
Mg8 -0.00032 0.00012 -0.00339
Mg9 0.00026 0.00010 0.01404
Mg10 0.02548 0.01212 -0.00281
Mg11 -0.00025 -0.00003 0.00570
Mg12 0.00056 0.00048 -0.00251
Ti1 0.00112 -0.01421 0.00668
Ti2 -0.00042 -0.00059 -0.00065
Ti3 -0.00029 -0.00037 -0.00004
Ti4 -0.00053 0.00061 -0.00007
Ti5 0.01751 0.00816 -0.01457
Ti6 -0.00100 -0.00003 -0.00080
Ti7 0.00164 0.00108 -0.00139
Ti8 -0.00125 -0.00014 -0.00119
Ti9 -0.01327 0.00806 0.00701
Ti10 0.00023 -0.00011 -0.00099
Ti11 -0.00131 0.00066 -0.00005
Ti12 -0.00013 0.00010 -0.00137

Mg6 moved by -0.01299 -0.00750 0.00000
H1 -0.00020 0.00013 0.00075
H2 -0.00673 -0.00677 0.00673
H3 0.00033 0.00444 -0.00377
H4 -0.00015 0.00734 -0.00288
H5 -0.00022 -0.00013 0.00077
H6 -0.00017 -0.00016 0.00443
H7 0.00041 -0.00418 -0.00392
H8 0.00024 -0.00467 -0.00319
H9 -0.00029 -0.00003 0.00108
H10 -0.00933 -0.00212 0.00690
H11 0.00426 -0.00221 -0.00373
H12 -0.00615 -0.00379 -0.00294
H13 -0.00031 0.00003 0.00105
H14 -0.00011 0.00000 0.00216
H15 0.00411 0.00207 -0.00380
H16 -0.00385 0.00246 -0.00317
H17 -0.00011 0.00006 0.00065
H18 -0.00623 -0.00353 0.00097
H19 -0.00357 -0.00225 -0.00376
H20 0.00647 -0.00419 -0.00328
H21 -0.00018 -0.00008 0.00065
H22 -0.00017 -0.00001 0.00426
H23 -0.00346 0.00221 -0.00374
H24 0.00435 0.00251 -0.00359
N1 -0.00904 -0.01041 0.00411
N2 -0.00002 0.00037 -0.00008
N3 -0.00108 0.00061 0.00126
N4 0.00016 -0.00021 -0.00015
N5 -0.02007 -0.01144 -0.00288
N6 0.00021 0.00027 -0.00014
N7 0.00035 -0.00125 0.00165
N8 -0.00031 0.00150 -0.00071
N9 -0.01368 -0.00156 0.00403
N10 0.00042 -0.00056 -0.00078
N11 0.00055 -0.00030 0.00170
N12 0.00036 -0.00143 -0.00003
Mg1 -0.00016 -0.00013 0.00724
Mg2 -0.02277 -0.01575 -0.00356
Mg3 -0.00017 0.00003 0.00567
Mg4 0.00017 -0.00026 -0.00388
Mg5 -0.00025 0.00015 0.00723
Mg6 0.11845 0.06845 -0.00540
Mg7 0.00006 0.00000 0.00692
Mg8 -0.00032 0.00012 -0.00341
Mg9 -0.00017 -0.00015 -0.00025
Mg10 -0.02477 -0.01236 -0.00220
Mg11 -0.00031 0.00000 0.00568
Mg12 0.00056 0.00048 -0.00253
Ti1 -0.00180 0.01491 -0.00681
Ti2 -0.00044 -0.00057 -0.00070
Ti3 -0.00029 -0.00037 -0.00003
Ti4 -0.00033 0.00055 -0.00131
Ti5 -0.01420 -0.01028 0.01218
Ti6 -0.00099 -0.00006 -0.00085
Ti7 0.00163 0.00107 -0.00139
Ti8 -0.00074 0.00024 -0.00047
Ti9 0.01056 -0.00946 -0.00715
Ti10 0.00022 -0.00011 -0.00094
Ti11 -0.00131 0.00067 -0.00005
Ti12 0.00058 0.00013 -0.00058

Mg6 moved by -0.00201 0.00000 0.01486
H1 -0.00019 0.00010 0.00051
H2 -0.00118 -0.00755 0.01594
H3 -0.00013 0.00487 -0.00938
H4 0.00044 0.00471 -0.00717
H5 -0.00027 -0.00005 0.00080
H6 -0.00017 -0.00016 0.00419
H7 0.00038 -0.00422 -0.00402
H8 0.00024 -0.00465 -0.00341
H9 -0.00029 -0.00003 0.00103
H10 -0.00824 0.00427 0.01668
H11 0.00442 -0.00281 -0.00935
H12 -0.00369 -0.00219 -0.01038
H13 -0.00018 0.00007 0.00112
H14 -0.00011 0.00000 0.00185
H15 0.00408 0.00211 -0.00397
H16 -0.00383 0.00245 -0.00340
H17 -0.00014 0.00007 0.00041
H18 0.00135 0.00134 0.01164
H19 -0.00322 -0.00206 -0.00924
H20 0.00429 -0.00259 -0.00757
H21 -0.00014 -0.00016 0.00070
H22 -0.00017 -0.00001 0.00402
H23 -0.00343 0.00213 -0.00389
H24 0.00434 0.00250 -0.00381
N1 -0.00121 -0.00865 0.02684
N2 -0.00001 0.00037 -0.00021
N3 -0.00110 0.00064 0.00036
N4 0.00021 -0.00026 0.00019
N5 0.00611 0.00444 0.02722
N6 0.00020 0.00028 -0.00026
N7 0.00037 -0.00128 0.00074
N8 0.00043 0.00066 -0.00111
N9 -0.01017 0.00611 0.02734
N10 0.00041 -0.00056 -0.00046
N11 0.00055 -0.00030 0.00079
N12 -0.00007 -0.00047 -0.00058
Mg1 -0.00017 -0.00248 0.01662
Mg2 -0.00382 0.00028 -0.02927
Mg3 -0.00018 0.00002 0.00627
Mg4 0.00017 -0.00025 -0.00344
Mg5 -0.00231 0.00132 0.01701
Mg6 0.01947 0.00010 -0.12955
Mg7 0.00005 0.00002 0.00761
Mg8 -0.00031 0.00012 -0.00297
Mg9 0.00288 0.00159 0.01966
Mg10 -0.00287 -0.00023 -0.02791
Mg11 -0.00028 -0.00001 0.00626
Mg12 0.00054 0.00047 -0.00208
Ti1 0.01019 -0.00493 0.02211
Ti2 -0.00062 -0.00064 0.00007
Ti3 -0.00028 -0.00039 -0.00006
Ti4 -0.00003 0.00086 -0.00321
Ti5 -0.01148 -0.00957 0.02340
Ti6 -0.00114 -0.00018 -0.00007
Ti7 0.00165 0.00108 -0.00133
Ti8 -0.00149 0.00030 -0.00323
Ti9 0.00055 0.01312 0.02372
Ti10 0.00058 0.00010 -0.00024
Ti11 -0.00132 0.00068 -0.00006
Ti12 0.00036 -0.00047 -0.00346

Mg6 moved by 0.00201 0.00000 -0.01486
H1 -0.00019 0.00013 0.00099
H2 0.00083 0.00805 -0.00755
H3 0.00085 0.00360 0.00165
H4 0.00004 0.00462 0.00076
H5 -0.00012 -0.00018 0.00069
H6 -0.00017 -0.00016 0.00465
H7 0.00032 -0.00426 -0.00374
H8 0.00024 -0.00469 -0.00297
H9 -0.00024 -0.00001 0.00110
H10 0.00856 -0.00434 -0.00808
H11 0.00378 -0.00136 0.00169
H12 -0.00400 -0.00274 0.00418
H13 -0.00035 -0.00002 0.00102
H14 -0.00011 -0.00001 0.00244
H15 0.00412 0.00209 -0.00371
H16 -0.00387 0.00247 -0.00296
H17 -0.00011 0.00007 0.00088
H18 -0.00176 -0.00144 -0.00748
H19 -0.00363 -0.00227 0.00174
H20 0.00440 -0.00242 0.00035
H21 -0.00011 0.00003 0.00059
H22 -0.00017 -0.00001 0.00449
H23 -0.00340 0.00219 -0.00363
H24 0.00437 0.00252 -0.00337
N1 0.00230 0.00819 -0.02261
N2 -0.00001 0.00038 0.00005
N3 -0.00107 0.00059 0.00214
N4 0.00019 -0.00028 -0.00040
N5 -0.00761 -0.00529 -0.02412
N6 0.00022 0.00027 -0.00001
N7 0.00034 -0.00123 0.00253
N8 0.00039 0.00046 -0.00038
N9 0.00955 -0.00285 -0.02288
N10 0.00041 -0.00056 -0.00107
N11 0.00054 -0.00031 0.00259
N12 0.00004 -0.00029 0.00045
Mg1 -0.00039 0.00262 -0.00524
Mg2 0.00418 0.00022 0.02146
Mg3 -0.00019 0.00002 0.00509
Mg4 0.00017 -0.00028 -0.00430
Mg5 0.00203 -0.00142 -0.00565
Mg6 -0.01975 -0.00034 0.11934
Mg7 0.00005 0.00003 0.00626
Mg8 -0.00033 0.00013 -0.00383
Mg9 -0.00289 -0.00170 -0.00577
Mg10 0.00396 -0.00071 0.02280
Mg11 -0.00028 -0.00002 0.00512
Mg12 0.00057 0.00049 -0.00295
Ti1 -0.01043 0.00550 -0.02192
Ti2 -0.00023 -0.00053 -0.00144
Ti3 -0.00029 -0.00036 -0.00003
Ti4 -0.00080 0.00031 0.00183
Ti5 0.01430 0.00714 -0.02569
Ti6 -0.00085 0.00010 -0.00158
Ti7 0.00162 0.00106 -0.00145
Ti8 -0.00052 -0.00019 0.00157
Ti9 -0.00314 -0.01400 -0.02344
Ti10 -0.00014 -0.00032 -0.00171
Ti11 -0.00130 0.00066 -0.00004
Ti12 0.00009 0.00066 0.00150

Mg7 moved by 0.01299 -0.00750 0.00000
H1 -0.00019 0.00012 0.00075
H2 -0.00017 0.00000 0.00425
H3 0.00035 0.00425 -0.00387
H4 0.00024 0.00467 -0.00319
H5 0.00028 0.00024 0.00139
H6 -0.00175 -0.00113 0.00443
H7 0.00294 -0.00840 -0.00465
H8 0.00574 -0.02253 -0.00660
H9 -0.00027 -0.00002 0.00107
H10 -0.00016 0.00017 0.00442
H11 0.00410 -0.00210 -0.00384
H12 -0.00385 -0.00246 -0.00318
H13 -0.00091 0.00040 -0.00020
H14 0.00526 -0.00310 0.00210
H15 0.00899 0.00194 -0.00462
H16 0.02922 -0.01664 0.00409
H17 -0.00013 0.00006 0.00064
H18 -0.00012 0.00001 0.00215
H19 -0.00341 -0.00216 -0.00377
H20 0.00435 -0.00251 -0.00359
H21 -0.00020 -0.00066 0.00129
H22 -0.00013 0.00185 0.00426
H23 0.00335 -0.00174 -0.00261
H24 0.02254 0.00666 -0.00700
N1 0.00051 0.00033 0.00156
N2 -0.00002 0.00037 -0.00008
N3 -0.00082 0.00046 0.00099
N4 0.00026 -0.00010 -0.00013
N5 -0.00110 -0.00059 0.00131
N6 0.00021 0.00027 -0.00014
N7 0.00019 -0.00141 0.00178
N8 0.00023 0.00066 -0.00075
N9 0.00032 0.00126 0.00170
N10 0.00042 -0.00055 -0.00076
N11 0.00060 -0.00009 0.00183
N12 -0.00014 -0.00051 -0.00007
Mg1 -0.00028 0.00001 0.00569
Mg2 0.00019 0.00028 -0.00387
Mg3 0.02188 -0.01155 0.00562
Mg4 -0.00001 -0.00040 -0.00556
Mg5 -0.00019 -0.00002 0.00568
Mg6 -0.00032 -0.00015 -0.00340
Mg7 -0.11882 0.06868 0.00701
Mg8 -0.00011 0.00000 0.00001
Mg9 0.00005 -0.00002 0.00693
Mg10 0.00055 -0.00048 -0.00252
Mg11 0.02078 -0.01333 0.00563
Mg12 0.00058 0.00070 -0.00423
Ti1 -0.00002 0.00043 -0.00003
Ti2 -0.00042 -0.00059 -0.00068
Ti3 -0.00022 -0.00022 -0.00004
Ti4 0.00098 0.00100 -0.00369
Ti5 0.00155 -0.00102 -0.00140
Ti6 -0.00100 -0.00005 -0.00083
Ti7 0.00169 0.00104 -0.00140
Ti8 -0.00066 -0.00139 -0.00383
Ti9 -0.00122 -0.00092 -0.00004
Ti10 0.00023 -0.00011 -0.00098
Ti11 -0.00140 0.00052 -0.00005
Ti12 -0.00053 0.00054 0.00500

Mg7 moved by -0.01299 0.00750 0.00000
H1 -0.00020 0.00012 0.00075
H2 -0.00017 0.00002 0.00426
H3 0.00036 0.00424 -0.00388
H4 0.00024 0.00467 -0.00319
H5 -0.00067 -0.00050 0.00012
H6 0.00140 0.00079 0.00442
H7 -0.00222 -0.00015 -0.00315
H8 -0.00509 0.01382 0.00032
H9 -0.00026 -0.00002 0.00107
H10 -0.00017 0.00016 0.00442
H11 0.00410 -0.00210 -0.00384
H12 -0.00385 -0.00246 -0.00319
H13 0.00037 -0.00035 0.00234
H14 -0.00543 0.00307 0.00209
H15 -0.00073 0.00228 -0.00311
H16 -0.03377 0.01974 -0.00977
H17 -0.00012 0.00007 0.00064
H18 -0.00010 0.00000 0.00215
H19 -0.00341 -0.00216 -0.00377
H20 0.00435 -0.00251 -0.00360
H21 -0.00003 0.00054 0.00002
H22 -0.00021 -0.00184 0.00426
H23 -0.01089 0.00647 -0.00560
H24 -0.01430 -0.00210 -0.00009
N1 0.00059 0.00028 0.00182
N2 -0.00001 0.00038 -0.00008
N3 -0.00135 0.00077 0.00152
N4 0.00016 -0.00044 -0.00014
N5 -0.00107 -0.00064 0.00118
N6 0.00020 0.00027 -0.00014
N7 0.00052 -0.00111 0.00151
N8 0.00059 0.00046 -0.00074
N9 0.00038 0.00126 0.00157
N10 0.00042 -0.00056 -0.00076
N11 0.00050 -0.00052 0.00156
N12 0.00010 -0.00025 -0.00008
Mg1 -0.00028 0.00001 0.00569
Mg2 0.00016 0.00025 -0.00387
Mg3 -0.02188 0.01215 0.00562
Mg4 0.00036 -0.00015 -0.00218
Mg5 -0.00019 -0.00002 0.00568
Mg6 -0.00031 -0.00010 -0.00340
Mg7 0.11657 -0.06728 0.00699
Mg8 -0.00054 0.00025 -0.00676
Mg9 0.00005 -0.00002 0.00694
Mg10 0.00056 -0.00048 -0.00252
Mg11 -0.02163 0.01271 0.00563
Mg12 0.00054 0.00025 -0.00082
Ti1 -0.00056 0.00032 -0.00005
Ti2 -0.00044 -0.00057 -0.00069
Ti3 -0.00036 -0.00052 -0.00004
Ti4 -0.00181 0.00014 0.00232
Ti5 0.00174 -0.00113 -0.00138
Ti6 -0.00100 -0.00004 -0.00082
Ti7 0.00159 0.00111 -0.00139
Ti8 -0.00131 0.00146 0.00217
Ti9 -0.00140 -0.00041 -0.00006
Ti10 0.00022 -0.00011 -0.00097
Ti11 -0.00122 0.00080 -0.00005
Ti12 0.00094 -0.00030 -0.00697

Mg7 moved by 0.01299 0.00750 0.00000
H1 -0.00020 0.00012 0.00075
H2 -0.00018 0.00000 0.00425
H3 0.00035 0.00425 -0.00388
H4 0.00024 0.00467 -0.00319
H5 0.00028 -0.00051 0.00013
H6 -0.00013 -0.00200 0.00443
H7 0.00292 -0.00015 -0.00314
H8 0.00558 0.01381 0.00032
H9 -0.00027 -0.00002 0.00107
H10 -0.00016 0.00016 0.00442
H11 0.00410 -0.00210 -0.00384
H12 -0.00385 -0.00246 -0.00318
H13 -0.00036 0.00062 0.00044
H14 0.00522 0.00307 0.00210
H15 0.01160 0.00643 -0.00569
H16 0.01482 -0.00216 0.00033
H17 -0.00012 0.00006 0.00064
H18 -0.00011 0.00001 0.00215
H19 -0.00342 -0.00216 -0.00377
H20 0.00435 -0.00251 -0.00359
H21 -0.00076 -0.00044 0.00191
H22 -0.00174 0.00094 0.00426
H23 0.00140 0.00235 -0.00305
H24 0.03423 0.01976 -0.01017
N1 0.00052 0.00030 0.00162
N2 -0.00002 0.00038 -0.00008
N3 -0.00104 0.00040 0.00112
N4 0.00007 -0.00015 -0.00014
N5 -0.00110 -0.00064 0.00118
N6 0.00021 0.00027 -0.00014
N7 0.00019 -0.00111 0.00151
N8 0.00024 0.00045 -0.00075
N9 0.00031 0.00123 0.00177
N10 0.00042 -0.00055 -0.00076
N11 0.00081 -0.00015 0.00197
N12 0.00003 -0.00056 -0.00007
Mg1 -0.00028 0.00001 0.00569
Mg2 0.00016 0.00029 -0.00387
Mg3 0.02116 0.01275 0.00562
Mg4 -0.00002 -0.00015 -0.00218
Mg5 -0.00019 -0.00002 0.00568
Mg6 -0.00030 -0.00014 -0.00340
Mg7 -0.11646 -0.06727 0.00704
Mg8 -0.00031 -0.00010 -0.00171
Mg9 0.00005 -0.00002 0.00693
Mg10 0.00055 -0.00048 -0.00252
Mg11 0.02142 0.01212 0.00563
Mg12 0.00078 0.00061 -0.00591
Ti1 -0.00002 0.00032 -0.00005
Ti2 -0.00043 -0.00058 -0.00068
Ti3 -0.00038 -0.00023 -0.00004
Ti4 0.00096 0.00017 0.00231
Ti5 0.00173 -0.00082 -0.00140
Ti6 -0.00100 -0.00004 -0.00082
Ti7 0.00169 0.00110 -0.00140
Ti8 -0.00170 -0.00035 -0.00683
Ti9 -0.00141 -0.00072 -0.00002
Ti10 0.00023 -0.00010 -0.00098
Ti11 -0.00123 0.00051 -0.00005
Ti12 0.00055 0.00153 0.00202

Mg7 moved by -0.01299 -0.00750 0.00000
H1 -0.00019 0.00011 0.00075
H2 -0.00016 0.00001 0.00426
H3 0.00035 0.00424 -0.00388
H4 0.00024 0.00467 -0.00319
H5 -0.00067 0.00025 0.00139
H6 -0.00021 0.00169 0.00442
H7 -0.00223 -0.00840 -0.00466
H8 -0.00526 -0.02252 -0.00660
H9 -0.00026 -0.00002 0.00107
H10 -0.00017 0.00017 0.00442
H11 0.00410 -0.00210 -0.00384
H12 -0.00385 -0.00246 -0.00319
H13 -0.00019 -0.00057 0.00171
H14 -0.00547 -0.00310 0.00209
H15 -0.00269 -0.00182 -0.00266
H16 -0.02206 0.00662 -0.00660
H17 -0.00013 0.00007 0.00064
H18 -0.00011 0.00000 0.00215
H19 -0.00341 -0.00216 -0.00377
H20 0.00435 -0.00251 -0.00359
H21 0.00053 0.00032 -0.00062
H22 0.00141 -0.00097 0.00426
H23 -0.00829 0.00199 -0.00454
H24 -0.02867 -0.01656 0.00367
N1 0.00058 0.00031 0.00175
N2 -0.00001 0.00037 -0.00008
N3 -0.00114 0.00083 0.00139
N4 0.00034 -0.00039 -0.00013
N5 -0.00107 -0.00059 0.00131
N6 0.00021 0.00027 -0.00014
N7 0.00052 -0.00141 0.00178
N8 0.00060 0.00067 -0.00074
N9 0.00040 0.00128 0.00150
N10 0.00041 -0.00056 -0.00076
N11 0.00028 -0.00046 0.00143
N12 -0.00006 -0.00019 -0.00008
Mg1 -0.00028 0.00001 0.00569
Mg2 0.00018 0.00024 -0.00387
Mg3 -0.02124 -0.01330 0.00562
Mg4 0.00035 -0.00039 -0.00556
Mg5 -0.00019 -0.00002 0.00568
Mg6 -0.00033 -0.00011 -0.00340
Mg7 0.11891 0.06867 0.00696
Mg8 -0.00034 0.00034 -0.00510
Mg9 0.00005 -0.00002 0.00693
Mg10 0.00056 -0.00048 -0.00252
Mg11 -0.02234 -0.01159 0.00563
Mg12 0.00034 0.00035 0.00092
Ti1 -0.00056 0.00043 -0.00003
Ti2 -0.00043 -0.00057 -0.00069
Ti3 -0.00020 -0.00051 -0.00004
Ti4 -0.00185 0.00098 -0.00368
Ti5 0.00156 -0.00133 -0.00139
Ti6 -0.00100 -0.00005 -0.00083
Ti7 0.00159 0.00105 -0.00139
Ti8 -0.00025 0.00047 0.00516
Ti9 -0.00122 -0.00062 -0.00007
Ti10 0.00022 -0.00011 -0.00096
Ti11 -0.00139 0.00082 -0.00005
Ti12 -0.00013 -0.00134 -0.00397

Mg7 moved by -0.00201 0.00000 0.01486
H1 -0.00019 0.00008 0.00078
H2 -0.00018 0.00000 0.00390
H3 0.00035 0.00426 -0.00406
H4 0.00024 0.00464 -0.00352
H5 -0.00027 -0.00095 0.00128
H6 -0.00004 0.00006 0.00272
H7 -0.00006 0.00331 0.00627
H8 -0.00059 0.00377 0.00548
H9 -0.00023 0.00000 0.00111
H10 -0.00017 0.00018 0.00407
H11 0.00411 -0.00211 -0.00403
H12 -0.00383 -0.00245 -0.00351
H13 -0.00094 0.00036 0.00176
H14 -0.00096 -0.00001 0.00211
H15 -0.00329 -0.00193 0.00642
H16 -0.00047 0.00003 0.00471
H17 -0.00016 0.00009 0.00067
H18 -0.00010 0.00000 0.00170
H19 -0.00342 -0.00216 -0.00394
H20 0.00433 -0.00249 -0.00392
H21 0.00066 0.00043 0.00103
H22 -0.00004 -0.00023 0.00255
H23 0.00225 -0.00135 0.00625
H24 -0.00693 -0.00353 0.00589
N1 0.00042 0.00038 0.00059
N2 -0.00002 0.00045 -0.00111
N3 0.00054 -0.00026 -0.01097
N4 0.00021 -0.00030 0.00022
N5 -0.00110 -0.00081 0.00015
N6 0.00027 0.00024 -0.00117
N7 0.00042 0.00062 -0.01061
N8 0.00044 0.00056 0.00276
N9 0.00052 0.00137 0.00053
N10 0.00036 -0.00059 -0.00144
N11 -0.00115 -0.00130 -0.01060
N12 0.00000 -0.00035 0.00028
Mg1 -0.00028 0.00001 0.00650
Mg2 0.00017 0.00025 -0.00319
Mg3 -0.00350 -0.00006 -0.01034
Mg4 0.00020 0.00685 0.00972
Mg5 -0.00019 -0.00002 0.00649
Mg6 -0.00030 -0.00011 -0.00272
Mg7 0.01831 0.00004 -0.03218
Mg8 0.00583 -0.00340 0.00979
Mg9 0.00005 -0.00002 0.00791
Mg10 0.00054 -0.00047 -0.00181
Mg11 -0.00360 0.00007 -0.01033
Mg12 -0.00564 -0.00311 0.01147
Ti1 -0.00034 0.00054 -0.00023
Ti2 -0.00038 -0.00071 -0.00321
Ti3 -0.00030 -0.00030 0.00629
Ti4 -0.00064 -0.00200 -0.00038
Ti5 0.00178 -0.00118 -0.00148
Ti6 -0.00109 0.00006 -0.00335
Ti7 0.00153 0.00102 0.00555
Ti8 0.00127 0.00148 0.00016
Ti9 -0.00146 -0.00072 -0.00024
Ti10 0.00027 -0.00008 -0.00350
Ti11 -0.00123 0.00064 0.00628
Ti12 -0.00197 0.00125 -0.00136

Mg7 moved by 0.00201 0.00000 -0.01486
H1 -0.00019 0.00015 0.00071
H2 -0.00016 0.00001 0.00460
H3 0.00036 0.00423 -0.00369
H4 0.00024 0.00469 -0.00286
H5 -0.00011 0.00068 0.00022
H6 -0.00029 -0.00039 0.00615
H7 0.00074 -0.01234 -0.01438
H8 0.00110 -0.01330 -0.01201
H9 -0.00030 -0.00004 0.00103
H10 -0.00017 0.00015 0.00477
H11 0.00409 -0.00208 -0.00365
H12 -0.00387 -0.00247 -0.00285
H13 0.00037 -0.00030 0.00039
H14 0.00072 0.00000 0.00332
H15 0.01212 0.00650 -0.01459
H16 -0.00753 0.00507 -0.01118
H17 -0.00009 0.00005 0.00061
H18 -0.00012 0.00001 0.00259
H19 -0.00341 -0.00216 -0.00358
H20 0.00437 -0.00252 -0.00326
H21 -0.00087 -0.00055 0.00026
H22 -0.00029 0.00021 0.00599
H23 -0.00941 0.00584 -0.01403
H24 0.01557 0.00849 -0.01322
N1 0.00068 0.00023 0.00279
N2 -0.00001 0.00030 0.00096
N3 -0.00270 0.00149 0.01343
N4 0.00020 -0.00025 -0.00051
N5 -0.00107 -0.00042 0.00234
N6 0.00015 0.00031 0.00090
N7 0.00029 -0.00312 0.01385
N8 0.00039 0.00056 -0.00434
N9 0.00019 0.00114 0.00274
N10 0.00047 -0.00053 -0.00008
N11 0.00223 0.00068 0.01395
N12 -0.00003 -0.00040 -0.00045
Mg1 -0.00028 0.00001 0.00488
Mg2 0.00017 0.00029 -0.00454
Mg3 0.00318 0.00012 0.02183
Mg4 0.00014 -0.00732 -0.01737
Mg5 -0.00018 -0.00002 0.00488
Mg6 -0.00033 -0.00013 -0.00408
Mg7 -0.01824 0.00006 0.04619
Mg8 -0.00641 0.00362 -0.01652
Mg9 0.00005 -0.00002 0.00596
Mg10 0.00057 -0.00049 -0.00322
Mg11 0.00308 -0.00011 0.02184
Mg12 0.00669 0.00404 -0.01641
Ti1 -0.00024 0.00022 0.00015
Ti2 -0.00048 -0.00045 0.00184
Ti3 -0.00028 -0.00044 -0.00636
Ti4 -0.00021 0.00314 -0.00099
Ti5 0.00151 -0.00097 -0.00129
Ti6 -0.00091 -0.00015 0.00170
Ti7 0.00174 0.00113 -0.00831
Ti8 -0.00324 -0.00137 -0.00183
Ti9 -0.00118 -0.00062 0.00014
Ti10 0.00018 -0.00014 0.00155
Ti11 -0.00138 0.00070 -0.00637
Ti12 0.00241 -0.00103 -0.00058

Mg10 moved by 0.01299 -0.00750 0.00000
H1 -0.00019 0.00013 0.00075
H2 0.00908 -0.00223 0.00677
H3 0.00037 0.00444 -0.00377
H4 0.00064 0.00734 -0.00288
H5 -0.00013 -0.00013 0.00075
H6 -0.00017 -0.00016 0.00443
H7 0.00037 -0.00421 -0.00385
H8 0.00025 -0.00467 -0.00319
H9 -0.00027 -0.00003 0.00107
H10 0.00639 -0.00673 0.00694
H11 0.00426 -0.00219 -0.00384
H12 -0.00597 -0.00414 -0.00288
H13 -0.00023 0.00000 0.00107
H14 -0.00011 0.00000 0.00216
H15 0.00408 0.00206 -0.00381
H16 -0.00385 0.00246 -0.00317
H17 -0.00010 0.00005 0.00065
H18 0.00617 -0.00362 0.00089
H19 -0.00357 -0.00228 -0.00366
H20 0.00667 -0.00384 -0.00335
H21 -0.00008 -0.00012 0.00064
H22 -0.00017 -0.00001 0.00426
H23 -0.00348 0.00219 -0.00382
H24 0.00435 0.00251 -0.00359
N1 0.01929 -0.01052 -0.00217
N2 -0.00001 0.00038 -0.00008
N3 -0.00108 0.00061 0.00127
N4 0.00097 0.00063 -0.00008
N5 0.00854 -0.01122 0.00350
N6 0.00021 0.00027 -0.00014
N7 0.00035 -0.00125 0.00165
N8 0.00048 0.00052 -0.00079
N9 0.01436 -0.00177 0.00389
N10 0.00042 -0.00056 -0.00078
N11 0.00055 -0.00030 0.00171
N12 -0.00041 -0.00149 -0.00003
Mg1 -0.00021 0.00019 0.00724
Mg2 0.02312 -0.01573 -0.00356
Mg3 -0.00019 0.00000 0.00567
Mg4 0.00017 -0.00027 -0.00388
Mg5 -0.00031 -0.00017 0.00723
Mg6 0.02501 -0.01201 -0.00309
Mg7 0.00005 0.00002 0.00692
Mg8 -0.00032 0.00012 -0.00341
Mg9 0.00028 -0.00015 -0.00026
Mg10 -0.11780 0.06784 -0.00448
Mg11 -0.00026 0.00000 0.00568
Mg12 0.00056 0.00048 -0.00253
Ti1 -0.01233 -0.00818 -0.00715
Ti2 -0.00042 -0.00057 -0.00070
Ti3 -0.00029 -0.00037 -0.00003
Ti4 -0.00080 0.00065 -0.00034
Ti5 0.01729 -0.01011 0.01256
Ti6 -0.00100 -0.00005 -0.00080
Ti7 0.00163 0.00107 -0.00139
Ti8 -0.00125 0.00033 -0.00048
Ti9 0.00008 0.01404 -0.00717
Ti10 0.00022 -0.00012 -0.00099
Ti11 -0.00130 0.00066 -0.00005
Ti12 0.00014 0.00016 -0.00152

Mg10 moved by -0.01299 0.00750 0.00000
H1 -0.00020 0.00011 0.00074
H2 -0.00968 0.00211 0.00162
H3 0.00033 0.00405 -0.00399
H4 -0.00015 0.00201 -0.00350
H5 -0.00026 -0.00011 0.00075
H6 -0.00017 -0.00016 0.00441
H7 0.00034 -0.00428 -0.00391
H8 0.00024 -0.00467 -0.00319
H9 -0.00025 -0.00001 0.00106
H10 -0.00674 0.00734 0.00178
H11 0.00395 -0.00201 -0.00384
H12 -0.00175 -0.00079 -0.00350
H13 -0.00029 0.00003 0.00106
H14 -0.00011 -0.00001 0.00214
H15 0.00412 0.00213 -0.00388
H16 -0.00385 0.00246 -0.00320
H17 -0.00015 0.00008 0.00063
H18 -0.00534 0.00302 0.00287
H19 -0.00326 -0.00204 -0.00388
H20 0.00206 -0.00118 -0.00381
H21 -0.00017 -0.00002 0.00064
H22 -0.00017 -0.00001 0.00425
H23 -0.00335 0.00212 -0.00372
H24 0.00435 0.00251 -0.00360
N1 -0.02038 0.01239 0.00729
N2 -0.00002 0.00037 -0.00008
N3 -0.00108 0.00062 0.00122
N4 -0.00055 -0.00116 -0.00018
N5 -0.01069 0.00952 -0.00069
N6 0.00021 0.00027 -0.00014
N7 0.00036 -0.00126 0.00161
N8 0.00033 0.00061 -0.00073
N9 -0.01323 0.00450 -0.00031
N10 0.00042 -0.00056 -0.00074
N11 0.00054 -0.00031 0.00166
N12 0.00038 0.00072 -0.00013
Mg1 -0.00034 -0.00017 0.00415
Mg2 -0.02320 0.01556 -0.00415
Mg3 -0.00018 0.00005 0.00570
Mg4 0.00017 -0.00026 -0.00385
Mg5 -0.00006 0.00012 0.00414
Mg6 -0.02525 0.01248 -0.00369
Mg7 0.00006 0.00002 0.00696
Mg8 -0.00032 0.00012 -0.00338
Mg9 -0.00017 0.00010 0.01405
Mg10 0.11977 -0.06930 -0.00241
Mg11 -0.00029 -0.00003 0.00571
Mg12 0.00055 0.00048 -0.00250
Ti1 0.01184 0.00886 0.00702
Ti2 -0.00044 -0.00059 -0.00067
Ti3 -0.00029 -0.00037 -0.00003
Ti4 -0.00006 0.00051 -0.00103
Ti5 -0.01405 0.00798 -0.01496
Ti6 -0.00100 -0.00005 -0.00086
Ti7 0.00164 0.00107 -0.00139
Ti8 -0.00076 -0.00023 -0.00117
Ti9 -0.00260 -0.01542 0.00702
Ti10 0.00023 -0.00009 -0.00096
Ti11 -0.00132 0.00067 -0.00005
Ti12 0.00031 0.00006 -0.00043

Mg10 moved by 0.01299 0.00750 0.00000
H1 -0.00021 0.00013 0.00075
H2 0.01139 0.00664 0.00929
H3 0.00052 0.00435 -0.00378
H4 -0.00149 0.00635 -0.00303
H5 -0.00013 -0.00010 0.00075
H6 -0.00017 -0.00016 0.00443
H7 0.00037 -0.00428 -0.00391
H8 0.00025 -0.00467 -0.00319
H9 -0.00026 -0.00003 0.00107
H10 0.00637 0.00747 0.00151
H11 0.00411 -0.00226 -0.00384
H12 -0.00363 -0.00480 -0.00304
H13 -0.00021 0.00007 0.00107
H14 -0.00011 -0.00001 0.00215
H15 0.00404 0.00206 -0.00379
H16 -0.00385 0.00246 -0.00318
H17 -0.00010 0.00008 0.00065
H18 0.00567 0.00316 0.00161
H19 -0.00356 -0.00208 -0.00377
H20 0.00652 -0.00139 -0.00347
H21 -0.00010 -0.00005 0.00064
H22 -0.00017 -0.00001 0.00426
H23 -0.00344 0.00219 -0.00380
H24 0.00435 0.00251 -0.00360
N1 0.01518 0.00319 -0.00054
N2 -0.00001 0.00038 -0.00008
N3 -0.00109 0.00061 0.00126
N4 -0.00020 0.00084 -0.00015
N5 0.00850 0.00896 0.00022
N6 0.00021 0.00027 -0.00013
N7 0.00035 -0.00125 0.00164
N8 0.00049 0.00058 -0.00078
N9 0.01888 0.01191 0.00574
N10 0.00042 -0.00056 -0.00077
N11 0.00055 -0.00031 0.00170
N12 0.00076 -0.00126 -0.00002
Mg1 -0.00012 0.00009 0.00903
Mg2 0.02769 0.01285 -0.00367
Mg3 -0.00017 0.00001 0.00567
Mg4 0.00017 -0.00026 -0.00387
Mg5 -0.00032 0.00000 0.00387
Mg6 0.02170 0.01742 -0.00330
Mg7 0.00005 0.00002 0.00693
Mg8 -0.00032 0.00012 -0.00340
Mg9 0.00007 -0.00025 0.00336
Mg10 -0.12073 -0.07338 -0.00379
Mg11 -0.00028 0.00001 0.00569
Mg12 0.00056 0.00048 -0.00252
Ti1 -0.01220 0.00903 0.00706
Ti2 -0.00042 -0.00057 -0.00071
Ti3 -0.00029 -0.00037 -0.00004
Ti4 -0.00079 0.00053 -0.00095
Ti5 0.00326 -0.01629 0.00547
Ti6 -0.00100 -0.00005 -0.00081
Ti7 0.00164 0.00107 -0.00139
Ti8 -0.00111 -0.00001 -0.00020
Ti9 0.01350 0.00814 -0.01407
Ti10 0.00023 -0.00011 -0.00096
Ti11 -0.00130 0.00067 -0.00005
Ti12 0.00002 -0.00015 -0.00124

Mg10 moved by -0.01299 -0.00750 0.00000
H1 -0.00018 0.00011 0.00074
H2 -0.01325 -0.00751 -0.00158
H3 0.00018 0.00414 -0.00398
H4 0.00199 0.00299 -0.00336
H5 -0.00026 -0.00013 0.00074
H6 -0.00017 -0.00016 0.00442
H7 0.00033 -0.00421 -0.00386
H8 0.00024 -0.00467 -0.00320
H9 -0.00026 -0.00001 0.00106
H10 -0.00670 -0.00683 0.00720
H11 0.00409 -0.00193 -0.00384
H12 -0.00406 -0.00011 -0.00334
H13 -0.00031 -0.00003 0.00106
H14 -0.00011 0.00000 0.00215
H15 0.00416 0.00213 -0.00390
H16 -0.00385 0.00246 -0.00319
H17 -0.00015 0.00005 0.00064
H18 -0.00568 -0.00323 0.00260
H19 -0.00327 -0.00224 -0.00378
H20 0.00216 -0.00363 -0.00370
H21 -0.00015 -0.00008 0.00065
H22 -0.00017 -0.00001 0.00425
H23 -0.00339 0.00213 -0.00374
H24 0.00435 0.00251 -0.00359
N1 -0.01446 -0.00238 0.00417
N2 -0.00002 0.00037 -0.00007
N3 -0.00108 0.00062 0.00123
N4 0.00062 -0.00140 -0.00012
N5 -0.01069 -0.01057 0.00251
N6 0.00021 0.00027 -0.00014
N7 0.00036 -0.00126 0.00163
N8 0.00037 0.00055 -0.00074
N9 -0.01608 -0.00822 -0.00082
N10 0.00042 -0.00056 -0.00075
N11 0.00054 -0.00030 0.00168
N12 -0.00080 0.00052 -0.00013
Mg1 -0.00043 -0.00006 0.00232
Mg2 -0.02779 -0.01163 -0.00406
Mg3 -0.00020 0.00004 0.00569
Mg4 0.00017 -0.00027 -0.00386
Mg5 -0.00005 -0.00005 0.00750
Mg6 -0.02201 -0.01839 -0.00350
Mg7 0.00006 0.00002 0.00695
Mg8 -0.00032 0.00012 -0.00339
Mg9 0.00003 0.00020 0.01052
Mg10 0.12170 0.07217 -0.00264
Mg11 -0.00027 -0.00004 0.00570
Mg12 0.00055 0.00048 -0.00251
Ti1 0.01153 -0.00835 -0.00717
Ti2 -0.00044 -0.00059 -0.00065
Ti3 -0.00029 -0.00037 -0.00004
Ti4 -0.00007 0.00064 -0.00042
Ti5 -0.00009 0.01411 -0.00828
Ti6 -0.00100 -0.00004 -0.00084
Ti7 0.00164 0.00108 -0.00139
Ti8 -0.00088 0.00010 -0.00145
Ti9 -0.01609 -0.00946 0.01435
Ti10 0.00023 -0.00011 -0.00099
Ti11 -0.00132 0.00066 -0.00005
Ti12 0.00044 0.00037 -0.00071

Mg10 moved by -0.00201 0.00000 0.01486
H1 -0.00019 0.00010 0.00051
H2 0.00485 0.00354 0.01542
H3 0.00081 0.00483 -0.00942
H4 0.00025 0.00404 -0.00724
H5 -0.00021 -0.00016 0.00079
H6 -0.00017 -0.00016 0.00418
H7 0.00035 -0.00426 -0.00401
H8 0.00024 -0.00465 -0.00341
H9 -0.00026 -0.00002 0.00084
H10 -0.00121 -0.00750 0.01618
H11 0.00387 -0.00195 -0.00932
H12 -0.00350 -0.00192 -0.00723
H13 -0.00032 0.00004 0.00111
H14 -0.00011 0.00000 0.00185
H15 0.00413 0.00211 -0.00398
H16 -0.00383 0.00245 -0.00341
H17 -0.00011 0.00006 0.00060
H18 -0.00323 0.00131 0.01182
H19 -0.00369 -0.00287 -0.00929
H20 0.00351 -0.00220 -0.01087
H21 -0.00009 -0.00004 0.00069
H22 -0.00017 -0.00001 0.00402
H23 -0.00343 0.00216 -0.00389
H24 0.00434 0.00250 -0.00381
N1 -0.01225 0.00682 0.02883
N2 0.00001 0.00041 -0.00021
N3 -0.00110 0.00064 0.00034
N4 0.00014 -0.00049 -0.00071
N5 -0.00226 -0.00923 0.02594
N6 0.00023 0.00023 -0.00026
N7 0.00037 -0.00129 0.00073
N8 0.00040 0.00056 -0.00028
N9 0.00543 0.00469 0.02586
N10 0.00037 -0.00056 -0.00045
N11 0.00055 -0.00030 0.00078
N12 -0.00002 -0.00016 -0.00066
Mg1 0.00183 0.00132 0.01626
Mg2 -0.00372 0.00082 -0.02933
Mg3 -0.00019 0.00003 0.00625
Mg4 0.00017 -0.00025 -0.00343
Mg5 -0.00025 -0.00252 0.01665
Mg6 -0.00417 -0.00076 -0.02886
Mg7 0.00005 0.00002 0.00764
Mg8 -0.00031 0.00012 -0.00296
Mg9 -0.00283 0.00166 0.02131
Mg10 0.01853 0.00030 -0.12825
Mg11 -0.00028 -0.00002 0.00626
Mg12 0.00054 0.00047 -0.00207
Ti1 0.00173 0.01391 0.02399
Ti2 -0.00026 -0.00064 0.00007
Ti3 -0.00028 -0.00039 -0.00005
Ti4 -0.00039 0.00011 -0.00316
Ti5 0.01168 -0.00576 0.02034
Ti6 -0.00134 0.00014 -0.00010
Ti7 0.00165 0.00108 -0.00132
Ti8 -0.00057 0.00028 -0.00337
Ti9 -0.01426 -0.00942 0.02571
Ti10 0.00038 -0.00022 -0.00022
Ti11 -0.00132 0.00068 -0.00007
Ti12 -0.00009 0.00032 -0.00335

Mg10 moved by 0.00201 0.00000 -0.01486
H1 -0.00019 0.00013 0.00099
H2 -0.00543 -0.00365 -0.00693
H3 -0.00013 0.00365 0.00168
H4 0.00024 0.00529 0.00082
H5 -0.00018 -0.00007 0.00070
H6 -0.00017 -0.00016 0.00466
H7 0.00035 -0.00422 -0.00374
H8 0.00024 -0.00469 -0.00296
H9 -0.00028 -0.00003 0.00130
H10 0.00088 0.00831 -0.00745
H11 0.00435 -0.00226 0.00166
H12 -0.00419 -0.00300 0.00082
H13 -0.00021 0.00000 0.00102
H14 -0.00011 0.00000 0.00245
H15 0.00407 0.00209 -0.00370
H16 -0.00386 0.00247 -0.00296
H17 -0.00014 0.00008 0.00068
H18 0.00351 -0.00158 -0.00785
H19 -0.00314 -0.00142 0.00180
H20 0.00522 -0.00282 0.00385
H21 -0.00016 -0.00010 0.00060
H22 -0.00017 -0.00001 0.00449
H23 -0.00340 0.00215 -0.00363
H24 0.00437 0.00252 -0.00337
N1 0.01191 -0.00537 -0.02420
N2 -0.00004 0.00033 0.00005
N3 -0.00107 0.00059 0.00215
N4 0.00027 -0.00007 0.00047
N5 0.00011 0.00695 -0.02260
N6 0.00019 0.00032 -0.00001
N7 0.00034 -0.00123 0.00254
N8 0.00042 0.00056 -0.00117
N9 -0.00413 -0.00186 -0.02201
N10 0.00046 -0.00056 -0.00107
N11 0.00054 -0.00031 0.00260
N12 -0.00001 -0.00058 0.00053
Mg1 -0.00248 -0.00136 -0.00488
Mg2 0.00406 -0.00030 0.02151
Mg3 -0.00019 0.00002 0.00511
Mg4 0.00017 -0.00028 -0.00431
Mg5 -0.00011 0.00258 -0.00529
Mg6 0.00358 0.00051 0.02197
Mg7 0.00005 0.00002 0.00623
Mg8 -0.00033 0.00013 -0.00384
Mg9 0.00306 -0.00178 -0.00745
Mg10 -0.01686 -0.00139 0.11974
Mg11 -0.00028 -0.00001 0.00512
Mg12 0.00057 0.00049 -0.00297
Ti1 -0.00226 -0.01271 -0.02369
Ti2 -0.00060 -0.00052 -0.00144
Ti3 -0.00029 -0.00036 -0.00003
Ti4 -0.00046 0.00102 0.00178
Ti5 -0.00809 0.00345 -0.02286
Ti6 -0.00065 -0.00024 -0.00155
Ti7 0.00162 0.00106 -0.00146
Ti8 -0.00139 -0.00017 0.00170
Ti9 0.01119 0.00780 -0.02529
Ti10 0.00007 0.00001 -0.00173
Ti11 -0.00130 0.00066 -0.00003
Ti12 0.00051 -0.00008 0.00140

Ti1 moved by 0.01299 -0.00750 0.00000
H1 -0.00020 0.00012 0.00074
H2 -0.00362 -0.00250 0.00421
H3 0.00035 0.00424 -0.00382
H4 0.00027 0.00493 -0.00316
H5 -0.00403 0.00204 0.00093
H6 -0.00018 -0.00015 0.00441
H7 0.00188 -0.00286 -0.00431
H8 -0.00003 -0.00453 -0.00320
H9 -0.00026 -0.00002 0.00107
H10 0.00338 -0.00197 0.00439
H11 0.00411 -0.00211 -0.00390
H12 -0.00359 -0.00259 -0.00331
H13 0.00436 0.00255 0.00129
H14 -0.00009 0.00000 0.00216
H15 0.00154 0.00352 -0.00273
H16 -0.00375 0.00238 -0.00319
H17 -0.00012 0.00007 0.00064
H18 0.00014 0.00333 0.00214
H19 -0.00341 -0.00216 -0.00382
H20 0.00416 -0.00264 -0.00355
H21 0.00039 -0.00522 0.00062
H22 -0.00017 -0.00003 0.00426
H23 -0.00424 0.00035 -0.00425
H24 0.00452 0.00248 -0.00359
N1 0.01128 -0.01758 0.00342
N2 -0.00002 0.00037 -0.00008
N3 -0.00108 0.00061 0.00124
N4 0.02465 -0.01312 0.00118
N5 0.02005 0.00045 0.00259
N6 0.00020 0.00027 -0.00014
N7 0.00036 -0.00126 0.00163
N8 0.02237 -0.01521 0.00131
N9 0.00217 0.00226 -0.00243
N10 0.00042 -0.00055 -0.00076
N11 0.00055 -0.00031 0.00169
N12 0.02406 -0.01219 0.00040
Mg1 -0.00026 -0.00004 0.00572
Mg2 0.00196 0.01505 -0.01071
Mg3 -0.00038 0.00016 0.00487
Mg4 0.00018 -0.00027 -0.00387
Mg5 -0.00024 0.00002 0.00571
Mg6 0.01475 -0.00907 0.01012
Mg7 0.00033 0.00008 0.00686
Mg8 -0.00032 0.00012 -0.00340
Mg9 0.00013 0.00013 0.00696
Mg10 -0.01157 -0.00889 -0.00913
Mg11 -0.00034 -0.00027 0.00621
Mg12 0.00055 0.00048 -0.00252
Ti1 -0.20106 0.11637 -0.00171
Ti2 -0.00043 -0.00058 -0.00072
Ti3 -0.00030 -0.00037 -0.00004
Ti4 -0.01213 -0.00375 -0.01276
Ti5 0.03592 -0.05771 -0.00074
Ti6 -0.00099 -0.00005 -0.00080
Ti7 0.00164 0.00108 -0.00139
Ti8 0.00687 -0.00463 0.02226
Ti9 0.06102 -0.00271 -0.00131
Ti10 0.00024 -0.00011 -0.00095
Ti11 -0.00131 0.00066 -0.00004
Ti12 -0.00064 0.01129 -0.01276

Ti1 moved by -0.01299 0.00750 0.00000
H1 -0.00020 0.00012 0.00075
H2 0.00324 0.00249 0.00431
H3 0.00035 0.00425 -0.00393
H4 0.00021 0.00441 -0.00322
H5 0.00358 -0.00222 0.00056
H6 -0.00016 -0.00017 0.00444
H7 -0.00119 -0.00563 -0.00347
H8 0.00051 -0.00480 -0.00319
H9 -0.00026 -0.00002 0.00106
H10 -0.00367 0.00226 0.00446
H11 0.00409 -0.00209 -0.00379
H12 -0.00410 -0.00233 -0.00306
H13 -0.00494 -0.00255 0.00086
H14 -0.00013 -0.00001 0.00214
H15 0.00666 0.00064 -0.00489
H16 -0.00394 0.00252 -0.00318
H17 -0.00013 0.00006 0.00064
H18 -0.00035 -0.00328 0.00216
H19 -0.00342 -0.00216 -0.00372
H20 0.00454 -0.00238 -0.00363
H21 -0.00067 0.00517 0.00069
H22 -0.00017 0.00001 0.00425
H23 -0.00256 0.00399 -0.00332
H24 0.00419 0.00254 -0.00360
N1 -0.01017 0.01812 0.00001
N2 -0.00002 0.00038 -0.00009
N3 -0.00109 0.00061 0.00125
N4 -0.02769 0.01457 0.00101
N5 -0.02223 -0.00172 -0.00004
N6 0.00021 0.00027 -0.00014
N7 0.00035 -0.00126 0.00164
N8 -0.02157 0.01582 -0.00233
N9 0.00091 -0.00111 0.00426
N10 0.00042 -0.00056 -0.00077
N11 0.00055 -0.00030 0.00169
N12 -0.02359 0.01169 -0.00010
Mg1 -0.00029 0.00006 0.00564
Mg2 -0.00174 -0.01434 0.00295
Mg3 0.00000 -0.00011 0.00652
Mg4 0.00016 -0.00026 -0.00387
Mg5 -0.00013 -0.00007 0.00564
Mg6 -0.01527 0.00875 -0.01723
Mg7 -0.00021 -0.00003 0.00702
Mg8 -0.00031 0.00012 -0.00340
Mg9 -0.00002 -0.00017 0.00689
Mg10 0.01247 0.00794 0.00408
Mg11 -0.00022 0.00023 0.00518
Mg12 0.00056 0.00048 -0.00252
Ti1 0.20078 -0.11562 -0.00100
Ti2 -0.00043 -0.00058 -0.00063
Ti3 -0.00028 -0.00037 -0.00003
Ti4 0.01140 0.00480 0.01160
Ti5 -0.03356 0.05384 -0.00192
Ti6 -0.00100 -0.00004 -0.00084
Ti7 0.00164 0.00107 -0.00139
Ti8 -0.00842 0.00456 -0.02374
Ti9 -0.06264 0.00300 0.00130
Ti10 0.00021 -0.00011 -0.00098
Ti11 -0.00131 0.00067 -0.00005
Ti12 0.00108 -0.01117 0.01101

Ti1 moved by 0.01299 0.00750 0.00000
H1 -0.00020 0.00012 0.00074
H2 0.00023 -0.00419 0.00427
H3 0.00036 0.00425 -0.00382
H4 0.00048 0.00483 -0.00306
H5 -0.00403 -0.00211 0.00056
H6 -0.00016 -0.00014 0.00441
H7 0.00188 -0.00573 -0.00346
H8 -0.00002 -0.00480 -0.00319
H9 -0.00026 -0.00002 0.00107
H10 0.00344 0.00208 0.00447
H11 0.00410 -0.00210 -0.00389
H12 -0.00383 -0.00269 -0.00322
H13 0.00008 0.00532 0.00111
H14 -0.00009 -0.00001 0.00214
H15 0.00333 0.00390 -0.00340
H16 -0.00370 0.00249 -0.00319
H17 -0.00012 0.00006 0.00064
H18 -0.00282 0.00189 0.00221
H19 -0.00340 -0.00216 -0.00371
H20 0.00415 -0.00236 -0.00363
H21 0.00458 -0.00245 0.00043
H22 -0.00018 -0.00001 0.00427
H23 -0.00598 0.00073 -0.00484
H24 0.00445 0.00258 -0.00359
N1 -0.00090 -0.00052 0.00431
N2 -0.00001 0.00037 -0.00009
N3 -0.00108 0.00061 0.00124
N4 0.02424 0.01233 -0.00051
N5 0.01918 -0.00111 -0.00023
N6 0.00020 0.00027 -0.00015
N7 0.00036 -0.00126 0.00163
N8 0.02172 0.01563 -0.00209
N9 0.01094 0.02011 0.00007
N10 0.00041 -0.00055 -0.00077
N11 0.00055 -0.00030 0.00169
N12 0.02706 0.01573 0.00103
Mg1 -0.00022 0.00000 0.00565
Mg2 0.01521 0.00899 -0.01771
Mg3 -0.00025 0.00027 0.00519
Mg4 0.00018 -0.00026 -0.00386
Mg5 -0.00025 -0.00005 0.00563
Mg6 0.00122 -0.01463 0.00317
Mg7 0.00032 -0.00003 0.00701
Mg8 -0.00032 0.00012 -0.00339
Mg9 -0.00004 0.00012 0.00687
Mg10 -0.01126 0.00832 0.00431
Mg11 -0.00047 -0.00015 0.00653
Mg12 0.00055 0.00048 -0.00251
Ti1 -0.20126 -0.11554 -0.00091
Ti2 -0.00042 -0.00057 -0.00070
Ti3 -0.00030 -0.00037 -0.00003
Ti4 -0.01188 0.00462 0.01190
Ti5 0.06551 0.00204 0.00000
Ti6 -0.00100 -0.00005 -0.00078
Ti7 0.00164 0.00107 -0.00139
Ti8 -0.00183 -0.01162 0.01092
Ti9 0.03315 0.05174 -0.00047
Ti10 0.00023 -0.00011 -0.00098
Ti11 -0.00131 0.00066 -0.00004
Ti12 0.00788 0.00412 -0.02392

Ti1 moved by -0.01299 -0.00750 0.00000
H1 -0.00019 0.00012 0.00075
H2 -0.00057 0.00425 0.00425
H3 0.00035 0.00423 -0.00394
H4 0.00001 0.00451 -0.00332
H5 0.00369 0.00194 0.00093
H6 -0.00017 -0.00018 0.00443
H7 -0.00115 -0.00276 -0.00432
H8 0.00052 -0.00453 -0.00319
H9 -0.00026 -0.00002 0.00106
H10 -0.00382 -0.00178 0.00438
H11 0.00410 -0.00210 -0.00379
H12 -0.00387 -0.00222 -0.00315
H13 -0.00057 -0.00520 0.00105
H14 -0.00013 0.00000 0.00216
H15 0.00484 0.00032 -0.00431
H16 -0.00401 0.00243 -0.00318
H17 -0.00013 0.00007 0.00064
H18 0.00263 -0.00190 0.00209
H19 -0.00343 -0.00216 -0.00382
H20 0.00455 -0.00266 -0.00356
H21 -0.00477 0.00229 0.00087
H22 -0.00016 0.00000 0.00425
H23 -0.00085 0.00356 -0.00264
H24 0.00426 0.00242 -0.00359
N1 -0.00040 -0.00021 -0.00238
N2 -0.00002 0.00038 -0.00009
N3 -0.00109 0.00061 0.00126
N4 -0.02431 -0.01265 0.00070
N5 -0.02134 -0.00014 0.00279
N6 0.00021 0.00027 -0.00015
N7 0.00035 -0.00126 0.00164
N8 -0.02083 -0.01505 0.00107
N9 -0.01026 -0.01765 0.00324
N10 0.00042 -0.00056 -0.00077
N11 0.00054 -0.00031 0.00169
N12 -0.02367 -0.01445 0.00127
Mg1 -0.00033 0.00002 0.00572
Mg2 -0.01500 -0.00853 0.00967
Mg3 -0.00012 -0.00023 0.00617
Mg4 0.00016 -0.00027 -0.00388
Mg5 -0.00012 0.00001 0.00572
Mg6 -0.00174 0.01455 -0.00998
Mg7 -0.00022 0.00008 0.00686
Mg8 -0.00032 0.00013 -0.00341
Mg9 0.00015 -0.00016 0.00699
Mg10 0.01259 -0.00927 -0.00937
Mg11 -0.00008 0.00012 0.00487
Mg12 0.00056 0.00048 -0.00253
Ti1 0.20043 0.11618 -0.00178
Ti2 -0.00043 -0.00059 -0.00064
Ti3 -0.00028 -0.00037 -0.00004
Ti4 0.01091 -0.00357 -0.01309
Ti5 -0.06322 -0.00250 -0.00270
Ti6 -0.00100 -0.00005 -0.00085
Ti7 0.00164 0.00107 -0.00139
Ti8 -0.00015 0.01161 -0.01234
Ti9 -0.03492 -0.05477 0.00049
Ti10 0.00022 -0.00011 -0.00093
Ti11 -0.00131 0.00067 -0.00006
Ti12 -0.00787 -0.00409 0.02215

Ti1 moved by -0.00201 0.00000 0.01486
H1 -0.00020 0.00012 0.00069
H2 0.00011 0.00046 0.00109
H3 0.00036 0.00438 -0.00629
H4 0.00017 0.00446 -0.00566
H5 0.00040 -0.00012 0.00333
H6 -0.00017 -0.00016 0.00441
H7 0.00009 -0.00461 -0.00415
H8 0.00029 -0.00469 -0.00316
H9 -0.00026 -0.00002 0.00102
H10 -0.00071 0.00022 0.00240
H11 0.00421 -0.00217 -0.00623
H12 -0.00369 -0.00239 -0.00563
H13 -0.00080 -0.00044 -0.00046
H14 -0.00011 0.00000 0.00214
H15 0.00492 0.00169 -0.00392
H16 -0.00390 0.00249 -0.00319
H17 -0.00013 0.00007 0.00059
H18 0.00004 -0.00044 -0.00141
H19 -0.00354 -0.00222 -0.00617
H20 0.00425 -0.00237 -0.00606
H21 -0.00038 0.00066 -0.00083
H22 -0.00017 -0.00001 0.00424
H23 -0.00371 0.00223 -0.00359
H24 0.00436 0.00253 -0.00361
N1 -0.01461 -0.00790 0.05603
N2 -0.00002 0.00039 -0.00014
N3 -0.00109 0.00063 0.00102
N4 -0.01193 0.00393 0.04084
N5 -0.00453 0.01809 0.05582
N6 0.00022 0.00027 -0.00021
N7 0.00036 -0.00127 0.00140
N8 -0.00291 -0.01026 0.04037
N9 0.01431 -0.00981 0.05630
N10 0.00041 -0.00057 -0.00064
N11 0.00055 -0.00030 0.00146
N12 0.00357 0.00322 0.04037
Mg1 -0.00028 0.00002 0.01084
Mg2 -0.01271 -0.00841 0.02099
Mg3 -0.00037 0.00009 0.00549
Mg4 0.00017 -0.00027 -0.00391
Mg5 -0.00018 -0.00003 0.01090
Mg6 0.01005 -0.00529 0.01842
Mg7 0.00001 0.00000 0.00672
Mg8 -0.00032 0.00012 -0.00344
Mg9 0.00005 -0.00004 0.01317
Mg10 0.00238 0.01335 0.02102
Mg11 -0.00005 0.00013 0.00529
Mg12 0.00056 0.00048 -0.00255
Ti1 0.03125 0.00133 -0.24723
Ti2 -0.00043 -0.00066 -0.00032
Ti3 -0.00029 -0.00038 -0.00012
Ti4 0.00165 0.01655 0.02626
Ti5 -0.00473 0.00336 -0.09444
Ti6 -0.00107 -0.00001 -0.00048
Ti7 0.00165 0.00107 -0.00144
Ti8 0.01024 -0.00598 0.02418
Ti9 -0.00989 -0.00399 -0.09042
Ti10 0.00030 -0.00007 -0.00062
Ti11 -0.00131 0.00067 -0.00013
Ti12 -0.01240 -0.00812 0.02962

Ti1 moved by 0.00201 0.00000 -0.01486
H1 -0.00020 0.00012 0.00080
H2 -0.00047 -0.00047 0.00751
H3 0.00034 0.00411 -0.00140
H4 0.00033 0.00489 -0.00064
H5 -0.00078 -0.00009 -0.00175
H6 -0.00016 -0.00016 0.00446
H7 0.00060 -0.00382 -0.00355
H8 0.00020 -0.00465 -0.00319
H9 -0.00026 -0.00002 0.00112
H10 0.00039 0.00011 0.00635
H11 0.00399 -0.00203 -0.00138
H12 -0.00402 -0.00252 -0.00066
H13 0.00026 0.00047 0.00253
H14 -0.00011 0.00000 0.00219
H15 0.00332 0.00249 -0.00371
H16 -0.00379 0.00243 -0.00313
H17 -0.00012 0.00006 0.00070
H18 -0.00027 0.00046 0.00582
H19 -0.00329 -0.00210 -0.00130
H20 0.00445 -0.00266 -0.00105
H21 0.00015 -0.00079 0.00204
H22 -0.00017 -0.00001 0.00430
H23 -0.00316 0.00208 -0.00388
H24 0.00434 0.00249 -0.00353
N1 0.01540 0.00835 -0.05309
N2 -0.00002 0.00037 0.00000
N3 -0.00108 0.00060 0.00153
N4 0.01053 -0.00345 -0.03967
N5 0.00232 -0.01870 -0.05414
N6 0.00020 0.00027 -0.00006
N7 0.00035 -0.00124 0.00192
N8 0.00365 0.01009 -0.04089
N9 -0.01265 0.01179 -0.05426
N10 0.00043 -0.00055 -0.00087
N11 0.00055 -0.00031 0.00198
N12 -0.00313 -0.00361 -0.03998
Mg1 -0.00027 0.00001 0.00040
Mg2 0.01353 0.00928 -0.02940
Mg3 0.00000 -0.00005 0.00583
Mg4 0.00017 -0.00026 -0.00389
Mg5 -0.00019 -0.00002 0.00036
Mg6 -0.01097 0.00516 -0.02565
Mg7 0.00009 0.00004 0.00709
Mg8 -0.00032 0.00012 -0.00343
Mg9 0.00005 0.00000 0.00053
Mg10 -0.00136 -0.01476 -0.02661
Mg11 -0.00050 -0.00015 0.00604
Mg12 0.00055 0.00048 -0.00255
Ti1 -0.03116 -0.00045 0.24449
Ti2 -0.00042 -0.00050 -0.00105
Ti3 -0.00029 -0.00036 0.00001
Ti4 -0.00244 -0.01499 -0.02667
Ti5 0.00813 -0.00583 0.09204
Ti6 -0.00093 -0.00008 -0.00118
Ti7 0.00163 0.00107 -0.00137
Ti8 -0.01189 0.00591 -0.02498
Ti9 0.00739 0.00288 0.09058
Ti10 0.00015 -0.00015 -0.00133
Ti11 -0.00131 0.00066 0.00000
Ti12 0.01226 0.00797 -0.03038

Ti2 moved by 0.01299 -0.00750 0.00000
H1 0.00326 -0.02184 -0.00735
H2 -0.00013 0.00020 0.00424
H3 0.01663 -0.00459 -0.00180
H4 0.00052 0.00390 -0.00393
H5 -0.00019 -0.00012 0.00075
H6 -0.00001 -0.00021 0.00442
H7 0.00035 -0.00424 -0.00391
H8 0.00025 -0.00466 -0.00322
H9 0.03451 -0.02052 0.01452
H10 0.00007 0.00002 0.00438
H11 0.00832 -0.00014 -0.00372
H12 -0.00266 -0.00318 -0.00187
H13 -0.00026 0.00002 0.00107
H14 -0.00004 -0.00006 0.00196
H15 0.00410 0.00210 -0.00387
H16 -0.00383 0.00245 -0.00323
H17 0.01831 0.00659 -0.00548
H18 -0.00026 -0.00017 0.00213
H19 -0.00373 -0.00698 -0.00376
H20 0.00542 -0.00235 -0.00426
H21 -0.00012 -0.00007 0.00064
H22 -0.00007 -0.00006 0.00426
H23 -0.00341 0.00216 -0.00380
H24 0.00435 0.00250 -0.00362
N1 0.00055 0.00033 0.00166
N2 0.02299 -0.00604 -0.00918
N3 0.00342 -0.00197 0.00081
N4 0.00020 -0.00027 -0.00014
N5 -0.00111 -0.00062 0.00122
N6 0.03094 -0.01846 0.01717
N7 0.00068 -0.00538 0.00170
N8 0.00042 0.00056 -0.00076
N9 0.00038 0.00124 0.00160
N10 0.01761 -0.02065 -0.01304
N11 0.00416 0.00234 0.00139
N12 -0.00001 -0.00037 -0.00008
Mg1 0.00159 0.00047 0.00674
Mg2 0.00017 0.00026 -0.00372
Mg3 -0.00018 0.00002 0.00573
Mg4 -0.00007 -0.00008 -0.00410
Mg5 0.00255 -0.00176 0.00358
Mg6 -0.00030 -0.00013 -0.00358
Mg7 0.00006 0.00002 0.00705
Mg8 -0.00034 0.00021 -0.00293
Mg9 0.00147 0.00043 0.00566
Mg10 0.00056 -0.00048 -0.00238
Mg11 -0.00027 -0.00001 0.00574
Mg12 0.00020 0.00054 -0.00276
Ti1 -0.00029 0.00037 -0.00002
Ti2 -0.23331 0.13825 0.00323
Ti3 -0.01180 -0.00501 0.00792
Ti4 -0.00043 0.00058 -0.00068
Ti5 0.00165 -0.00107 -0.00137
Ti6 0.03727 -0.01734 -0.00172
Ti7 0.00908 -0.00388 -0.01481
Ti8 -0.00100 0.00005 -0.00083
Ti9 -0.00130 -0.00067 -0.00003
Ti10 0.03545 -0.02456 0.00033
Ti11 -0.00258 0.01222 0.00702
Ti12 0.00023 0.00011 -0.00097

Ti2 moved by -0.01299 0.00750 0.00000
H1 -0.00331 0.02244 0.00918
H2 -0.00022 -0.00019 0.00431
H3 -0.01597 0.01309 -0.00573
H4 -0.00003 0.00549 -0.00243
H5 -0.00020 -0.00012 0.00075
H6 -0.00032 -0.00011 0.00442
H7 0.00035 -0.00424 -0.00385
H8 0.00023 -0.00467 -0.00316
H9 -0.03201 0.01886 -0.01101
H10 -0.00040 0.00030 0.00449
H11 -0.00019 -0.00408 -0.00394
H12 -0.00495 -0.00178 -0.00445
H13 -0.00026 0.00002 0.00107
H14 -0.00018 0.00005 0.00234
H15 0.00410 0.00210 -0.00381
H16 -0.00387 0.00247 -0.00314
H17 -0.01883 -0.00688 0.00710
H18 0.00004 0.00019 0.00221
H19 -0.00306 0.00271 -0.00376
H20 0.00323 -0.00270 -0.00290
H21 -0.00013 -0.00006 0.00064
H22 -0.00027 0.00005 0.00425
H23 -0.00341 0.00216 -0.00374
H24 0.00436 0.00252 -0.00357
N1 0.00055 0.00028 0.00178
N2 -0.02308 0.00711 0.00901
N3 -0.00583 0.00336 0.00161
N4 0.00021 -0.00027 -0.00012
N5 -0.00106 -0.00060 0.00134
N6 -0.03355 0.02078 -0.01968
N7 -0.00016 0.00277 0.00164
N8 0.00042 0.00056 -0.00074
N9 0.00033 0.00127 0.00173
N10 -0.01712 0.01939 0.01154
N11 -0.00305 -0.00276 0.00206
N12 -0.00002 -0.00038 -0.00006
Mg1 -0.00221 -0.00050 0.00480
Mg2 0.00017 0.00026 -0.00409
Mg3 -0.00019 0.00003 0.00565
Mg4 0.00041 -0.00046 -0.00363
Mg5 -0.00295 0.00172 0.00805
Mg6 -0.00033 -0.00012 -0.00329
Mg7 0.00004 0.00003 0.00683
Mg8 -0.00028 0.00002 -0.00387
Mg9 -0.00135 -0.00038 0.00826
Mg10 0.00055 -0.00048 -0.00273
Mg11 -0.00028 -0.00001 0.00566
Mg12 0.00092 0.00042 -0.00227
Ti1 -0.00029 0.00037 -0.00009
Ti2 0.23271 -0.13967 -0.00384
Ti3 0.01148 0.00400 -0.00842
Ti4 -0.00043 0.00057 -0.00068
Ti5 0.00163 -0.00107 -0.00145
Ti6 -0.03947 0.01732 -0.00015
Ti7 -0.00539 0.00580 0.01176
Ti8 -0.00100 0.00005 -0.00082
Ti9 -0.00132 -0.00066 -0.00010
Ti10 -0.03525 0.02454 -0.00243
Ti11 0.00023 -0.01102 -0.00753
Ti12 0.00022 0.00011 -0.00097

Ti2 moved by 0.01299 0.00750 0.00000
H1 0.00271 0.02224 0.00927
H2 0.00006 0.00014 0.00434
H3 0.01671 0.01314 -0.00574
H4 0.00052 0.00547 -0.00242
H5 -0.00019 -0.00012 0.00075
H6 0.00001 -0.00010 0.00443
H7 0.00035 -0.00424 -0.00385
H8 0.00026 -0.00467 -0.00316
H9 0.01844 -0.00718 0.00764
H10 -0.00012 -0.00003 0.00448
H11 0.00374 0.00277 -0.00381
H12 -0.00274 -0.00265 -0.00248
H13 -0.00026 0.00002 0.00107
H14 -0.00004 0.00003 0.00211
H15 0.00410 0.00210 -0.00382
H16 -0.00384 0.00246 -0.00317
H17 0.03140 0.01864 -0.01128
H18 -0.00026 0.00018 0.00222
H19 0.00088 -0.00413 -0.00379
H20 0.00545 -0.00182 -0.00485
H21 -0.00012 -0.00007 0.00065
H22 -0.00008 0.00008 0.00435
H23 -0.00341 0.00216 -0.00375
H24 0.00435 0.00251 -0.00358
N1 0.00052 0.00031 0.00180
N2 0.03345 0.02015 -0.01919
N3 0.00364 0.00336 0.00148
N4 0.00020 -0.00027 -0.00011
N5 -0.00109 -0.00064 0.00136
N6 0.02321 0.00672 0.00919
N7 0.00424 -0.00373 0.00214
N8 0.00041 0.00056 -0.00074
N9 0.00038 0.00127 0.00175
N10 0.01751 0.01917 0.01165
N11 0.00086 0.00397 0.00142
N12 -0.00001 -0.00038 -0.00005
Mg1 0.00252 0.00175 0.00808
Mg2 0.00017 0.00026 -0.00411
Mg3 -0.00019 0.00003 0.00566
Mg4 0.00010 -0.00040 -0.00443
Mg5 0.00173 -0.00053 0.00480
Mg6 -0.00031 -0.00012 -0.00363
Mg7 0.00005 0.00002 0.00692
Mg8 -0.00053 -0.00005 -0.00322
Mg9 0.00143 -0.00040 0.00826
Mg10 0.00057 -0.00047 -0.00243
Mg11 -0.00027 -0.00001 0.00564
Mg12 0.00018 0.00041 -0.00230
Ti1 -0.00028 0.00038 -0.00010
Ti2 -0.23304 -0.13872 -0.00529
Ti3 -0.01194 0.00335 -0.00799
Ti4 -0.00043 0.00058 -0.00068
Ti5 0.00165 -0.00107 -0.00146
Ti6 0.03504 0.02461 -0.00282
Ti7 0.00016 -0.00983 -0.00844
Ti8 -0.00100 0.00005 -0.00082
Ti9 -0.00131 -0.00067 -0.00011
Ti10 0.03839 0.01765 -0.00043
Ti11 0.00585 0.00564 0.01358
Ti12 0.00022 0.00011 -0.00097

Ti2 moved by -0.01299 -0.00750 0.00000
H1 -0.00344 -0.02165 -0.00745
H2 -0.00041 -0.00013 0.00421
H3 -0.01597 -0.00464 -0.00178
H4 -0.00004 0.00392 -0.00393
H5 -0.00020 -0.00012 0.00075
H6 -0.00034 -0.00021 0.00441
H7 0.00035 -0.00425 -0.00390
H8 0.00023 -0.00467 -0.00322
H9 -0.01870 0.00672 -0.00517
H10 -0.00021 0.00035 0.00439
H11 0.00442 -0.00692 -0.00386
H12 -0.00490 -0.00230 -0.00386
H13 -0.00026 0.00002 0.00107
H14 -0.00017 -0.00004 0.00218
H15 0.00410 0.00210 -0.00386
H16 -0.00386 0.00246 -0.00320
H17 -0.03466 -0.02013 0.01393
H18 0.00004 -0.00017 0.00212
H19 -0.00764 -0.00021 -0.00373
H20 0.00316 -0.00324 -0.00228
H21 -0.00013 -0.00006 0.00064
H22 -0.00027 -0.00010 0.00416
H23 -0.00342 0.00216 -0.00379
H24 0.00435 0.00250 -0.00360
N1 0.00057 0.00029 0.00164
N2 -0.03048 -0.01764 0.01682
N3 -0.00557 -0.00196 0.00094
N4 0.00021 -0.00027 -0.00015
N5 -0.00108 -0.00059 0.00119
N6 -0.02275 -0.00582 -0.00946
N7 -0.00356 0.00141 0.00120
N8 0.00042 0.00056 -0.00077
N9 0.00033 0.00124 0.00158
N10 -0.01632 -0.02044 -0.01314
N11 0.00041 -0.00468 0.00202
N12 -0.00002 -0.00038 -0.00009
Mg1 -0.00305 -0.00172 0.00356
Mg2 0.00017 0.00026 -0.00370
Mg3 -0.00018 0.00002 0.00572
Mg4 0.00023 -0.00014 -0.00330
Mg5 -0.00203 0.00042 0.00672
Mg6 -0.00032 -0.00012 -0.00324
Mg7 0.00005 0.00002 0.00697
Mg8 -0.00010 0.00028 -0.00356
Mg9 -0.00135 0.00045 0.00566
Mg10 0.00054 -0.00048 -0.00268
Mg11 -0.00029 -0.00001 0.00576
Mg12 0.00092 0.00055 -0.00272
Ti1 -0.00030 0.00036 -0.00001
Ti2 0.23189 0.13732 0.00468
Ti3 0.01112 -0.00438 0.00749
Ti4 -0.00043 0.00058 -0.00068
Ti5 0.00163 -0.00108 -0.00136
Ti6 -0.03680 -0.02453 0.00098
Ti7 0.00285 0.01185 0.00522
Ti8 -0.00100 0.00005 -0.00083
Ti9 -0.00131 -0.00066 -0.00003
Ti10 -0.03777 -0.01776 -0.00177
Ti11 -0.00888 -0.00453 -0.01395
Ti12 0.00023 0.00011 -0.00097

Ti2 moved by -0.00201 0.00000 0.01486
H1 -0.00070 0.00798 0.01638
H2 -0.00002 0.00009 0.00390
H3 -0.00220 0.00341 0.04835
H4 0.00020 0.00221 -0.00326
H5 -0.00020 -0.00012 0.00077
H6 -0.00020 0.00000 0.00533
H7 0.00035 -0.00419 -0.00291
H8 0.00024 -0.00473 -0.00226
H9 -0.00192 0.00034 0.01221
H10 -0.00036 0.00029 0.00406
H11 0.00423 -0.00277 -0.00174
H12 -0.00683 -0.00123 -0.00348
H13 -0.00026 0.00002 0.00109
H14 0.00000 -0.00006 0.00331
H15 0.00405 0.00207 -0.00288
H16 -0.00389 0.00249 -0.00225
H17 -0.00673 -0.00377 0.01486
H18 -0.00009 -0.00018 0.00177
H19 -0.00415 -0.00179 -0.00165
H20 0.00697 -0.00142 -0.00357
H21 -0.00013 -0.00007 0.00067
H22 -0.00032 -0.00007 0.00518
H23 -0.00336 0.00213 -0.00281
H24 0.00440 0.00254 -0.00266
N1 0.00055 0.00030 0.00127
N2 -0.01976 -0.00954 0.03256
N3 -0.00164 0.00104 0.00324
N4 0.00020 -0.00027 -0.00019
N5 -0.00108 -0.00061 0.00083
N6 0.01235 -0.00855 0.02907
N7 0.00012 -0.00047 0.00517
N8 0.00042 0.00055 -0.00088
N9 0.00035 0.00126 0.00112
N10 -0.00251 0.01995 0.03178
N11 0.00031 -0.00057 0.00531
N12 -0.00002 -0.00037 -0.00013
Mg1 0.00795 0.00540 0.01129
Mg2 0.00017 0.00030 -0.00324
Mg3 -0.00019 0.00002 0.00362
Mg4 -0.00041 -0.00064 -0.00624
Mg5 -0.00914 0.00571 0.01182
Mg6 -0.00030 -0.00014 -0.00272
Mg7 0.00006 0.00002 0.00444
Mg8 0.00026 -0.00017 -0.00585
Mg9 -0.00017 -0.00588 0.00725
Mg10 0.00053 -0.00050 -0.00189
Mg11 -0.00028 -0.00001 0.00363
Mg12 0.00065 0.00112 -0.00493
Ti1 -0.00033 0.00038 0.00027
Ti2 0.03476 -0.00916 -0.30084
Ti3 0.00165 -0.02454 0.02591
Ti4 -0.00043 0.00056 -0.00091
Ti5 0.00163 -0.00111 -0.00105
Ti6 -0.00846 -0.00141 0.00672
Ti7 -0.01810 0.01367 0.02577
Ti8 -0.00098 0.00006 -0.00106
Ti9 -0.00127 -0.00064 0.00026
Ti10 -0.00390 0.00016 0.00619
Ti11 0.01773 0.01079 0.02515
Ti12 0.00020 0.00012 -0.00121

Ti2 moved by 0.00201 0.00000 -0.01486
H1 0.00032 -0.00727 -0.01461
H2 -0.00033 -0.00008 0.00468
H3 0.00287 0.00482 -0.05015
H4 0.00028 0.00727 -0.00302
H5 -0.00019 -0.00012 0.00072
H6 -0.00014 -0.00030 0.00348
H7 0.00035 -0.00430 -0.00485
H8 0.00025 -0.00461 -0.00413
H9 0.00144 -0.00037 -0.00987
H10 0.00003 0.00003 0.00485
H11 0.00394 -0.00142 -0.00605
H12 -0.00074 -0.00375 -0.00280
H13 -0.00026 0.00002 0.00104
H14 -0.00020 0.00004 0.00095
H15 0.00415 0.00213 -0.00482
H16 -0.00380 0.00243 -0.00412
H17 0.00573 0.00352 -0.01313
H18 -0.00013 0.00020 0.00261
H19 -0.00270 -0.00252 -0.00599
H20 0.00159 -0.00366 -0.00350
H21 -0.00012 -0.00006 0.00061
H22 -0.00005 0.00004 0.00331
H23 -0.00347 0.00219 -0.00474
H24 0.00430 0.00247 -0.00453
N1 0.00054 0.00031 0.00224
N2 0.02132 0.01130 -0.03383
N3 -0.00051 0.00020 -0.00127
N4 0.00021 -0.00027 -0.00008
N5 -0.00109 -0.00062 0.00180
N6 -0.01258 0.00952 -0.02968
N7 0.00060 -0.00204 -0.00163
N8 0.00041 0.00056 -0.00064
N9 0.00036 0.00125 0.00229
N10 0.00335 -0.02233 -0.03399
N11 0.00080 -0.00002 -0.00165
N12 -0.00002 -0.00038 -0.00002
Mg1 -0.00845 -0.00535 0.00050
Mg2 0.00017 0.00023 -0.00467
Mg3 -0.00018 0.00002 0.00778
Mg4 0.00071 0.00009 -0.00144
Mg5 0.00866 -0.00571 0.00005
Mg6 -0.00034 -0.00011 -0.00425
Mg7 0.00005 0.00002 0.00949
Mg8 -0.00085 0.00039 -0.00090
Mg9 0.00026 0.00599 0.00665
Mg10 0.00058 -0.00046 -0.00332
Mg11 -0.00028 -0.00001 0.00779
Mg12 0.00046 -0.00011 -0.00005
Ti1 -0.00025 0.00036 -0.00043
Ti2 -0.03575 0.00799 0.29572
Ti3 -0.00231 0.02422 -0.02702
Ti4 -0.00043 0.00060 -0.00041
Ti5 0.00165 -0.00103 -0.00181
Ti6 0.00648 0.00129 -0.00793
Ti7 0.02191 -0.01190 -0.02978
Ti8 -0.00102 0.00004 -0.00055
Ti9 -0.00135 -0.00069 -0.00044
Ti10 0.00428 -0.00051 -0.00769
Ti11 -0.02072 -0.00964 -0.02614
Ti12 0.00025 0.00010 -0.00070

Ti5 moved by 0.01299 -0.00750 0.00000
H1 -0.00019 0.00012 0.00075
H2 0.00002 0.00438 0.00432
H3 0.00037 0.00424 -0.00386
H4 0.00006 0.00452 -0.00309
H5 -0.00003 -0.00508 0.00057
H6 -0.00016 -0.00018 0.00442
H7 -0.00018 -0.00593 -0.00450
H8 0.00037 -0.00466 -0.00320
H9 -0.00026 -0.00002 0.00107
H10 -0.00386 -0.00219 0.00449
H11 0.00409 -0.00209 -0.00372
H12 -0.00381 -0.00222 -0.00308
H13 -0.00393 0.00214 0.00071
H14 -0.00012 0.00000 0.00213
H15 0.00529 0.00341 -0.00446
H16 -0.00408 0.00259 -0.00318
H17 -0.00013 0.00007 0.00065
H18 0.00278 -0.00167 0.00224
H19 -0.00341 -0.00218 -0.00375
H20 0.00462 -0.00266 -0.00365
H21 0.00426 0.00228 0.00047
H22 -0.00015 0.00000 0.00425
H23 -0.00584 0.00356 -0.00291
H24 0.00440 0.00239 -0.00360
N1 0.00385 -0.00160 -0.00447
N2 -0.00001 0.00038 -0.00006
N3 -0.00108 0.00061 0.00123
N4 0.02227 -0.01235 -0.00141
N5 0.01040 -0.01715 0.00427
N6 0.00021 0.00027 -0.00012
N7 0.00035 -0.00126 0.00162
N8 0.02216 -0.01200 -0.00099
N9 0.02042 -0.00042 0.00466
N10 0.00041 -0.00056 -0.00075
N11 0.00055 -0.00031 0.00167
N12 0.02149 -0.01343 -0.00135
Mg1 -0.00022 0.00003 0.00561
Mg2 -0.01201 -0.00886 -0.01067
Mg3 -0.00015 -0.00016 0.00603
Mg4 0.00017 -0.00026 -0.00384
Mg5 -0.00017 -0.00008 0.00560
Mg6 0.00149 0.01499 -0.01021
Mg7 -0.00005 0.00008 0.00712
Mg8 -0.00031 0.00012 -0.00337
Mg9 0.00010 -0.00005 0.00683
Mg10 0.01630 -0.00957 0.01041
Mg11 -0.00011 0.00005 0.00604
Mg12 0.00055 0.00048 -0.00249
Ti1 0.06526 -0.00216 0.00083
Ti2 -0.00042 -0.00058 -0.00069
Ti3 -0.00029 -0.00037 -0.00003
Ti4 -0.00199 0.01096 -0.01186
Ti5 -0.19908 0.11480 -0.00177
Ti6 -0.00100 -0.00005 -0.00090
Ti7 0.00163 0.00107 -0.00139
Ti8 -0.01076 -0.00380 -0.01200
Ti9 0.03366 -0.05617 0.00083
Ti10 0.00023 -0.00012 -0.00098
Ti11 -0.00131 0.00067 -0.00004
Ti12 0.00738 -0.00402 0.02364

Ti5 moved by -0.01299 0.00750 0.00000
H1 -0.00020 0.00012 0.00075
H2 -0.00036 -0.00431 0.00420
H3 0.00033 0.00424 -0.00388
H4 0.00043 0.00482 -0.00329
H5 -0.00037 0.00494 0.00094
H6 -0.00017 -0.00014 0.00442
H7 0.00090 -0.00253 -0.00328
H8 0.00013 -0.00467 -0.00318
H9 -0.00026 -0.00001 0.00107
H10 0.00348 0.00249 0.00436
H11 0.00411 -0.00210 -0.00395
H12 -0.00389 -0.00269 -0.00328
H13 0.00333 -0.00206 0.00143
H14 -0.00010 -0.00001 0.00217
H15 0.00289 0.00076 -0.00324
H16 -0.00363 0.00233 -0.00318
H17 -0.00012 0.00006 0.00064
H18 -0.00296 0.00165 0.00206
H19 -0.00342 -0.00214 -0.00377
H20 0.00408 -0.00235 -0.00352
H21 -0.00459 -0.00245 0.00084
H22 -0.00019 -0.00001 0.00425
H23 -0.00095 0.00074 -0.00455
H24 0.00430 0.00261 -0.00358
N1 -0.00029 0.00078 0.00641
N2 -0.00002 0.00037 -0.00008
N3 -0.00108 0.00061 0.00124
N4 -0.02144 0.01206 0.00164
N5 -0.01264 0.01586 -0.00177
N6 0.00021 0.00027 -0.00014
N7 0.00035 -0.00125 0.00164
N8 -0.02471 0.01507 0.00206
N9 -0.01969 0.00303 -0.00139
N10 0.00042 -0.00056 -0.00076
N11 0.00055 -0.00030 0.00169
N12 -0.02152 0.01220 0.00170
Mg1 -0.00033 0.00000 0.00578
Mg2 0.01212 0.00939 0.00291
Mg3 -0.00022 0.00019 0.00537
Mg4 0.00017 -0.00027 -0.00388
Mg5 -0.00020 0.00003 0.00577
Mg6 -0.00224 -0.01503 0.00338
Mg7 0.00014 -0.00003 0.00680
Mg8 -0.00032 0.00013 -0.00341
Mg9 0.00000 0.00001 0.00705
Mg10 -0.01504 0.00852 -0.01576
Mg11 -0.00044 -0.00007 0.00538
Mg12 0.00056 0.00048 -0.00253
Ti1 -0.06474 0.00457 -0.00092
Ti2 -0.00044 -0.00058 -0.00070
Ti3 -0.00029 -0.00037 -0.00004
Ti4 0.00117 -0.00989 0.01063
Ti5 0.20257 -0.11709 -0.00325
Ti6 -0.00100 -0.00005 -0.00078
Ti7 0.00164 0.00107 -0.00139
Ti8 0.00887 0.00389 0.01048
Ti9 -0.03717 0.05305 -0.00095
Ti10 0.00022 -0.00010 -0.00099
Ti11 -0.00131 0.00066 -0.00005
Ti12 -0.00661 0.00406 -0.02551

Ti5 moved by 0.01299 0.00750 0.00000
H1 -0.00019 0.00012 0.00075
H2 -0.00387 0.00233 0.00427
H3 0.00037 0.00424 -0.00382
H4 0.00006 0.00483 -0.00322
H5 0.00451 -0.00244 0.00078
H6 -0.00018 -0.00017 0.00443
H7 -0.00215 -0.00572 -0.00491
H8 0.00035 -0.00455 -0.00320
H9 -0.00026 -0.00002 0.00106
H10 0.00005 -0.00420 0.00448
H11 0.00411 -0.00208 -0.00379
H12 -0.00358 -0.00231 -0.00306
H13 -0.00397 -0.00227 0.00089
H14 -0.00010 0.00002 0.00214
H15 0.00526 0.00050 -0.00342
H16 -0.00408 0.00230 -0.00318
H17 -0.00012 0.00007 0.00064
H18 0.00277 0.00171 0.00220
H19 -0.00342 -0.00216 -0.00382
H20 0.00439 -0.00274 -0.00363
H21 -0.00004 0.00520 0.00044
H22 -0.00015 -0.00001 0.00425
H23 -0.00387 0.00419 -0.00337
H24 0.00446 0.00255 -0.00359
N1 0.01179 0.01740 -0.00099
N2 -0.00002 0.00038 -0.00008
N3 -0.00108 0.00061 0.00125
N4 0.02391 0.01379 -0.00094
N5 0.00050 0.00133 0.00652
N6 0.00021 0.00027 -0.00014
N7 0.00036 -0.00126 0.00163
N8 0.02233 0.01198 -0.00125
N9 0.02127 0.00340 -0.00138
N10 0.00042 -0.00056 -0.00077
N11 0.00055 -0.00030 0.00169
N12 0.02179 0.01215 0.00065
Mg1 -0.00026 0.00007 0.00565
Mg2 -0.01191 0.00949 0.00264
Mg3 -0.00040 -0.00007 0.00652
Mg4 0.00017 -0.00026 -0.00386
Mg5 -0.00013 -0.00004 0.00563
Mg6 0.01556 0.00889 -0.01688
Mg7 0.00014 0.00028 0.00702
Mg8 -0.00031 0.00013 -0.00339
Mg9 0.00010 0.00001 0.00688
Mg10 0.00229 -0.01558 0.00401
Mg11 -0.00009 -0.00019 0.00520
Mg12 0.00055 0.00047 -0.00251
Ti1 0.03426 0.05419 0.00129
Ti2 -0.00042 -0.00058 -0.00070
Ti3 -0.00029 -0.00038 -0.00003
Ti4 0.00685 0.00486 -0.02354
Ti5 -0.19922 -0.11730 -0.00215
Ti6 -0.00099 -0.00004 -0.00084
Ti7 0.00163 0.00107 -0.00139
Ti8 -0.01075 0.00492 0.01096
Ti9 0.06385 0.00240 -0.00047
Ti10 0.00023 -0.00011 -0.00092
Ti11 -0.00131 0.00066 -0.00005
Ti12 -0.00186 -0.01146 0.01141

Ti5 moved by -0.01299 -0.00750 0.00000
H1 -0.00020 0.00012 0.00074
H2 0.00357 -0.00234 0.00425
H3 0.00033 0.00425 -0.00394
H4 0.00043 0.00451 -0.00316
H5 -0.00481 0.00219 0.00073
H6 -0.00016 -0.00016 0.00441
H7 0.00283 -0.00275 -0.00280
H8 0.00014 -0.00480 -0.00319
H9 -0.00026 -0.00002 0.00107
H10 -0.00038 0.00458 0.00437
H11 0.00410 -0.00212 -0.00390
H12 -0.00412 -0.00261 -0.00331
H13 0.00353 0.00233 0.00125
H14 -0.00012 -0.00003 0.00216
H15 0.00294 0.00365 -0.00430
H16 -0.00360 0.00262 -0.00319
H17 -0.00012 0.00006 0.00064
H18 -0.00303 -0.00172 0.00211
H19 -0.00341 -0.00216 -0.00372
H20 0.00431 -0.00227 -0.00356
H21 -0.00021 -0.00526 0.00086
H22 -0.00019 0.00000 0.00427
H23 -0.00295 0.00015 -0.00419
H24 0.00424 0.00247 -0.00360
N1 -0.01068 -0.01682 0.00441
N2 -0.00001 0.00037 -0.00009
N3 -0.00109 0.00061 0.00125
N4 -0.02019 -0.01244 0.00301
N5 -0.00527 -0.00408 -0.00563
N6 0.00020 0.00027 -0.00015
N7 0.00035 -0.00126 0.00165
N8 -0.02189 -0.01060 0.00024
N9 -0.02065 -0.00080 0.00466
N10 0.00042 -0.00055 -0.00077
N11 0.00055 -0.00031 0.00169
N12 -0.02187 -0.01340 -0.00034
Mg1 -0.00029 -0.00004 0.00572
Mg2 0.01247 -0.00895 -0.01041
Mg3 0.00003 0.00013 0.00487
Mg4 0.00017 -0.00027 -0.00388
Mg5 -0.00024 -0.00001 0.00572
Mg6 -0.01634 -0.00922 0.00975
Mg7 -0.00003 -0.00024 0.00686
Mg8 -0.00032 0.00012 -0.00341
Mg9 0.00000 -0.00005 0.00698
Mg10 -0.00106 0.01481 -0.00908
Mg11 -0.00047 0.00017 0.00619
Mg12 0.00056 0.00048 -0.00253
Ti1 -0.03396 -0.05517 -0.00134
Ti2 -0.00044 -0.00058 -0.00064
Ti3 -0.00029 -0.00037 -0.00004
Ti4 -0.00810 -0.00400 0.02230
Ti5 0.20277 0.11519 -0.00267
Ti6 -0.00100 -0.00006 -0.00079
Ti7 0.00164 0.00107 -0.00139
Ti8 0.00868 -0.00476 -0.01241
Ti9 -0.06758 -0.00214 0.00042
Ti10 0.00022 -0.00011 -0.00100
Ti11 -0.00131 0.00067 -0.00005
Ti12 0.00215 0.01162 -0.01317

Ti5 moved by -0.00201 0.00000 0.01486
H1 -0.00020 0.00012 0.00069
H2 0.00007 -0.00042 0.00089
H3 0.00035 0.00440 -0.00649
H4 0.00027 0.00454 -0.00585
H5 -0.00050 0.00027 -0.00070
H6 -0.00016 -0.00016 0.00437
H7 0.00019 -0.00435 -0.00373
H8 0.00023 -0.00472 -0.00324
H9 -0.00026 -0.00002 0.00101
H10 0.00001 0.00066 0.00105
H11 0.00423 -0.00218 -0.00646
H12 -0.00376 -0.00242 -0.00586
H13 0.00029 0.00005 0.00364
H14 -0.00011 -0.00001 0.00210
H15 0.00402 0.00265 -0.00382
H16 -0.00382 0.00247 -0.00317
H17 -0.00013 0.00007 0.00059
H18 -0.00052 -0.00002 -0.00105
H19 -0.00355 -0.00224 -0.00637
H20 0.00422 -0.00242 -0.00625
H21 -0.00028 -0.00063 -0.00079
H22 -0.00017 -0.00001 0.00421
H23 -0.00359 0.00212 -0.00418
H24 0.00438 0.00253 -0.00364
N1 0.01388 -0.00923 0.05821
N2 -0.00002 0.00039 -0.00016
N3 -0.00110 0.00063 0.00093
N4 0.00272 0.00371 0.03960
N5 -0.01542 -0.00603 0.05686
N6 0.00022 0.00027 -0.00021
N7 0.00036 -0.00127 0.00132
N8 -0.01188 0.00577 0.03982
N9 -0.00382 0.01610 0.05775
N10 0.00040 -0.00057 -0.00064
N11 0.00055 -0.00031 0.00137
N12 -0.00395 -0.00785 0.03965
Mg1 -0.00028 0.00001 0.01124
Mg2 0.00181 0.01331 0.01885
Mg3 0.00002 0.00018 0.00537
Mg4 0.00017 -0.00026 -0.00383
Mg5 -0.00019 -0.00002 0.01123
Mg6 -0.01305 -0.00828 0.02080
Mg7 0.00004 0.00000 0.00680
Mg8 -0.00032 0.00012 -0.00337
Mg9 0.00004 -0.00002 0.01381
Mg10 0.01089 -0.00537 0.01894
Mg11 -0.00032 -0.00024 0.00548
Mg12 0.00055 0.00048 -0.00248
Ti1 -0.00681 -0.00269 -0.09319
Ti2 -0.00044 -0.00067 -0.00031
Ti3 -0.00029 -0.00037 -0.00009
Ti4 -0.01267 -0.00716 0.02875
Ti5 0.03374 -0.00146 -0.24169
Ti6 -0.00108 -0.00001 -0.00045
Ti7 0.00164 0.00107 -0.00140
Ti8 0.00035 0.01339 0.02584
Ti9 -0.00925 0.00193 -0.09306
Ti10 0.00031 -0.00006 -0.00060
Ti11 -0.00131 0.00067 -0.00010
Ti12 0.01330 -0.00643 0.02202

Ti5 moved by 0.00201 0.00000 -0.01486
H1 -0.00019 0.00012 0.00080
H2 -0.00043 0.00046 0.00772
H3 0.00035 0.00409 -0.00120
H4 0.00022 0.00478 -0.00045
H5 0.00009 -0.00050 0.00212
H6 -0.00017 -0.00017 0.00450
H7 0.00048 -0.00416 -0.00396
H8 0.00026 -0.00462 -0.00309
H9 -0.00026 -0.00002 0.00112
H10 -0.00036 -0.00035 0.00789
H11 0.00396 -0.00202 -0.00116
H12 -0.00392 -0.00249 -0.00043
H13 -0.00078 -0.00002 -0.00141
H14 -0.00011 0.00000 0.00223
H15 0.00418 0.00160 -0.00381
H16 -0.00387 0.00245 -0.00316
H17 -0.00012 0.00006 0.00070
H18 0.00032 0.00002 0.00525
H19 -0.00328 -0.00208 -0.00110
H20 0.00447 -0.00259 -0.00086
H21 0.00003 0.00050 0.00200
H22 -0.00017 0.00000 0.00433
H23 -0.00318 0.00216 -0.00330
H24 0.00432 0.00248 -0.00349
N1 -0.01180 0.00925 -0.05610
N2 -0.00002 0.00037 0.00002
N3 -0.00107 0.00060 0.00162
N4 -0.00189 -0.00399 -0.03932
N5 0.01292 0.00463 -0.05480
N6 0.00020 0.00027 -0.00005
N7 0.00035 -0.00124 0.00201
N8 0.01099 -0.00371 -0.03986
N9 0.00450 -0.01284 -0.05531
N10 0.00043 -0.00055 -0.00088
N11 0.00055 -0.00030 0.00206
N12 0.00385 0.00595 -0.03886
Mg1 -0.00027 0.00002 0.00002
Mg2 -0.00156 -0.01319 -0.02712
Mg3 -0.00039 -0.00013 0.00594
Mg4 0.00017 -0.00026 -0.00398
Mg5 -0.00018 -0.00003 0.00001
Mg6 0.01288 0.00836 -0.02825
Mg7 0.00006 0.00004 0.00701
Mg8 -0.00032 0.00012 -0.00350
Mg9 0.00006 -0.00002 -0.00005
Mg10 -0.01004 0.00451 -0.02440
Mg11 -0.00023 0.00021 0.00585
Mg12 0.00055 0.00048 -0.00263
Ti1 0.00634 0.00376 0.09333
Ti2 -0.00042 -0.00049 -0.00107
Ti3 -0.00029 -0.00037 -0.00002
Ti4 0.01128 0.00797 -0.02896
Ti5 -0.02972 -0.00081 0.23659
Ti6 -0.00092 -0.00009 -0.00121
Ti7 0.00163 0.00107 -0.00141
Ti8 -0.00228 -0.01282 -0.02650
Ti9 0.00664 -0.00352 0.09319
Ti10 0.00014 -0.00016 -0.00135
Ti11 -0.00131 0.00066 -0.00004
Ti12 -0.01263 0.00656 -0.02317

Ti6 moved by 0.01299 -0.00750 0.00000
H1 0.01789 0.00606 -0.00540
H2 -0.00031 -0.00013 0.00437
H3 0.00056 -0.00116 -0.00395
H4 0.00071 0.00443 -0.00377
H5 -0.00019 -0.00012 0.00075
H6 -0.00004 -0.00024 0.00451
H7 0.00035 -0.00424 -0.00383
H8 0.00025 -0.00468 -0.00313
H9 0.00360 -0.01890 -0.00512
H10 -0.00012 0.00035 0.00454
H11 0.01947 -0.01093 -0.00771
H12 -0.00342 -0.00275 -0.00377
H13 -0.00026 0.00002 0.00107
H14 -0.00003 -0.00005 0.00230
H15 0.00410 0.00210 -0.00380
H16 -0.00385 0.00247 -0.00312
H17 0.03960 -0.02312 0.01809
H18 0.00020 -0.00018 0.00227
H19 0.00138 0.00036 -0.00379
H20 0.00575 -0.00331 -0.00206
H21 -0.00012 -0.00007 0.00064
H22 -0.00006 -0.00005 0.00426
H23 -0.00341 0.00216 -0.00372
H24 0.00436 0.00250 -0.00355
N1 0.00057 0.00029 0.00187
N2 0.01760 -0.02065 -0.00920
N3 0.00197 0.00296 0.00172
N4 0.00021 -0.00027 -0.00012
N5 -0.00109 -0.00059 0.00142
N6 0.02671 -0.00455 -0.00908
N7 0.00484 -0.00388 0.00226
N8 0.00041 0.00056 -0.00075
N9 0.00033 0.00124 0.00181
N10 0.03319 -0.01999 0.02274
N11 0.00032 -0.00418 0.00175
N12 -0.00002 -0.00038 -0.00006
Mg1 0.00038 -0.00133 0.00703
Mg2 0.00018 0.00028 -0.00396
Mg3 -0.00018 0.00003 0.00559
Mg4 -0.00014 -0.00029 -0.00416
Mg5 0.00130 0.00010 0.00704
Mg6 -0.00032 -0.00014 -0.00349
Mg7 0.00005 0.00002 0.00681
Mg8 -0.00050 0.00043 -0.00372
Mg9 -0.00065 0.00036 0.00957
Mg10 0.00056 -0.00048 -0.00295
Mg11 -0.00027 -0.00002 0.00563
Mg12 0.00045 0.00053 -0.00206
Ti1 -0.00029 0.00036 -0.00014
Ti2 0.03449 -0.02355 -0.00195
Ti3 -0.00144 0.01041 0.00625
Ti4 -0.00043 0.00058 -0.00066
Ti5 0.00164 -0.00108 -0.00149
Ti6 -0.24061 0.13892 -0.00885
Ti7 -0.00770 -0.00342 0.00487
Ti8 -0.00100 0.00005 -0.00080
Ti9 -0.00130 -0.00066 -0.00015
Ti10 0.03802 -0.01881 -0.00181
Ti11 0.00613 -0.00351 -0.01611
Ti12 0.00022 0.00011 -0.00095

Ti6 moved by -0.01299 0.00750 0.00000
H1 -0.01840 -0.00629 0.00719
H2 -0.00003 0.00014 0.00417
H3 0.00018 0.00967 -0.00378
H4 -0.00027 0.00487 -0.00257
H5 -0.00020 -0.00012 0.00075
H6 -0.00030 -0.00009 0.00433
H7 0.00035 -0.00424 -0.00391
H8 0.00024 -0.00466 -0.00324
H9 -0.00378 0.01920 0.00756
H10 -0.00021 -0.00003 0.00433
H11 -0.01127 0.00673 0.00023
H12 -0.00426 -0.00211 -0.00257
H13 -0.00026 0.00002 0.00107
H14 -0.00018 0.00005 0.00200
H15 0.00410 0.00210 -0.00387
H16 -0.00385 0.00245 -0.00324
H17 -0.03661 0.02138 -0.01520
H18 -0.00041 0.00018 0.00207
H19 -0.00821 -0.00471 -0.00372
H20 0.00303 -0.00175 -0.00507
H21 -0.00013 -0.00007 0.00064
H22 -0.00027 0.00003 0.00425
H23 -0.00342 0.00216 -0.00381
H24 0.00434 0.00251 -0.00362
N1 0.00052 0.00032 0.00156
N2 -0.01799 0.02119 0.00898
N3 -0.00411 -0.00156 0.00084
N4 0.00020 -0.00027 -0.00014
N5 -0.00108 -0.00064 0.00113
N6 -0.02630 0.00549 0.00873
N7 -0.00436 0.00149 0.00093
N8 0.00042 0.00056 -0.00075
N9 0.00038 0.00127 0.00151
N10 -0.03539 0.02063 -0.02665
N11 0.00063 0.00345 0.00169
N12 -0.00002 -0.00037 -0.00008
Mg1 -0.00094 0.00144 0.00452
Mg2 0.00016 0.00025 -0.00384
Mg3 -0.00019 0.00002 0.00579
Mg4 0.00049 -0.00023 -0.00356
Mg5 -0.00175 -0.00019 0.00449
Mg6 -0.00031 -0.00011 -0.00338
Mg7 0.00005 0.00003 0.00708
Mg8 -0.00014 -0.00019 -0.00307
Mg9 0.00081 -0.00044 0.00439
Mg10 0.00055 -0.00048 -0.00215
Mg11 -0.00028 -0.00001 0.00578
Mg12 0.00068 0.00042 -0.00297
Ti1 -0.00029 0.00038 0.00002
Ti2 -0.03562 0.02260 0.00025
Ti3 0.00111 -0.01131 -0.00674
Ti4 -0.00043 0.00058 -0.00071
Ti5 0.00164 -0.00107 -0.00133
Ti6 0.23857 -0.13899 0.00842
Ti7 0.01127 0.00544 -0.00809
Ti8 -0.00100 0.00005 -0.00086
Ti9 -0.00132 -0.00067 0.00001
Ti10 -0.03789 0.01871 -0.00044
Ti11 -0.00847 0.00468 0.01568
Ti12 0.00023 0.00011 -0.00100

Ti6 moved by 0.01299 0.00750 0.00000
H1 0.03165 0.01813 -0.01117
H2 -0.00032 0.00015 0.00432
H3 0.00439 0.00150 -0.00384
H4 0.00139 0.00528 -0.00445
H5 -0.00019 -0.00012 0.00075
H6 -0.00004 -0.00013 0.00451
H7 0.00035 -0.00424 -0.00386
H8 0.00025 -0.00466 -0.00317
H9 0.00289 0.01976 0.00765
H10 0.00007 0.00029 0.00451
H11 0.01998 0.00762 -0.00570
H12 -0.00346 -0.00140 -0.00248
H13 -0.00026 0.00002 0.00107
H14 -0.00005 0.00004 0.00211
H15 0.00410 0.00210 -0.00382
H16 -0.00384 0.00247 -0.00315
H17 0.02048 -0.00848 0.00917
H18 -0.00003 -0.00021 0.00222
H19 -0.00297 0.00254 -0.00379
H20 0.00519 -0.00267 -0.00282
H21 -0.00012 -0.00006 0.00064
H22 -0.00003 0.00011 0.00426
H23 -0.00341 0.00216 -0.00374
H24 0.00435 0.00250 -0.00358
N1 0.00057 0.00032 0.00180
N2 0.01707 0.01707 0.00924
N3 -0.00129 0.00521 0.00176
N4 0.00021 -0.00027 -0.00011
N5 -0.00111 -0.00060 0.00136
N6 0.03408 0.01937 -0.01925
N7 0.00509 0.00147 0.00187
N8 0.00042 0.00056 -0.00074
N9 0.00035 0.00123 0.00175
N10 0.02605 0.00438 0.01164
N11 0.00441 -0.00217 0.00142
N12 -0.00002 -0.00038 -0.00006
Mg1 0.00024 0.00192 0.00481
Mg2 0.00018 0.00028 -0.00378
Mg3 -0.00018 0.00003 0.00563
Mg4 -0.00008 -0.00037 -0.00369
Mg5 0.00272 0.00153 0.00807
Mg6 -0.00032 -0.00012 -0.00363
Mg7 0.00005 0.00003 0.00692
Mg8 -0.00047 0.00013 -0.00396
Mg9 0.00042 0.00136 0.00826
Mg10 0.00055 -0.00048 -0.00276
Mg11 -0.00027 -0.00002 0.00567
Mg12 0.00031 0.00019 -0.00230
Ti1 -0.00029 0.00037 -0.00010
Ti2 0.03894 0.01830 -0.00267
Ti3 0.00760 0.00334 0.01358
Ti4 -0.00043 0.00058 -0.00068
Ti5 0.00164 -0.00107 -0.00146
Ti6 -0.23693 -0.13241 -0.00542
Ti7 -0.00854 0.00525 -0.00844
Ti8 -0.00100 0.00005 -0.00082
Ti9 -0.00130 -0.00066 -0.00011
Ti10 0.03468 0.02407 -0.00043
Ti11 -0.00391 -0.01129 -0.00800
Ti12 0.00022 0.00011 -0.00097

Ti6 moved by -0.01299 -0.00750 0.00000
H1 -0.03495 -0.01970 0.01404
H2 -0.00003 -0.00013 0.00423
H3 -0.00366 0.00693 -0.00390
H4 -0.00099 0.00400 -0.00188
H5 -0.00020 -0.00012 0.00075
H6 -0.00030 -0.00020 0.00433
H7 0.00035 -0.00424 -0.00390
H8 0.00024 -0.00468 -0.00320
H9 -0.00365 -0.01936 -0.00518
H10 -0.00041 0.00003 0.00437
H11 -0.01176 -0.01179 -0.00174
H12 -0.00424 -0.00345 -0.00386
H13 -0.00026 0.00002 0.00107
H14 -0.00017 -0.00004 0.00218
H15 0.00410 0.00210 -0.00386
H16 -0.00385 0.00245 -0.00321
H17 -0.02059 0.00814 -0.00755
H18 -0.00019 0.00022 0.00212
H19 -0.00384 -0.00679 -0.00373
H20 0.00356 -0.00238 -0.00433
H21 -0.00013 -0.00007 0.00064
H22 -0.00030 -0.00013 0.00425
H23 -0.00342 0.00216 -0.00379
H24 0.00435 0.00251 -0.00360
N1 0.00052 0.00029 0.00163
N2 -0.01678 -0.01646 -0.00941
N3 -0.00073 -0.00411 0.00081
N4 0.00021 -0.00027 -0.00014
N5 -0.00106 -0.00063 0.00119
N6 -0.03063 -0.01710 0.01675
N7 -0.00412 -0.00385 0.00133
N8 0.00042 0.00055 -0.00076
N9 0.00036 0.00128 0.00158
N10 -0.02517 -0.00512 -0.01316
N11 -0.00331 0.00176 0.00203
N12 -0.00001 -0.00037 -0.00008
Mg1 -0.00081 -0.00181 0.00674
Mg2 0.00016 0.00025 -0.00402
Mg3 -0.00019 0.00002 0.00574
Mg4 0.00042 -0.00016 -0.00403
Mg5 -0.00307 -0.00156 0.00356
Mg6 -0.00032 -0.00013 -0.00324
Mg7 0.00005 0.00002 0.00696
Mg8 -0.00018 0.00011 -0.00284
Mg9 -0.00024 -0.00147 0.00567
Mg10 0.00056 -0.00048 -0.00234
Mg11 -0.00028 -0.00001 0.00573
Mg12 0.00080 0.00076 -0.00273
Ti1 -0.00029 0.00037 -0.00001
Ti2 -0.03953 -0.01934 0.00114
Ti3 -0.00857 -0.00433 -0.01394
Ti4 -0.00043 0.00058 -0.00070
Ti5 0.00163 -0.00108 -0.00136
Ti6 0.23459 0.13223 0.00454
Ti7 0.01157 -0.00327 0.00522
Ti8 -0.00099 0.00005 -0.00084
Ti9 -0.00132 -0.00067 -0.00002
Ti10 -0.03406 -0.02419 -0.00175
Ti11 0.00093 0.01255 0.00748
Ti12 0.00023 0.00011 -0.00098

Ti6 moved by -0.00201 0.00000 0.01486
H1 -0.00705 -0.00318 0.01496
H2 -0.00014 -0.00019 0.00389
H3 0.00012 0.00533 -0.00176
H4 0.00251 0.00648 -0.00317
H5 -0.00020 -0.00012 0.00077
H6 -0.00030 -0.00024 0.00533
H7 0.00035 -0.00419 -0.00292
H8 0.00024 -0.00472 -0.00227
H9 -0.00109 0.00301 0.01374
H10 -0.00002 0.00023 0.00405
H11 0.00095 -0.00176 0.04889
H12 -0.00431 -0.00553 -0.00332
H13 -0.00026 0.00002 0.00109
H14 -0.00011 0.00013 0.00329
H15 0.00405 0.00207 -0.00288
H16 -0.00390 0.00249 -0.00226
H17 0.00194 -0.00140 0.01430
H18 -0.00030 0.00013 0.00176
H19 -0.00417 -0.00300 -0.00165
H20 0.00204 -0.00120 -0.00385
H21 -0.00013 -0.00007 0.00067
H22 -0.00005 -0.00010 0.00517
H23 -0.00337 0.00213 -0.00281
H24 0.00441 0.00253 -0.00266
N1 0.00055 0.00030 0.00115
N2 -0.00303 0.01958 0.03107
N3 -0.00101 0.00003 0.00475
N4 0.00020 -0.00027 -0.00019
N5 -0.00108 -0.00062 0.00081
N6 -0.01986 -0.00967 0.03248
N7 0.00009 -0.00133 0.00354
N8 0.00042 0.00055 -0.00088
N9 0.00036 0.00126 0.00120
N10 0.01363 -0.00997 0.02910
N11 0.00051 0.00006 0.00528
N12 -0.00002 -0.00037 -0.00014
Mg1 0.00014 -0.01024 0.01154
Mg2 0.00014 0.00025 -0.00322
Mg3 -0.00018 0.00002 0.00363
Mg4 0.00023 0.00038 -0.00625
Mg5 0.00858 0.00451 0.01126
Mg6 -0.00032 -0.00010 -0.00273
Mg7 0.00005 0.00003 0.00445
Mg8 -0.00092 -0.00024 -0.00577
Mg9 -0.00499 0.00276 0.00695
Mg10 0.00058 -0.00049 -0.00184
Mg11 -0.00028 -0.00001 0.00364
Mg12 0.00115 0.00021 -0.00498
Ti1 -0.00025 0.00038 0.00028
Ti2 -0.00775 -0.00132 0.00688
Ti3 0.01881 0.00969 0.02522
Ti4 -0.00042 0.00056 -0.00092
Ti5 0.00159 -0.00105 -0.00104
Ti6 0.02795 0.00304 -0.30004
Ti7 0.00336 -0.02137 0.02432
Ti8 -0.00097 0.00006 -0.00106
Ti9 -0.00130 -0.00070 0.00027
Ti10 -0.00481 0.00098 0.00635
Ti11 -0.02253 0.01412 0.02768
Ti12 0.00020 0.00012 -0.00121

Ti6 moved by 0.00201 0.00000 -0.01486
H1 0.00596 0.00295 -0.01302
H2 -0.00020 0.00021 0.00469
H3 0.00057 0.00314 -0.00610
H4 -0.00215 0.00277 -0.00309
H5 -0.00020 -0.00012 0.00072
H6 -0.00006 -0.00010 0.00348
H7 0.00035 -0.00430 -0.00484
H8 0.00024 -0.00461 -0.00412
H9 0.00061 -0.00267 -0.01130
H10 -0.00033 0.00009 0.00486
H11 0.00701 -0.00232 -0.05054
H12 -0.00338 0.00075 -0.00294
H13 -0.00026 0.00002 0.00104
H14 -0.00010 -0.00012 0.00098
H15 0.00415 0.00213 -0.00481
H16 -0.00379 0.00243 -0.00411
H17 -0.00214 0.00150 -0.01284
H18 0.00009 -0.00012 0.00262
H19 -0.00267 -0.00131 -0.00599
H20 0.00676 -0.00388 -0.00325
H21 -0.00012 -0.00006 0.00061
H22 -0.00027 0.00007 0.00331
H23 -0.00347 0.00219 -0.00474
H24 0.00430 0.00248 -0.00453
N1 0.00055 0.00031 0.00236
N2 0.00305 -0.02013 -0.03193
N3 -0.00114 0.00120 -0.00198
N4 0.00022 -0.00027 -0.00007
N5 -0.00109 -0.00061 0.00181
N6 0.02195 0.01110 -0.03388
N7 0.00064 -0.00118 -0.00080
N8 0.00041 0.00056 -0.00064
N9 0.00035 0.00125 0.00220
N10 -0.01339 0.00921 -0.03095
N11 0.00059 -0.00068 -0.00162
N12 -0.00002 -0.00039 -0.00002
Mg1 -0.00072 0.01017 0.00030
Mg2 0.00020 0.00028 -0.00469
Mg3 -0.00019 0.00002 0.00777
Mg4 0.00011 -0.00086 -0.00142
Mg5 -0.00890 -0.00451 0.00052
Mg6 -0.00032 -0.00015 -0.00425
Mg7 0.00005 0.00002 0.00947
Mg8 0.00024 0.00046 -0.00098
Mg9 0.00523 -0.00289 0.00695
Mg10 0.00052 -0.00046 -0.00337
Mg11 -0.00028 -0.00001 0.00778
Mg12 0.00000 0.00072 0.00000
Ti1 -0.00033 0.00036 -0.00044
Ti2 0.00685 0.00019 -0.00781
Ti3 -0.01976 -0.01060 -0.02618
Ti4 -0.00043 0.00060 -0.00041
Ti5 0.00169 -0.00110 -0.00181
Ti6 -0.03021 -0.00303 0.29464
Ti7 -0.00018 0.02403 -0.02816
Ti8 -0.00102 0.00004 -0.00055
Ti9 -0.00132 -0.00063 -0.00045
Ti10 0.00514 -0.00116 -0.00785
Ti11 0.02036 -0.01310 -0.02898
Ti12 0.00025 0.00010 -0.00069

Ti9 moved by 0.01299 -0.00750 0.00000
H1 -0.00020 0.00012 0.00075
H2 0.00345 -0.00200 0.00422
H3 0.00035 0.00423 -0.00393
H4 0.00049 0.00451 -0.00331
H5 0.00452 0.00202 0.00073
H6 -0.00015 -0.00015 0.00443
H7 -0.00216 -0.00274 -0.00277
H8 0.00035 -0.00480 -0.00318
H9 -0.00026 -0.00002 0.00107
H10 0.00028 0.00440 0.00437
H11 0.00412 -0.00210 -0.00389
H12 -0.00406 -0.00261 -0.00315
H13 -0.00014 -0.00525 0.00129
H14 -0.00010 -0.00003 0.00216
H15 0.00366 0.00009 -0.00427
H16 -0.00374 0.00241 -0.00318
H17 -0.00012 0.00006 0.00064
H18 -0.00286 -0.00187 0.00214
H19 -0.00341 -0.00216 -0.00371
H20 0.00437 -0.00228 -0.00355
H21 -0.00391 0.00217 0.00082
H22 -0.00018 0.00000 0.00424
H23 -0.00226 0.00377 -0.00425
H24 0.00410 0.00268 -0.00359
N1 0.02141 -0.00006 0.00341
N2 -0.00002 0.00038 -0.00008
N3 -0.00108 0.00061 0.00124
N4 0.02249 -0.01520 0.00034
N5 -0.00103 -0.00268 -0.00283
N6 0.00021 0.00027 -0.00014
N7 0.00036 -0.00126 0.00164
N8 0.02506 -0.01055 0.00132
N9 0.00999 -0.01758 0.00297
N10 0.00042 -0.00056 -0.00076
N11 0.00055 -0.00031 0.00169
N12 0.02333 -0.01512 0.00124
Mg1 -0.00034 0.00004 0.00573
Mg2 0.01546 -0.00831 0.00966
Mg3 0.00000 0.00020 0.00619
Mg4 0.00017 -0.00026 -0.00387
Mg5 -0.00013 -0.00001 0.00572
Mg6 -0.01222 -0.00907 -0.01023
Mg7 0.00014 -0.00025 0.00686
Mg8 -0.00032 0.00013 -0.00341
Mg9 -0.00004 -0.00016 0.00697
Mg10 0.00177 0.01423 -0.00912
Mg11 -0.00049 0.00009 0.00487
Mg12 0.00056 0.00048 -0.00253
Ti1 0.03264 -0.05260 -0.00128
Ti2 -0.00042 -0.00059 -0.00066
Ti3 -0.00029 -0.00037 -0.00004
Ti4 0.00756 -0.00390 0.02240
Ti5 0.06783 -0.00245 -0.00074
Ti6 -0.00099 -0.00005 -0.00080
Ti7 0.00164 0.00107 -0.00139
Ti8 -0.00310 0.01235 -0.01292
Ti9 -0.20216 0.11521 -0.00172
Ti10 0.00022 -0.00011 -0.00101
Ti11 -0.00132 0.00066 -0.00006
Ti12 -0.00990 -0.00473 -0.01277

Ti9 moved by -0.01299 0.00750 0.00000
H1 -0.00019 0.00012 0.00074
H2 -0.00374 0.00199 0.00430
H3 0.00035 0.00425 -0.00383
H4 0.00000 0.00482 -0.00306
H5 -0.00500 -0.00227 0.00079
H6 -0.00018 -0.00017 0.00442
H7 0.00289 -0.00573 -0.00493
H8 0.00014 -0.00455 -0.00320
H9 -0.00026 -0.00002 0.00107
H10 -0.00061 -0.00403 0.00448
H11 0.00408 -0.00209 -0.00379
H12 -0.00364 -0.00231 -0.00322
H13 -0.00037 0.00536 0.00086
H14 -0.00012 0.00002 0.00214
H15 0.00453 0.00413 -0.00343
H16 -0.00395 0.00251 -0.00318
H17 -0.00012 0.00007 0.00064
H18 0.00262 0.00186 0.00216
H19 -0.00342 -0.00216 -0.00382
H20 0.00433 -0.00273 -0.00363
H21 0.00359 -0.00228 0.00046
H22 -0.00016 -0.00001 0.00427
H23 -0.00457 0.00050 -0.00332
H24 0.00459 0.00234 -0.00359
N1 -0.02025 0.00069 0.00001
N2 -0.00001 0.00037 -0.00008
N3 -0.00109 0.00062 0.00125
N4 -0.02203 0.01410 -0.00014
N5 0.00123 0.00008 0.00388
N6 0.00020 0.00027 -0.00014
N7 0.00035 -0.00125 0.00163
N8 -0.02381 0.01195 -0.00234
N9 -0.00925 0.02012 0.00035
N10 0.00042 -0.00055 -0.00076
N11 0.00055 -0.00030 0.00169
N12 -0.02681 0.01637 0.00107
Mg1 -0.00021 -0.00002 0.00565
Mg2 -0.01499 0.00877 -0.01770
Mg3 -0.00037 -0.00015 0.00517
Mg4 0.00017 -0.00026 -0.00386
Mg5 -0.00024 -0.00004 0.00564
Mg6 0.01137 0.00883 0.00342
Mg7 -0.00003 0.00028 0.00702
Mg8 -0.00032 0.00012 -0.00340
Mg9 0.00014 0.00012 0.00689
Mg10 -0.00078 -0.01501 0.00408
Mg11 -0.00007 -0.00011 0.00653
Mg12 0.00055 0.00048 -0.00251
Ti1 -0.03412 0.05166 0.00130
Ti2 -0.00044 -0.00057 -0.00071
Ti3 -0.00029 -0.00038 -0.00003
Ti4 -0.00805 0.00476 -0.02361
Ti5 -0.06352 0.00196 -0.00192
Ti6 -0.00101 -0.00005 -0.00085
Ti7 0.00164 0.00107 -0.00139
Ti8 0.00126 -0.01230 0.01145
Ti9 0.19969 -0.11682 -0.00099
Ti10 0.00023 -0.00010 -0.00093
Ti11 -0.00130 0.00067 -0.00004
Ti12 0.01042 0.00501 0.01101

Ti9 moved by 0.01299 0.00750 0.00000
H1 -0.00019 0.00012 0.00074
H2 0.00325 0.00210 0.00418
H3 0.00035 0.00425 -0.00398
H4 0.00027 0.00442 -0.00328
H5 0.00018 0.00493 0.00094
H6 -0.00015 -0.00017 0.00442
H7 -0.00025 -0.00249 -0.00327
H8 0.00036 -0.00467 -0.00318
H9 -0.00026 -0.00002 0.00107
H10 -0.00355 0.00260 0.00437
H11 0.00411 -0.00210 -0.00384
H12 -0.00403 -0.00233 -0.00328
H13 0.00429 -0.00239 0.00126
H14 -0.00011 -0.00001 0.00216
H15 0.00160 0.00064 -0.00465
H16 -0.00379 0.00256 -0.00318
H17 -0.00013 0.00006 0.00064
H18 0.00015 -0.00325 0.00208
H19 -0.00341 -0.00215 -0.00377
H20 0.00460 -0.00238 -0.00351
H21 -0.00366 -0.00217 0.00101
H22 -0.00017 0.00001 0.00425
H23 -0.00219 0.00085 -0.00315
H24 0.00412 0.00238 -0.00360
N1 0.02137 -0.00037 0.00009
N2 -0.00002 0.00037 -0.00008
N3 -0.00108 0.00061 0.00125
N4 0.02284 0.01427 0.00050
N5 0.00881 0.01664 -0.00046
N6 0.00020 0.00027 -0.00014
N7 0.00035 -0.00125 0.00164
N8 0.02933 0.01644 0.00402
N9 -0.00167 -0.00093 0.00384
N10 0.00042 -0.00056 -0.00076
N11 0.00055 -0.00030 0.00168
N12 0.02346 0.01131 0.00087
Mg1 -0.00034 -0.00003 0.00577
Mg2 0.00208 -0.01419 0.00322
Mg3 -0.00003 -0.00003 0.00538
Mg4 0.00017 -0.00027 -0.00388
Mg5 -0.00017 0.00003 0.00576
Mg6 -0.01197 0.00839 0.00345
Mg7 -0.00004 -0.00003 0.00679
Mg8 -0.00032 0.00012 -0.00341
Mg9 0.00013 -0.00017 0.00702
Mg10 0.01534 0.00817 -0.01611
Mg11 -0.00024 0.00014 0.00536
Mg12 0.00056 0.00048 -0.00253
Ti1 0.06167 0.00519 -0.00083
Ti2 -0.00043 -0.00059 -0.00064
Ti3 -0.00029 -0.00037 -0.00004
Ti4 -0.00229 -0.01033 0.01079
Ti5 0.03758 0.05273 -0.00213
Ti6 -0.00099 -0.00005 -0.00084
Ti7 0.00164 0.00107 -0.00139
Ti8 0.00591 0.00447 -0.02541
Ti9 -0.20250 -0.11670 -0.00246
Ti10 0.00023 -0.00010 -0.00099
Ti11 -0.00131 0.00066 -0.00005
Ti12 -0.01037 0.00412 0.01028

Ti9 moved by -0.01299 -0.00750 0.00000
H1 -0.00020 0.00011 0.00075
H2 -0.00365 -0.00212 0.00434
H3 0.00035 0.00424 -0.00376
H4 0.00022 0.00492 -0.00309
H5 -0.00056 -0.00508 0.00057
H6 -0.00018 -0.00016 0.00442
H7 0.00094 -0.00597 -0.00451
H8 0.00011 -0.00466 -0.00319
H9 -0.00026 -0.00002 0.00107
H10 0.00327 -0.00230 0.00448
H11 0.00409 -0.00209 -0.00383
H12 -0.00366 -0.00259 -0.00308
H13 -0.00473 0.00239 0.00090
H14 -0.00010 0.00000 0.00213
H15 0.00656 0.00354 -0.00295
H16 -0.00390 0.00235 -0.00319
H17 -0.00012 0.00007 0.00065
H18 -0.00037 0.00330 0.00222
H19 -0.00342 -0.00217 -0.00375
H20 0.00410 -0.00264 -0.00366
H21 0.00348 0.00208 0.00028
H22 -0.00017 -0.00003 0.00426
H23 -0.00462 0.00344 -0.00441
H24 0.00459 0.00264 -0.00358
N1 -0.02026 0.00100 0.00331
N2 -0.00001 0.00038 -0.00006
N3 -0.00109 0.00061 0.00123
N4 -0.02243 -0.01533 -0.00028
N5 -0.01096 -0.01788 0.00299
N6 0.00021 0.00027 -0.00012
N7 0.00035 -0.00126 0.00162
N8 -0.02496 -0.01331 -0.00285
N9 0.00014 0.00214 -0.00187
N10 0.00041 -0.00056 -0.00074
N11 0.00055 -0.00031 0.00168
N12 -0.02396 -0.01177 -0.00053
Mg1 -0.00022 0.00005 0.00561
Mg2 -0.00162 0.01492 -0.01097
Mg3 -0.00035 0.00009 0.00602
Mg4 0.00017 -0.00026 -0.00385
Mg5 -0.00020 -0.00008 0.00561
Mg6 0.01156 -0.00863 -0.01026
Mg7 0.00015 0.00008 0.00711
Mg8 -0.00031 0.00012 -0.00338
Mg9 -0.00002 0.00013 0.00685
Mg10 -0.01438 -0.00921 0.01079
Mg11 -0.00031 -0.00018 0.00605
Mg12 0.00055 0.00047 -0.00250
Ti1 -0.06329 -0.00279 0.00082
Ti2 -0.00043 -0.00057 -0.00076
Ti3 -0.00029 -0.00037 -0.00003
Ti4 0.00139 0.01140 -0.01202
Ti5 -0.03333 -0.05662 -0.00060
Ti6 -0.00101 -0.00005 -0.00084
Ti7 0.00164 0.00108 -0.00139
Ti8 -0.00821 -0.00454 0.02389
Ti9 0.19918 0.11504 -0.00045
Ti10 0.00022 -0.00012 -0.00098
Ti11 -0.00130 0.00067 -0.00005
Ti12 0.01072 -0.00390 -0.01207

Ti9 moved by -0.00201 0.00000 0.01486
H1 -0.00019 0.00012 0.00069
H2 -0.00075 -0.00003 0.00224
H3 0.00035 0.00438 -0.00627
H4 0.00028 0.00452 -0.00563
H5 -0.00064 -0.00087 -0.00076
H6 -0.00017 -0.00016 0.00441
H7 0.00101 -0.00491 -0.00397
H8 0.00022 -0.00470 -0.00321
H9 -0.00026 -0.00002 0.00102
H10 0.00013 -0.00036 0.00126
H11 0.00422 -0.00216 -0.00624
H12 -0.00369 -0.00232 -0.00564
H13 -0.00082 0.00068 -0.00047
H14 -0.00011 0.00000 0.00214
H15 0.00464 0.00257 -0.00401
H16 -0.00390 0.00247 -0.00319
H17 -0.00013 0.00007 0.00059
H18 0.00010 0.00045 -0.00140
H19 -0.00353 -0.00223 -0.00617
H20 0.00415 -0.00249 -0.00606
H21 0.00045 -0.00007 0.00318
H22 -0.00017 -0.00001 0.00424
H23 -0.00372 0.00271 -0.00373
H24 0.00441 0.00251 -0.00356
N1 -0.00154 0.01777 0.05624
N2 -0.00002 0.00039 -0.00015
N3 -0.00109 0.00062 0.00101
N4 -0.00292 -0.00895 0.04046
N5 0.01385 -0.00996 0.05593
N6 0.00022 0.00026 -0.00021
N7 0.00036 -0.00127 0.00140
N8 0.00554 0.00548 0.03979
N9 -0.01655 -0.00627 0.05604
N10 0.00041 -0.00056 -0.00064
N11 0.00055 -0.00030 0.00145
N12 -0.01147 0.00499 0.04079
Mg1 -0.00027 0.00001 0.01090
Mg2 0.01071 -0.00457 0.01791
Mg3 -0.00020 -0.00022 0.00537
Mg4 0.00017 -0.00027 -0.00390
Mg5 -0.00019 -0.00003 0.01082
Mg6 0.00164 0.01342 0.01992
Mg7 0.00007 0.00006 0.00674
Mg8 -0.00032 0.00012 -0.00344
Mg9 0.00005 0.00000 0.01316
Mg10 -0.01265 -0.00917 0.02254
Mg11 -0.00046 0.00010 0.00549
Mg12 0.00055 0.00048 -0.00256
Ti1 -0.00870 0.00481 -0.09038
Ti2 -0.00043 -0.00066 -0.00034
Ti3 -0.00028 -0.00038 -0.00012
Ti4 0.01132 -0.00476 0.02434
Ti5 -0.00585 -0.00632 -0.09428
Ti6 -0.00107 -0.00001 -0.00048
Ti7 0.00164 0.00108 -0.00144
Ti8 -0.01513 -0.00950 0.02907
Ti9 0.02935 -0.00122 -0.24713
Ti10 0.00030 -0.00006 -0.00061
Ti11 -0.00131 0.00067 -0.00013
Ti12 0.00190 0.01408 0.02689

Ti9 moved by 0.00201 0.00000 -0.01486
H1 -0.00020 0.00012 0.00080
H2 0.00042 0.00004 0.00618
H3 0.00036 0.00411 -0.00142
H4 0.00020 0.00482 -0.00067
H5 0.00026 0.00062 0.00218
H6 -0.00017 -0.00016 0.00446
H7 -0.00028 -0.00361 -0.00374
H8 0.00026 -0.00464 -0.00312
H9 -0.00026 -0.00002 0.00112
H10 -0.00048 0.00071 0.00767
H11 0.00398 -0.00204 -0.00137
H12 -0.00401 -0.00261 -0.00066
H13 0.00030 -0.00061 0.00254
H14 -0.00011 -0.00001 0.00219
H15 0.00350 0.00159 -0.00361
H16 -0.00380 0.00245 -0.00312
H17 -0.00012 0.00006 0.00069
H18 -0.00033 -0.00046 0.00581
H19 -0.00330 -0.00208 -0.00129
H20 0.00457 -0.00252 -0.00104
H21 -0.00070 -0.00007 -0.00181
H22 -0.00017 -0.00001 0.00429
H23 -0.00313 0.00165 -0.00375
H24 0.00430 0.00250 -0.00359
N1 0.00261 -0.01648 -0.05367
N2 -0.00002 0.00037 0.00000
N3 -0.00108 0.00060 0.00153
N4 0.00321 0.00713 -0.03977
N5 -0.01509 0.00814 -0.05467
N6 0.00020 0.00027 -0.00006
N7 0.00035 -0.00124 0.00192
N8 -0.00423 -0.00404 -0.04074
N9 0.01697 0.00865 -0.05322
N10 0.00043 -0.00055 -0.00088
N11 0.00054 -0.00031 0.00198
N12 0.00960 -0.00476 -0.03951
Mg1 -0.00029 0.00001 0.00038
Mg2 -0.01065 0.00522 -0.02608
Mg3 -0.00017 0.00027 0.00594
Mg4 0.00017 -0.00026 -0.00390
Mg5 -0.00018 -0.00002 0.00040
Mg6 -0.00237 -0.01411 -0.02727
Mg7 0.00004 -0.00001 0.00707
Mg8 -0.00032 0.00012 -0.00343
Mg9 0.00005 -0.00005 0.00054
Mg10 0.01424 0.00855 -0.02825
Mg11 -0.00010 -0.00012 0.00585
Mg12 0.00055 0.00048 -0.00254
Ti1 0.00821 -0.00430 0.09057
Ti2 -0.00042 -0.00050 -0.00104
Ti3 -0.00030 -0.00037 0.00001
Ti4 -0.01184 0.00576 -0.02486
Ti5 0.00933 0.00445 0.09187
Ti6 -0.00092 -0.00008 -0.00119
Ti7 0.00163 0.00107 -0.00137
Ti8 0.01267 0.00928 -0.02961
Ti9 -0.03140 -0.00017 0.24438
Ti10 0.00015 -0.00016 -0.00134
Ti11 -0.00131 0.00066 0.00000
Ti12 -0.00139 -0.01334 -0.02781

Ti10 moved by 0.01299 -0.00750 0.00000
H1 0.03477 -0.01937 0.01403
H2 0.00007 -0.00013 0.00421
H3 0.00436 0.00693 -0.00397
H4 0.00147 0.00399 -0.00189
H5 -0.00019 -0.00012 0.00075
H6 -0.00005 -0.00023 0.00433
H7 0.00035 -0.00424 -0.00390
H8 0.00025 -0.00467 -0.00322
H9 0.02045 0.00819 -0.00718
H10 -0.00031 0.00003 0.00440
H11 0.00454 -0.00673 -0.00374
H12 -0.00306 -0.00231 -0.00393
H13 -0.00026 0.00002 0.00107
H14 -0.00002 -0.00008 0.00218
H15 0.00410 0.00210 -0.00386
H16 -0.00385 0.00245 -0.00320
H17 0.00327 -0.01905 -0.00558
H18 -0.00003 0.00022 0.00212
H19 0.01239 -0.01192 -0.00167
H20 0.00476 -0.00349 -0.00427
H21 -0.00012 -0.00007 0.00064
H22 -0.00005 -0.00007 0.00425
H23 -0.00342 0.00216 -0.00379
H24 0.00436 0.00251 -0.00361
N1 0.00053 0.00029 0.00164
N2 0.03132 -0.01625 0.01677
N3 -0.00172 -0.00411 0.00122
N4 0.00021 -0.00027 -0.00014
N5 -0.00106 -0.00063 0.00120
N6 0.01685 -0.01615 -0.00929
N7 0.00441 0.00056 0.00152
N8 0.00042 0.00056 -0.00076
N9 0.00035 0.00128 0.00159
N10 0.02632 -0.00508 -0.01338
N11 0.00503 -0.00288 0.00137
N12 -0.00002 -0.00037 -0.00008
Mg1 0.00263 -0.00148 0.00357
Mg2 0.00018 0.00025 -0.00403
Mg3 -0.00018 0.00002 0.00575
Mg4 0.00005 -0.00026 -0.00330
Mg5 0.00032 -0.00186 0.00674
Mg6 -0.00032 -0.00012 -0.00323
Mg7 0.00006 0.00002 0.00697
Mg8 -0.00060 0.00026 -0.00360
Mg9 0.00035 -0.00149 0.00567
Mg10 0.00056 -0.00048 -0.00236
Mg11 -0.00028 -0.00002 0.00573
Mg12 0.00035 0.00073 -0.00270
Ti1 -0.00028 0.00037 -0.00001
Ti2 0.03813 -0.01927 0.00074
Ti3 0.00784 -0.00450 -0.01393
Ti4 -0.00043 0.00058 -0.00069
Ti5 0.00164 -0.00108 -0.00136
Ti6 0.03354 -0.02455 -0.00113
Ti7 -0.00018 0.01257 0.00617
Ti8 -0.00100 0.00005 -0.00084
Ti9 -0.00131 -0.00067 -0.00003
Ti10 -0.23586 0.13128 0.00436
Ti11 -0.01180 -0.00353 0.00667
Ti12 0.00022 0.00011 -0.00098

Ti10 moved by -0.01299 0.00750 0.00000
H1 -0.03225 0.01781 -0.01116
H2 -0.00040 0.00014 0.00434
H3 -0.00367 0.00150 -0.00377
H4 -0.00090 0.00529 -0.00445
H5 -0.00020 -0.00012 0.00075
H6 -0.00027 -0.00009 0.00451
H7 0.00035 -0.00424 -0.00385
H8 0.00023 -0.00466 -0.00315
H9 -0.02111 -0.00870 0.00965
H10 -0.00002 0.00030 0.00448
H11 0.00364 0.00261 -0.00393
H12 -0.00468 -0.00264 -0.00241
H13 -0.00026 0.00002 0.00107
H14 -0.00020 0.00007 0.00211
H15 0.00410 0.00210 -0.00382
H16 -0.00385 0.00247 -0.00317
H17 -0.00328 0.01961 0.00720
H18 -0.00019 -0.00021 0.00222
H19 -0.01925 0.00763 -0.00563
H20 0.00395 -0.00146 -0.00289
H21 -0.00012 -0.00006 0.00064
H22 -0.00029 0.00006 0.00426
H23 -0.00341 0.00216 -0.00375
H24 0.00434 0.00251 -0.00358
N1 0.00057 0.00032 0.00180
N2 -0.03439 0.01871 -0.01914
N3 -0.00059 0.00522 0.00135
N4 0.00021 -0.00027 -0.00011
N5 -0.00111 -0.00060 0.00136
N6 -0.01676 0.01657 0.00900
N7 -0.00371 -0.00286 0.00182
N8 0.00041 0.00056 -0.00074
N9 0.00036 0.00123 0.00174
N10 -0.02553 0.00436 0.01190
N11 -0.00420 0.00241 0.00194
N12 -0.00001 -0.00038 -0.00006
Mg1 -0.00320 0.00152 0.00808
Mg2 0.00016 0.00028 -0.00378
Mg3 -0.00019 0.00003 0.00563
Mg4 0.00031 -0.00028 -0.00443
Mg5 -0.00068 0.00190 0.00478
Mg6 -0.00031 -0.00013 -0.00364
Mg7 0.00005 0.00002 0.00692
Mg8 -0.00003 0.00000 -0.00318
Mg9 -0.00033 0.00138 0.00826
Mg10 0.00055 -0.00047 -0.00275
Mg11 -0.00028 -0.00001 0.00567
Mg12 0.00076 0.00021 -0.00232
Ti1 -0.00030 0.00037 -0.00010
Ti2 -0.03926 0.01825 -0.00230
Ti3 -0.00803 0.00351 0.01357
Ti4 -0.00043 0.00058 -0.00068
Ti5 0.00163 -0.00107 -0.00146
Ti6 -0.03569 0.02455 -0.00076
Ti7 0.00382 -0.01052 -0.00941
Ti8 -0.00100 0.00005 -0.00082
Ti9 -0.00131 -0.00066 -0.00011
Ti10 0.23664 -0.13163 -0.00554
Ti11 0.00940 0.00468 -0.00718
Ti12 0.00023 0.00011 -0.00096

Ti10 moved by 0.01299 0.00750 0.00000
H1 0.01825 -0.00618 0.00709
H2 -0.00012 -0.00018 0.00416
H3 0.00053 0.00968 -0.00386
H4 0.00077 0.00485 -0.00258
H5 -0.00019 -0.00012 0.00075
H6 -0.00005 -0.00010 0.00432
H7 0.00035 -0.00425 -0.00391
H8 0.00025 -0.00467 -0.00323
H9 0.03663 0.02128 -0.01496
H10 -0.00031 0.00030 0.00432
H11 0.00890 -0.00467 -0.00383
H12 -0.00253 -0.00170 -0.00467
H13 -0.00026 0.00002 0.00107
H14 -0.00004 0.00003 0.00221
H15 0.00410 0.00210 -0.00387
H16 -0.00385 0.00247 -0.00323
H17 0.00364 0.01920 0.00699
H18 0.00020 0.00018 0.00206
H19 0.01185 0.00666 0.00033
H20 0.00478 -0.00214 -0.00298
H21 -0.00012 -0.00006 0.00064
H22 -0.00006 0.00006 0.00415
H23 -0.00342 0.00216 -0.00380
H24 0.00436 0.00251 -0.00362
N1 0.00055 0.00028 0.00155
N2 0.02704 0.00584 0.00869
N3 0.00185 -0.00130 0.00106
N4 0.00020 -0.00027 -0.00014
N5 -0.00106 -0.00060 0.00110
N6 0.01847 0.02096 0.00863
N7 0.00016 0.00224 0.00145
N8 0.00042 0.00056 -0.00076
N9 0.00033 0.00127 0.00150
N10 0.03677 0.02042 -0.02723
N11 0.00529 0.00243 0.00108
N12 -0.00002 -0.00037 -0.00008
Mg1 0.00130 -0.00014 0.00451
Mg2 0.00018 0.00025 -0.00382
Mg3 -0.00018 0.00002 0.00578
Mg4 0.00001 -0.00057 -0.00351
Mg5 0.00048 0.00142 0.00449
Mg6 -0.00032 -0.00012 -0.00302
Mg7 0.00006 0.00003 0.00700
Mg8 -0.00066 0.00014 -0.00304
Mg9 -0.00071 -0.00046 0.00439
Mg10 0.00055 -0.00047 -0.00247
Mg11 -0.00028 -0.00001 0.00579
Mg12 0.00046 0.00042 -0.00289
Ti1 -0.00028 0.00037 0.00003
Ti2 0.03445 0.02304 0.00046
Ti3 -0.00134 -0.01160 -0.00709
Ti4 -0.00043 0.00058 -0.00072
Ti5 0.00164 -0.00107 -0.00132
Ti6 0.03689 0.01834 0.00031
Ti7 0.00850 0.00504 0.01400
Ti8 -0.00100 0.00005 -0.00086
Ti9 -0.00131 -0.00065 0.00002
Ti10 -0.24030 -0.13896 0.00966
Ti11 -0.01156 0.00537 -0.00710
Ti12 0.00022 0.00011 -0.00101

Ti10 moved by -0.01299 -0.00750 0.00000
H1 -0.01851 0.00595 -0.00529
H2 -0.00022 0.00020 0.00438
H3 0.00014 -0.00118 -0.00386
H4 -0.00024 0.00444 -0.00377
H5 -0.00020 -0.00012 0.00075
H6 -0.00028 -0.00023 0.00452
H7 0.00035 -0.00424 -0.00384
H8 0.00024 -0.00467 -0.00314
H9 -0.04040 -0.02320 0.01872
H10 -0.00002 0.00003 0.00455
H11 -0.00070 0.00043 -0.00382
H12 -0.00524 -0.00326 -0.00165
H13 -0.00026 0.00002 0.00107
H14 -0.00018 -0.00004 0.00208
H15 0.00410 0.00210 -0.00380
H16 -0.00385 0.00245 -0.00313
H17 -0.00423 -0.01873 -0.00540
H18 -0.00042 -0.00018 0.00227
H19 -0.01868 -0.01098 -0.00765
H20 0.00391 -0.00281 -0.00417
H21 -0.00012 -0.00007 0.00064
H22 -0.00028 -0.00007 0.00436
H23 -0.00341 0.00216 -0.00373
H24 0.00434 0.00250 -0.00356
N1 0.00055 0.00033 0.00187
N2 -0.02707 -0.00470 -0.00890
N3 -0.00404 0.00270 0.00150
N4 0.00021 -0.00027 -0.00011
N5 -0.00111 -0.00063 0.00144
N6 -0.01771 -0.02060 -0.00895
N7 0.00069 -0.00486 0.00189
N8 0.00041 0.00056 -0.00074
N9 0.00038 0.00124 0.00182
N10 -0.03289 -0.01978 0.02334
N11 -0.00398 -0.00292 0.00222
N12 -0.00001 -0.00038 -0.00005
Mg1 -0.00179 0.00012 0.00705
Mg2 0.00016 0.00028 -0.00397
Mg3 -0.00019 0.00003 0.00559
Mg4 0.00033 0.00003 -0.00422
Mg5 -0.00085 -0.00138 0.00705
Mg6 -0.00032 -0.00012 -0.00384
Mg7 0.00004 0.00002 0.00689
Mg8 0.00002 0.00012 -0.00376
Mg9 0.00075 0.00038 0.00958
Mg10 0.00056 -0.00049 -0.00262
Mg11 -0.00028 -0.00002 0.00560
Mg12 0.00063 0.00052 -0.00215
Ti1 -0.00030 0.00038 -0.00014
Ti2 -0.03503 -0.02395 -0.00216
Ti3 0.00050 0.01067 0.00659
Ti4 -0.00043 0.00058 -0.00066
Ti5 0.00164 -0.00108 -0.00150
Ti6 -0.03854 -0.01833 -0.00229
Ti7 -0.00550 -0.00305 -0.01712
Ti8 -0.00100 0.00005 -0.00081
Ti9 -0.00131 -0.00068 -0.00015
Ti10 0.24077 0.13878 -0.01042
Ti11 0.00865 -0.00417 0.00658
Ti12 0.00023 0.00011 -0.00095

Ti10 moved by -0.00201 0.00000 0.01486
H1 -0.00169 0.00092 0.01192
H2 -0.00037 0.00013 0.00391
H3 -0.00010 0.00403 -0.00175
H4 -0.00230 0.00655 -0.00347
H5 -0.00020 -0.00012 0.00077
H6 -0.00007 -0.00024 0.00536
H7 0.00035 -0.00419 -0.00291
H8 0.00024 -0.00473 -0.00225
H9 -0.01202 -0.00654 0.01875
H10 -0.00015 -0.00004 0.00408
H11 0.00398 -0.00184 -0.00173
H12 -0.00188 -0.00130 -0.00307
H13 -0.00026 0.00002 0.00109
H14 -0.00025 -0.00008 0.00328
H15 0.00405 0.00207 -0.00288
H16 -0.00390 0.00249 -0.00225
H17 -0.00038 0.00302 0.01334
H18 0.00002 0.00006 0.00178
H19 -0.00506 -0.00163 0.04794
H20 0.00468 -0.00546 -0.00372
H21 -0.00013 -0.00007 0.00067
H22 -0.00020 0.00013 0.00519
H23 -0.00337 0.00213 -0.00280
H24 0.00439 0.00253 -0.00266
N1 0.00055 0.00031 0.00129
N2 0.01164 -0.00739 0.02875
N3 -0.00162 0.00090 0.00485
N4 0.00020 -0.00027 -0.00019
N5 -0.00109 -0.00062 0.00075
N6 -0.00190 0.01813 0.03060
N7 -0.00031 -0.00186 0.00524
N8 0.00042 0.00055 -0.00087
N9 0.00036 0.00125 0.00124
N10 -0.02241 -0.01220 0.03497
N11 -0.00076 -0.00065 0.00373
N12 -0.00002 -0.00037 -0.00013
Mg1 -0.00977 0.00481 0.01187
Mg2 0.00019 0.00025 -0.00321
Mg3 -0.00019 0.00002 0.00360
Mg4 0.00078 -0.00065 -0.00638
Mg5 -0.00080 -0.01023 0.01159
Mg6 -0.00035 -0.00014 -0.00282
Mg7 0.00004 0.00002 0.00444
Mg8 -0.00032 0.00083 -0.00585
Mg9 0.00515 0.00305 0.00755
Mg10 0.00056 -0.00045 -0.00189
Mg11 -0.00028 -0.00001 0.00362
Mg12 0.00008 0.00018 -0.00486
Ti1 -0.00029 0.00032 0.00026
Ti2 -0.00492 -0.00157 0.00642
Ti3 -0.02054 0.01169 0.02824
Ti4 -0.00043 0.00056 -0.00092
Ti5 0.00167 -0.00105 -0.00106
Ti6 -0.00657 0.00178 0.00641
Ti7 0.02219 0.01197 0.02182
Ti8 -0.00098 0.00006 -0.00106
Ti9 -0.00134 -0.00064 0.00025
Ti10 0.04558 0.00537 -0.30240
Ti11 -0.00014 -0.02197 0.02671
Ti12 0.00020 0.00012 -0.00120

Ti10 moved by 0.00201 0.00000 -0.01486
H1 0.00132 -0.00073 -0.01022
H2 0.00003 -0.00011 0.00467
H3 0.00077 0.00446 -0.00611
H4 0.00290 0.00271 -0.00281
H5 -0.00019 -0.00012 0.00072
H6 -0.00024 -0.00010 0.00345
H7 0.00035 -0.00430 -0.00486
H8 0.00024 -0.00461 -0.00413
H9 0.01064 0.00599 -0.01618
H10 -0.00018 0.00037 0.00484
H11 0.00419 -0.00236 -0.00605
H12 -0.00595 -0.00369 -0.00318
H13 -0.00026 0.00002 0.00104
H14 0.00001 0.00006 0.00099
H15 0.00415 0.00213 -0.00482
H16 -0.00380 0.00243 -0.00413
H17 0.00010 -0.00250 -0.01174
H18 -0.00025 -0.00006 0.00260
H19 -0.00157 -0.00255 -0.04959
H20 0.00401 0.00059 -0.00336
H21 -0.00012 -0.00006 0.00061
H22 -0.00014 -0.00012 0.00329
H23 -0.00347 0.00219 -0.00475
H24 0.00431 0.00248 -0.00453
N1 0.00054 0.00030 0.00222
N2 -0.01233 0.00846 -0.02925
N3 -0.00054 0.00032 -0.00208
N4 0.00021 -0.00027 -0.00008
N5 -0.00108 -0.00061 0.00188
N6 0.00225 -0.01883 -0.03157
N7 0.00103 -0.00065 -0.00170
N8 0.00041 0.00056 -0.00064
N9 0.00035 0.00126 0.00217
N10 0.02495 0.01209 -0.03761
N11 0.00184 0.00003 -0.00087
N12 -0.00002 -0.00038 -0.00002
Mg1 0.00911 -0.00472 0.00002
Mg2 0.00015 0.00028 -0.00470
Mg3 -0.00018 0.00002 0.00780
Mg4 -0.00040 0.00009 -0.00130
Mg5 0.00043 0.01009 0.00024
Mg6 -0.00029 -0.00011 -0.00416
Mg7 0.00006 0.00003 0.00948
Mg8 -0.00031 -0.00053 -0.00089
Mg9 -0.00519 -0.00317 0.00635
Mg10 0.00055 -0.00051 -0.00333
Mg11 -0.00028 -0.00001 0.00781
Mg12 0.00098 0.00075 -0.00012
Ti1 -0.00029 0.00042 -0.00042
Ti2 0.00414 0.00052 -0.00734
Ti3 0.02050 -0.01278 -0.02956
Ti4 -0.00043 0.00060 -0.00041
Ti5 0.00161 -0.00110 -0.00180
Ti6 0.00466 -0.00187 -0.00762
Ti7 -0.01921 -0.00996 -0.02548
Ti8 -0.00102 0.00004 -0.00055
Ti9 -0.00128 -0.00069 -0.00043
Ti10 -0.04548 -0.00570 0.29674
Ti11 -0.00255 0.02382 -0.02789
Ti12 0.00025 0.00010 -0.00070
```

### The stretched cell

Its vectors, as rows in Å, are:

```
 4.5348  -2.6182   0.0000
 4.5348   2.6182   0.0000
-3.0228   0.0000  22.7301
```

It returned this stress in GPa, positive in tension:

```
 0.7046   0.0000  -0.0010
 0.0000   0.7066   0.0000
-0.0010   0.0000   0.7193
```

So its pressure is -0.7146 GPa from the relaxed cell's 0.0045, at a volume +1.20% from it. The largest force left on an atom is 6.1 meV/Å. Its displaced cells returned these forces in eV/Å, with the shifts in Å:

```
at rest
H1 -0.00019 0.00016 0.00056
H2 -0.00014 0.00004 0.00393
H3 0.00044 0.00420 -0.00381
H4 0.00025 0.00473 -0.00297
H5 -0.00019 -0.00016 0.00056
H6 -0.00014 -0.00012 0.00410
H7 0.00044 -0.00420 -0.00381
H8 0.00025 -0.00473 -0.00297
H9 -0.00016 0.00001 0.00097
H10 -0.00014 0.00012 0.00410
H11 0.00411 -0.00217 -0.00387
H12 -0.00380 -0.00237 -0.00295
H13 -0.00016 -0.00001 0.00097
H14 -0.00008 0.00006 0.00202
H15 0.00411 0.00217 -0.00387
H16 -0.00380 0.00237 -0.00295
H17 -0.00019 0.00010 0.00055
H18 -0.00008 -0.00006 0.00202
H19 -0.00329 -0.00217 -0.00369
H20 0.00431 -0.00237 -0.00336
H21 -0.00019 -0.00010 0.00055
H22 -0.00014 -0.00004 0.00393
H23 -0.00329 0.00217 -0.00369
H24 0.00431 0.00237 -0.00336
N1 0.00050 0.00039 0.00191
N2 -0.00004 0.00034 -0.00004
N3 -0.00104 0.00049 0.00144
N4 0.00015 -0.00027 -0.00009
N5 -0.00104 -0.00049 0.00144
N6 0.00015 0.00027 -0.00009
N7 0.00032 -0.00124 0.00181
N8 0.00043 0.00044 -0.00072
N9 0.00032 0.00124 0.00181
N10 0.00043 -0.00044 -0.00072
N11 0.00050 -0.00039 0.00191
N12 -0.00004 -0.00034 -0.00004
Mg1 -0.00029 -0.00008 0.00595
Mg2 0.00010 0.00030 -0.00361
Mg3 -0.00022 0.00008 0.00592
Mg4 0.00010 -0.00030 -0.00361
Mg5 -0.00022 -0.00008 0.00592
Mg6 -0.00026 0.00016 -0.00312
Mg7 0.00010 -0.00005 0.00610
Mg8 -0.00026 -0.00016 -0.00312
Mg9 0.00010 0.00005 0.00610
Mg10 0.00041 -0.00034 -0.00224
Mg11 -0.00029 0.00008 0.00595
Mg12 0.00041 0.00034 -0.00224
Ti1 -0.00032 0.00029 -0.00044
Ti2 -0.00040 -0.00051 -0.00054
Ti3 -0.00032 -0.00029 -0.00044
Ti4 -0.00040 0.00051 -0.00054
Ti5 0.00158 -0.00107 -0.00183
Ti6 -0.00104 0.00011 -0.00068
Ti7 0.00158 0.00107 -0.00183
Ti8 -0.00104 -0.00011 -0.00068
Ti9 -0.00135 -0.00061 -0.00045
Ti10 0.00025 0.00003 -0.00083
Ti11 -0.00135 0.00061 -0.00045
Ti12 0.00025 -0.00003 -0.00083

H1 moved by 0.01299 -0.00750 0.00000
H1 -0.07276 0.04778 0.00506
H2 -0.00012 0.00003 0.00393
H3 -0.00099 0.00095 -0.00278
H4 0.00105 0.00434 -0.00287
H5 -0.00019 -0.00016 0.00056
H6 -0.00022 -0.00009 0.00409
H7 0.00044 -0.00420 -0.00382
H8 0.00025 -0.00473 -0.00298
H9 0.00092 0.00123 0.00116
H10 -0.00012 0.00009 0.00409
H11 0.00549 0.00121 -0.00294
H12 -0.00317 -0.00202 -0.00299
H13 -0.00016 -0.00001 0.00097
H14 -0.00010 0.00003 0.00201
H15 0.00411 0.00217 -0.00388
H16 -0.00380 0.00237 -0.00296
H17 -0.00069 -0.00144 0.00068
H18 -0.00003 -0.00006 0.00201
H19 0.00213 -0.00584 -0.00572
H20 0.00431 -0.00312 -0.00346
H21 -0.00020 -0.00010 0.00055
H22 -0.00010 0.00002 0.00392
H23 -0.00329 0.00218 -0.00370
H24 0.00431 0.00237 -0.00337
N1 0.00050 0.00039 0.00189
N2 0.00947 -0.00559 0.00305
N3 -0.00135 0.00101 0.00137
N4 0.00015 -0.00027 -0.00010
N5 -0.00104 -0.00050 0.00142
N6 0.00483 0.00254 -0.00127
N7 -0.00009 -0.00116 0.00169
N8 0.00043 0.00044 -0.00072
N9 0.00032 0.00123 0.00179
N10 0.00087 -0.00644 -0.00158
N11 -0.00008 0.00006 0.00207
N12 -0.00004 -0.00034 -0.00004
Mg1 -0.00226 0.00077 0.00439
Mg2 0.00012 0.00029 -0.00361
Mg3 -0.00022 0.00008 0.00593
Mg4 0.00013 -0.00031 -0.00352
Mg5 -0.00053 -0.00117 0.00665
Mg6 -0.00026 0.00016 -0.00310
Mg7 0.00010 -0.00005 0.00612
Mg8 -0.00025 -0.00019 -0.00315
Mg9 0.00058 0.00034 0.00552
Mg10 0.00040 -0.00035 -0.00223
Mg11 -0.00029 0.00009 0.00596
Mg12 0.00047 0.00033 -0.00226
Ti1 -0.00032 0.00029 -0.00043
Ti2 0.00263 -0.02285 -0.00473
Ti3 -0.00411 0.00180 -0.00044
Ti4 -0.00040 0.00052 -0.00054
Ti5 0.00158 -0.00106 -0.00182
Ti6 0.01731 0.00683 -0.00238
Ti7 0.00189 -0.00415 -0.00183
Ti8 -0.00104 -0.00012 -0.00068
Ti9 -0.00135 -0.00061 -0.00044
Ti10 0.03123 -0.01795 0.00092
Ti11 0.00326 0.00298 -0.00065
Ti12 0.00025 -0.00003 -0.00083

H1 moved by -0.01299 0.00750 0.00000
H1 0.07569 -0.04929 -0.00179
H2 -0.00016 0.00005 0.00393
H3 0.00182 0.00751 -0.00484
H4 -0.00055 0.00513 -0.00307
H5 -0.00019 -0.00016 0.00056
H6 -0.00007 -0.00016 0.00411
H7 0.00044 -0.00420 -0.00381
H8 0.00025 -0.00473 -0.00296
H9 -0.00125 -0.00124 0.00080
H10 -0.00016 0.00016 0.00410
H11 0.00263 -0.00555 -0.00482
H12 -0.00442 -0.00271 -0.00292
H13 -0.00016 -0.00001 0.00097
H14 -0.00007 0.00009 0.00203
H15 0.00411 0.00217 -0.00387
H16 -0.00380 0.00237 -0.00294
H17 0.00031 0.00166 0.00043
H18 -0.00014 -0.00005 0.00202
H19 -0.00874 0.00153 -0.00171
H20 0.00430 -0.00161 -0.00327
H21 -0.00019 -0.00010 0.00055
H22 -0.00017 -0.00010 0.00394
H23 -0.00329 0.00217 -0.00369
H24 0.00431 0.00237 -0.00335
N1 0.00049 0.00040 0.00190
N2 -0.00967 0.00635 -0.00341
N3 -0.00075 -0.00001 0.00150
N4 0.00015 -0.00027 -0.00008
N5 -0.00105 -0.00049 0.00144
N6 -0.00444 -0.00205 0.00117
N7 0.00072 -0.00131 0.00190
N8 0.00043 0.00044 -0.00070
N9 0.00032 0.00124 0.00181
N10 0.00009 0.00550 0.00026
N11 0.00107 -0.00084 0.00176
N12 -0.00004 -0.00034 -0.00002
Mg1 0.00167 -0.00093 0.00753
Mg2 0.00008 0.00031 -0.00360
Mg3 -0.00022 0.00008 0.00590
Mg4 0.00007 -0.00028 -0.00371
Mg5 0.00008 0.00101 0.00519
Mg6 -0.00026 0.00015 -0.00311
Mg7 0.00010 -0.00004 0.00608
Mg8 -0.00027 -0.00012 -0.00308
Mg9 -0.00037 -0.00025 0.00668
Mg10 0.00041 -0.00034 -0.00224
Mg11 -0.00029 0.00008 0.00593
Mg12 0.00034 0.00035 -0.00222
Ti1 -0.00031 0.00029 -0.00043
Ti2 -0.00381 0.02146 0.00334
Ti3 0.00351 -0.00241 -0.00043
Ti4 -0.00040 0.00052 -0.00056
Ti5 0.00157 -0.00107 -0.00183
Ti6 -0.01932 -0.00619 0.00079
Ti7 0.00126 0.00627 -0.00184
Ti8 -0.00104 -0.00012 -0.00070
Ti9 -0.00135 -0.00061 -0.00045
Ti10 -0.03355 0.01970 -0.00404
Ti11 -0.00598 -0.00175 -0.00026
Ti12 0.00025 -0.00003 -0.00085

H1 moved by 0.01299 0.00750 0.00000
H1 -0.07603 -0.04925 -0.00178
H2 -0.00012 0.00007 0.00394
H3 -0.00094 0.00755 -0.00482
H4 0.00105 0.00514 -0.00307
H5 -0.00019 -0.00016 0.00056
H6 -0.00022 -0.00016 0.00411
H7 0.00044 -0.00420 -0.00381
H8 0.00025 -0.00473 -0.00296
H9 -0.00067 0.00161 0.00085
H10 -0.00012 0.00013 0.00410
H11 0.00956 0.00154 -0.00189
H12 -0.00378 -0.00161 -0.00286
H13 -0.00016 -0.00001 0.00097
H14 -0.00006 0.00002 0.00203
H15 0.00411 0.00217 -0.00387
H16 -0.00380 0.00237 -0.00294
H17 0.00088 -0.00112 0.00038
H18 -0.00003 -0.00005 0.00203
H19 -0.00184 -0.00554 -0.00466
H20 0.00493 -0.00271 -0.00333
H21 -0.00020 -0.00010 0.00055
H22 -0.00016 0.00002 0.00394
H23 -0.00328 0.00217 -0.00369
H24 0.00431 0.00237 -0.00335
N1 0.00050 0.00040 0.00191
N2 0.00446 -0.00194 0.00131
N3 -0.00139 0.00004 0.00144
N4 0.00015 -0.00027 -0.00008
N5 -0.00104 -0.00049 0.00144
N6 0.00983 0.00623 -0.00346
N7 -0.00029 -0.00161 0.00166
N8 0.00043 0.00044 -0.00071
N9 0.00032 0.00124 0.00181
N10 0.00079 0.00562 0.00017
N11 0.00009 -0.00041 0.00204
N12 -0.00004 -0.00034 -0.00003
Mg1 -0.00059 0.00100 0.00523
Mg2 0.00012 0.00031 -0.00360
Mg3 -0.00022 0.00008 0.00590
Mg4 0.00011 -0.00026 -0.00357
Mg5 -0.00218 -0.00094 0.00750
Mg6 -0.00027 0.00016 -0.00312
Mg7 0.00010 -0.00005 0.00608
Mg8 -0.00023 -0.00013 -0.00321
Mg9 0.00058 -0.00024 0.00667
Mg10 0.00041 -0.00035 -0.00224
Mg11 -0.00029 0.00009 0.00593
Mg12 0.00047 0.00036 -0.00223
Ti1 -0.00032 0.00029 -0.00043
Ti2 0.00288 0.02101 0.00330
Ti3 -0.00422 -0.00229 -0.00044
Ti4 -0.00040 0.00052 -0.00055
Ti5 0.00158 -0.00107 -0.00183
Ti6 0.03263 0.01993 -0.00391
Ti7 0.00608 -0.00150 -0.00162
Ti8 -0.00104 -0.00012 -0.00069
Ti9 -0.00135 -0.00061 -0.00045
Ti10 0.01895 -0.00638 0.00066
Ti11 -0.00078 0.00582 -0.00043
Ti12 0.00025 -0.00003 -0.00084

H1 moved by -0.01299 -0.00750 0.00000
H1 0.07236 0.04773 0.00506
H2 -0.00016 0.00000 0.00392
H3 0.00187 0.00091 -0.00280
H4 -0.00054 0.00433 -0.00287
H5 -0.00018 -0.00016 0.00056
H6 -0.00006 -0.00009 0.00409
H7 0.00044 -0.00420 -0.00382
H8 0.00025 -0.00473 -0.00298
H9 0.00035 -0.00157 0.00109
H10 -0.00016 0.00011 0.00410
H11 -0.00131 -0.00583 -0.00590
H12 -0.00380 -0.00312 -0.00305
H13 -0.00016 -0.00001 0.00097
H14 -0.00011 0.00010 0.00201
H15 0.00411 0.00217 -0.00388
H16 -0.00380 0.00237 -0.00295
H17 -0.00126 0.00130 0.00073
H18 -0.00014 -0.00006 0.00201
H19 -0.00464 0.00119 -0.00273
H20 0.00368 -0.00202 -0.00340
H21 -0.00019 -0.00010 0.00055
H22 -0.00012 -0.00009 0.00393
H23 -0.00329 0.00218 -0.00370
H24 0.00431 0.00237 -0.00337
N1 0.00049 0.00039 0.00189
N2 -0.00462 0.00257 -0.00129
N3 -0.00068 0.00096 0.00142
N4 0.00015 -0.00027 -0.00010
N5 -0.00105 -0.00050 0.00143
N6 -0.00941 -0.00562 0.00298
N7 0.00094 -0.00086 0.00198
N8 0.00043 0.00044 -0.00072
N9 0.00032 0.00123 0.00179
N10 -0.00001 -0.00656 -0.00149
N11 0.00092 -0.00038 0.00175
N12 -0.00004 -0.00034 -0.00004
Mg1 0.00003 -0.00117 0.00667
Mg2 0.00008 0.00029 -0.00361
Mg3 -0.00022 0.00008 0.00593
Mg4 0.00009 -0.00034 -0.00365
Mg5 0.00174 0.00079 0.00436
Mg6 -0.00025 0.00015 -0.00310
Mg7 0.00010 -0.00005 0.00612
Mg8 -0.00029 -0.00018 -0.00302
Mg9 -0.00039 0.00033 0.00553
Mg10 0.00041 -0.00033 -0.00223
Mg11 -0.00029 0.00008 0.00596
Mg12 0.00034 0.00033 -0.00226
Ti1 -0.00031 0.00029 -0.00043
Ti2 -0.00328 -0.02239 -0.00469
Ti3 0.00356 0.00169 -0.00044
Ti4 -0.00040 0.00052 -0.00054
Ti5 0.00157 -0.00106 -0.00182
Ti6 -0.03190 -0.01800 0.00109
Ti7 -0.00292 0.00364 -0.00206
Ti8 -0.00104 -0.00012 -0.00068
Ti9 -0.00135 -0.00061 -0.00044
Ti10 -0.01853 0.00686 -0.00256
Ti11 -0.00192 -0.00460 -0.00048
Ti12 0.00025 -0.00003 -0.00083

H1 moved by -0.00198 0.00000 0.01487
H1 0.01084 -0.00665 -0.06062
H2 -0.00021 0.00007 0.00397
H3 0.00067 -0.00439 -0.00248
H4 0.00013 0.00496 -0.00355
H5 -0.00019 -0.00016 0.00056
H6 -0.00013 -0.00012 0.00410
H7 0.00044 -0.00420 -0.00383
H8 0.00025 -0.00473 -0.00298
H9 0.00008 -0.00008 0.00063
H10 -0.00007 0.00016 0.00414
H11 0.01008 0.00170 -0.00289
H12 -0.00371 -0.00235 -0.00244
H13 -0.00016 -0.00001 0.00097
H14 -0.00009 0.00007 0.00203
H15 0.00411 0.00217 -0.00389
H16 -0.00379 0.00237 -0.00296
H17 -0.00051 0.00044 0.00022
H18 -0.00009 -0.00014 0.00208
H19 -0.01034 0.00279 -0.00224
H20 0.00413 -0.00219 -0.00284
H21 -0.00019 -0.00010 0.00055
H22 -0.00013 -0.00004 0.00393
H23 -0.00329 0.00217 -0.00371
H24 0.00431 0.00237 -0.00337
N1 0.00051 0.00040 0.00202
N2 -0.00480 0.00325 0.00572
N3 -0.00101 0.00020 0.00158
N4 0.00015 -0.00027 -0.00007
N5 -0.00106 -0.00049 0.00155
N6 0.00275 0.00204 0.00638
N7 0.00068 -0.00099 0.00179
N8 0.00043 0.00044 -0.00070
N9 0.00032 0.00122 0.00192
N10 0.00041 -0.00495 0.00423
N11 0.00031 -0.00018 0.00185
N12 -0.00004 -0.00034 -0.00002
Mg1 -0.00034 -0.00039 0.00601
Mg2 0.00010 0.00031 -0.00368
Mg3 -0.00022 0.00008 0.00594
Mg4 0.00012 -0.00030 -0.00357
Mg5 0.00017 -0.00009 0.00564
Mg6 -0.00026 0.00015 -0.00334
Mg7 0.00010 -0.00005 0.00613
Mg8 -0.00029 -0.00015 -0.00305
Mg9 0.00003 0.00151 0.00666
Mg10 0.00041 -0.00034 -0.00247
Mg11 -0.00029 0.00008 0.00597
Mg12 0.00040 0.00034 -0.00219
Ti1 -0.00032 0.00029 -0.00050
Ti2 -0.00082 0.01588 0.01525
Ti3 0.00027 0.00012 0.00210
Ti4 -0.00040 0.00052 -0.00052
Ti5 0.00157 -0.00106 -0.00190
Ti6 -0.01504 -0.00763 0.01184
Ti7 0.00111 0.00142 -0.00323
Ti8 -0.00104 -0.00012 -0.00066
Ti9 -0.00135 -0.00061 -0.00052
Ti10 0.00670 -0.00412 0.01117
Ti11 -0.00166 -0.00022 -0.00185
Ti12 0.00025 -0.00003 -0.00081

H1 moved by 0.00198 0.00000 -0.01487
H1 -0.01175 0.00700 0.06125
H2 -0.00006 0.00000 0.00390
H3 0.00022 0.01265 -0.00516
H4 0.00037 0.00452 -0.00232
H5 -0.00019 -0.00016 0.00056
H6 -0.00015 -0.00012 0.00410
H7 0.00044 -0.00420 -0.00380
H8 0.00025 -0.00473 -0.00296
H9 -0.00039 0.00010 0.00133
H10 -0.00021 0.00008 0.00407
H11 -0.00184 -0.00603 -0.00491
H12 -0.00387 -0.00238 -0.00345
H13 -0.00016 -0.00001 0.00097
H14 -0.00008 0.00005 0.00201
H15 0.00411 0.00217 -0.00386
H16 -0.00380 0.00237 -0.00294
H17 0.00012 -0.00023 0.00091
H18 -0.00008 0.00003 0.00197
H19 0.00368 -0.00706 -0.00518
H20 0.00448 -0.00255 -0.00387
H21 -0.00019 -0.00010 0.00055
H22 -0.00015 -0.00003 0.00393
H23 -0.00328 0.00217 -0.00368
H24 0.00431 0.00237 -0.00335
N1 0.00049 0.00039 0.00180
N2 0.00494 -0.00270 -0.00591
N3 -0.00108 0.00081 0.00129
N4 0.00015 -0.00027 -0.00010
N5 -0.00103 -0.00050 0.00134
N6 -0.00259 -0.00159 -0.00662
N7 -0.00005 -0.00148 0.00182
N8 0.00043 0.00044 -0.00072
N9 0.00032 0.00125 0.00171
N10 0.00045 0.00429 -0.00574
N11 0.00070 -0.00061 0.00196
N12 -0.00004 -0.00034 -0.00004
Mg1 -0.00024 0.00021 0.00594
Mg2 0.00010 0.00029 -0.00357
Mg3 -0.00022 0.00008 0.00589
Mg4 0.00008 -0.00029 -0.00365
Mg5 -0.00062 -0.00009 0.00627
Mg6 -0.00026 0.00016 -0.00291
Mg7 0.00010 -0.00005 0.00607
Mg8 -0.00023 -0.00016 -0.00317
Mg9 0.00017 -0.00141 0.00556
Mg10 0.00040 -0.00034 -0.00203
Mg11 -0.00029 0.00008 0.00593
Mg12 0.00041 0.00035 -0.00228
Ti1 -0.00031 0.00029 -0.00039
Ti2 0.00001 -0.01729 -0.01605
Ti3 -0.00089 -0.00069 -0.00301
Ti4 -0.00040 0.00052 -0.00056
Ti5 0.00157 -0.00107 -0.00178
Ti6 0.01354 0.00823 -0.01315
Ti7 0.00202 0.00071 -0.00041
Ti8 -0.00104 -0.00012 -0.00070
Ti9 -0.00135 -0.00061 -0.00040
Ti10 -0.00625 0.00423 -0.01257
Ti11 -0.00104 0.00143 0.00098
Ti12 0.00025 -0.00004 -0.00085

H2 moved by 0.01299 -0.00750 0.00000
H1 -0.00017 0.00013 0.00048
H2 -0.04659 0.02679 0.00324
H3 0.00048 0.00453 -0.00396
H4 0.00242 0.00374 -0.00012
H5 -0.00015 -0.00010 0.00057
H6 -0.00014 -0.00012 0.00410
H7 0.00042 -0.00418 -0.00383
H8 0.00025 -0.00473 -0.00297
H9 -0.00013 0.00000 0.00101
H10 0.00487 -0.00266 0.00410
H11 0.00389 -0.00238 -0.00404
H12 -0.00421 -0.00359 -0.00448
H13 -0.00020 -0.00006 0.00097
H14 -0.00009 0.00006 0.00202
H15 0.00412 0.00213 -0.00386
H16 -0.00380 0.00236 -0.00295
H17 -0.00016 0.00006 0.00059
H18 0.00457 -0.00266 0.00202
H19 -0.00291 -0.00235 -0.00340
H20 0.00497 -0.00125 -0.00471
H21 -0.00026 -0.00005 0.00055
H22 -0.00014 -0.00004 0.00393
H23 -0.00324 0.00218 -0.00367
H24 0.00430 0.00237 -0.00336
N1 -0.00140 -0.00318 -0.00510
N2 -0.00002 0.00033 -0.00002
N3 -0.00104 0.00050 0.00144
N4 -0.00002 -0.00038 -0.00028
N5 0.00502 -0.00402 0.01478
N6 0.00013 0.00026 -0.00008
N7 0.00032 -0.00124 0.00181
N8 0.00045 0.00059 -0.00088
N9 0.00251 0.00463 -0.00454
N10 0.00043 -0.00041 -0.00070
N11 0.00050 -0.00039 0.00190
N12 0.00012 -0.00042 0.00031
Mg1 0.00134 -0.00102 0.00595
Mg2 0.01103 -0.00597 -0.01054
Mg3 -0.00021 0.00009 0.00591
Mg4 0.00010 -0.00030 -0.00361
Mg5 -0.00155 -0.00093 0.00593
Mg6 0.00639 -0.00669 0.00066
Mg7 0.00010 -0.00005 0.00609
Mg8 -0.00026 -0.00016 -0.00311
Mg9 -0.00009 0.00142 0.00613
Mg10 0.00979 -0.00251 0.00156
Mg11 -0.00030 0.00009 0.00595
Mg12 0.00041 0.00034 -0.00224
Ti1 0.00016 0.00440 -0.00034
Ti2 -0.00037 -0.00038 -0.00049
Ti3 -0.00032 -0.00029 -0.00043
Ti4 -0.00028 0.00045 -0.00065
Ti5 -0.00209 -0.00344 -0.00189
Ti6 -0.00115 0.00002 -0.00062
Ti7 0.00158 0.00107 -0.00183
Ti8 -0.00089 -0.00024 -0.00060
Ti9 0.00207 -0.00278 -0.00047
Ti10 0.00042 -0.00006 -0.00099
Ti11 -0.00135 0.00060 -0.00045
Ti12 0.00037 -0.00009 -0.00077

H2 moved by -0.01299 0.00750 0.00000
H1 -0.00020 0.00019 0.00065
H2 0.04761 -0.02739 0.00328
H3 0.00040 0.00387 -0.00368
H4 -0.00192 0.00572 -0.00586
H5 -0.00023 -0.00021 0.00055
H6 -0.00014 -0.00012 0.00410
H7 0.00045 -0.00422 -0.00378
H8 0.00025 -0.00474 -0.00297
H9 -0.00019 0.00002 0.00092
H10 -0.00520 0.00283 0.00411
H11 0.00434 -0.00195 -0.00372
H12 -0.00340 -0.00112 -0.00142
H13 -0.00012 0.00005 0.00097
H14 -0.00008 0.00006 0.00202
H15 0.00410 0.00220 -0.00388
H16 -0.00379 0.00237 -0.00295
H17 -0.00023 0.00014 0.00051
H18 -0.00470 0.00262 0.00202
H19 -0.00367 -0.00200 -0.00399
H20 0.00362 -0.00349 -0.00201
H21 -0.00012 -0.00015 0.00055
H22 -0.00014 -0.00004 0.00393
H23 -0.00333 0.00216 -0.00370
H24 0.00431 0.00236 -0.00336
N1 0.00242 0.00391 0.00887
N2 -0.00006 0.00036 -0.00002
N3 -0.00104 0.00049 0.00144
N4 0.00032 -0.00017 0.00007
N5 -0.00711 0.00303 -0.01177
N6 0.00017 0.00028 -0.00008
N7 0.00032 -0.00124 0.00181
N8 0.00042 0.00029 -0.00058
N9 -0.00179 -0.00215 0.00810
N10 0.00043 -0.00046 -0.00070
N11 0.00050 -0.00040 0.00190
N12 -0.00020 -0.00027 -0.00040
Mg1 -0.00192 0.00086 0.00594
Mg2 -0.01229 0.00738 0.00431
Mg3 -0.00023 0.00007 0.00592
Mg4 0.00010 -0.00030 -0.00361
Mg5 0.00112 0.00078 0.00592
Mg6 -0.00702 0.00663 -0.00674
Mg7 0.00010 -0.00004 0.00610
Mg8 -0.00026 -0.00016 -0.00311
Mg9 0.00029 -0.00133 0.00612
Mg10 -0.00875 0.00210 -0.00592
Mg11 -0.00028 0.00008 0.00594
Mg12 0.00041 0.00034 -0.00224
Ti1 -0.00079 -0.00379 -0.00052
Ti2 -0.00042 -0.00066 -0.00062
Ti3 -0.00031 -0.00030 -0.00044
Ti4 -0.00051 0.00059 -0.00041
Ti5 0.00521 0.00129 -0.00175
Ti6 -0.00094 0.00022 -0.00077
Ti7 0.00156 0.00106 -0.00183
Ti8 -0.00119 0.00000 -0.00074
Ti9 -0.00475 0.00156 -0.00042
Ti10 0.00008 0.00013 -0.00070
Ti11 -0.00135 0.00062 -0.00045
Ti12 0.00013 0.00003 -0.00087

H2 moved by 0.01299 0.00750 0.00000
H1 -0.00016 0.00018 0.00052
H2 -0.04796 -0.02762 0.00317
H3 0.00078 0.00444 -0.00412
H4 0.00113 0.00376 -0.00145
H5 -0.00021 -0.00011 0.00057
H6 -0.00014 -0.00012 0.00410
H7 0.00045 -0.00415 -0.00382
H8 0.00025 -0.00473 -0.00297
H9 -0.00011 0.00002 0.00093
H10 0.00474 0.00316 0.00411
H11 0.00385 -0.00197 -0.00375
H12 -0.00442 -0.00121 -0.00161
H13 -0.00013 -0.00006 0.00098
H14 -0.00009 0.00006 0.00202
H15 0.00410 0.00216 -0.00384
H16 -0.00379 0.00237 -0.00295
H17 -0.00016 0.00010 0.00064
H18 0.00455 0.00259 0.00202
H19 -0.00321 -0.00248 -0.00355
H20 0.00626 -0.00098 -0.00626
H21 -0.00025 -0.00014 0.00055
H22 -0.00014 -0.00004 0.00393
H23 -0.00324 0.00216 -0.00370
H24 0.00430 0.00237 -0.00336
N1 -0.00132 0.00383 0.00817
N2 -0.00002 0.00035 -0.00002
N3 -0.00104 0.00049 0.00144
N4 0.00001 -0.00020 0.00007
N5 0.00101 -0.00384 0.00841
N6 0.00015 0.00024 -0.00008
N7 0.00032 -0.00124 0.00181
N8 0.00063 0.00055 -0.00104
N9 0.00653 0.00474 -0.01146
N10 0.00041 -0.00042 -0.00070
N11 0.00050 -0.00040 0.00190
N12 -0.00002 -0.00052 0.00014
Mg1 0.00134 0.00086 0.00595
Mg2 0.00908 0.00290 -0.00726
Mg3 -0.00021 0.00007 0.00592
Mg4 0.00010 -0.00030 -0.00361
Mg5 -0.00014 -0.00167 0.00593
Mg6 0.00643 0.00675 -0.00676
Mg7 0.00009 -0.00005 0.00608
Mg8 -0.00026 -0.00015 -0.00311
Mg9 -0.00119 0.00058 0.00613
Mg10 0.01294 0.00699 0.00578
Mg11 -0.00029 0.00010 0.00595
Mg12 0.00041 0.00034 -0.00224
Ti1 -0.00366 0.00274 -0.00041
Ti2 -0.00023 -0.00042 -0.00041
Ti3 -0.00031 -0.00028 -0.00043
Ti4 -0.00031 0.00060 -0.00061
Ti5 0.00174 -0.00540 -0.00180
Ti6 -0.00115 0.00021 -0.00076
Ti7 0.00158 0.00106 -0.00183
Ti8 -0.00095 -0.00007 -0.00052
Ti9 0.00214 0.00125 -0.00050
Ti10 0.00029 -0.00011 -0.00092
Ti11 -0.00136 0.00061 -0.00045
Ti12 0.00037 0.00004 -0.00089

H2 moved by -0.01299 -0.00750 0.00000
H1 -0.00021 0.00014 0.00061
H2 0.04644 0.02690 0.00334
H3 0.00010 0.00396 -0.00352
H4 -0.00060 0.00570 -0.00450
H5 -0.00016 -0.00020 0.00056
H6 -0.00014 -0.00012 0.00410
H7 0.00042 -0.00425 -0.00379
H8 0.00025 -0.00474 -0.00297
H9 -0.00021 0.00000 0.00101
H10 -0.00506 -0.00283 0.00411
H11 0.00438 -0.00237 -0.00402
H12 -0.00316 -0.00350 -0.00429
H13 -0.00019 0.00004 0.00096
H14 -0.00008 0.00006 0.00202
H15 0.00412 0.00217 -0.00390
H16 -0.00380 0.00237 -0.00295
H17 -0.00022 0.00010 0.00047
H18 -0.00467 -0.00278 0.00203
H19 -0.00336 -0.00187 -0.00385
H20 0.00236 -0.00375 -0.00050
H21 -0.00013 -0.00006 0.00055
H22 -0.00014 -0.00004 0.00393
H23 -0.00333 0.00219 -0.00368
H24 0.00431 0.00237 -0.00336
N1 0.00228 -0.00311 -0.00441
N2 -0.00006 0.00033 -0.00002
N3 -0.00104 0.00050 0.00144
N4 0.00029 -0.00035 -0.00028
N5 -0.00317 0.00286 -0.00556
N6 0.00015 0.00030 -0.00008
N7 0.00032 -0.00124 0.00180
N8 0.00023 0.00033 -0.00041
N9 -0.00588 -0.00227 0.01521
N10 0.00045 -0.00045 -0.00070
N11 0.00050 -0.00039 0.00190
N12 -0.00007 -0.00016 -0.00024
Mg1 -0.00192 -0.00102 0.00594
Mg2 -0.00915 -0.00202 0.00019
Mg3 -0.00023 0.00009 0.00591
Mg4 0.00010 -0.00030 -0.00361
Mg5 -0.00029 0.00151 0.00592
Mg6 -0.00683 -0.00677 0.00066
Mg7 0.00011 -0.00004 0.00611
Mg8 -0.00026 -0.00016 -0.00311
Mg9 0.00138 -0.00047 0.00611
Mg10 -0.01068 -0.00682 -0.00926
Mg11 -0.00029 0.00007 0.00594
Mg12 0.00041 0.00034 -0.00224
Ti1 0.00305 -0.00217 -0.00045
Ti2 -0.00056 -0.00062 -0.00070
Ti3 -0.00032 -0.00030 -0.00044
Ti4 -0.00049 0.00044 -0.00046
Ti5 0.00140 0.00330 -0.00185
Ti6 -0.00093 0.00003 -0.00063
Ti7 0.00156 0.00107 -0.00183
Ti8 -0.00114 -0.00017 -0.00082
Ti9 -0.00485 -0.00248 -0.00039
Ti10 0.00022 0.00017 -0.00077
Ti11 -0.00134 0.00061 -0.00045
Ti12 0.00013 -0.00011 -0.00076

H2 moved by -0.00198 0.00000 0.01487
H1 -0.00018 0.00016 0.00061
H2 0.00716 -0.00001 -0.05300
H3 0.00028 0.00389 -0.00120
H4 0.00290 0.00323 0.00032
H5 -0.00019 -0.00018 0.00056
H6 -0.00014 -0.00012 0.00421
H7 0.00043 -0.00419 -0.00374
H8 0.00025 -0.00474 -0.00286
H9 -0.00017 0.00001 0.00100
H10 -0.00090 0.00010 0.00278
H11 0.00398 -0.00193 -0.00129
H12 -0.00373 0.00096 0.00068
H13 -0.00017 0.00000 0.00097
H14 -0.00008 0.00006 0.00217
H15 0.00411 0.00217 -0.00382
H16 -0.00381 0.00237 -0.00284
H17 -0.00020 0.00010 0.00058
H18 -0.00079 -0.00006 0.00041
H19 -0.00303 -0.00211 -0.00115
H20 0.00124 -0.00423 0.00058
H21 -0.00017 -0.00009 0.00055
H22 -0.00014 -0.00004 0.00404
H23 -0.00328 0.00216 -0.00362
H24 0.00432 0.00237 -0.00325
N1 0.00084 0.00603 0.00895
N2 -0.00004 0.00033 0.00008
N3 -0.00103 0.00049 0.00184
N4 0.00019 0.00009 0.00057
N5 0.00319 -0.00279 0.00687
N6 0.00014 0.00028 0.00000
N7 0.00032 -0.00123 0.00221
N8 0.00010 0.00026 -0.00015
N9 -0.00520 -0.00207 0.01037
N10 0.00045 -0.00043 -0.00083
N11 0.00049 -0.00039 0.00231
N12 0.00025 -0.00052 0.00059
Mg1 -0.00054 -0.00009 -0.00138
Mg2 -0.00641 0.00329 0.00968
Mg3 -0.00022 0.00007 0.00568
Mg4 0.00010 -0.00031 -0.00381
Mg5 -0.00012 0.00011 0.00246
Mg6 -0.00110 -0.00534 0.00927
Mg7 0.00010 -0.00005 0.00578
Mg8 -0.00027 -0.00015 -0.00331
Mg9 0.00021 -0.00010 0.00406
Mg10 0.00347 0.00218 0.00927
Mg11 -0.00029 0.00009 0.00571
Mg12 0.00042 0.00035 -0.00244
Ti1 -0.00012 -0.00015 -0.00338
Ti2 -0.00039 -0.00042 -0.00103
Ti3 -0.00031 -0.00030 -0.00045
Ti4 -0.00036 0.00042 0.00029
Ti5 0.00188 -0.00061 -0.00499
Ti6 -0.00093 0.00005 -0.00115
Ti7 0.00156 0.00107 -0.00189
Ti8 -0.00105 -0.00011 0.00011
Ti9 -0.00195 -0.00063 -0.00216
Ti10 0.00012 0.00000 -0.00129
Ti11 -0.00136 0.00060 -0.00046
Ti12 0.00016 0.00006 -0.00001

H2 moved by 0.00198 0.00000 -0.01487
H1 -0.00019 0.00015 0.00052
H2 -0.00708 0.00005 0.06059
H3 0.00060 0.00451 -0.00644
H4 -0.00245 0.00626 -0.00629
H5 -0.00018 -0.00014 0.00056
H6 -0.00014 -0.00012 0.00399
H7 0.00044 -0.00421 -0.00389
H8 0.00025 -0.00472 -0.00307
H9 -0.00015 0.00001 0.00094
H10 0.00062 0.00014 0.00541
H11 0.00424 -0.00241 -0.00647
H12 -0.00386 -0.00577 -0.00662
H13 -0.00015 -0.00002 0.00097
H14 -0.00008 0.00006 0.00187
H15 0.00411 0.00216 -0.00394
H16 -0.00378 0.00236 -0.00305
H17 -0.00019 0.00010 0.00053
H18 0.00062 -0.00005 0.00364
H19 -0.00355 -0.00224 -0.00625
H20 0.00745 -0.00046 -0.00735
H21 -0.00022 -0.00011 0.00056
H22 -0.00014 -0.00004 0.00383
H23 -0.00329 0.00219 -0.00376
H24 0.00430 0.00236 -0.00347
N1 0.00017 -0.00516 -0.00511
N2 -0.00004 0.00036 -0.00014
N3 -0.00105 0.00050 0.00103
N4 0.00011 -0.00063 -0.00075
N5 -0.00523 0.00178 -0.00400
N6 0.00016 0.00026 -0.00018
N7 0.00033 -0.00125 0.00140
N8 0.00076 0.00061 -0.00126
N9 0.00575 0.00448 -0.00667
N10 0.00042 -0.00044 -0.00059
N11 0.00050 -0.00040 0.00149
N12 -0.00032 -0.00017 -0.00065
Mg1 -0.00004 -0.00008 0.01334
Mg2 0.00606 -0.00237 -0.01672
Mg3 -0.00022 0.00008 0.00616
Mg4 0.00010 -0.00029 -0.00341
Mg5 -0.00032 -0.00027 0.00938
Mg6 0.00060 0.00525 -0.01543
Mg7 0.00010 -0.00005 0.00642
Mg8 -0.00025 -0.00016 -0.00291
Mg9 -0.00001 0.00020 0.00811
Mg10 -0.00247 -0.00276 -0.01377
Mg11 -0.00029 0.00008 0.00619
Mg12 0.00040 0.00034 -0.00204
Ti1 -0.00050 0.00072 0.00251
Ti2 -0.00041 -0.00062 -0.00006
Ti3 -0.00033 -0.00028 -0.00043
Ti4 -0.00044 0.00062 -0.00138
Ti5 0.00127 -0.00151 0.00133
Ti6 -0.00116 0.00019 -0.00021
Ti7 0.00158 0.00105 -0.00178
Ti8 -0.00104 -0.00012 -0.00147
Ti9 -0.00076 -0.00059 0.00132
Ti10 0.00039 0.00007 -0.00038
Ti11 -0.00134 0.00062 -0.00044
Ti12 0.00034 -0.00013 -0.00166

H3 moved by 0.01299 -0.00750 0.00000
H1 -0.00157 -0.00313 0.00486
H2 -0.00011 0.00034 0.00396
H3 -0.06302 0.03067 -0.00312
H4 -0.00067 0.00135 -0.00553
H5 -0.00019 -0.00016 0.00056
H6 -0.00010 -0.00012 0.00410
H7 0.00044 -0.00420 -0.00381
H8 0.00025 -0.00473 -0.00296
H9 0.00575 -0.00292 -0.00696
H10 0.00022 -0.00010 0.00435
H11 0.00332 -0.00207 -0.00385
H12 0.00271 -0.00545 0.00171
H13 -0.00016 -0.00001 0.00097
H14 -0.00010 0.00007 0.00205
H15 0.00411 0.00217 -0.00387
H16 -0.00380 0.00237 -0.00294
H17 0.00211 0.00343 0.00498
H18 -0.00032 -0.00032 0.00199
H19 -0.00429 -0.00153 -0.00389
H20 0.00689 -0.00011 -0.00574
H21 -0.00019 -0.00010 0.00055
H22 -0.00012 -0.00008 0.00394
H23 -0.00329 0.00217 -0.00369
H24 0.00431 0.00237 -0.00336
N1 0.00047 0.00041 0.00207
N2 -0.00011 0.00091 -0.00022
N3 -0.00093 0.00044 0.00162
N4 0.00015 -0.00027 -0.00007
N5 -0.00106 -0.00048 0.00159
N6 -0.00049 0.00056 0.00080
N7 0.00091 -0.00130 0.00179
N8 0.00043 0.00044 -0.00070
N9 0.00037 0.00120 0.00198
N10 -0.00033 -0.00048 -0.00053
N11 0.00090 -0.00108 0.00189
N12 -0.00004 -0.00034 -0.00001
Mg1 0.00972 0.00461 0.01116
Mg2 0.00000 0.00024 -0.00359
Mg3 -0.00022 0.00008 0.00591
Mg4 0.00011 -0.00032 -0.00363
Mg5 0.01827 -0.01307 -0.00324
Mg6 -0.00013 0.00010 -0.00374
Mg7 0.00010 -0.00005 0.00608
Mg8 -0.00033 -0.00013 -0.00309
Mg9 0.00297 -0.00160 0.00829
Mg10 0.00041 -0.00023 -0.00224
Mg11 -0.00029 0.00008 0.00594
Mg12 0.00042 0.00037 -0.00225
Ti1 -0.00032 0.00029 -0.00051
Ti2 0.01591 -0.00922 0.00011
Ti3 0.00119 0.00109 -0.00072
Ti4 -0.00040 0.00052 -0.00052
Ti5 0.00159 -0.00106 -0.00193
Ti6 0.00331 0.00199 -0.00071
Ti7 -0.00074 0.00262 -0.00237
Ti8 -0.00104 -0.00012 -0.00065
Ti9 -0.00135 -0.00062 -0.00054
Ti10 0.00008 -0.00439 -0.00114
Ti11 -0.00197 -0.00109 -0.00030
Ti12 0.00025 -0.00003 -0.00081

H3 moved by -0.01299 0.00750 0.00000
H1 0.00127 0.00347 -0.00375
H2 -0.00017 -0.00027 0.00391
H3 0.06527 -0.02342 -0.00614
H4 0.00120 0.00809 -0.00041
H5 -0.00019 -0.00016 0.00056
H6 -0.00018 -0.00013 0.00410
H7 0.00044 -0.00420 -0.00381
H8 0.00025 -0.00473 -0.00297
H9 -0.00598 0.00289 0.00880
H10 -0.00050 0.00034 0.00386
H11 0.00494 -0.00227 -0.00390
H12 -0.01023 0.00069 -0.00753
H13 -0.00016 -0.00001 0.00097
H14 -0.00007 0.00005 0.00199
H15 0.00411 0.00217 -0.00388
H16 -0.00379 0.00237 -0.00296
H17 -0.00249 -0.00333 -0.00391
H18 0.00015 0.00020 0.00206
H19 -0.00229 -0.00283 -0.00350
H20 0.00173 -0.00466 -0.00097
H21 -0.00019 -0.00010 0.00055
H22 -0.00016 0.00001 0.00393
H23 -0.00329 0.00218 -0.00370
H24 0.00431 0.00237 -0.00336
N1 0.00052 0.00038 0.00175
N2 0.00004 -0.00022 0.00016
N3 -0.00116 0.00055 0.00127
N4 0.00015 -0.00027 -0.00011
N5 -0.00102 -0.00051 0.00130
N6 0.00079 -0.00002 -0.00094
N7 -0.00028 -0.00117 0.00182
N8 0.00043 0.00043 -0.00073
N9 0.00027 0.00127 0.00165
N10 0.00120 -0.00043 -0.00089
N11 0.00009 0.00030 0.00192
N12 -0.00004 -0.00034 -0.00005
Mg1 -0.01020 -0.00446 0.00092
Mg2 0.00020 0.00036 -0.00365
Mg3 -0.00022 0.00008 0.00593
Mg4 0.00009 -0.00027 -0.00360
Mg5 -0.02037 0.01404 0.01609
Mg6 -0.00039 0.00021 -0.00251
Mg7 0.00010 -0.00005 0.00612
Mg8 -0.00019 -0.00018 -0.00314
Mg9 -0.00285 0.00163 0.00402
Mg10 0.00040 -0.00046 -0.00226
Mg11 -0.00029 0.00009 0.00596
Mg12 0.00039 0.00031 -0.00223
Ti1 -0.00031 0.00029 -0.00036
Ti2 -0.01671 0.00814 -0.00071
Ti3 -0.00181 -0.00169 -0.00017
Ti4 -0.00040 0.00052 -0.00057
Ti5 0.00156 -0.00107 -0.00174
Ti6 -0.00547 -0.00179 -0.00072
Ti7 0.00390 -0.00050 -0.00133
Ti8 -0.00104 -0.00012 -0.00071
Ti9 -0.00135 -0.00060 -0.00037
Ti10 0.00042 0.00454 -0.00060
Ti11 -0.00071 0.00232 -0.00060
Ti12 0.00025 -0.00004 -0.00086

H3 moved by 0.01299 0.00750 0.00000
H1 -0.00161 0.00347 -0.00373
H2 0.00022 0.00025 0.00369
H3 -0.06445 -0.02351 -0.00622
H4 -0.00070 0.00808 -0.00042
H5 -0.00019 -0.00016 0.00056
H6 -0.00010 -0.00013 0.00410
H7 0.00044 -0.00420 -0.00381
H8 0.00025 -0.00473 -0.00297
H9 0.00214 -0.00341 -0.00348
H10 -0.00011 -0.00018 0.00408
H11 0.00311 -0.00283 -0.00368
H12 -0.00122 -0.00466 -0.00056
H13 -0.00016 -0.00001 0.00097
H14 -0.00007 0.00009 0.00202
H15 0.00411 0.00217 -0.00388
H16 -0.00379 0.00237 -0.00295
H17 0.00563 0.00300 0.00839
H18 -0.00032 0.00020 0.00206
H19 -0.00412 -0.00229 -0.00371
H20 0.01074 0.00069 -0.00794
H21 -0.00020 -0.00010 0.00055
H22 -0.00016 -0.00005 0.00392
H23 -0.00329 0.00217 -0.00369
H24 0.00431 0.00237 -0.00336
N1 0.00048 0.00038 0.00176
N2 -0.00067 0.00006 -0.00086
N3 -0.00094 0.00054 0.00133
N4 0.00015 -0.00027 -0.00011
N5 -0.00107 -0.00051 0.00128
N6 0.00005 -0.00032 0.00010
N7 0.00070 -0.00058 0.00179
N8 0.00043 0.00044 -0.00072
N9 0.00037 0.00127 0.00165
N10 -0.00033 -0.00044 -0.00092
N11 0.00109 -0.00037 0.00191
N12 -0.00004 -0.00034 -0.00005
Mg1 0.01990 0.01407 0.01613
Mg2 0.00000 0.00036 -0.00365
Mg3 -0.00022 0.00008 0.00592
Mg4 0.00003 -0.00032 -0.00363
Mg5 0.00968 -0.00443 0.00089
Mg6 -0.00026 0.00004 -0.00313
Mg7 0.00010 -0.00004 0.00610
Mg8 -0.00026 -0.00013 -0.00309
Mg9 0.00305 0.00162 0.00402
Mg10 0.00054 -0.00029 -0.00163
Mg11 -0.00029 0.00008 0.00596
Mg12 0.00043 0.00030 -0.00222
Ti1 -0.00031 0.00030 -0.00035
Ti2 0.01595 0.00822 -0.00070
Ti3 0.00125 -0.00164 -0.00021
Ti4 -0.00040 0.00052 -0.00057
Ti5 0.00159 -0.00107 -0.00174
Ti6 -0.00121 0.00462 -0.00043
Ti7 0.00097 0.00277 -0.00200
Ti8 -0.00104 -0.00012 -0.00071
Ti9 -0.00135 -0.00061 -0.00037
Ti10 0.00468 -0.00184 -0.00090
Ti11 -0.00374 -0.00093 0.00010
Ti12 0.00025 -0.00003 -0.00086

H3 moved by -0.01299 -0.00750 0.00000
H1 0.00118 -0.00313 0.00484
H2 -0.00050 -0.00018 0.00418
H3 0.06395 0.03075 -0.00304
H4 0.00118 0.00136 -0.00553
H5 -0.00019 -0.00016 0.00056
H6 -0.00018 -0.00011 0.00410
H7 0.00044 -0.00420 -0.00381
H8 0.00025 -0.00473 -0.00296
H9 -0.00246 0.00334 0.00538
H10 -0.00017 0.00043 0.00413
H11 0.00512 -0.00152 -0.00407
H12 -0.00638 -0.00011 -0.00533
H13 -0.00016 -0.00001 0.00097
H14 -0.00009 0.00003 0.00202
H15 0.00411 0.00217 -0.00388
H16 -0.00380 0.00237 -0.00295
H17 -0.00611 -0.00285 -0.00738
H18 0.00015 -0.00032 0.00199
H19 -0.00250 -0.00207 -0.00367
H20 -0.00219 -0.00545 0.00130
H21 -0.00019 -0.00010 0.00055
H22 -0.00012 -0.00002 0.00395
H23 -0.00329 0.00218 -0.00369
H24 0.00431 0.00237 -0.00336
N1 0.00052 0.00041 0.00206
N2 0.00059 0.00062 0.00083
N3 -0.00115 0.00045 0.00156
N4 0.00015 -0.00026 -0.00007
N5 -0.00102 -0.00048 0.00161
N6 0.00024 0.00086 -0.00027
N7 -0.00004 -0.00189 0.00183
N8 0.00043 0.00044 -0.00070
N9 0.00027 0.00120 0.00198
N10 0.00119 -0.00046 -0.00050
N11 -0.00009 -0.00041 0.00190
N12 -0.00004 -0.00034 -0.00001
Mg1 -0.01882 -0.01310 -0.00321
Mg2 0.00020 0.00024 -0.00359
Mg3 -0.00022 0.00008 0.00591
Mg4 0.00017 -0.00028 -0.00359
Mg5 -0.01021 0.00460 0.01113
Mg6 -0.00026 0.00027 -0.00311
Mg7 0.00010 -0.00005 0.00609
Mg8 -0.00026 -0.00018 -0.00314
Mg9 -0.00277 -0.00159 0.00829
Mg10 0.00028 -0.00039 -0.00287
Mg11 -0.00029 0.00008 0.00594
Mg12 0.00039 0.00038 -0.00226
Ti1 -0.00032 0.00028 -0.00053
Ti2 -0.01674 -0.00929 0.00010
Ti3 -0.00188 0.00105 -0.00067
Ti4 -0.00040 0.00052 -0.00052
Ti5 0.00156 -0.00106 -0.00193
Ti6 -0.00088 -0.00431 -0.00100
Ti7 0.00216 -0.00064 -0.00167
Ti8 -0.00104 -0.00012 -0.00066
Ti9 -0.00135 -0.00061 -0.00053
Ti10 -0.00410 0.00188 -0.00082
Ti11 0.00103 0.00214 -0.00104
Ti12 0.00025 -0.00003 -0.00081

H3 moved by -0.00198 0.00000 0.01487
H1 0.00004 -0.00194 0.00196
H2 -0.00042 -0.00016 0.00653
H3 0.01038 0.00110 -0.09966
H4 0.00040 0.01548 0.00091
H5 -0.00019 -0.00017 0.00055
H6 -0.00015 -0.00009 0.00417
H7 0.00044 -0.00420 -0.00381
H8 0.00025 -0.00474 -0.00291
H9 -0.00257 0.00145 0.00319
H10 0.00008 0.00001 0.00666
H11 0.00446 -0.00210 -0.00823
H12 0.00483 -0.00682 0.00012
H13 -0.00017 0.00000 0.00095
H14 -0.00007 0.00005 0.00212
H15 0.00411 0.00216 -0.00387
H16 -0.00380 0.00237 -0.00289
H17 0.00101 0.00060 0.00091
H18 -0.00005 0.00034 0.00539
H19 -0.00336 -0.00219 -0.00801
H20 -0.00573 -0.00766 0.00081
H21 -0.00018 -0.00009 0.00054
H22 -0.00016 -0.00004 0.00401
H23 -0.00329 0.00217 -0.00369
H24 0.00431 0.00237 -0.00330
N1 0.00051 0.00039 0.00633
N2 -0.00289 -0.00115 0.00169
N3 -0.00104 0.00059 0.00135
N4 0.00016 -0.00026 0.00035
N5 -0.00104 -0.00047 0.00587
N6 0.00308 -0.00110 0.00148
N7 0.00025 -0.00128 0.00228
N8 0.00042 0.00045 -0.00043
N9 0.00030 0.00122 0.00638
N10 0.00061 0.00179 0.00098
N11 0.00043 -0.00032 0.00237
N12 -0.00004 -0.00037 0.00040
Mg1 0.00166 0.00124 0.01890
Mg2 0.00011 0.00039 -0.00889
Mg3 -0.00022 0.00008 0.00578
Mg4 0.00007 -0.00034 -0.00374
Mg5 -0.00678 0.00410 0.02116
Mg6 -0.00042 0.00012 -0.00838
Mg7 0.00010 -0.00005 0.00591
Mg8 -0.00022 -0.00019 -0.00324
Mg9 -0.00034 0.00140 0.01376
Mg10 0.00055 -0.00040 -0.00761
Mg11 -0.00029 0.00008 0.00581
Mg12 0.00041 0.00040 -0.00237
Ti1 -0.00027 0.00031 -0.00282
Ti2 -0.00290 -0.00499 0.04072
Ti3 -0.00054 -0.00112 -0.00075
Ti4 -0.00040 0.00047 0.00038
Ti5 0.00161 -0.00104 -0.00444
Ti6 -0.00137 -0.00025 0.00161
Ti7 0.00083 0.00124 -0.00176
Ti8 -0.00100 -0.00009 0.00024
Ti9 -0.00142 -0.00065 -0.00283
Ti10 -0.00016 0.00061 0.00150
Ti11 -0.00014 0.00130 -0.00045
Ti12 0.00022 -0.00002 0.00009

H3 moved by 0.00198 0.00000 -0.01487
H1 -0.00042 0.00212 -0.00071
H2 0.00014 0.00023 0.00133
H3 -0.00906 0.00715 0.09619
H4 0.00011 -0.00594 -0.00686
H5 -0.00019 -0.00014 0.00057
H6 -0.00013 -0.00015 0.00404
H7 0.00044 -0.00420 -0.00381
H8 0.00025 -0.00472 -0.00303
H9 0.00213 -0.00138 -0.00117
H10 -0.00036 0.00023 0.00153
H11 0.00375 -0.00223 0.00050
H12 -0.01236 0.00207 -0.00605
H13 -0.00014 -0.00002 0.00098
H14 -0.00010 0.00007 0.00192
H15 0.00411 0.00217 -0.00387
H16 -0.00379 0.00236 -0.00300
H17 -0.00125 -0.00031 0.00031
H18 -0.00012 -0.00045 -0.00136
H19 -0.00320 -0.00215 0.00065
H20 0.01420 0.00286 -0.00750
H21 -0.00021 -0.00011 0.00056
H22 -0.00011 -0.00003 0.00386
H23 -0.00329 0.00218 -0.00369
H24 0.00430 0.00236 -0.00341
N1 0.00048 0.00040 -0.00254
N2 0.00287 0.00186 -0.00175
N3 -0.00104 0.00040 0.00153
N4 0.00013 -0.00028 -0.00053
N5 -0.00104 -0.00052 -0.00300
N6 -0.00286 0.00168 -0.00165
N7 0.00040 -0.00119 0.00135
N8 0.00045 0.00042 -0.00100
N9 0.00035 0.00126 -0.00278
N10 0.00025 -0.00271 -0.00241
N11 0.00056 -0.00047 0.00145
N12 -0.00004 -0.00032 -0.00047
Mg1 -0.00219 -0.00139 -0.00707
Mg2 0.00009 0.00021 0.00167
Mg3 -0.00022 0.00008 0.00606
Mg4 0.00013 -0.00026 -0.00349
Mg5 0.00594 -0.00400 -0.00930
Mg6 -0.00010 0.00019 0.00216
Mg7 0.00010 -0.00005 0.00628
Mg8 -0.00030 -0.00012 -0.00298
Mg9 0.00054 -0.00175 -0.00127
Mg10 0.00027 -0.00028 0.00313
Mg11 -0.00029 0.00008 0.00609
Mg12 0.00040 0.00028 -0.00211
Ti1 -0.00036 0.00028 0.00193
Ti2 0.00208 0.00424 -0.04666
Ti3 -0.00009 0.00054 -0.00012
Ti4 -0.00039 0.00057 -0.00144
Ti5 0.00154 -0.00109 0.00077
Ti6 -0.00069 0.00049 -0.00288
Ti7 0.00231 0.00089 -0.00191
Ti8 -0.00108 -0.00015 -0.00158
Ti9 -0.00128 -0.00057 0.00192
Ti10 0.00066 -0.00055 -0.00309
Ti11 -0.00257 -0.00008 -0.00045
Ti12 0.00029 -0.00005 -0.00174

H4 moved by 0.01299 -0.00750 0.00000
H1 0.00061 -0.00025 0.00045
H2 0.00195 -0.00110 0.00733
H3 -0.00051 0.00086 -0.00920
H4 -0.05867 0.04550 0.00103
H5 -0.00019 -0.00016 0.00056
H6 -0.00015 -0.00012 0.00410
H7 0.00044 -0.00420 -0.00382
H8 0.00025 -0.00473 -0.00298
H9 0.00048 0.00038 0.00104
H10 0.00082 0.00124 0.00240
H11 0.00630 0.00010 -0.00873
H12 0.00030 -0.00529 -0.00281
H13 -0.00016 -0.00001 0.00097
H14 -0.00008 0.00006 0.00201
H15 0.00411 0.00217 -0.00388
H16 -0.00379 0.00237 -0.00296
H17 -0.00016 -0.00065 0.00065
H18 -0.00084 -0.00205 -0.00078
H19 0.00301 -0.00553 0.00680
H20 0.00789 -0.00273 -0.00343
H21 -0.00019 -0.00010 0.00055
H22 -0.00014 -0.00004 0.00393
H23 -0.00329 0.00217 -0.00370
H24 0.00431 0.00237 -0.00337
N1 0.00050 0.00091 0.00154
N2 0.00005 0.00033 0.00017
N3 -0.00104 0.00051 0.00142
N4 0.00015 -0.00022 -0.00010
N5 -0.00056 -0.00073 0.00159
N6 0.00017 0.00026 -0.00013
N7 0.00031 -0.00125 0.00177
N8 0.00039 0.00041 -0.00072
N9 -0.00008 0.00092 0.00140
N10 0.00049 -0.00044 -0.00067
N11 0.00046 -0.00038 0.00193
N12 -0.00001 -0.00036 -0.00004
Mg1 0.01877 -0.00882 -0.00635
Mg2 0.00166 -0.00079 -0.00329
Mg3 -0.00022 0.00008 0.00593
Mg4 0.00010 -0.00029 -0.00360
Mg5 0.01267 -0.00154 0.01216
Mg6 0.00021 0.00197 -0.00283
Mg7 0.00010 -0.00005 0.00612
Mg8 -0.00026 -0.00016 -0.00311
Mg9 0.00559 -0.01813 0.00918
Mg10 -0.00117 -0.00127 -0.00213
Mg11 -0.00029 0.00008 0.00596
Mg12 0.00041 0.00034 -0.00223
Ti1 -0.00031 0.00044 -0.00035
Ti2 -0.00009 -0.00124 0.00077
Ti3 -0.00057 -0.00016 -0.00044
Ti4 -0.00039 0.00052 -0.00060
Ti5 0.00145 -0.00117 -0.00172
Ti6 -0.00036 0.00025 0.00054
Ti7 0.00173 0.00103 -0.00185
Ti8 -0.00104 -0.00013 -0.00073
Ti9 -0.00118 -0.00070 -0.00030
Ti10 0.00111 -0.00095 -0.00403
Ti11 -0.00128 0.00053 -0.00048
Ti12 0.00025 -0.00003 -0.00089

H4 moved by -0.01299 0.00750 0.00000
H1 -0.00098 0.00056 0.00067
H2 -0.00222 0.00118 0.00056
H3 0.00136 0.00759 0.00159
H4 0.05751 -0.03546 -0.00531
H5 -0.00018 -0.00016 0.00056
H6 -0.00013 -0.00013 0.00411
H7 0.00044 -0.00420 -0.00381
H8 0.00025 -0.00473 -0.00296
H9 -0.00080 -0.00036 0.00091
H10 -0.00108 -0.00100 0.00581
H11 0.00184 -0.00446 0.00105
H12 -0.00792 0.00048 -0.00310
H13 -0.00016 -0.00001 0.00097
H14 -0.00009 0.00006 0.00203
H15 0.00411 0.00217 -0.00387
H16 -0.00380 0.00237 -0.00294
H17 -0.00023 0.00085 0.00046
H18 0.00069 0.00191 0.00481
H19 -0.00959 0.00120 -0.01431
H20 0.00078 -0.00197 -0.00330
H21 -0.00019 -0.00010 0.00055
H22 -0.00014 -0.00004 0.00394
H23 -0.00329 0.00218 -0.00369
H24 0.00431 0.00237 -0.00335
N1 0.00050 -0.00012 0.00228
N2 -0.00013 0.00035 -0.00024
N3 -0.00105 0.00048 0.00146
N4 0.00015 -0.00032 -0.00007
N5 -0.00152 -0.00026 0.00130
N6 0.00013 0.00027 -0.00006
N7 0.00033 -0.00122 0.00185
N8 0.00047 0.00046 -0.00071
N9 0.00072 0.00155 0.00222
N10 0.00037 -0.00043 -0.00076
N11 0.00054 -0.00041 0.00188
N12 -0.00007 -0.00033 -0.00002
Mg1 -0.01758 0.00778 0.01697
Mg2 -0.00146 0.00138 -0.00393
Mg3 -0.00022 0.00008 0.00590
Mg4 0.00010 -0.00030 -0.00362
Mg5 -0.01342 0.00103 -0.00056
Mg6 -0.00073 -0.00165 -0.00341
Mg7 0.00010 -0.00005 0.00608
Mg8 -0.00026 -0.00015 -0.00312
Mg9 -0.00510 0.01888 0.00293
Mg10 0.00198 0.00059 -0.00236
Mg11 -0.00029 0.00008 0.00593
Mg12 0.00040 0.00034 -0.00225
Ti1 -0.00032 0.00014 -0.00052
Ti2 -0.00072 0.00022 -0.00186
Ti3 -0.00006 -0.00042 -0.00042
Ti4 -0.00041 0.00052 -0.00049
Ti5 0.00170 -0.00095 -0.00194
Ti6 -0.00174 -0.00001 -0.00193
Ti7 0.00142 0.00110 -0.00181
Ti8 -0.00104 -0.00011 -0.00064
Ti9 -0.00152 -0.00052 -0.00061
Ti10 -0.00061 0.00102 0.00238
Ti11 -0.00141 0.00070 -0.00042
Ti12 0.00025 -0.00003 -0.00079

H4 moved by 0.01299 0.00750 0.00000
H1 0.00062 0.00055 0.00067
H2 0.00080 -0.00108 0.00564
H3 -0.00049 0.00759 0.00160
H4 -0.05701 -0.03548 -0.00532
H5 -0.00019 -0.00016 0.00056
H6 -0.00015 -0.00013 0.00411
H7 0.00044 -0.00420 -0.00381
H8 0.00025 -0.00473 -0.00296
H9 -0.00012 0.00076 0.00088
H10 0.00194 0.00127 0.00073
H11 0.01041 0.00122 -0.01449
H12 -0.00027 -0.00196 -0.00289
H13 -0.00016 -0.00001 0.00097
H14 -0.00008 0.00006 0.00203
H15 0.00411 0.00217 -0.00387
H16 -0.00380 0.00237 -0.00294
H17 0.00045 -0.00027 0.00049
H18 -0.00087 0.00191 0.00481
H19 -0.00102 -0.00446 0.00123
H20 0.00843 0.00048 -0.00351
H21 -0.00020 -0.00010 0.00055
H22 -0.00014 -0.00003 0.00394
H23 -0.00329 0.00218 -0.00369
H24 0.00431 0.00237 -0.00335
N1 0.00097 0.00064 0.00176
N2 -0.00001 0.00034 0.00000
N3 -0.00103 0.00048 0.00146
N4 0.00010 -0.00025 -0.00007
N5 -0.00105 -0.00100 0.00181
N6 0.00025 0.00026 -0.00029
N7 0.00028 -0.00125 0.00179
N8 0.00043 0.00039 -0.00071
N9 -0.00008 0.00155 0.00223
N10 0.00050 -0.00043 -0.00076
N11 0.00049 -0.00038 0.00195
N12 -0.00001 -0.00032 -0.00002
Mg1 0.01291 0.00103 -0.00052
Mg2 0.00166 0.00138 -0.00393
Mg3 -0.00022 0.00008 0.00590
Mg4 0.00010 -0.00029 -0.00362
Mg5 0.01709 0.00778 0.01695
Mg6 -0.00183 0.00108 -0.00324
Mg7 0.00010 -0.00005 0.00608
Mg8 -0.00026 -0.00016 -0.00313
Mg9 0.00530 0.01888 0.00293
Mg10 0.00088 -0.00215 -0.00254
Mg11 -0.00029 0.00008 0.00593
Mg12 0.00041 0.00034 -0.00225
Ti1 -0.00014 0.00038 -0.00059
Ti2 -0.00009 0.00023 -0.00186
Ti3 -0.00057 -0.00041 -0.00042
Ti4 -0.00039 0.00051 -0.00050
Ti5 0.00146 -0.00096 -0.00194
Ti6 -0.00020 0.00112 0.00253
Ti7 0.00163 0.00114 -0.00180
Ti8 -0.00104 -0.00011 -0.00064
Ti9 -0.00134 -0.00077 -0.00053
Ti10 0.00095 -0.00007 -0.00208
Ti11 -0.00119 0.00064 -0.00043
Ti12 0.00026 -0.00003 -0.00078

H4 moved by -0.01299 -0.00750 0.00000
H1 -0.00099 -0.00024 0.00045
H2 -0.00110 0.00115 0.00223
H3 0.00139 0.00086 -0.00920
H4 0.05918 0.04551 0.00104
H5 -0.00019 -0.00016 0.00056
H6 -0.00013 -0.00012 0.00410
H7 0.00044 -0.00420 -0.00382
H8 0.00025 -0.00473 -0.00298
H9 -0.00019 -0.00074 0.00107
H10 -0.00223 -0.00102 0.00750
H11 -0.00217 -0.00553 0.00662
H12 -0.00737 -0.00272 -0.00302
H13 -0.00016 -0.00001 0.00097
H14 -0.00009 0.00006 0.00201
H15 0.00411 0.00217 -0.00388
H16 -0.00379 0.00237 -0.00295
H17 -0.00083 0.00047 0.00062
H18 0.00067 -0.00205 -0.00078
H19 -0.00548 0.00009 -0.00855
H20 0.00021 -0.00529 -0.00322
H21 -0.00019 -0.00010 0.00055
H22 -0.00014 -0.00004 0.00393
H23 -0.00329 0.00217 -0.00370
H24 0.00431 0.00237 -0.00337
N1 0.00002 0.00015 0.00205
N2 -0.00007 0.00034 -0.00007
N3 -0.00105 0.00051 0.00142
N4 0.00020 -0.00029 -0.00010
N5 -0.00104 0.00001 0.00108
N6 0.00006 0.00028 0.00011
N7 0.00036 -0.00122 0.00183
N8 0.00043 0.00048 -0.00072
N9 0.00073 0.00092 0.00140
N10 0.00036 -0.00044 -0.00067
N11 0.00051 -0.00041 0.00186
N12 -0.00007 -0.00036 -0.00005
Mg1 -0.01318 -0.00155 0.01218
Mg2 -0.00146 -0.00079 -0.00329
Mg3 -0.00022 0.00008 0.00593
Mg4 0.00010 -0.00030 -0.00361
Mg5 -0.01929 -0.00882 -0.00639
Mg6 0.00132 -0.00077 -0.00300
Mg7 0.00010 -0.00005 0.00612
Mg8 -0.00026 -0.00015 -0.00311
Mg9 -0.00539 -0.01813 0.00918
Mg10 -0.00007 0.00147 -0.00196
Mg11 -0.00029 0.00008 0.00596
Mg12 0.00040 0.00034 -0.00223
Ti1 -0.00049 0.00020 -0.00028
Ti2 -0.00069 -0.00125 0.00076
Ti3 -0.00006 -0.00017 -0.00044
Ti4 -0.00040 0.00053 -0.00059
Ti5 0.00169 -0.00117 -0.00172
Ti6 -0.00188 -0.00089 -0.00388
Ti7 0.00151 0.00099 -0.00186
Ti8 -0.00105 -0.00012 -0.00073
Ti9 -0.00136 -0.00045 -0.00037
Ti10 -0.00043 0.00014 0.00039
Ti11 -0.00151 0.00058 -0.00047
Ti12 0.00025 -0.00004 -0.00089

H4 moved by -0.00198 0.00000 0.01487
H1 -0.00031 -0.00003 -0.00007
H2 0.00216 -0.00113 0.00719
H3 0.00058 0.00924 0.00008
H4 0.00885 -0.00120 -0.05374
H5 -0.00018 -0.00017 0.00055
H6 -0.00014 -0.00012 0.00421
H7 0.00044 -0.00419 -0.00375
H8 0.00025 -0.00474 -0.00286
H9 -0.00030 -0.00017 0.00148
H10 -0.00292 -0.00139 0.00815
H11 -0.00044 -0.00494 0.00091
H12 -0.00425 -0.00224 -0.00423
H13 -0.00017 0.00000 0.00096
H14 -0.00008 0.00006 0.00217
H15 0.00410 0.00216 -0.00382
H16 -0.00380 0.00237 -0.00284
H17 -0.00015 0.00009 0.00106
H18 0.00003 0.00426 0.00683
H19 -0.00001 -0.00410 -0.00124
H20 0.00359 -0.00262 -0.00460
H21 -0.00018 -0.00009 0.00054
H22 -0.00014 -0.00004 0.00404
H23 -0.00328 0.00217 -0.00364
H24 0.00432 0.00237 -0.00325
N1 0.00035 0.00022 0.00641
N2 0.00010 0.00024 0.00001
N3 -0.00104 0.00048 0.00183
N4 0.00017 -0.00027 0.00038
N5 -0.00096 -0.00053 0.00586
N6 -0.00001 0.00018 -0.00001
N7 0.00032 -0.00123 0.00221
N8 0.00042 0.00045 -0.00040
N9 0.00037 0.00148 0.00628
N10 0.00043 -0.00029 -0.00084
N11 0.00050 -0.00040 0.00229
N12 -0.00004 -0.00036 0.00039
Mg1 -0.01129 0.00520 0.02070
Mg2 -0.00014 0.00060 -0.01026
Mg3 -0.00022 0.00008 0.00568
Mg4 0.00009 -0.00030 -0.00381
Mg5 0.00627 0.00427 0.01805
Mg6 -0.00055 -0.00024 -0.00718
Mg7 0.00010 -0.00005 0.00578
Mg8 -0.00026 -0.00015 -0.00331
Mg9 -0.00072 -0.00523 0.01425
Mg10 0.00087 -0.00031 -0.00627
Mg11 -0.00029 0.00008 0.00571
Mg12 0.00041 0.00034 -0.00244
Ti1 -0.00025 0.00036 -0.00280
Ti2 -0.00044 0.00091 -0.00084
Ti3 -0.00028 -0.00030 -0.00043
Ti4 -0.00040 0.00046 0.00034
Ti5 0.00164 -0.00116 -0.00443
Ti6 -0.00215 -0.00059 -0.00136
Ti7 0.00155 0.00106 -0.00192
Ti8 -0.00100 -0.00007 0.00020
Ti9 -0.00148 -0.00057 -0.00283
Ti10 0.00112 -0.00052 -0.00084
Ti11 -0.00136 0.00062 -0.00049
Ti12 0.00021 -0.00002 0.00005

H4 moved by 0.00198 0.00000 -0.01487
H1 -0.00006 0.00036 0.00116
H2 -0.00241 0.00119 0.00069
H3 0.00030 -0.00090 -0.00770
H4 -0.00883 0.01134 0.04775
H5 -0.00019 -0.00014 0.00057
H6 -0.00014 -0.00012 0.00399
H7 0.00044 -0.00421 -0.00386
H8 0.00025 -0.00472 -0.00307
H9 -0.00002 0.00019 0.00046
H10 0.00259 0.00161 0.00010
H11 0.00870 0.00064 -0.00868
H12 -0.00334 -0.00249 -0.00166
H13 -0.00015 -0.00002 0.00098
H14 -0.00008 0.00006 0.00187
H15 0.00412 0.00218 -0.00393
H16 -0.00379 0.00236 -0.00305
H17 -0.00024 0.00011 0.00005
H18 -0.00020 -0.00431 -0.00276
H19 -0.00656 -0.00025 -0.00612
H20 0.00502 -0.00211 -0.00210
H21 -0.00021 -0.00011 0.00056
H22 -0.00014 -0.00004 0.00383
H23 -0.00329 0.00218 -0.00375
H24 0.00430 0.00236 -0.00346
N1 0.00064 0.00056 -0.00260
N2 -0.00018 0.00045 -0.00007
N3 -0.00105 0.00050 0.00105
N4 0.00013 -0.00027 -0.00055
N5 -0.00112 -0.00046 -0.00298
N6 0.00032 0.00036 -0.00016
N7 0.00032 -0.00125 0.00141
N8 0.00045 0.00042 -0.00103
N9 0.00027 0.00100 -0.00266
N10 0.00043 -0.00059 -0.00058
N11 0.00049 -0.00039 0.00151
N12 -0.00004 -0.00032 -0.00045
Mg1 0.01140 -0.00575 -0.00897
Mg2 0.00034 0.00000 0.00302
Mg3 -0.00022 0.00008 0.00616
Mg4 0.00011 -0.00029 -0.00341
Mg5 -0.00692 -0.00454 -0.00615
Mg6 0.00003 0.00054 0.00096
Mg7 0.00010 -0.00005 0.00642
Mg8 -0.00026 -0.00016 -0.00292
Mg9 0.00091 0.00511 -0.00188
Mg10 -0.00005 -0.00037 0.00180
Mg11 -0.00029 0.00008 0.00619
Mg12 0.00040 0.00034 -0.00204
Ti1 -0.00038 0.00023 0.00191
Ti2 -0.00035 -0.00197 -0.00027
Ti3 -0.00035 -0.00028 -0.00046
Ti4 -0.00039 0.00058 -0.00140
Ti5 0.00151 -0.00097 0.00076
Ti6 0.00009 0.00084 -0.00002
Ti7 0.00160 0.00107 -0.00176
Ti8 -0.00109 -0.00016 -0.00153
Ti9 -0.00122 -0.00065 0.00191
Ti10 -0.00063 0.00059 -0.00085
Ti11 -0.00134 0.00061 -0.00042
Ti12 0.00030 -0.00005 -0.00169

H6 moved by 0.01299 -0.00750 0.00000
H1 -0.00026 0.00019 0.00056
H2 -0.00014 0.00004 0.00393
H3 0.00048 0.00421 -0.00382
H4 0.00025 0.00473 -0.00297
H5 -0.00017 -0.00019 0.00065
H6 -0.04781 0.02747 0.00345
H7 0.00048 -0.00387 -0.00368
H8 0.00243 -0.00573 -0.00586
H9 -0.00019 -0.00006 0.00096
H10 -0.00014 0.00012 0.00410
H11 0.00412 -0.00221 -0.00388
H12 -0.00380 -0.00237 -0.00295
H13 -0.00012 -0.00005 0.00093
H14 0.00452 -0.00262 0.00203
H15 0.00449 0.00199 -0.00418
H16 -0.00311 0.00348 -0.00160
H17 -0.00017 0.00016 0.00055
H18 -0.00009 -0.00006 0.00201
H19 -0.00331 -0.00217 -0.00366
H20 0.00431 -0.00237 -0.00336
H21 -0.00016 -0.00011 0.00051
H22 0.00493 -0.00275 0.00394
H23 -0.00351 0.00196 -0.00355
H24 0.00391 0.00112 -0.00183
N1 0.00050 0.00040 0.00191
N2 0.00010 0.00023 -0.00041
N3 -0.00299 -0.00304 0.00844
N4 0.00017 -0.00028 -0.00007
N5 -0.00104 -0.00049 0.00144
N6 0.00012 0.00044 0.00004
N7 0.00242 0.00212 0.00807
N8 0.00044 0.00046 -0.00069
N9 0.00032 0.00124 0.00181
N10 0.00030 -0.00057 -0.00058
N11 0.00652 -0.00400 -0.01130
N12 -0.00006 -0.00036 -0.00001
Mg1 -0.00030 -0.00008 0.00594
Mg2 0.00010 0.00030 -0.00361
Mg3 0.00141 -0.00086 0.00591
Mg4 0.01250 -0.00736 0.00430
Mg5 -0.00022 -0.00009 0.00591
Mg6 -0.00026 0.00016 -0.00311
Mg7 -0.00009 0.00133 0.00612
Mg8 0.00880 -0.00266 -0.00674
Mg9 0.00011 0.00005 0.00610
Mg10 0.00041 -0.00034 -0.00223
Mg11 -0.00163 -0.00078 0.00596
Mg12 0.00717 -0.00626 -0.00594
Ti1 -0.00032 0.00030 -0.00044
Ti2 -0.00022 -0.00055 -0.00059
Ti3 0.00313 -0.00238 -0.00040
Ti4 -0.00037 0.00066 -0.00063
Ti5 0.00158 -0.00108 -0.00183
Ti6 -0.00089 0.00006 -0.00069
Ti7 -0.00204 -0.00124 -0.00192
Ti8 -0.00087 -0.00021 -0.00056
Ti9 -0.00134 -0.00061 -0.00045
Ti10 0.00036 -0.00003 -0.00068
Ti11 -0.00086 0.00474 -0.00037
Ti12 0.00014 -0.00013 -0.00093

H6 moved by -0.01299 0.00750 0.00000
H1 -0.00011 0.00012 0.00056
H2 -0.00014 0.00004 0.00393
H3 0.00040 0.00419 -0.00380
H4 0.00026 0.00473 -0.00297
H5 -0.00020 -0.00013 0.00048
H6 0.04623 -0.02704 0.00340
H7 0.00040 -0.00453 -0.00395
H8 -0.00191 -0.00374 -0.00011
H9 -0.00013 0.00007 0.00098
H10 -0.00014 0.00012 0.00410
H11 0.00410 -0.00212 -0.00387
H12 -0.00379 -0.00236 -0.00295
H13 -0.00019 0.00003 0.00101
H14 -0.00473 0.00266 0.00201
H15 0.00373 0.00234 -0.00358
H16 -0.00445 0.00125 -0.00430
H17 -0.00022 0.00004 0.00055
H18 -0.00008 -0.00006 0.00202
H19 -0.00327 -0.00218 -0.00372
H20 0.00431 -0.00237 -0.00336
H21 -0.00023 -0.00009 0.00060
H22 -0.00515 0.00275 0.00394
H23 -0.00306 0.00239 -0.00385
H24 0.00472 0.00360 -0.00489
N1 0.00050 0.00039 0.00190
N2 -0.00018 0.00046 0.00033
N3 0.00087 0.00410 -0.00560
N4 0.00013 -0.00025 -0.00010
N5 -0.00104 -0.00050 0.00144
N6 0.00018 0.00010 -0.00024
N7 -0.00185 -0.00460 -0.00450
N8 0.00043 0.00041 -0.00073
N9 0.00032 0.00124 0.00181
N10 0.00056 -0.00030 -0.00087
N11 -0.00552 0.00321 0.01524
N12 -0.00002 -0.00033 -0.00005
Mg1 -0.00028 -0.00009 0.00595
Mg2 0.00010 0.00030 -0.00362
Mg3 -0.00185 0.00102 0.00591
Mg4 -0.01085 0.00595 -0.01053
Mg5 -0.00022 -0.00007 0.00592
Mg6 -0.00026 0.00016 -0.00312
Mg7 0.00029 -0.00142 0.00612
Mg8 -0.00955 0.00208 0.00064
Mg9 0.00010 0.00004 0.00610
Mg10 0.00041 -0.00034 -0.00225
Mg11 0.00105 0.00094 0.00596
Mg12 -0.00624 0.00731 0.00161
Ti1 -0.00031 0.00029 -0.00043
Ti2 -0.00058 -0.00049 -0.00048
Ti3 -0.00378 0.00180 -0.00046
Ti4 -0.00042 0.00038 -0.00046
Ti5 0.00157 -0.00105 -0.00183
Ti6 -0.00119 0.00017 -0.00065
Ti7 0.00521 0.00339 -0.00173
Ti8 -0.00121 -0.00003 -0.00081
Ti9 -0.00136 -0.00061 -0.00045
Ti10 0.00013 0.00010 -0.00097
Ti11 -0.00185 -0.00354 -0.00051
Ti12 0.00036 0.00006 -0.00074

H6 moved by 0.01299 0.00750 0.00000
H1 -0.00026 0.00012 0.00056
H2 -0.00014 0.00004 0.00393
H3 0.00048 0.00419 -0.00380
H4 0.00025 0.00473 -0.00297
H5 -0.00016 -0.00014 0.00061
H6 -0.04654 -0.02698 0.00340
H7 0.00078 -0.00396 -0.00351
H8 0.00111 -0.00570 -0.00450
H9 -0.00013 -0.00006 0.00097
H10 -0.00014 0.00012 0.00410
H11 0.00409 -0.00217 -0.00391
H12 -0.00379 -0.00237 -0.00295
H13 -0.00013 -0.00001 0.00088
H14 0.00449 0.00279 0.00202
H15 0.00419 0.00186 -0.00403
H16 -0.00185 0.00375 -0.00009
H17 -0.00022 0.00016 0.00056
H18 -0.00009 -0.00006 0.00202
H19 -0.00327 -0.00213 -0.00368
H20 0.00431 -0.00237 -0.00336
H21 -0.00015 -0.00009 0.00059
H22 0.00478 0.00291 0.00393
H23 -0.00355 0.00237 -0.00384
H24 0.00367 0.00350 -0.00471
N1 0.00050 0.00039 0.00190
N2 -0.00003 0.00014 -0.00020
N3 -0.00289 0.00409 -0.00490
N4 0.00017 -0.00026 -0.00010
N5 -0.00104 -0.00050 0.00144
N6 0.00029 0.00037 0.00027
N7 0.00640 0.00226 0.01514
N8 0.00041 0.00045 -0.00073
N9 0.00032 0.00124 0.00181
N10 0.00031 -0.00034 -0.00085
N11 0.00265 -0.00383 -0.00510
N12 -0.00004 -0.00037 -0.00005
Mg1 -0.00029 -0.00007 0.00595
Mg2 0.00010 0.00030 -0.00362
Mg3 0.00141 0.00102 0.00591
Mg4 0.00936 0.00204 0.00017
Mg5 -0.00023 -0.00009 0.00592
Mg6 -0.00026 0.00016 -0.00312
Mg7 -0.00118 0.00047 0.00612
Mg8 0.01063 0.00618 -0.01003
Mg9 0.00011 0.00004 0.00610
Mg10 0.00041 -0.00034 -0.00225
Mg11 -0.00022 -0.00150 0.00596
Mg12 0.00698 0.00739 0.00157
Ti1 -0.00031 0.00030 -0.00044
Ti2 -0.00021 -0.00045 -0.00049
Ti3 0.00327 0.00159 -0.00045
Ti4 -0.00024 0.00062 -0.00068
Ti5 0.00156 -0.00107 -0.00182
Ti6 -0.00092 0.00018 -0.00081
Ti7 0.00180 -0.00329 -0.00189
Ti8 -0.00101 -0.00026 -0.00059
Ti9 -0.00134 -0.00061 -0.00045
Ti10 0.00037 0.00011 -0.00080
Ti11 -0.00467 0.00308 -0.00035
Ti12 0.00014 0.00006 -0.00075

H6 moved by -0.01299 -0.00750 0.00000
H1 -0.00011 0.00019 0.00056
H2 -0.00014 0.00004 0.00393
H3 0.00040 0.00421 -0.00382
H4 0.00026 0.00474 -0.00297
H5 -0.00021 -0.00018 0.00052
H6 0.04749 0.02752 0.00346
H7 0.00009 -0.00444 -0.00412
H8 -0.00063 -0.00376 -0.00144
H9 -0.00019 0.00007 0.00097
H10 -0.00014 0.00012 0.00410
H11 0.00413 -0.00216 -0.00384
H12 -0.00380 -0.00237 -0.00295
H13 -0.00019 -0.00001 0.00105
H14 -0.00471 -0.00260 0.00202
H15 0.00404 0.00247 -0.00373
H16 -0.00574 0.00098 -0.00584
H17 -0.00017 0.00004 0.00054
H18 -0.00008 -0.00006 0.00201
H19 -0.00330 -0.00222 -0.00370
H20 0.00431 -0.00237 -0.00336
H21 -0.00024 -0.00011 0.00051
H22 -0.00502 -0.00307 0.00394
H23 -0.00302 0.00197 -0.00356
H24 0.00493 0.00122 -0.00201
N1 0.00050 0.00040 0.00191
N2 -0.00004 0.00054 0.00011
N3 0.00084 -0.00303 0.00774
N4 0.00013 -0.00028 -0.00007
N5 -0.00104 -0.00049 0.00144
N6 0.00001 0.00017 -0.00047
N7 -0.00577 -0.00473 -0.01140
N8 0.00045 0.00042 -0.00069
N9 0.00032 0.00124 0.00181
N10 0.00056 -0.00052 -0.00059
N11 -0.00158 0.00303 0.00887
N12 -0.00004 -0.00032 -0.00001
Mg1 -0.00029 -0.00010 0.00594
Mg2 0.00010 0.00030 -0.00360
Mg3 -0.00185 -0.00086 0.00591
Mg4 -0.00889 -0.00292 -0.00724
Mg5 -0.00021 -0.00007 0.00591
Mg6 -0.00026 0.00016 -0.00311
Mg7 0.00139 -0.00058 0.00612
Mg8 -0.01259 -0.00734 0.00480
Mg9 0.00010 0.00005 0.00610
Mg10 0.00041 -0.00034 -0.00223
Mg11 -0.00036 0.00168 0.00596
Mg12 -0.00628 -0.00637 -0.00593
Ti1 -0.00032 0.00028 -0.00044
Ti2 -0.00058 -0.00058 -0.00058
Ti3 -0.00389 -0.00216 -0.00041
Ti4 -0.00056 0.00042 -0.00042
Ti5 0.00158 -0.00106 -0.00184
Ti6 -0.00115 0.00005 -0.00053
Ti7 0.00136 0.00540 -0.00175
Ti8 -0.00107 0.00003 -0.00078
Ti9 -0.00137 -0.00061 -0.00046
Ti10 0.00013 -0.00004 -0.00085
Ti11 0.00194 -0.00184 -0.00053
Ti12 0.00036 -0.00012 -0.00093

H6 moved by -0.00198 0.00000 0.01487
H1 -0.00017 0.00017 0.00056
H2 -0.00014 0.00004 0.00404
H3 0.00043 0.00420 -0.00375
H4 0.00025 0.00474 -0.00286
H5 -0.00019 -0.00016 0.00059
H6 0.00719 -0.00018 -0.05284
H7 0.00053 -0.00398 -0.00126
H8 -0.00286 -0.00294 0.00098
H9 -0.00017 0.00001 0.00097
H10 -0.00014 0.00012 0.00421
H11 0.00410 -0.00216 -0.00380
H12 -0.00381 -0.00237 -0.00284
H13 -0.00017 0.00000 0.00101
H14 -0.00078 0.00005 0.00041
H15 0.00379 0.00218 -0.00126
H16 -0.00112 0.00385 0.00035
H17 -0.00018 0.00008 0.00055
H18 -0.00009 -0.00006 0.00217
H19 -0.00327 -0.00218 -0.00362
H20 0.00432 -0.00238 -0.00325
H21 -0.00019 -0.00010 0.00059
H22 -0.00090 -0.00006 0.00261
H23 -0.00308 0.00193 -0.00111
H24 0.00440 -0.00095 0.00025
N1 0.00050 0.00040 0.00231
N2 -0.00036 0.00056 0.00067
N3 -0.00079 -0.00511 0.00843
N4 0.00014 -0.00028 0.00002
N5 -0.00104 -0.00049 0.00184
N6 0.00046 0.00041 0.00053
N7 0.00457 0.00103 0.00729
N8 0.00044 0.00043 -0.00083
N9 0.00032 0.00122 0.00221
N10 0.00043 -0.00078 -0.00019
N11 -0.00499 0.00301 0.01046
N12 -0.00004 -0.00033 0.00006
Mg1 -0.00028 -0.00009 0.00571
Mg2 0.00010 0.00031 -0.00381
Mg3 -0.00046 0.00008 -0.00142
Mg4 0.00327 -0.00253 0.00789
Mg5 -0.00022 -0.00008 0.00568
Mg6 -0.00027 0.00015 -0.00331
Mg7 0.00021 -0.00019 0.00407
Mg8 -0.00661 -0.00343 0.01017
Mg9 0.00010 0.00005 0.00578
Mg10 0.00042 -0.00035 -0.00244
Mg11 -0.00020 0.00027 0.00249
Mg12 -0.00076 0.00591 0.01017
Ti1 -0.00033 0.00029 -0.00045
Ti2 -0.00042 -0.00051 0.00026
Ti3 -0.00085 -0.00036 -0.00215
Ti4 -0.00042 0.00038 -0.00100
Ti5 0.00158 -0.00105 -0.00189
Ti6 -0.00095 0.00012 0.00015
Ti7 0.00191 0.00158 -0.00498
Ti8 -0.00094 -0.00006 -0.00116
Ti9 -0.00135 -0.00062 -0.00046
Ti10 0.00011 0.00002 -0.00003
Ti11 -0.00120 0.00011 -0.00340
Ti12 0.00016 0.00005 -0.00130

H6 moved by 0.00198 0.00000 -0.01487
H1 -0.00020 0.00014 0.00057
H2 -0.00014 0.00004 0.00382
H3 0.00044 0.00420 -0.00387
H4 0.00025 0.00472 -0.00308
H5 -0.00018 -0.00015 0.00054
H6 -0.00712 -0.00003 0.06077
H7 0.00034 -0.00442 -0.00637
H8 0.00343 -0.00657 -0.00697
H9 -0.00015 0.00001 0.00097
H10 -0.00014 0.00012 0.00399
H11 0.00412 -0.00217 -0.00395
H12 -0.00378 -0.00236 -0.00305
H13 -0.00015 -0.00002 0.00093
H14 0.00062 0.00007 0.00364
H15 0.00444 0.00215 -0.00650
H16 -0.00652 0.00085 -0.00628
H17 -0.00020 0.00012 0.00055
H18 -0.00008 -0.00006 0.00187
H19 -0.00330 -0.00217 -0.00376
H20 0.00430 -0.00236 -0.00346
H21 -0.00019 -0.00010 0.00052
H22 0.00062 -0.00002 0.00524
H23 -0.00349 0.00242 -0.00629
H24 0.00421 0.00576 -0.00701
N1 0.00050 0.00039 0.00149
N2 0.00027 0.00013 -0.00073
N3 -0.00129 0.00602 -0.00552
N4 0.00016 -0.00026 -0.00020
N5 -0.00105 -0.00050 0.00103
N6 -0.00016 0.00013 -0.00071
N7 -0.00388 -0.00348 -0.00369
N8 0.00042 0.00045 -0.00059
N9 0.00032 0.00125 0.00140
N10 0.00043 -0.00009 -0.00123
N11 0.00589 -0.00374 -0.00657
N12 -0.00004 -0.00036 -0.00012
Mg1 -0.00030 -0.00008 0.00619
Mg2 0.00010 0.00029 -0.00341
Mg3 0.00003 0.00008 0.01331
Mg4 -0.00288 0.00184 -0.01512
Mg5 -0.00021 -0.00008 0.00616
Mg6 -0.00025 0.00016 -0.00291
Mg7 -0.00001 0.00010 0.00811
Mg8 0.00555 0.00279 -0.01621
Mg9 0.00010 0.00005 0.00642
Mg10 0.00040 -0.00034 -0.00204
Mg11 -0.00038 -0.00011 0.00941
Mg12 0.00159 -0.00483 -0.01458
Ti1 -0.00030 0.00029 -0.00043
Ti2 -0.00038 -0.00053 -0.00135
Ti3 0.00021 -0.00022 0.00134
Ti4 -0.00037 0.00066 -0.00009
Ti5 0.00157 -0.00108 -0.00178
Ti6 -0.00114 0.00012 -0.00152
Ti7 0.00124 0.00055 0.00132
Ti8 -0.00115 -0.00018 -0.00020
Ti9 -0.00135 -0.00060 -0.00044
Ti10 0.00039 0.00005 -0.00165
Ti11 -0.00150 0.00110 0.00250
Ti12 0.00034 -0.00012 -0.00036

H9 moved by 0.01299 -0.00750 0.00000
H1 -0.00071 -0.00140 0.00075
H2 -0.00010 0.00004 0.00392
H3 0.00631 0.00135 -0.00581
H4 0.00027 0.00402 -0.00301
H5 -0.00019 -0.00016 0.00056
H6 -0.00011 -0.00008 0.00410
H7 0.00044 -0.00420 -0.00382
H8 0.00025 -0.00473 -0.00298
H9 -0.07809 0.03928 0.00549
H10 -0.00012 0.00011 0.00410
H11 0.00187 -0.00504 -0.00293
H12 -0.00305 -0.00286 -0.00285
H13 -0.00016 -0.00001 0.00097
H14 -0.00013 0.00009 0.00201
H15 0.00411 0.00217 -0.00388
H16 -0.00380 0.00237 -0.00296
H17 0.00092 0.00133 0.00068
H18 -0.00005 -0.00011 0.00201
H19 -0.00118 0.00070 -0.00268
H20 0.00496 -0.00200 -0.00346
H21 -0.00020 -0.00010 0.00055
H22 -0.00018 -0.00010 0.00392
H23 -0.00329 0.00218 -0.00370
H24 0.00431 0.00237 -0.00337
N1 0.00050 0.00039 0.00189
N2 0.00039 -0.00481 -0.00125
N3 -0.00165 0.00077 0.00159
N4 0.00015 -0.00027 -0.00010
N5 -0.00104 -0.00049 0.00143
N6 0.01004 -0.00504 0.00301
N7 0.00009 -0.00093 0.00169
N8 0.00043 0.00044 -0.00072
N9 0.00033 0.00123 0.00179
N10 0.00594 0.00218 -0.00152
N11 -0.00006 -0.00036 0.00187
N12 -0.00004 -0.00034 -0.00004
Mg1 0.00049 0.00072 0.00667
Mg2 0.00010 0.00029 -0.00360
Mg3 -0.00022 0.00008 0.00593
Mg4 0.00014 -0.00028 -0.00365
Mg5 -0.00193 0.00119 0.00436
Mg6 -0.00024 0.00015 -0.00312
Mg7 0.00010 -0.00005 0.00612
Mg8 -0.00023 -0.00017 -0.00301
Mg9 0.00009 -0.00051 0.00553
Mg10 0.00041 -0.00033 -0.00223
Mg11 -0.00029 0.00008 0.00596
Mg12 0.00046 0.00029 -0.00226
Ti1 -0.00032 0.00029 -0.00043
Ti2 0.03106 -0.01847 0.00140
Ti3 0.00443 0.00208 -0.00047
Ti4 -0.00040 0.00052 -0.00054
Ti5 0.00157 -0.00107 -0.00182
Ti6 0.00222 -0.01951 -0.00250
Ti7 -0.00215 0.00340 -0.00186
Ti8 -0.00104 -0.00012 -0.00068
Ti9 -0.00135 -0.00061 -0.00044
Ti10 0.02098 0.00874 -0.00510
Ti11 -0.00130 -0.00465 -0.00067
Ti12 0.00025 -0.00003 -0.00083

H9 moved by -0.01299 0.00750 0.00000
H1 0.00035 0.00173 0.00039
H2 -0.00018 0.00003 0.00393
H3 -0.00548 0.00706 -0.00185
H4 0.00024 0.00544 -0.00294
H5 -0.00018 -0.00016 0.00056
H6 -0.00018 -0.00017 0.00411
H7 0.00044 -0.00420 -0.00381
H8 0.00025 -0.00473 -0.00296
H9 0.08103 -0.04122 -0.00138
H10 -0.00016 0.00014 0.00409
H11 0.00631 0.00078 -0.00482
H12 -0.00455 -0.00187 -0.00305
H13 -0.00016 -0.00001 0.00097
H14 -0.00004 0.00002 0.00203
H15 0.00411 0.00217 -0.00387
H16 -0.00379 0.00237 -0.00294
H17 -0.00133 -0.00114 0.00043
H18 -0.00012 -0.00001 0.00202
H19 -0.00547 -0.00504 -0.00470
H20 0.00365 -0.00274 -0.00327
H21 -0.00019 -0.00010 0.00055
H22 -0.00010 0.00003 0.00394
H23 -0.00328 0.00217 -0.00369
H24 0.00431 0.00237 -0.00335
N1 0.00050 0.00040 0.00190
N2 -0.00038 0.00545 0.00127
N3 -0.00045 0.00022 0.00131
N4 0.00015 -0.00027 -0.00008
N5 -0.00105 -0.00050 0.00144
N6 -0.00987 0.00565 -0.00349
N7 0.00054 -0.00153 0.00191
N8 0.00043 0.00044 -0.00070
N9 0.00032 0.00124 0.00181
N10 -0.00497 -0.00309 0.00020
N11 0.00103 -0.00042 0.00192
N12 -0.00004 -0.00034 -0.00002
Mg1 -0.00107 -0.00088 0.00523
Mg2 0.00011 0.00030 -0.00361
Mg3 -0.00022 0.00008 0.00590
Mg4 0.00006 -0.00031 -0.00358
Mg5 0.00149 -0.00134 0.00749
Mg6 -0.00028 0.00017 -0.00310
Mg7 0.00010 -0.00005 0.00608
Mg8 -0.00030 -0.00014 -0.00322
Mg9 0.00012 0.00060 0.00668
Mg10 0.00041 -0.00035 -0.00224
Mg11 -0.00029 0.00009 0.00593
Mg12 0.00036 0.00039 -0.00222
Ti1 -0.00031 0.00029 -0.00043
Ti2 -0.03474 0.01904 -0.00395
Ti3 -0.00506 -0.00266 -0.00041
Ti4 -0.00040 0.00052 -0.00056
Ti5 0.00157 -0.00106 -0.00183
Ti6 -0.00463 0.01947 0.00090
Ti7 0.00534 -0.00129 -0.00181
Ti8 -0.00104 -0.00012 -0.00070
Ti9 -0.00135 -0.00061 -0.00045
Ti10 -0.02038 -0.00816 0.00313
Ti11 -0.00141 0.00588 -0.00025
Ti12 0.00025 -0.00003 -0.00085

H9 moved by 0.01299 0.00750 0.00000
H1 0.00092 -0.00106 0.00087
H2 -0.00010 0.00006 0.00393
H3 0.00275 0.00089 -0.00485
H4 0.00091 0.00440 -0.00310
H5 -0.00019 -0.00016 0.00056
H6 -0.00018 -0.00007 0.00409
H7 0.00044 -0.00420 -0.00383
H8 0.00025 -0.00473 -0.00298
H9 -0.08644 -0.04981 0.00911
H10 -0.00010 0.00014 0.00410
H11 0.00240 0.00149 -0.00492
H12 -0.00310 -0.00196 -0.00275
H13 -0.00016 -0.00001 0.00097
H14 -0.00012 0.00004 0.00200
H15 0.00411 0.00217 -0.00389
H16 -0.00380 0.00236 -0.00296
H17 -0.00070 0.00167 0.00086
H18 -0.00008 -0.00005 0.00200
H19 0.00245 0.00114 -0.00167
H20 0.00435 -0.00163 -0.00349
H21 -0.00020 -0.00010 0.00055
H22 -0.00012 -0.00010 0.00392
H23 -0.00329 0.00218 -0.00371
H24 0.00430 0.00237 -0.00338
N1 0.00050 0.00040 0.00189
N2 0.00064 0.00645 0.00199
N3 -0.00148 0.00042 0.00146
N4 0.00015 -0.00027 -0.00010
N5 -0.00104 -0.00049 0.00142
N6 0.00578 -0.00220 0.00194
N7 0.00004 -0.00158 0.00183
N8 0.00043 0.00044 -0.00072
N9 0.00033 0.00124 0.00179
N10 0.01096 0.00564 -0.00261
N11 -0.00028 -0.00085 0.00187
N12 -0.00004 -0.00034 -0.00004
Mg1 0.00074 -0.00139 0.00510
Mg2 0.00010 0.00029 -0.00359
Mg3 -0.00022 0.00008 0.00595
Mg4 0.00014 -0.00025 -0.00355
Mg5 -0.00084 0.00146 0.00507
Mg6 -0.00024 0.00017 -0.00312
Mg7 0.00010 -0.00005 0.00615
Mg8 -0.00020 -0.00015 -0.00305
Mg9 -0.00039 -0.00024 0.00495
Mg10 0.00040 -0.00033 -0.00222
Mg11 -0.00029 0.00008 0.00598
Mg12 0.00044 0.00036 -0.00229
Ti1 -0.00032 0.00029 -0.00043
Ti2 0.01723 -0.00633 0.00029
Ti3 -0.00010 0.00475 -0.00067
Ti4 -0.00040 0.00052 -0.00054
Ti5 0.00157 -0.00107 -0.00182
Ti6 0.00274 0.01829 0.00015
Ti7 -0.00203 -0.00102 -0.00189
Ti8 -0.00104 -0.00012 -0.00068
Ti9 -0.00135 -0.00061 -0.00044
Ti10 0.04026 0.02314 -0.00994
Ti11 0.00312 -0.00172 -0.00068
Ti12 0.00025 -0.00003 -0.00083

H9 moved by -0.01299 -0.00750 0.00000
H1 -0.00129 0.00136 0.00026
H2 -0.00018 0.00001 0.00393
H3 -0.00179 0.00753 -0.00278
H4 -0.00041 0.00506 -0.00285
H5 -0.00018 -0.00016 0.00056
H6 -0.00010 -0.00017 0.00412
H7 0.00044 -0.00420 -0.00379
H8 0.00025 -0.00473 -0.00296
H9 0.08254 0.04776 -0.00475
H10 -0.00018 0.00010 0.00410
H11 0.00589 -0.00576 -0.00285
H12 -0.00449 -0.00277 -0.00315
H13 -0.00016 -0.00001 0.00097
H14 -0.00005 0.00008 0.00204
H15 0.00411 0.00217 -0.00386
H16 -0.00380 0.00237 -0.00294
H17 0.00029 -0.00145 0.00025
H18 -0.00009 -0.00006 0.00204
H19 -0.00895 -0.00544 -0.00573
H20 0.00426 -0.00310 -0.00324
H21 -0.00019 -0.00010 0.00055
H22 -0.00016 0.00002 0.00395
H23 -0.00328 0.00217 -0.00368
H24 0.00431 0.00237 -0.00334
N1 0.00050 0.00039 0.00191
N2 -0.00082 -0.00587 -0.00196
N3 -0.00058 0.00057 0.00141
N4 0.00015 -0.00027 -0.00009
N5 -0.00105 -0.00050 0.00145
N6 -0.00562 0.00270 -0.00202
N7 0.00062 -0.00087 0.00177
N8 0.00043 0.00044 -0.00071
N9 0.00032 0.00124 0.00181
N10 -0.00998 -0.00645 0.00087
N11 0.00130 0.00007 0.00196
N12 -0.00004 -0.00034 -0.00003
Mg1 -0.00130 0.00123 0.00679
Mg2 0.00010 0.00031 -0.00362
Mg3 -0.00022 0.00008 0.00588
Mg4 0.00005 -0.00035 -0.00368
Mg5 0.00042 -0.00161 0.00676
Mg6 -0.00027 0.00015 -0.00310
Mg7 0.00010 -0.00005 0.00605
Mg8 -0.00032 -0.00017 -0.00318
Mg9 0.00060 0.00034 0.00725
Mg10 0.00041 -0.00035 -0.00225
Mg11 -0.00029 0.00008 0.00591
Mg12 0.00038 0.00033 -0.00220
Ti1 -0.00031 0.00029 -0.00044
Ti2 -0.01816 0.00572 -0.00164
Ti3 -0.00053 -0.00535 -0.00019
Ti4 -0.00040 0.00052 -0.00055
Ti5 0.00157 -0.00106 -0.00183
Ti6 -0.00452 -0.01839 -0.00178
Ti7 0.00515 0.00313 -0.00178
Ti8 -0.00104 -0.00012 -0.00068
Ti9 -0.00135 -0.00061 -0.00045
Ti10 -0.03649 -0.02118 0.00655
Ti11 -0.00584 0.00296 -0.00021
Ti12 0.00025 -0.00003 -0.00084

H9 moved by -0.00198 0.00000 0.01487
H1 -0.00019 0.00007 0.00019
H2 -0.00014 -0.00005 0.00397
H3 -0.00728 0.00811 -0.00235
H4 0.00018 0.00465 -0.00245
H5 -0.00018 -0.00016 0.00056
H6 -0.00015 -0.00013 0.00410
H7 0.00044 -0.00420 -0.00383
H8 0.00025 -0.00473 -0.00298
H9 0.01791 0.00401 -0.06085
H10 -0.00022 0.00017 0.00414
H11 0.00385 -0.01006 -0.00264
H12 -0.00411 -0.00247 -0.00356
H13 -0.00016 -0.00001 0.00097
H14 -0.00008 0.00006 0.00199
H15 0.00411 0.00217 -0.00389
H16 -0.00379 0.00237 -0.00296
H17 -0.00048 0.00007 0.00018
H18 -0.00002 -0.00001 0.00208
H19 0.00352 0.00163 -0.00259
H20 0.00410 -0.00239 -0.00283
H21 -0.00019 -0.00010 0.00055
H22 -0.00014 -0.00004 0.00393
H23 -0.00329 0.00218 -0.00371
H24 0.00431 0.00237 -0.00337
N1 0.00050 0.00038 0.00201
N2 -0.00031 -0.00420 0.00604
N3 -0.00127 0.00058 0.00138
N4 0.00015 -0.00027 -0.00007
N5 -0.00103 -0.00049 0.00155
N6 -0.00499 0.00292 0.00563
N7 0.00029 -0.00155 0.00177
N8 0.00043 0.00044 -0.00070
N9 0.00031 0.00124 0.00192
N10 0.00326 0.00123 0.00445
N11 0.00083 -0.00023 0.00205
N12 -0.00004 -0.00034 -0.00002
Mg1 -0.00018 -0.00015 0.00585
Mg2 0.00010 0.00030 -0.00383
Mg3 -0.00022 0.00008 0.00594
Mg4 0.00008 -0.00027 -0.00356
Mg5 -0.00001 -0.00002 0.00599
Mg6 -0.00027 0.00015 -0.00317
Mg7 0.00010 -0.00005 0.00614
Mg8 -0.00025 -0.00018 -0.00307
Mg9 -0.00113 -0.00062 0.00680
Mg10 0.00041 -0.00034 -0.00246
Mg11 -0.00029 0.00008 0.00597
Mg12 0.00040 0.00035 -0.00219
Ti1 -0.00031 0.00029 -0.00050
Ti2 0.00633 -0.00472 0.01150
Ti3 -0.00053 -0.00066 -0.00185
Ti4 -0.00040 0.00052 -0.00052
Ti5 0.00157 -0.00106 -0.00190
Ti6 -0.00156 0.01228 0.01165
Ti7 0.00178 0.00084 0.00063
Ti8 -0.00104 -0.00012 -0.00066
Ti9 -0.00135 -0.00061 -0.00051
Ti10 -0.01844 -0.01048 0.01582
Ti11 -0.00144 0.00124 -0.00186
Ti12 0.00025 -0.00004 -0.00081

H9 moved by 0.00198 0.00000 -0.01487
H1 -0.00018 0.00024 0.00096
H2 -0.00014 0.00012 0.00391
H3 0.00806 0.00034 -0.00531
H4 0.00032 0.00481 -0.00349
H5 -0.00019 -0.00016 0.00056
H6 -0.00013 -0.00012 0.00410
H7 0.00044 -0.00420 -0.00380
H8 0.00025 -0.00473 -0.00296
H9 -0.01893 -0.00415 0.06232
H10 -0.00006 0.00008 0.00408
H11 0.00438 0.00567 -0.00515
H12 -0.00350 -0.00227 -0.00227
H13 -0.00016 -0.00001 0.00097
H14 -0.00009 0.00006 0.00205
H15 0.00411 0.00217 -0.00386
H16 -0.00380 0.00237 -0.00294
H17 0.00010 0.00013 0.00094
H18 -0.00016 -0.00010 0.00197
H19 -0.01001 -0.00594 -0.00482
H20 0.00451 -0.00235 -0.00388
H21 -0.00019 -0.00010 0.00055
H22 -0.00014 -0.00004 0.00393
H23 -0.00328 0.00217 -0.00368
H24 0.00431 0.00237 -0.00335
N1 0.00050 0.00041 0.00181
N2 0.00025 0.00510 -0.00619
N3 -0.00081 0.00040 0.00149
N4 0.00015 -0.00027 -0.00010
N5 -0.00105 -0.00050 0.00134
N6 0.00551 -0.00250 -0.00592
N7 0.00034 -0.00092 0.00184
N8 0.00043 0.00044 -0.00072
N9 0.00033 0.00123 0.00171
N10 -0.00254 -0.00219 -0.00593
N11 0.00015 -0.00057 0.00174
N12 -0.00004 -0.00034 -0.00004
Mg1 -0.00038 0.00000 0.00611
Mg2 0.00010 0.00029 -0.00341
Mg3 -0.00022 0.00008 0.00590
Mg4 0.00012 -0.00032 -0.00366
Mg5 -0.00042 -0.00012 0.00590
Mg6 -0.00025 0.00016 -0.00308
Mg7 0.00010 -0.00005 0.00607
Mg8 -0.00027 -0.00013 -0.00315
Mg9 0.00133 0.00071 0.00542
Mg10 0.00040 -0.00034 -0.00204
Mg11 -0.00029 0.00008 0.00593
Mg12 0.00041 0.00033 -0.00229
Ti1 -0.00032 0.00029 -0.00039
Ti2 -0.00718 0.00371 -0.01231
Ti3 -0.00011 0.00008 0.00101
Ti4 -0.00040 0.00052 -0.00056
Ti5 0.00157 -0.00106 -0.00178
Ti6 -0.00053 -0.01237 -0.01283
Ti7 0.00137 0.00129 -0.00434
Ti8 -0.00104 -0.00012 -0.00069
Ti9 -0.00135 -0.00061 -0.00040
Ti10 0.01964 0.01097 -0.01736
Ti11 -0.00125 -0.00002 0.00098
Ti12 0.00025 -0.00003 -0.00085

H11 moved by 0.01299 -0.00750 0.00000
H1 0.00122 0.00345 0.00401
H2 -0.00038 -0.00020 0.00367
H3 -0.00032 0.00443 -0.00364
H4 0.00289 0.00769 -0.00520
H5 -0.00019 -0.00016 0.00056
H6 -0.00013 -0.00017 0.00409
H7 0.00044 -0.00420 -0.00382
H8 0.00025 -0.00473 -0.00298
H9 -0.00232 -0.00284 0.00443
H10 -0.00005 0.00045 0.00384
H11 -0.04275 0.02482 -0.00767
H12 -0.00504 -0.00614 -0.00519
H13 -0.00016 -0.00001 0.00097
H14 -0.00005 0.00007 0.00200
H15 0.00411 0.00217 -0.00388
H16 -0.00379 0.00236 -0.00296
H17 0.00559 -0.00321 -0.00811
H18 0.00037 -0.00032 0.00210
H19 -0.00388 -0.00163 -0.00352
H20 0.01016 -0.00575 0.00179
H21 -0.00019 -0.00010 0.00055
H22 -0.00015 -0.00003 0.00394
H23 -0.00329 0.00217 -0.00370
H24 0.00431 0.00237 -0.00336
N1 0.00055 0.00036 0.00159
N2 -0.00052 0.00124 -0.00073
N3 -0.00054 -0.00006 0.00143
N4 0.00014 -0.00027 -0.00011
N5 -0.00107 -0.00049 0.00114
N6 -0.00085 0.00022 -0.00075
N7 0.00040 -0.00129 0.00152
N8 0.00044 0.00043 -0.00072
N9 0.00030 0.00126 0.00150
N10 0.00046 -0.00044 -0.00109
N11 0.00120 -0.00059 0.00192
N12 -0.00004 -0.00034 -0.00005
Mg1 0.00276 -0.01293 0.01062
Mg2 0.00011 0.00044 -0.00301
Mg3 -0.00022 0.00008 0.00594
Mg4 0.00014 -0.00023 -0.00362
Mg5 0.01245 0.00372 0.01060
Mg6 -0.00038 0.00008 -0.00251
Mg7 0.00010 -0.00005 0.00613
Mg8 -0.00030 -0.00023 -0.00313
Mg9 0.00266 -0.00143 0.00212
Mg10 0.00051 -0.00040 -0.00231
Mg11 -0.00029 0.00008 0.00596
Mg12 0.00035 0.00038 -0.00222
Ti1 -0.00031 0.00028 -0.00028
Ti2 -0.00044 -0.00573 -0.00025
Ti3 -0.00103 -0.00190 -0.00002
Ti4 -0.00040 0.00053 -0.00062
Ti5 0.00156 -0.00106 -0.00166
Ti6 0.01408 -0.00858 -0.00126
Ti7 0.00257 0.00248 -0.00148
Ti8 -0.00105 -0.00012 -0.00076
Ti9 -0.00133 -0.00061 -0.00030
Ti10 0.00477 0.00267 -0.00059
Ti11 -0.00369 0.00203 0.00003
Ti12 0.00026 -0.00004 -0.00091

H11 moved by -0.01299 0.00750 0.00000
H1 -0.00156 -0.00319 -0.00288
H2 0.00010 0.00028 0.00421
H3 0.00118 0.00402 -0.00400
H4 -0.00237 0.00175 -0.00074
H5 -0.00019 -0.00016 0.00056
H6 -0.00015 -0.00007 0.00412
H7 0.00044 -0.00420 -0.00381
H8 0.00025 -0.00473 -0.00296
H9 0.00206 0.00286 -0.00247
H10 -0.00023 -0.00021 0.00437
H11 0.05109 -0.02923 -0.00157
H12 -0.00253 0.00139 -0.00071
H13 -0.00016 -0.00001 0.00097
H14 -0.00012 0.00005 0.00204
H15 0.00411 0.00217 -0.00387
H16 -0.00380 0.00237 -0.00294
H17 -0.00587 0.00335 0.00907
H18 -0.00053 0.00020 0.00196
H19 -0.00275 -0.00272 -0.00388
H20 -0.00149 0.00098 -0.00843
H21 -0.00019 -0.00010 0.00055
H22 -0.00013 -0.00004 0.00393
H23 -0.00329 0.00218 -0.00369
H24 0.00431 0.00237 -0.00335
N1 0.00044 0.00043 0.00224
N2 0.00045 -0.00058 0.00067
N3 -0.00156 0.00105 0.00145
N4 0.00016 -0.00027 -0.00006
N5 -0.00101 -0.00050 0.00176
N6 0.00116 0.00032 0.00058
N7 0.00024 -0.00118 0.00210
N8 0.00043 0.00044 -0.00070
N9 0.00034 0.00122 0.00213
N10 0.00040 -0.00042 -0.00029
N11 -0.00021 -0.00019 0.00189
N12 -0.00004 -0.00035 -0.00001
Mg1 -0.00352 0.01230 0.00156
Mg2 0.00009 0.00016 -0.00424
Mg3 -0.00022 0.00008 0.00590
Mg4 0.00006 -0.00036 -0.00361
Mg5 -0.01259 -0.00349 0.00152
Mg6 -0.00014 0.00023 -0.00374
Mg7 0.00010 -0.00005 0.00607
Mg8 -0.00022 -0.00008 -0.00311
Mg9 -0.00292 0.00179 0.01067
Mg10 0.00030 -0.00028 -0.00220
Mg11 -0.00029 0.00008 0.00593
Mg12 0.00047 0.00031 -0.00227
Ti1 -0.00032 0.00030 -0.00060
Ti2 -0.00036 0.00474 -0.00084
Ti3 0.00042 0.00131 -0.00086
Ti4 -0.00040 0.00051 -0.00047
Ti5 0.00158 -0.00107 -0.00202
Ti6 -0.01615 0.00880 0.00033
Ti7 0.00060 -0.00036 -0.00220
Ti8 -0.00104 -0.00012 -0.00061
Ti9 -0.00137 -0.00061 -0.00062
Ti10 -0.00431 -0.00261 -0.00108
Ti11 0.00098 -0.00081 -0.00099
Ti12 0.00025 -0.00003 -0.00076

H11 moved by 0.01299 0.00750 0.00000
H1 0.00524 0.00375 0.00840
H2 -0.00039 0.00021 0.00391
H3 -0.00063 0.00366 -0.00362
H4 0.00612 0.00878 -0.00755
H5 -0.00019 -0.00016 0.00056
H6 -0.00016 -0.00013 0.00409
H7 0.00044 -0.00420 -0.00381
H8 0.00025 -0.00473 -0.00297
H9 -0.00198 0.00371 -0.00348
H10 0.00022 0.00032 0.00386
H11 -0.05233 -0.04452 -0.00628
H12 -0.00449 0.00101 -0.00056
H13 -0.00016 -0.00001 0.00097
H14 -0.00005 0.00005 0.00202
H15 0.00411 0.00217 -0.00388
H16 -0.00379 0.00237 -0.00295
H17 0.00196 -0.00279 -0.00374
H18 0.00002 -0.00039 0.00206
H19 -0.00380 -0.00284 -0.00371
H20 0.00673 -0.00487 -0.00081
H21 -0.00019 -0.00010 0.00055
H22 -0.00013 0.00000 0.00393
H23 -0.00329 0.00217 -0.00369
H24 0.00431 0.00237 -0.00336
N1 0.00055 0.00042 0.00175
N2 -0.00060 0.00055 0.00016
N3 -0.00029 0.00049 0.00142
N4 0.00014 -0.00027 -0.00011
N5 -0.00107 -0.00051 0.00128
N6 -0.00041 -0.00013 -0.00091
N7 0.00041 -0.00116 0.00170
N8 0.00043 0.00043 -0.00073
N9 0.00030 0.00123 0.00166
N10 0.00004 -0.00109 -0.00092
N11 0.00081 0.00011 0.00191
N12 -0.00004 -0.00034 -0.00005
Mg1 0.00089 0.01067 0.00092
Mg2 0.00021 0.00038 -0.00300
Mg3 -0.00022 0.00008 0.00592
Mg4 0.00012 -0.00031 -0.00359
Mg5 0.02214 0.01033 0.01611
Mg6 -0.00036 0.00021 -0.00313
Mg7 0.00010 -0.00005 0.00610
Mg8 -0.00031 -0.00021 -0.00314
Mg9 0.00294 0.00181 0.00402
Mg10 0.00041 -0.00046 -0.00228
Mg11 -0.00029 0.00009 0.00595
Mg12 0.00038 0.00038 -0.00222
Ti1 -0.00031 0.00029 -0.00036
Ti2 0.00342 -0.00292 -0.00029
Ti3 -0.00284 -0.00159 0.00012
Ti4 -0.00040 0.00052 -0.00057
Ti5 0.00158 -0.00105 -0.00174
Ti6 0.01470 0.00991 -0.00084
Ti7 0.00275 -0.00031 -0.00200
Ti8 -0.00104 -0.00012 -0.00071
Ti9 -0.00134 -0.00061 -0.00037
Ti10 0.00084 0.00481 -0.00091
Ti11 -0.00174 0.00264 -0.00022
Ti12 0.00025 -0.00003 -0.00086

H11 moved by -0.01299 -0.00750 0.00000
H1 -0.00570 -0.00349 -0.00737
H2 0.00011 -0.00014 0.00396
H3 0.00150 0.00475 -0.00401
H4 -0.00567 0.00064 0.00169
H5 -0.00019 -0.00016 0.00056
H6 -0.00012 -0.00011 0.00411
H7 0.00044 -0.00420 -0.00381
H8 0.00025 -0.00473 -0.00297
H9 0.00157 -0.00365 0.00539
H10 -0.00051 -0.00008 0.00435
H11 0.05887 0.03957 -0.00311
H12 -0.00313 -0.00574 -0.00532
H13 -0.00016 -0.00001 0.00097
H14 -0.00012 0.00006 0.00202
H15 0.00411 0.00217 -0.00388
H16 -0.00380 0.00237 -0.00294
H17 -0.00236 0.00292 0.00483
H18 -0.00019 0.00028 0.00199
H19 -0.00280 -0.00154 -0.00367
H20 0.00185 0.00012 -0.00592
H21 -0.00019 -0.00010 0.00055
H22 -0.00015 -0.00008 0.00393
H23 -0.00329 0.00218 -0.00369
H24 0.00431 0.00237 -0.00336
N1 0.00045 0.00037 0.00208
N2 0.00052 0.00012 -0.00022
N3 -0.00179 0.00050 0.00146
N4 0.00015 -0.00027 -0.00007
N5 -0.00102 -0.00048 0.00161
N6 0.00071 0.00067 0.00077
N7 0.00023 -0.00131 0.00192
N8 0.00043 0.00044 -0.00070
N9 0.00034 0.00124 0.00196
N10 0.00079 0.00023 -0.00050
N11 0.00019 -0.00089 0.00190
N12 -0.00004 -0.00034 -0.00001
Mg1 -0.00124 -0.01108 0.01116
Mg2 -0.00001 0.00021 -0.00424
Mg3 -0.00022 0.00008 0.00591
Mg4 0.00008 -0.00029 -0.00364
Mg5 -0.02076 -0.00962 -0.00325
Mg6 -0.00016 0.00010 -0.00311
Mg7 0.00010 -0.00005 0.00609
Mg8 -0.00021 -0.00011 -0.00310
Mg9 -0.00275 -0.00161 0.00829
Mg10 0.00040 -0.00023 -0.00222
Mg11 -0.00029 0.00008 0.00594
Mg12 0.00043 0.00031 -0.00226
Ti1 -0.00032 0.00030 -0.00052
Ti2 -0.00415 0.00184 -0.00086
Ti3 0.00220 0.00101 -0.00102
Ti4 -0.00040 0.00052 -0.00052
Ti5 0.00157 -0.00108 -0.00193
Ti6 -0.01681 -0.00965 -0.00004
Ti7 0.00039 0.00242 -0.00167
Ti8 -0.00104 -0.00012 -0.00066
Ti9 -0.00136 -0.00061 -0.00054
Ti10 -0.00033 -0.00465 -0.00082
Ti11 -0.00098 -0.00142 -0.00069
Ti12 0.00025 -0.00003 -0.00081

H11 moved by -0.00198 0.00000 0.01487
H1 0.00105 0.00073 0.00099
H2 -0.00011 0.00034 0.00653
H3 0.00070 0.00440 -0.00818
H4 -0.00929 -0.00146 0.00118
H5 -0.00019 -0.00017 0.00055
H6 -0.00016 -0.00013 0.00418
H7 0.00044 -0.00420 -0.00381
H8 0.00025 -0.00474 -0.00291
H9 0.00008 -0.00209 0.00234
H10 -0.00044 -0.00006 0.00672
H11 0.00941 0.00048 -0.09937
H12 -0.00320 0.00818 0.00066
H13 -0.00017 0.00000 0.00095
H14 -0.00009 0.00007 0.00213
H15 0.00411 0.00217 -0.00387
H16 -0.00380 0.00237 -0.00289
H17 -0.00260 0.00162 0.00292
H18 0.00022 -0.00021 0.00538
H19 -0.00329 -0.00236 -0.00804
H20 0.01296 -0.00728 -0.00007
H21 -0.00018 -0.00009 0.00054
H22 -0.00011 -0.00006 0.00400
H23 -0.00329 0.00217 -0.00369
H24 0.00432 0.00237 -0.00330
N1 0.00049 0.00039 0.00652
N2 0.00027 0.00345 0.00166
N3 -0.00114 0.00053 0.00191
N4 0.00017 -0.00026 0.00035
N5 -0.00104 -0.00048 0.00591
N6 -0.00245 -0.00148 0.00167
N7 0.00040 -0.00127 0.00175
N8 0.00041 0.00045 -0.00043
N9 0.00032 0.00123 0.00627
N10 0.00242 -0.00144 0.00102
N11 0.00045 -0.00042 0.00237
N12 -0.00003 -0.00036 0.00041
Mg1 -0.00037 -0.00498 0.02008
Mg2 0.00012 0.00043 -0.00902
Mg3 -0.00022 0.00008 0.00578
Mg4 0.00008 -0.00026 -0.00374
Mg5 0.00162 0.00117 0.01892
Mg6 -0.00036 0.00005 -0.00848
Mg7 0.00010 -0.00005 0.00591
Mg8 -0.00031 -0.00016 -0.00324
Mg9 0.00079 -0.00061 0.01430
Mg10 0.00048 -0.00037 -0.00751
Mg11 -0.00029 0.00008 0.00581
Mg12 0.00047 0.00031 -0.00237
Ti1 -0.00035 0.00031 -0.00283
Ti2 -0.00059 -0.00001 0.00172
Ti3 0.00081 0.00056 -0.00046
Ti4 -0.00041 0.00047 0.00039
Ti5 0.00165 -0.00111 -0.00446
Ti6 -0.00727 0.00227 0.04064
Ti7 0.00129 0.00001 -0.00183
Ti8 -0.00100 -0.00009 0.00025
Ti9 -0.00139 -0.00058 -0.00285
Ti10 -0.00010 -0.00065 0.00146
Ti11 -0.00186 0.00077 -0.00083
Ti12 0.00022 -0.00001 0.00009

H11 moved by 0.00198 0.00000 -0.01487
H1 -0.00128 -0.00032 0.00025
H2 -0.00016 -0.00026 0.00132
H3 0.00018 0.00399 0.00057
H4 0.00968 0.01083 -0.00709
H5 -0.00019 -0.00014 0.00057
H6 -0.00012 -0.00011 0.00403
H7 0.00044 -0.00420 -0.00381
H8 0.00025 -0.00472 -0.00303
H9 -0.00042 0.00196 -0.00030
H10 0.00015 0.00030 0.00148
H11 -0.00091 -0.00475 0.09580
H12 -0.00437 -0.01281 -0.00656
H13 -0.00014 -0.00002 0.00098
H14 -0.00008 0.00004 0.00192
H15 0.00411 0.00217 -0.00387
H16 -0.00379 0.00236 -0.00301
H17 0.00210 -0.00136 -0.00171
H18 -0.00039 0.00009 -0.00135
H19 -0.00327 -0.00198 0.00068
H20 -0.00432 0.00253 -0.00669
H21 -0.00021 -0.00011 0.00056
H22 -0.00016 -0.00002 0.00387
H23 -0.00329 0.00218 -0.00369
H24 0.00430 0.00237 -0.00342
N1 0.00050 0.00040 -0.00272
N2 -0.00035 -0.00285 -0.00172
N3 -0.00095 0.00046 0.00098
N4 0.00013 -0.00027 -0.00053
N5 -0.00105 -0.00051 -0.00304
N6 0.00281 0.00205 -0.00184
N7 0.00025 -0.00120 0.00186
N8 0.00046 0.00042 -0.00099
N9 0.00033 0.00125 -0.00267
N10 -0.00160 0.00060 -0.00245
N11 0.00055 -0.00037 0.00145
N12 -0.00004 -0.00032 -0.00047
Mg1 -0.00022 0.00459 -0.00822
Mg2 0.00008 0.00016 0.00180
Mg3 -0.00022 0.00008 0.00606
Mg4 0.00012 -0.00034 -0.00348
Mg5 -0.00203 -0.00128 -0.00714
Mg6 -0.00016 0.00026 0.00226
Mg7 0.00010 -0.00005 0.00628
Mg8 -0.00021 -0.00015 -0.00299
Mg9 -0.00108 0.00098 -0.00171
Mg10 0.00034 -0.00031 0.00304
Mg11 -0.00029 0.00008 0.00609
Mg12 0.00035 0.00037 -0.00211
Ti1 -0.00028 0.00027 0.00195
Ti2 -0.00020 -0.00102 -0.00272
Ti3 -0.00144 -0.00115 -0.00042
Ti4 -0.00039 0.00057 -0.00145
Ti5 0.00150 -0.00102 0.00079
Ti6 0.00541 -0.00217 -0.04693
Ti7 0.00186 0.00212 -0.00184
Ti8 -0.00108 -0.00015 -0.00159
Ti9 -0.00132 -0.00064 0.00194
Ti10 0.00059 0.00072 -0.00305
Ti11 -0.00085 0.00046 -0.00008
Ti12 0.00029 -0.00005 -0.00174

H12 moved by 0.01299 -0.00750 0.00000
H1 -0.00018 -0.00058 0.00063
H2 -0.00062 -0.00135 0.00223
H3 0.00649 0.00044 0.00669
H4 0.00483 0.00265 -0.00283
H5 -0.00019 -0.00016 0.00056
H6 -0.00014 -0.00012 0.00410
H7 0.00044 -0.00420 -0.00382
H8 0.00025 -0.00473 -0.00298
H9 0.00059 -0.00048 0.00086
H10 0.00189 -0.00112 0.00750
H11 0.00325 -0.00520 -0.00874
H12 -0.06854 0.02823 0.00104
H13 -0.00016 -0.00001 0.00097
H14 -0.00009 0.00006 0.00201
H15 0.00411 0.00217 -0.00388
H16 -0.00380 0.00237 -0.00295
H17 0.00047 0.00044 0.00065
H18 0.00126 0.00159 -0.00078
H19 -0.00087 0.00032 -0.00908
H20 0.00641 -0.00529 -0.00343
H21 -0.00020 -0.00010 0.00055
H22 -0.00014 -0.00004 0.00393
H23 -0.00328 0.00217 -0.00370
H24 0.00431 0.00237 -0.00337
N1 0.00005 0.00014 0.00154
N2 -0.00001 0.00032 -0.00008
N3 -0.00107 0.00052 0.00147
N4 0.00018 -0.00028 -0.00010
N5 -0.00097 0.00001 0.00103
N6 0.00019 0.00019 0.00012
N7 0.00033 -0.00122 0.00176
N8 0.00043 0.00048 -0.00072
N9 0.00077 0.00094 0.00195
N10 0.00047 -0.00049 -0.00068
N11 0.00049 -0.00041 0.00188
N12 -0.00009 -0.00036 -0.00005
Mg1 0.00743 -0.01049 0.01217
Mg2 -0.00123 -0.00102 -0.00333
Mg3 -0.00022 0.00008 0.00593
Mg4 0.00010 -0.00030 -0.00361
Mg5 0.01685 -0.01220 -0.00637
Mg6 0.00146 -0.00065 -0.00279
Mg7 0.00010 -0.00005 0.00612
Mg8 -0.00026 -0.00016 -0.00311
Mg9 0.01859 0.00438 0.00919
Mg10 0.00042 0.00149 -0.00213
Mg11 -0.00029 0.00008 0.00596
Mg12 0.00041 0.00034 -0.00223
Ti1 -0.00015 0.00018 -0.00028
Ti2 0.00089 -0.00075 -0.00374
Ti3 -0.00021 -0.00040 -0.00045
Ti4 -0.00039 0.00052 -0.00059
Ti5 0.00161 -0.00090 -0.00172
Ti6 -0.00082 -0.00053 0.00054
Ti7 0.00135 0.00122 -0.00184
Ti8 -0.00104 -0.00013 -0.00074
Ti9 -0.00148 -0.00068 -0.00036
Ti10 0.00102 0.00015 0.00048
Ti11 -0.00126 0.00059 -0.00048
Ti12 0.00025 -0.00004 -0.00088

H12 moved by -0.01299 0.00750 0.00000
H1 -0.00019 0.00090 0.00050
H2 0.00036 0.00141 0.00564
H3 -0.00564 0.00797 -0.01443
H4 -0.00428 0.00688 -0.00312
H5 -0.00019 -0.00016 0.00056
H6 -0.00014 -0.00012 0.00411
H7 0.00044 -0.00420 -0.00381
H8 0.00025 -0.00473 -0.00296
H9 -0.00091 0.00050 0.00108
H10 -0.00217 0.00136 0.00073
H11 0.00495 0.00094 0.00105
H12 0.05963 -0.03181 -0.00529
H13 -0.00016 -0.00001 0.00097
H14 -0.00008 0.00005 0.00203
H15 0.00411 0.00217 -0.00387
H16 -0.00379 0.00237 -0.00294
H17 -0.00087 -0.00024 0.00046
H18 -0.00140 -0.00172 0.00481
H19 -0.00576 -0.00467 0.00172
H20 0.00220 0.00048 -0.00330
H21 -0.00019 -0.00010 0.00055
H22 -0.00014 -0.00003 0.00394
H23 -0.00329 0.00217 -0.00369
H24 0.00431 0.00237 -0.00335
N1 0.00094 0.00065 0.00228
N2 -0.00006 0.00037 0.00001
N3 -0.00101 0.00047 0.00141
N4 0.00012 -0.00025 -0.00008
N5 -0.00111 -0.00100 0.00186
N6 0.00010 0.00035 -0.00030
N7 0.00031 -0.00125 0.00185
N8 0.00043 0.00039 -0.00071
N9 -0.00012 0.00153 0.00167
N10 0.00039 -0.00038 -0.00076
N11 0.00050 -0.00038 0.00193
N12 0.00001 -0.00032 -0.00002
Mg1 -0.00785 0.01077 -0.00052
Mg2 0.00143 0.00161 -0.00391
Mg3 -0.00022 0.00008 0.00590
Mg4 0.00010 -0.00030 -0.00362
Mg5 -0.01565 0.01095 0.01692
Mg6 -0.00198 0.00097 -0.00343
Mg7 0.00010 -0.00005 0.00608
Mg8 -0.00025 -0.00015 -0.00313
Mg9 -0.01881 -0.00487 0.00293
Mg10 0.00039 -0.00217 -0.00236
Mg11 -0.00029 0.00008 0.00593
Mg12 0.00040 0.00034 -0.00225
Ti1 -0.00048 0.00040 -0.00059
Ti2 -0.00168 -0.00028 0.00268
Ti3 -0.00042 -0.00018 -0.00042
Ti4 -0.00041 0.00051 -0.00050
Ti5 0.00154 -0.00123 -0.00194
Ti6 -0.00128 0.00078 -0.00193
Ti7 0.00180 0.00091 -0.00182
Ti8 -0.00104 -0.00011 -0.00063
Ti9 -0.00122 -0.00053 -0.00054
Ti10 -0.00054 -0.00007 -0.00216
Ti11 -0.00144 0.00063 -0.00042
Ti12 0.00025 -0.00003 -0.00079

H12 moved by 0.01299 0.00750 0.00000
H1 0.00045 -0.00017 0.00073
H2 -0.00069 0.00102 0.00561
H3 0.00345 0.00123 0.00186
H4 0.00339 0.00586 -0.00290
H5 -0.00019 -0.00016 0.00056
H6 -0.00014 -0.00012 0.00409
H7 0.00044 -0.00420 -0.00382
H8 0.00025 -0.00473 -0.00298
H9 0.00054 0.00041 0.00075
H10 0.00044 -0.00085 0.00578
H11 0.00305 0.00192 0.00180
H12 -0.07243 -0.04199 0.00384
H13 -0.00016 -0.00001 0.00097
H14 -0.00009 0.00006 0.00201
H15 0.00411 0.00217 -0.00388
H16 -0.00380 0.00237 -0.00296
H17 -0.00016 0.00081 0.00072
H18 0.00334 0.00191 -0.00354
H19 0.00256 0.00120 -0.01457
H20 0.00685 -0.00022 -0.00329
H21 -0.00020 -0.00010 0.00055
H22 -0.00014 -0.00004 0.00392
H23 -0.00328 0.00218 -0.00370
H24 0.00431 0.00237 -0.00337
N1 0.00003 0.00068 0.00168
N2 -0.00007 0.00040 0.00014
N3 -0.00105 0.00052 0.00142
N4 0.00018 -0.00025 -0.00013
N5 -0.00050 -0.00019 0.00062
N6 0.00019 0.00022 0.00009
N7 0.00034 -0.00126 0.00179
N8 0.00039 0.00046 -0.00074
N9 0.00033 0.00068 0.00159
N10 0.00044 -0.00043 -0.00062
N11 0.00048 -0.00040 0.00186
N12 -0.00004 -0.00039 -0.00008
Mg1 0.00536 0.00926 0.00060
Mg2 0.00036 -0.00191 -0.00322
Mg3 -0.00022 0.00008 0.00594
Mg4 0.00010 -0.00030 -0.00359
Mg5 0.01070 0.00015 0.00057
Mg6 0.00162 0.00124 -0.00248
Mg7 0.00010 -0.00005 0.00613
Mg8 -0.00026 -0.00016 -0.00309
Mg9 0.03062 0.01767 0.01204
Mg10 -0.00138 0.00099 -0.00185
Mg11 -0.00029 0.00008 0.00598
Mg12 0.00041 0.00034 -0.00222
Ti1 -0.00029 0.00011 -0.00020
Ti2 0.00045 -0.00023 -0.00254
Ti3 -0.00018 -0.00032 -0.00048
Ti4 -0.00038 0.00053 -0.00062
Ti5 0.00175 -0.00095 -0.00161
Ti6 -0.00037 0.00070 -0.00267
Ti7 0.00137 0.00095 -0.00184
Ti8 -0.00105 -0.00013 -0.00077
Ti9 -0.00149 -0.00049 -0.00021
Ti10 0.00152 0.00077 0.00180
Ti11 -0.00130 0.00074 -0.00050
Ti12 0.00025 -0.00003 -0.00092

H12 moved by -0.01299 -0.00750 0.00000
H1 -0.00082 0.00049 0.00040
H2 0.00040 -0.00097 0.00225
H3 -0.00251 0.00717 -0.00946
H4 -0.00283 0.00355 -0.00306
H5 -0.00019 -0.00016 0.00056
H6 -0.00014 -0.00013 0.00411
H7 0.00044 -0.00420 -0.00380
H8 0.00025 -0.00473 -0.00296
H9 -0.00085 -0.00039 0.00119
H10 -0.00074 0.00109 0.00242
H11 0.00521 -0.00621 -0.00953
H12 0.06786 0.03900 -0.00875
H13 -0.00016 -0.00001 0.00097
H14 -0.00008 0.00006 0.00204
H15 0.00411 0.00217 -0.00387
H16 -0.00380 0.00237 -0.00294
H17 -0.00022 -0.00061 0.00039
H18 -0.00352 -0.00204 0.00764
H19 -0.00910 -0.00553 0.00704
H20 0.00175 -0.00445 -0.00345
H21 -0.00019 -0.00010 0.00055
H22 -0.00014 -0.00003 0.00395
H23 -0.00329 0.00217 -0.00369
H24 0.00431 0.00237 -0.00335
N1 0.00097 0.00011 0.00214
N2 -0.00002 0.00029 -0.00021
N3 -0.00103 0.00047 0.00146
N4 0.00012 -0.00029 -0.00005
N5 -0.00159 -0.00080 0.00228
N6 0.00011 0.00032 -0.00027
N7 0.00030 -0.00121 0.00182
N8 0.00047 0.00041 -0.00069
N9 0.00031 0.00179 0.00204
N10 0.00042 -0.00044 -0.00081
N11 0.00052 -0.00038 0.00195
N12 -0.00004 -0.00029 0.00001
Mg1 -0.00612 -0.00917 0.01118
Mg2 -0.00016 0.00252 -0.00402
Mg3 -0.00022 0.00008 0.00589
Mg4 0.00010 -0.00030 -0.00364
Mg5 -0.01101 -0.00058 0.01114
Mg6 -0.00215 -0.00093 -0.00376
Mg7 0.00010 -0.00005 0.00606
Mg8 -0.00026 -0.00016 -0.00314
Mg9 -0.03355 -0.01938 -0.00050
Mg10 0.00220 -0.00168 -0.00265
Mg11 -0.00029 0.00008 0.00592
Mg12 0.00041 0.00034 -0.00226
Ti1 -0.00034 0.00047 -0.00068
Ti2 -0.00122 -0.00080 0.00143
Ti3 -0.00045 -0.00027 -0.00038
Ti4 -0.00041 0.00051 -0.00046
Ti5 0.00139 -0.00118 -0.00205
Ti6 -0.00170 -0.00046 0.00129
Ti7 0.00178 0.00118 -0.00181
Ti8 -0.00103 -0.00011 -0.00059
Ti9 -0.00121 -0.00073 -0.00070
Ti10 -0.00101 -0.00069 -0.00345
Ti11 -0.00140 0.00048 -0.00040
Ti12 0.00025 -0.00004 -0.00074

H12 moved by -0.00198 0.00000 0.01487
H1 -0.00020 0.00036 0.00106
H2 -0.00017 0.00294 0.00759
H3 0.00375 0.00249 -0.00141
H4 -0.00022 0.00472 -0.00425
H5 -0.00019 -0.00017 0.00055
H6 -0.00014 -0.00012 0.00421
H7 0.00044 -0.00419 -0.00375
H8 0.00025 -0.00474 -0.00286
H9 -0.00010 0.00011 0.00035
H10 0.00209 -0.00123 0.00736
H11 0.00434 0.00232 -0.00031
H12 0.01141 0.00147 -0.05437
H13 -0.00017 0.00000 0.00096
H14 -0.00008 0.00006 0.00217
H15 0.00410 0.00216 -0.00382
H16 -0.00381 0.00237 -0.00284
H17 -0.00012 -0.00001 0.00104
H18 -0.00419 -0.00250 0.00748
H19 -0.00827 -0.00513 0.00142
H20 0.00394 -0.00217 -0.00462
H21 -0.00018 -0.00010 0.00054
H22 -0.00014 -0.00004 0.00404
H23 -0.00328 0.00217 -0.00363
H24 0.00432 0.00237 -0.00325
N1 0.00061 0.00054 0.00641
N2 -0.00003 0.00050 0.00001
N3 -0.00103 0.00048 0.00183
N4 0.00016 -0.00026 0.00034
N5 -0.00131 -0.00067 0.00601
N6 0.00029 0.00021 -0.00006
N7 0.00032 -0.00123 0.00220
N8 0.00042 0.00044 -0.00039
N9 0.00043 0.00125 0.00628
N10 0.00032 -0.00050 -0.00085
N11 0.00050 -0.00039 0.00230
N12 -0.00003 -0.00036 0.00044
Mg1 -0.00112 -0.00997 0.01932
Mg2 0.00015 0.00099 -0.00772
Mg3 -0.00022 0.00008 0.00567
Mg4 0.00010 -0.00031 -0.00381
Mg5 -0.01072 0.00586 0.02059
Mg6 -0.00080 -0.00002 -0.00984
Mg7 0.00010 -0.00005 0.00577
Mg8 -0.00027 -0.00015 -0.00331
Mg9 0.00085 0.00095 0.01350
Mg10 0.00089 -0.00082 -0.00632
Mg11 -0.00029 0.00008 0.00571
Mg12 0.00042 0.00035 -0.00244
Ti1 -0.00040 0.00040 -0.00284
Ti2 0.00050 -0.00107 -0.00049
Ti3 -0.00034 -0.00028 -0.00047
Ti4 -0.00041 0.00046 0.00034
Ti5 0.00166 -0.00107 -0.00446
Ti6 -0.00106 0.00131 -0.00097
Ti7 0.00161 0.00106 -0.00184
Ti8 -0.00099 -0.00008 0.00021
Ti9 -0.00136 -0.00073 -0.00285
Ti10 -0.00115 -0.00075 -0.00143
Ti11 -0.00136 0.00059 -0.00048
Ti12 0.00021 0.00000 0.00006

H12 moved by 0.00198 0.00000 -0.01487
H1 -0.00017 -0.00005 0.00007
H2 -0.00011 -0.00282 0.00031
H3 -0.00289 0.00591 -0.00618
H4 0.00071 0.00474 -0.00168
H5 -0.00018 -0.00014 0.00057
H6 -0.00014 -0.00012 0.00400
H7 0.00043 -0.00421 -0.00387
H8 0.00025 -0.00472 -0.00307
H9 -0.00022 -0.00010 0.00155
H10 -0.00234 0.00146 0.00086
H11 0.00388 -0.00669 -0.00743
H12 -0.01985 -0.00638 0.04856
H13 -0.00015 -0.00002 0.00098
H14 -0.00009 0.00006 0.00187
H15 0.00412 0.00217 -0.00393
H16 -0.00379 0.00236 -0.00305
H17 -0.00027 0.00022 0.00006
H18 0.00395 0.00234 -0.00339
H19 0.00177 0.00083 -0.00884
H20 0.00466 -0.00257 -0.00208
H21 -0.00021 -0.00011 0.00056
H22 -0.00014 -0.00004 0.00383
H23 -0.00329 0.00218 -0.00375
H24 0.00430 0.00236 -0.00346
N1 0.00039 0.00025 -0.00260
N2 -0.00005 0.00018 -0.00007
N3 -0.00105 0.00051 0.00105
N4 0.00014 -0.00028 -0.00051
N5 -0.00078 -0.00032 -0.00312
N6 0.00000 0.00033 -0.00011
N7 0.00033 -0.00125 0.00141
N8 0.00045 0.00043 -0.00103
N9 0.00022 0.00123 -0.00266
N10 0.00055 -0.00037 -0.00057
N11 0.00049 -0.00040 0.00151
N12 -0.00004 -0.00033 -0.00050
Mg1 0.00051 0.01027 -0.00745
Mg2 0.00005 -0.00038 0.00050
Mg3 -0.00022 0.00008 0.00616
Mg4 0.00010 -0.00028 -0.00341
Mg5 0.01092 -0.00643 -0.00891
Mg6 0.00027 0.00032 0.00359
Mg7 0.00010 -0.00005 0.00642
Mg8 -0.00025 -0.00016 -0.00291
Mg9 -0.00039 -0.00070 -0.00121
Mg10 -0.00007 0.00013 0.00185
Mg11 -0.00029 0.00008 0.00620
Mg12 0.00039 0.00033 -0.00203
Ti1 -0.00023 0.00018 0.00195
Ti2 -0.00130 0.00004 -0.00062
Ti3 -0.00029 -0.00031 -0.00042
Ti4 -0.00038 0.00058 -0.00140
Ti5 0.00149 -0.00106 0.00078
Ti6 -0.00102 -0.00109 -0.00042
Ti7 0.00154 0.00107 -0.00184
Ti8 -0.00109 -0.00015 -0.00155
Ti9 -0.00134 -0.00050 0.00193
Ti10 0.00167 0.00083 -0.00025
Ti11 -0.00134 0.00063 -0.00044
Ti12 0.00029 -0.00006 -0.00170

H14 moved by 0.01299 -0.00750 0.00000
H1 -0.00016 0.00019 0.00056
H2 -0.00014 0.00004 0.00393
H3 0.00042 0.00421 -0.00379
H4 0.00025 0.00473 -0.00297
H5 -0.00013 -0.00016 0.00052
H6 0.00448 -0.00278 0.00411
H7 0.00020 -0.00446 -0.00361
H8 -0.00051 -0.00672 -0.00081
H9 -0.00020 0.00004 0.00097
H10 -0.00014 0.00012 0.00410
H11 0.00414 -0.00216 -0.00387
H12 -0.00380 -0.00236 -0.00295
H13 -0.00015 -0.00001 0.00106
H14 -0.03757 0.02162 0.00159
H15 0.00422 0.00250 -0.00368
H16 -0.00036 0.00039 -0.00729
H17 -0.00022 0.00007 0.00055
H18 -0.00009 -0.00006 0.00201
H19 -0.00328 -0.00220 -0.00369
H20 0.00431 -0.00237 -0.00336
H21 -0.00016 -0.00015 0.00051
H22 0.00448 -0.00272 0.00393
H23 -0.00283 0.00191 -0.00410
H24 0.00565 0.00403 -0.00119
N1 0.00049 0.00040 0.00190
N2 -0.00014 0.00030 0.00003
N3 0.00311 -0.00186 -0.00779
N4 0.00012 -0.00029 -0.00007
N5 -0.00105 -0.00049 0.00144
N6 0.00024 0.00024 -0.00030
N7 -0.00091 -0.00363 0.00644
N8 0.00045 0.00042 -0.00069
N9 0.00032 0.00124 0.00181
N10 0.00045 -0.00034 -0.00066
N11 0.00197 0.00189 0.00656
N12 -0.00004 -0.00031 -0.00001
Mg1 -0.00028 -0.00008 0.00594
Mg2 0.00010 0.00030 -0.00361
Mg3 -0.00181 -0.00135 0.00592
Mg4 0.00563 -0.00235 -0.00419
Mg5 -0.00023 -0.00007 0.00591
Mg6 -0.00026 0.00016 -0.00311
Mg7 0.00544 -0.00312 0.00609
Mg8 0.00393 -0.00258 -0.00152
Mg9 0.00010 0.00004 0.00610
Mg10 0.00041 -0.00034 -0.00223
Mg11 0.00015 0.00218 0.00595
Mg12 0.00503 -0.00338 -0.00287
Ti1 -0.00030 0.00030 -0.00044
Ti2 -0.00032 -0.00056 -0.00039
Ti3 -0.00004 0.00269 -0.00050
Ti4 -0.00052 0.00037 -0.00065
Ti5 0.00157 -0.00106 -0.00184
Ti6 -0.00097 0.00006 -0.00070
Ti7 0.00425 -0.00052 -0.00181
Ti8 -0.00097 0.00006 -0.00078
Ti9 -0.00135 -0.00063 -0.00046
Ti10 0.00033 -0.00005 -0.00087
Ti11 -0.00381 -0.00115 -0.00040
Ti12 0.00050 -0.00018 -0.00070

H14 moved by -0.01299 0.00750 0.00000
H1 -0.00021 0.00012 0.00057
H2 -0.00014 0.00004 0.00393
H3 0.00045 0.00419 -0.00383
H4 0.00025 0.00473 -0.00297
H5 -0.00024 -0.00015 0.00060
H6 -0.00471 0.00260 0.00410
H7 0.00067 -0.00394 -0.00401
H8 0.00103 -0.00277 -0.00512
H9 -0.00011 -0.00002 0.00097
H10 -0.00014 0.00012 0.00410
H11 0.00408 -0.00218 -0.00387
H12 -0.00379 -0.00237 -0.00295
H13 -0.00017 -0.00001 0.00088
H14 0.03664 -0.02106 0.00151
H15 0.00400 0.00183 -0.00407
H16 -0.00722 0.00434 0.00135
H17 -0.00017 0.00013 0.00055
H18 -0.00008 -0.00006 0.00202
H19 -0.00329 -0.00215 -0.00369
H20 0.00431 -0.00237 -0.00336
H21 -0.00023 -0.00005 0.00059
H22 -0.00479 0.00257 0.00394
H23 -0.00373 0.00243 -0.00329
H24 0.00300 0.00071 -0.00552
N1 0.00050 0.00039 0.00191
N2 0.00006 0.00038 -0.00011
N3 -0.00520 0.00285 0.01077
N4 0.00018 -0.00025 -0.00010
N5 -0.00104 -0.00050 0.00144
N6 0.00006 0.00030 0.00011
N7 0.00153 0.00119 -0.00283
N8 0.00041 0.00045 -0.00073
N9 0.00033 0.00123 0.00181
N10 0.00041 -0.00053 -0.00078
N11 -0.00101 -0.00268 -0.00276
N12 -0.00004 -0.00038 -0.00005
Mg1 -0.00030 -0.00009 0.00595
Mg2 0.00010 0.00030 -0.00362
Mg3 0.00137 0.00150 0.00592
Mg4 -0.00538 0.00199 -0.00293
Mg5 -0.00021 -0.00008 0.00592
Mg6 -0.00026 0.00016 -0.00312
Mg7 -0.00523 0.00302 0.00609
Mg8 -0.00359 0.00177 -0.00407
Mg9 0.00010 0.00005 0.00610
Mg10 0.00041 -0.00034 -0.00225
Mg11 -0.00072 -0.00200 0.00595
Mg12 -0.00439 0.00390 -0.00150
Ti1 -0.00033 0.00029 -0.00043
Ti2 -0.00047 -0.00047 -0.00067
Ti3 -0.00060 -0.00329 -0.00037
Ti4 -0.00027 0.00066 -0.00045
Ti5 0.00158 -0.00107 -0.00183
Ti6 -0.00111 0.00017 -0.00064
Ti7 -0.00111 0.00265 -0.00185
Ti8 -0.00110 -0.00030 -0.00059
Ti9 -0.00136 -0.00059 -0.00045
Ti10 0.00016 0.00012 -0.00078
Ti11 0.00112 0.00238 -0.00050
Ti12 0.00000 0.00011 -0.00098

H14 moved by 0.01299 0.00750 0.00000
H1 -0.00020 0.00019 0.00056
H2 -0.00014 0.00004 0.00393
H3 0.00045 0.00423 -0.00379
H4 0.00025 0.00473 -0.00297
H5 -0.00013 -0.00015 0.00060
H6 0.00450 0.00249 0.00410
H7 0.00020 -0.00394 -0.00401
H8 -0.00053 -0.00277 -0.00513
H9 -0.00020 -0.00001 0.00097
H10 -0.00014 0.00012 0.00410
H11 0.00414 -0.00218 -0.00386
H12 -0.00380 -0.00237 -0.00295
H13 -0.00013 0.00004 0.00101
H14 -0.03688 -0.02118 0.00165
H15 0.00456 0.00243 -0.00348
H16 -0.00248 0.00071 -0.00511
H17 -0.00018 0.00007 0.00055
H18 -0.00009 -0.00006 0.00202
H19 -0.00330 -0.00218 -0.00370
H20 0.00431 -0.00237 -0.00336
H21 -0.00019 -0.00010 0.00047
H22 0.00445 0.00268 0.00394
H23 -0.00318 0.00184 -0.00390
H24 0.00773 0.00435 0.00095
N1 0.00049 0.00039 0.00190
N2 -0.00013 0.00040 -0.00016
N3 0.00043 -0.00171 -0.00320
N4 0.00015 -0.00031 -0.00007
N5 -0.00105 -0.00050 0.00144
N6 0.00015 0.00017 -0.00022
N7 -0.00085 0.00115 -0.00284
N8 0.00045 0.00045 -0.00069
N9 0.00032 0.00123 0.00181
N10 0.00054 -0.00037 -0.00057
N11 0.00472 0.00204 0.01127
N12 -0.00007 -0.00032 -0.00001
Mg1 -0.00028 -0.00009 0.00594
Mg2 0.00010 0.00030 -0.00361
Mg3 0.00022 -0.00201 0.00592
Mg4 0.00557 0.00198 -0.00292
Mg5 -0.00022 -0.00007 0.00591
Mg6 -0.00026 0.00016 -0.00311
Mg7 0.00543 0.00303 0.00609
Mg8 0.00445 0.00344 -0.00242
Mg9 0.00009 0.00004 0.00610
Mg10 0.00041 -0.00034 -0.00223
Mg11 -0.00188 0.00150 0.00595
Mg12 0.00390 0.00236 -0.00330
Ti1 -0.00030 0.00029 -0.00044
Ti2 -0.00034 -0.00047 -0.00045
Ti3 -0.00280 0.00145 -0.00045
Ti4 -0.00052 0.00066 -0.00049
Ti5 0.00158 -0.00105 -0.00184
Ti6 -0.00097 0.00015 -0.00059
Ti7 0.00422 0.00259 -0.00180
Ti8 -0.00079 0.00003 -0.00086
Ti9 -0.00136 -0.00061 -0.00046
Ti10 0.00031 0.00007 -0.00094
Ti11 -0.00109 -0.00241 -0.00046
Ti12 0.00031 -0.00021 -0.00078

H14 moved by -0.01299 -0.00750 0.00000
H1 -0.00017 0.00013 0.00057
H2 -0.00014 0.00004 0.00393
H3 0.00043 0.00417 -0.00382
H4 0.00025 0.00473 -0.00297
H5 -0.00024 -0.00016 0.00052
H6 -0.00475 -0.00281 0.00410
H7 0.00068 -0.00446 -0.00361
H8 0.00101 -0.00673 -0.00080
H9 -0.00012 0.00003 0.00097
H10 -0.00014 0.00012 0.00410
H11 0.00408 -0.00216 -0.00389
H12 -0.00379 -0.00236 -0.00295
H13 -0.00019 -0.00006 0.00093
H14 0.03748 0.02174 0.00145
H15 0.00366 0.00191 -0.00427
H16 -0.00515 0.00402 -0.00078
H17 -0.00021 0.00013 0.00055
H18 -0.00008 -0.00006 0.00202
H19 -0.00327 -0.00217 -0.00368
H20 0.00430 -0.00237 -0.00336
H21 -0.00020 -0.00010 0.00064
H22 -0.00477 -0.00269 0.00393
H23 -0.00339 0.00251 -0.00349
H24 0.00087 0.00039 -0.00771
N1 0.00050 0.00040 0.00191
N2 0.00005 0.00029 0.00008
N3 -0.00248 0.00270 0.00608
N4 0.00015 -0.00023 -0.00010
N5 -0.00104 -0.00049 0.00144
N6 0.00015 0.00037 0.00002
N7 0.00152 -0.00358 0.00645
N8 0.00041 0.00042 -0.00073
N9 0.00032 0.00124 0.00180
N10 0.00032 -0.00050 -0.00086
N11 -0.00372 -0.00283 -0.00736
N12 -0.00001 -0.00036 -0.00005
Mg1 -0.00030 -0.00008 0.00595
Mg2 0.00010 0.00030 -0.00362
Mg3 -0.00066 0.00218 0.00592
Mg4 -0.00542 -0.00235 -0.00420
Mg5 -0.00022 -0.00009 0.00592
Mg6 -0.00026 0.00015 -0.00312
Mg7 -0.00524 -0.00313 0.00610
Mg8 -0.00480 -0.00391 -0.00370
Mg9 0.00011 0.00005 0.00609
Mg10 0.00041 -0.00034 -0.00225
Mg11 0.00131 -0.00135 0.00595
Mg12 -0.00395 -0.00217 -0.00054
Ti1 -0.00033 0.00029 -0.00043
Ti2 -0.00046 -0.00056 -0.00062
Ti3 0.00216 -0.00202 -0.00042
Ti4 -0.00028 0.00037 -0.00061
Ti5 0.00157 -0.00108 -0.00183
Ti6 -0.00110 0.00009 -0.00076
Ti7 -0.00106 -0.00046 -0.00187
Ti8 -0.00129 -0.00026 -0.00051
Ti9 -0.00134 -0.00061 -0.00045
Ti10 0.00019 0.00000 -0.00071
Ti11 -0.00161 0.00362 -0.00044
Ti12 0.00019 0.00014 -0.00090

H14 moved by -0.00198 0.00000 0.01487
H1 -0.00018 0.00017 0.00057
H2 -0.00014 0.00004 0.00408
H3 0.00045 0.00417 -0.00371
H4 0.00025 0.00475 -0.00282
H5 -0.00019 -0.00018 0.00062
H6 -0.00084 -0.00013 0.00249
H7 0.00047 -0.00427 -0.00045
H8 0.00037 -0.01023 0.00181
H9 -0.00017 0.00000 0.00094
H10 -0.00014 0.00012 0.00425
H11 0.00409 -0.00214 -0.00377
H12 -0.00381 -0.00237 -0.00280
H13 -0.00018 0.00000 0.00101
H14 0.00577 0.00012 -0.05372
H15 0.00413 0.00216 -0.00056
H16 -0.00891 0.00539 0.00231
H17 -0.00018 0.00010 0.00056
H18 -0.00009 -0.00006 0.00223
H19 -0.00329 -0.00218 -0.00360
H20 0.00432 -0.00238 -0.00321
H21 -0.00018 -0.00009 0.00062
H22 -0.00085 -0.00004 0.00232
H23 -0.00338 0.00225 -0.00028
H24 0.00872 0.00485 0.00094
N1 0.00050 0.00039 0.00246
N2 -0.00001 0.00012 0.00074
N3 -0.00590 0.00338 0.01076
N4 0.00014 -0.00027 0.00002
N5 -0.00103 -0.00047 0.00200
N6 -0.00004 0.00040 0.00070
N7 0.00049 -0.00632 0.01005
N8 0.00045 0.00043 -0.00090
N9 0.00031 0.00121 0.00236
N10 0.00060 -0.00035 -0.00015
N11 0.00444 0.00177 0.00910
N12 -0.00004 -0.00033 0.00008
Mg1 -0.00029 -0.00008 0.00560
Mg2 0.00010 0.00031 -0.00389
Mg3 -0.00013 0.00034 0.00143
Mg4 -0.00074 -0.00064 0.00558
Mg5 -0.00021 -0.00008 0.00557
Mg6 -0.00027 0.00015 -0.00339
Mg7 -0.00071 -0.00004 0.00263
Mg8 -0.00125 -0.00007 0.00590
Mg9 0.00010 0.00005 0.00564
Mg10 0.00042 -0.00035 -0.00253
Mg11 -0.00020 -0.00018 0.00146
Mg12 -0.00011 0.00053 0.00723
Ti1 -0.00032 0.00027 -0.00045
Ti2 -0.00055 -0.00035 0.00061
Ti3 -0.00011 -0.00073 -0.00399
Ti4 -0.00037 0.00039 -0.00113
Ti5 0.00155 -0.00105 -0.00190
Ti6 -0.00097 -0.00009 0.00049
Ti7 0.00125 0.00112 -0.00515
Ti8 -0.00095 -0.00008 -0.00125
Ti9 -0.00134 -0.00060 -0.00046
Ti10 0.00029 0.00006 0.00034
Ti11 -0.00123 0.00104 -0.00401
Ti12 0.00011 0.00006 -0.00144

H14 moved by 0.00198 0.00000 -0.01487
H1 -0.00019 0.00014 0.00055
H2 -0.00014 0.00004 0.00378
H3 0.00042 0.00423 -0.00391
H4 0.00025 0.00472 -0.00312
H5 -0.00018 -0.00014 0.00051
H6 0.00056 -0.00012 0.00571
H7 0.00040 -0.00413 -0.00719
H8 0.00013 0.00085 -0.00778
H9 -0.00015 0.00002 0.00100
H10 -0.00014 0.00012 0.00395
H11 0.00413 -0.00219 -0.00398
H12 -0.00378 -0.00236 -0.00310
H13 -0.00014 -0.00002 0.00093
H14 -0.00569 0.00001 0.05821
H15 0.00409 0.00218 -0.00721
H16 0.00141 -0.00071 -0.00827
H17 -0.00021 0.00010 0.00055
H18 -0.00008 -0.00006 0.00181
H19 -0.00328 -0.00217 -0.00379
H20 0.00429 -0.00236 -0.00351
H21 -0.00021 -0.00012 0.00049
H22 0.00057 -0.00003 0.00554
H23 -0.00318 0.00210 -0.00712
H24 -0.00017 -0.00014 -0.00768
N1 0.00049 0.00040 0.00134
N2 -0.00006 0.00056 -0.00081
N3 0.00374 -0.00234 -0.00782
N4 0.00016 -0.00026 -0.00021
N5 -0.00105 -0.00052 0.00088
N6 0.00034 0.00014 -0.00089
N7 0.00016 0.00379 -0.00641
N8 0.00042 0.00045 -0.00053
N9 0.00034 0.00126 0.00125
N10 0.00027 -0.00052 -0.00128
N11 -0.00341 -0.00254 -0.00531
N12 -0.00004 -0.00035 -0.00015
Mg1 -0.00029 -0.00009 0.00630
Mg2 0.00010 0.00028 -0.00333
Mg3 -0.00031 -0.00019 0.01042
Mg4 0.00095 0.00039 -0.01264
Mg5 -0.00022 -0.00007 0.00627
Mg6 -0.00025 0.00016 -0.00283
Mg7 0.00090 -0.00005 0.00862
Mg8 0.00093 -0.00035 -0.01203
Mg9 0.00010 0.00005 0.00656
Mg10 0.00040 -0.00033 -0.00195
Mg11 -0.00038 0.00035 0.01045
Mg12 0.00049 -0.00009 -0.01146
Ti1 -0.00031 0.00031 -0.00042
Ti2 -0.00024 -0.00069 -0.00171
Ti3 -0.00051 0.00014 0.00313
Ti4 -0.00042 0.00064 0.00004
Ti5 0.00159 -0.00107 -0.00176
Ti6 -0.00111 0.00033 -0.00186
Ti7 0.00189 0.00101 0.00156
Ti8 -0.00113 -0.00015 -0.00012
Ti9 -0.00136 -0.00062 -0.00044
Ti10 0.00021 0.00000 -0.00201
Ti11 -0.00147 0.00019 0.00313
Ti12 0.00040 -0.00013 -0.00023

H17 moved by 0.01299 -0.00750 0.00000
H1 0.00090 0.00133 0.00026
H2 -0.00010 0.00002 0.00394
H3 0.00266 0.00753 -0.00276
H4 0.00091 0.00506 -0.00284
H5 -0.00019 -0.00016 0.00056
H6 -0.00018 -0.00017 0.00412
H7 0.00044 -0.00420 -0.00380
H8 0.00025 -0.00473 -0.00296
H9 -0.00064 -0.00155 0.00067
H10 -0.00010 0.00010 0.00410
H11 0.00979 -0.00544 -0.00593
H12 -0.00375 -0.00310 -0.00282
H13 -0.00016 -0.00001 0.00097
H14 -0.00007 0.00009 0.00204
H15 0.00411 0.00217 -0.00386
H16 -0.00380 0.00237 -0.00294
H17 -0.08242 0.04761 -0.00515
H18 -0.00008 -0.00006 0.00204
H19 -0.00506 -0.00580 -0.00266
H20 0.00500 -0.00277 -0.00356
H21 -0.00020 -0.00010 0.00055
H22 -0.00020 0.00000 0.00395
H23 -0.00328 0.00217 -0.00368
H24 0.00431 0.00237 -0.00334
N1 0.00050 0.00039 0.00191
N2 0.00567 0.00282 -0.00198
N3 -0.00155 0.00054 0.00138
N4 0.00015 -0.00027 -0.00009
N5 -0.00104 -0.00050 0.00145
N6 0.00090 -0.00599 -0.00197
N7 -0.00056 -0.00079 0.00190
N8 0.00043 0.00044 -0.00071
N9 0.00032 0.00124 0.00181
N10 0.01083 -0.00643 0.00088
N11 0.00017 -0.00002 0.00189
N12 -0.00004 -0.00034 -0.00003
Mg1 -0.00093 -0.00163 0.00679
Mg2 0.00010 0.00031 -0.00363
Mg3 -0.00022 0.00008 0.00589
Mg4 0.00016 -0.00031 -0.00368
Mg5 0.00080 0.00124 0.00677
Mg6 -0.00027 0.00015 -0.00313
Mg7 0.00010 -0.00005 0.00606
Mg8 -0.00022 -0.00020 -0.00317
Mg9 -0.00040 0.00034 0.00725
Mg10 0.00042 -0.00035 -0.00223
Mg11 -0.00029 0.00009 0.00592
Mg12 0.00043 0.00033 -0.00220
Ti1 -0.00031 0.00029 -0.00044
Ti2 0.01740 0.00553 -0.00158
Ti3 0.00012 -0.00523 -0.00021
Ti4 -0.00040 0.00052 -0.00054
Ti5 0.00157 -0.00106 -0.00183
Ti6 0.03527 -0.02101 0.00651
Ti7 0.00596 0.00338 -0.00162
Ti8 -0.00104 -0.00012 -0.00068
Ti9 -0.00135 -0.00061 -0.00045
Ti10 0.00384 -0.01803 -0.00184
Ti11 -0.00493 0.00259 -0.00045
Ti12 0.00025 -0.00003 -0.00084

H17 moved by -0.01299 0.00750 0.00000
H1 -0.00127 -0.00104 0.00086
H2 -0.00018 0.00006 0.00393
H3 -0.00187 0.00090 -0.00487
H4 -0.00041 0.00440 -0.00310
H5 -0.00018 -0.00016 0.00056
H6 -0.00010 -0.00008 0.00409
H7 0.00044 -0.00420 -0.00383
H8 0.00025 -0.00473 -0.00298
H9 0.00034 0.00158 0.00127
H10 -0.00018 0.00015 0.00409
H11 -0.00164 0.00115 -0.00183
H12 -0.00384 -0.00163 -0.00308
H13 -0.00016 -0.00001 0.00097
H14 -0.00010 0.00002 0.00200
H15 0.00411 0.00217 -0.00389
H16 -0.00379 0.00237 -0.00296
H17 0.08558 -0.04947 0.00865
H18 -0.00009 -0.00005 0.00199
H19 -0.00157 0.00152 -0.00473
H20 0.00362 -0.00197 -0.00316
H21 -0.00019 -0.00010 0.00055
H22 -0.00008 -0.00007 0.00392
H23 -0.00329 0.00218 -0.00371
H24 0.00431 0.00237 -0.00338
N1 0.00049 0.00040 0.00189
N2 -0.00561 -0.00217 0.00200
N3 -0.00056 0.00046 0.00149
N4 0.00015 -0.00027 -0.00009
N5 -0.00104 -0.00049 0.00142
N6 -0.00051 0.00642 0.00187
N7 0.00118 -0.00167 0.00174
N8 0.00043 0.00044 -0.00071
N9 0.00032 0.00124 0.00179
N10 -0.01009 0.00562 -0.00263
N11 0.00081 -0.00075 0.00191
N12 -0.00004 -0.00034 -0.00003
Mg1 0.00034 0.00147 0.00510
Mg2 0.00010 0.00029 -0.00359
Mg3 -0.00022 0.00008 0.00595
Mg4 0.00004 -0.00029 -0.00355
Mg5 -0.00125 -0.00139 0.00506
Mg6 -0.00025 0.00016 -0.00309
Mg7 0.00010 -0.00005 0.00614
Mg8 -0.00029 -0.00011 -0.00306
Mg9 0.00060 -0.00024 0.00495
Mg10 0.00039 -0.00033 -0.00224
Mg11 -0.00029 0.00008 0.00598
Mg12 0.00038 0.00036 -0.00228
Ti1 -0.00032 0.00029 -0.00043
Ti2 -0.01805 -0.00614 0.00024
Ti3 -0.00075 0.00463 -0.00065
Ti4 -0.00040 0.00052 -0.00055
Ti5 0.00158 -0.00107 -0.00183
Ti6 -0.04060 0.02313 -0.00956
Ti7 -0.00279 -0.00123 -0.00204
Ti8 -0.00104 -0.00012 -0.00069
Ti9 -0.00135 -0.00061 -0.00045
Ti10 -0.00364 0.01777 -0.00009
Ti11 0.00225 -0.00138 -0.00046
Ti12 0.00025 -0.00003 -0.00084

H17 moved by 0.01299 0.00750 0.00000
H1 -0.00070 0.00170 0.00039
H2 -0.00012 0.00005 0.00393
H3 0.00637 0.00707 -0.00183
H4 0.00027 0.00545 -0.00294
H5 -0.00019 -0.00016 0.00056
H6 -0.00011 -0.00017 0.00411
H7 0.00044 -0.00420 -0.00381
H8 0.00025 -0.00473 -0.00296
H9 0.00097 -0.00124 0.00085
H10 -0.00010 0.00012 0.00410
H11 0.00632 -0.00504 -0.00488
H12 -0.00314 -0.00273 -0.00286
H13 -0.00016 -0.00001 0.00097
H14 -0.00011 0.00010 0.00203
H15 0.00411 0.00217 -0.00387
H16 -0.00380 0.00237 -0.00294
H17 -0.08091 -0.04090 -0.00179
H18 -0.00005 -0.00001 0.00203
H19 -0.00548 0.00076 -0.00466
H20 0.00506 -0.00188 -0.00346
H21 -0.00020 -0.00010 0.00055
H22 -0.00021 -0.00009 0.00394
H23 -0.00329 0.00217 -0.00369
H24 0.00431 0.00237 -0.00335
N1 0.00050 0.00039 0.00190
N2 0.00997 0.00574 -0.00341
N3 -0.00167 0.00015 0.00129
N4 0.00015 -0.00027 -0.00008
N5 -0.00104 -0.00049 0.00144
N6 0.00043 0.00531 0.00125
N7 -0.00025 -0.00131 0.00181
N8 0.00043 0.00044 -0.00071
N9 0.00033 0.00124 0.00181
N10 0.00586 -0.00316 0.00016
N11 0.00028 -0.00074 0.00204
N12 -0.00004 -0.00034 -0.00003
Mg1 -0.00201 -0.00135 0.00753
Mg2 0.00009 0.00030 -0.00361
Mg3 -0.00022 0.00008 0.00590
Mg4 0.00014 -0.00028 -0.00371
Mg5 0.00057 -0.00088 0.00520
Mg6 -0.00026 0.00015 -0.00312
Mg7 0.00010 -0.00004 0.00608
Mg8 -0.00023 -0.00017 -0.00307
Mg9 0.00009 0.00060 0.00667
Mg10 0.00042 -0.00033 -0.00223
Mg11 -0.00029 0.00008 0.00593
Mg12 0.00045 0.00039 -0.00223
Ti1 -0.00031 0.00029 -0.00043
Ti2 0.03360 0.01874 -0.00377
Ti3 0.00448 -0.00240 -0.00041
Ti4 -0.00040 0.00052 -0.00055
Ti5 0.00157 -0.00106 -0.00183
Ti6 0.01924 -0.00781 0.00316
Ti7 0.00160 0.00625 -0.00162
Ti8 -0.00104 -0.00012 -0.00069
Ti9 -0.00135 -0.00061 -0.00045
Ti10 0.00405 0.01944 0.00066
Ti11 -0.00504 -0.00177 -0.00046
Ti12 0.00025 -0.00003 -0.00084

H17 moved by -0.01299 -0.00750 0.00000
H1 0.00032 -0.00136 0.00074
H2 -0.00016 0.00002 0.00393
H3 -0.00544 0.00134 -0.00584
H4 0.00024 0.00402 -0.00301
H5 -0.00018 -0.00016 0.00056
H6 -0.00018 -0.00008 0.00410
H7 0.00044 -0.00420 -0.00382
H8 0.00025 -0.00473 -0.00298
H9 -0.00127 0.00124 0.00109
H10 -0.00018 0.00013 0.00409
H11 0.00198 0.00071 -0.00287
H12 -0.00445 -0.00200 -0.00305
H13 -0.00016 -0.00001 0.00097
H14 -0.00006 0.00002 0.00201
H15 0.00411 0.00217 -0.00388
H16 -0.00379 0.00237 -0.00296
H17 0.07727 0.03917 0.00505
H18 -0.00012 -0.00011 0.00201
H19 -0.00104 -0.00503 -0.00273
H20 0.00356 -0.00285 -0.00326
H21 -0.00019 -0.00010 0.00055
H22 -0.00007 0.00001 0.00392
H23 -0.00329 0.00218 -0.00370
H24 0.00431 0.00237 -0.00337
N1 0.00049 0.00039 0.00189
N2 -0.00992 -0.00499 0.00304
N3 -0.00040 0.00084 0.00161
N4 0.00015 -0.00027 -0.00010
N5 -0.00104 -0.00050 0.00143
N6 -0.00021 -0.00482 -0.00134
N7 0.00091 -0.00116 0.00179
N8 0.00043 0.00044 -0.00072
N9 0.00032 0.00123 0.00179
N10 -0.00510 0.00224 -0.00148
N11 0.00072 -0.00003 0.00175
N12 -0.00004 -0.00034 -0.00004
Mg1 0.00144 0.00118 0.00439
Mg2 0.00011 0.00029 -0.00360
Mg3 -0.00022 0.00008 0.00593
Mg4 0.00007 -0.00031 -0.00352
Mg5 -0.00100 0.00074 0.00664
Mg6 -0.00026 0.00016 -0.00310
Mg7 0.00010 -0.00005 0.00612
Mg8 -0.00030 -0.00014 -0.00316
Mg9 0.00010 -0.00052 0.00553
Mg10 0.00039 -0.00035 -0.00224
Mg11 -0.00029 0.00008 0.00596
Mg12 0.00036 0.00029 -0.00226
Ti1 -0.00032 0.00029 -0.00043
Ti2 -0.03152 -0.01819 0.00123
Ti3 -0.00511 0.00182 -0.00047
Ti4 -0.00040 0.00052 -0.00054
Ti5 0.00157 -0.00107 -0.00182
Ti6 -0.02142 0.00855 -0.00483
Ti7 0.00156 -0.00412 -0.00206
Ti8 -0.00104 -0.00012 -0.00068
Ti9 -0.00135 -0.00061 -0.00044
Ti10 -0.00323 -0.01965 -0.00256
Ti11 0.00230 0.00298 -0.00045
Ti12 0.00025 -0.00003 -0.00083

H17 moved by -0.00198 0.00000 0.01487
H1 -0.00025 -0.00035 0.00026
H2 -0.00007 0.00008 0.00397
H3 0.00688 0.00714 -0.00283
H4 0.00022 0.00449 -0.00247
H5 -0.00019 -0.00016 0.00056
H6 -0.00013 -0.00011 0.00410
H7 0.00044 -0.00420 -0.00383
H8 0.00025 -0.00473 -0.00298
H9 0.00004 0.00040 0.00066
H10 -0.00015 0.00004 0.00414
H11 -0.00394 0.00263 -0.00230
H12 -0.00370 -0.00222 -0.00245
H13 -0.00016 -0.00001 0.00097
H14 -0.00008 0.00005 0.00202
H15 0.00411 0.00217 -0.00389
H16 -0.00379 0.00237 -0.00296
H17 0.00606 0.00282 -0.05985
H18 -0.00016 -0.00002 0.00207
H19 -0.00242 -0.00997 -0.00247
H20 0.00440 -0.00249 -0.00392
H21 -0.00019 -0.00010 0.00055
H22 -0.00013 -0.00003 0.00393
H23 -0.00329 0.00218 -0.00371
H24 0.00431 0.00237 -0.00337
N1 0.00049 0.00040 0.00202
N2 0.00269 0.00173 0.00648
N3 -0.00062 0.00065 0.00142
N4 0.00015 -0.00027 -0.00006
N5 -0.00104 -0.00051 0.00155
N6 0.00021 -0.00400 0.00606
N7 0.00017 -0.00113 0.00194
N8 0.00043 0.00044 -0.00069
N9 0.00033 0.00124 0.00192
N10 -0.00465 0.00251 0.00400
N11 0.00062 -0.00075 0.00186
N12 -0.00004 -0.00034 0.00000
Mg1 -0.00014 0.00039 0.00566
Mg2 0.00010 0.00030 -0.00383
Mg3 -0.00022 0.00008 0.00595
Mg4 0.00008 -0.00032 -0.00355
Mg5 -0.00061 -0.00023 0.00580
Mg6 -0.00026 0.00016 -0.00333
Mg7 0.00010 -0.00005 0.00614
Mg8 -0.00026 -0.00013 -0.00306
Mg9 0.00141 -0.00074 0.00652
Mg10 0.00041 -0.00035 -0.00230
Mg11 -0.00029 0.00008 0.00598
Mg12 0.00040 0.00034 -0.00220
Ti1 -0.00032 0.00029 -0.00051
Ti2 -0.01433 -0.00824 0.01195
Ti3 -0.00089 0.00045 -0.00187
Ti4 -0.00040 0.00052 -0.00053
Ti5 0.00158 -0.00107 -0.00191
Ti6 0.00887 -0.00579 0.01427
Ti7 0.00099 0.00053 -0.00324
Ti8 -0.00104 -0.00012 -0.00067
Ti9 -0.00135 -0.00061 -0.00052
Ti10 -0.00042 0.01178 0.01141
Ti11 -0.00043 0.00043 0.00208
Ti12 0.00025 -0.00003 -0.00082

H17 moved by 0.00198 0.00000 -0.01487
H1 -0.00011 0.00066 0.00088
H2 -0.00021 -0.00001 0.00391
H3 -0.00599 0.00126 -0.00484
H4 0.00028 0.00497 -0.00346
H5 -0.00019 -0.00016 0.00056
H6 -0.00015 -0.00014 0.00410
H7 0.00044 -0.00420 -0.00380
H8 0.00025 -0.00473 -0.00296
H9 -0.00035 -0.00038 0.00130
H10 -0.00013 0.00021 0.00407
H11 0.01200 -0.00685 -0.00545
H12 -0.00389 -0.00251 -0.00344
H13 -0.00016 -0.00001 0.00097
H14 -0.00008 0.00007 0.00201
H15 0.00411 0.00217 -0.00386
H16 -0.00380 0.00237 -0.00294
H17 -0.00696 -0.00270 0.06044
H18 -0.00001 -0.00010 0.00198
H19 -0.00413 0.00556 -0.00495
H20 0.00423 -0.00225 -0.00273
H21 -0.00019 -0.00010 0.00055
H22 -0.00015 -0.00004 0.00394
H23 -0.00328 0.00217 -0.00368
H24 0.00431 0.00237 -0.00335
N1 0.00051 0.00039 0.00181
N2 -0.00292 -0.00113 -0.00662
N3 -0.00147 0.00033 0.00145
N4 0.00015 -0.00027 -0.00010
N5 -0.00104 -0.00048 0.00134
N6 0.00009 0.00475 -0.00634
N7 0.00049 -0.00135 0.00167
N8 0.00043 0.00044 -0.00072
N9 0.00031 0.00123 0.00171
N10 0.00573 -0.00350 -0.00555
N11 0.00037 -0.00003 0.00194
N12 -0.00004 -0.00034 -0.00004
Mg1 -0.00046 -0.00056 0.00631
Mg2 0.00010 0.00029 -0.00341
Mg3 -0.00022 0.00008 0.00589
Mg4 0.00012 -0.00027 -0.00367
Mg5 0.00016 0.00008 0.00610
Mg6 -0.00026 0.00016 -0.00291
Mg7 0.00010 -0.00005 0.00607
Mg8 -0.00026 -0.00018 -0.00316
Mg9 -0.00120 0.00084 0.00568
Mg10 0.00040 -0.00034 -0.00220
Mg11 -0.00029 0.00008 0.00592
Mg12 0.00042 0.00034 -0.00228
Ti1 -0.00032 0.00029 -0.00039
Ti2 0.01415 0.00755 -0.01296
Ti3 0.00025 -0.00102 0.00102
Ti4 -0.00040 0.00052 -0.00056
Ti5 0.00157 -0.00106 -0.00178
Ti6 -0.01100 0.00605 -0.01522
Ti7 0.00215 0.00159 -0.00039
Ti8 -0.00104 -0.00012 -0.00070
Ti9 -0.00135 -0.00061 -0.00040
Ti10 0.00093 -0.01204 -0.01287
Ti11 -0.00225 0.00079 -0.00302
Ti12 0.00025 -0.00003 -0.00085

H19 moved by 0.01299 -0.00750 0.00000
H1 0.00531 -0.00353 -0.00737
H2 0.00023 -0.00016 0.00418
H3 -0.00062 0.00475 -0.00401
H4 0.00617 0.00064 0.00169
H5 -0.00018 -0.00016 0.00056
H6 -0.00016 -0.00011 0.00411
H7 0.00044 -0.00420 -0.00382
H8 0.00025 -0.00473 -0.00296
H9 0.00199 0.00284 0.00525
H10 -0.00039 -0.00005 0.00413
H11 0.00362 -0.00153 -0.00385
H12 -0.00133 0.00012 -0.00551
H13 -0.00016 -0.00001 0.00097
H14 -0.00008 0.00003 0.00202
H15 0.00411 0.00217 -0.00388
H16 -0.00379 0.00237 -0.00295
H17 -0.00191 -0.00356 0.00496
H18 0.00002 0.00028 0.00199
H19 -0.05800 0.03968 -0.00294
H20 0.00364 -0.00573 -0.00573
H21 -0.00019 -0.00010 0.00055
H22 -0.00009 -0.00003 0.00394
H23 -0.00328 0.00218 -0.00370
H24 0.00431 0.00237 -0.00336
N1 0.00047 0.00041 0.00207
N2 -0.00061 0.00075 0.00084
N3 -0.00026 0.00054 0.00144
N4 0.00015 -0.00026 -0.00006
N5 -0.00099 -0.00052 0.00161
N6 -0.00039 0.00004 -0.00025
N7 0.00063 -0.00168 0.00184
N8 0.00043 0.00044 -0.00069
N9 0.00030 0.00124 0.00196
N10 0.00009 0.00027 -0.00052
N11 0.00059 -0.00046 0.00203
N12 -0.00004 -0.00034 -0.00001
Mg1 0.02027 -0.00964 -0.00323
Mg2 0.00021 0.00021 -0.00424
Mg3 -0.00022 0.00008 0.00591
Mg4 0.00005 -0.00025 -0.00359
Mg5 0.00072 -0.01111 0.01114
Mg6 -0.00025 0.00027 -0.00310
Mg7 0.00010 -0.00005 0.00610
Mg8 -0.00023 -0.00015 -0.00314
Mg9 0.00295 -0.00163 0.00828
Mg10 0.00031 -0.00040 -0.00224
Mg11 -0.00029 0.00008 0.00594
Mg12 0.00038 0.00031 -0.00226
Ti1 -0.00031 0.00029 -0.00053
Ti2 0.00336 0.00182 -0.00082
Ti3 -0.00288 0.00090 -0.00103
Ti4 -0.00040 0.00052 -0.00052
Ti5 0.00158 -0.00108 -0.00193
Ti6 -0.00047 -0.00458 -0.00072
Ti7 0.00119 -0.00093 -0.00215
Ti8 -0.00104 -0.00012 -0.00066
Ti9 -0.00135 -0.00061 -0.00053
Ti10 0.01596 -0.00982 -0.00014
Ti11 -0.00014 0.00197 -0.00027
Ti12 0.00025 -0.00003 -0.00081

H19 moved by -0.01299 0.00750 0.00000
H1 -0.00560 0.00379 0.00840
H2 -0.00050 0.00024 0.00369
H3 0.00150 0.00366 -0.00362
H4 -0.00562 0.00878 -0.00755
H5 -0.00019 -0.00016 0.00056
H6 -0.00012 -0.00013 0.00409
H7 0.00044 -0.00420 -0.00381
H8 0.00025 -0.00473 -0.00297
H9 -0.00230 -0.00290 -0.00333
H10 0.00011 0.00030 0.00408
H11 0.00463 -0.00284 -0.00390
H12 -0.00623 -0.00487 -0.00039
H13 -0.00016 -0.00001 0.00097
H14 -0.00009 0.00008 0.00202
H15 0.00411 0.00217 -0.00387
H16 -0.00380 0.00237 -0.00295
H17 0.00161 0.00381 -0.00390
H18 -0.00019 -0.00039 0.00206
H19 0.05312 -0.04464 -0.00608
H20 0.00501 0.00100 -0.00098
H21 -0.00019 -0.00010 0.00055
H22 -0.00018 -0.00005 0.00393
H23 -0.00329 0.00217 -0.00369
H24 0.00431 0.00237 -0.00336
N1 0.00052 0.00038 0.00174
N2 0.00053 -0.00007 -0.00087
N3 -0.00183 0.00045 0.00144
N4 0.00015 -0.00027 -0.00011
N5 -0.00109 -0.00047 0.00128
N6 0.00068 0.00049 0.00008
N7 0.00000 -0.00079 0.00177
N8 0.00044 0.00044 -0.00073
N9 0.00034 0.00123 0.00166
N10 0.00080 -0.00114 -0.00090
N11 0.00040 -0.00033 0.00178
N12 -0.00004 -0.00034 -0.00005
Mg1 -0.02266 0.01035 0.01615
Mg2 -0.00001 0.00038 -0.00300
Mg3 -0.00022 0.00008 0.00592
Mg4 0.00015 -0.00034 -0.00363
Mg5 -0.00139 0.01070 0.00088
Mg6 -0.00026 0.00004 -0.00315
Mg7 0.00010 -0.00004 0.00610
Mg8 -0.00029 -0.00017 -0.00309
Mg9 -0.00273 0.00182 0.00404
Mg10 0.00051 -0.00028 -0.00226
Mg11 -0.00029 0.00008 0.00595
Mg12 0.00043 0.00037 -0.00223
Ti1 -0.00032 0.00029 -0.00035
Ti2 -0.00422 -0.00290 -0.00033
Ti3 0.00226 -0.00149 0.00013
Ti4 -0.00040 0.00052 -0.00057
Ti5 0.00157 -0.00105 -0.00174
Ti6 -0.00163 0.00490 -0.00070
Ti7 0.00198 0.00306 -0.00152
Ti8 -0.00104 -0.00012 -0.00071
Ti9 -0.00135 -0.00061 -0.00037
Ti10 -0.01542 0.00991 -0.00104
Ti11 -0.00256 -0.00077 -0.00063
Ti12 0.00025 -0.00003 -0.00086

H19 moved by 0.01299 0.00750 0.00000
H1 0.00118 -0.00321 -0.00289
H2 -0.00005 -0.00029 0.00421
H3 -0.00030 0.00401 -0.00400
H4 0.00288 0.00175 -0.00073
H5 -0.00018 -0.00016 0.00056
H6 -0.00013 -0.00008 0.00412
H7 0.00044 -0.00420 -0.00381
H8 0.00025 -0.00473 -0.00296
H9 0.00549 0.00327 0.00947
H10 -0.00038 0.00036 0.00438
H11 0.00358 -0.00271 -0.00406
H12 0.00201 0.00098 -0.00803
H13 -0.00016 -0.00001 0.00097
H14 -0.00010 0.00005 0.00201
H15 0.00411 0.00217 -0.00388
H16 -0.00379 0.00237 -0.00294
H17 -0.00243 0.00297 -0.00290
H18 0.00037 0.00020 0.00196
H19 -0.05015 -0.02923 -0.00132
H20 0.00304 0.00140 -0.00112
H21 -0.00019 -0.00010 0.00055
H22 -0.00009 -0.00005 0.00395
H23 -0.00329 0.00218 -0.00369
H24 0.00431 0.00237 -0.00336
N1 0.00047 0.00038 0.00223
N2 -0.00108 0.00040 0.00068
N3 -0.00049 0.00103 0.00148
N4 0.00015 -0.00027 -0.00006
N5 -0.00099 -0.00046 0.00179
N6 -0.00032 -0.00066 0.00063
N7 0.00107 -0.00102 0.00184
N8 0.00043 0.00044 -0.00070
N9 0.00030 0.00122 0.00214
N10 0.00051 -0.00039 -0.00029
N11 0.00058 -0.00035 0.00216
N12 -0.00004 -0.00035 0.00000
Mg1 0.01209 -0.00351 0.00155
Mg2 0.00011 0.00016 -0.00425
Mg3 -0.00022 0.00008 0.00591
Mg4 0.00007 -0.00023 -0.00361
Mg5 0.00300 0.01234 0.00152
Mg6 -0.00016 0.00022 -0.00308
Mg7 0.00010 -0.00005 0.00609
Mg8 -0.00022 -0.00022 -0.00311
Mg9 0.00309 0.00177 0.01064
Mg10 0.00029 -0.00026 -0.00288
Mg11 -0.00029 0.00008 0.00594
Mg12 0.00035 0.00031 -0.00227
Ti1 -0.00030 0.00030 -0.00061
Ti2 -0.00041 0.00474 -0.00082
Ti3 -0.00111 0.00126 -0.00084
Ti4 -0.00040 0.00051 -0.00047
Ti5 0.00157 -0.00107 -0.00203
Ti6 0.00350 -0.00253 -0.00096
Ti7 -0.00074 -0.00027 -0.00249
Ti8 -0.00104 -0.00012 -0.00061
Ti9 -0.00134 -0.00060 -0.00062
Ti10 0.01523 0.00869 0.00026
Ti11 -0.00040 -0.00085 -0.00086
Ti12 0.00025 -0.00003 -0.00076

H19 moved by -0.01299 -0.00750 0.00000
H1 -0.00158 0.00347 0.00402
H2 -0.00023 0.00037 0.00367
H3 0.00120 0.00444 -0.00364
H4 -0.00239 0.00770 -0.00521
H5 -0.00019 -0.00016 0.00056
H6 -0.00015 -0.00017 0.00409
H7 0.00044 -0.00420 -0.00381
H8 0.00025 -0.00473 -0.00298
H9 -0.00591 -0.00331 -0.00768
H10 0.00010 -0.00012 0.00383
H11 0.00470 -0.00163 -0.00370
H12 -0.00965 -0.00575 0.00221
H13 -0.00016 -0.00001 0.00097
H14 -0.00007 0.00007 0.00203
H15 0.00411 0.00217 -0.00388
H16 -0.00380 0.00237 -0.00296
H17 0.00198 -0.00277 0.00402
H18 -0.00054 -0.00032 0.00209
H19 0.04346 0.02481 -0.00754
H20 0.00555 -0.00614 -0.00560
H21 -0.00020 -0.00010 0.00055
H22 -0.00019 -0.00002 0.00392
H23 -0.00329 0.00217 -0.00370
H24 0.00431 0.00237 -0.00336
N1 0.00052 0.00041 0.00160
N2 0.00098 0.00029 -0.00075
N3 -0.00159 -0.00005 0.00141
N4 0.00015 -0.00027 -0.00011
N5 -0.00110 -0.00053 0.00112
N6 0.00062 0.00118 -0.00080
N7 -0.00042 -0.00144 0.00177
N8 0.00044 0.00043 -0.00072
N9 0.00034 0.00126 0.00150
N10 0.00036 -0.00048 -0.00110
N11 0.00041 -0.00044 0.00165
N12 -0.00004 -0.00034 -0.00005
Mg1 -0.01297 0.00373 0.01063
Mg2 0.00009 0.00044 -0.00300
Mg3 -0.00022 0.00008 0.00593
Mg4 0.00013 -0.00036 -0.00362
Mg5 -0.00325 -0.01296 0.01059
Mg6 -0.00036 0.00009 -0.00317
Mg7 0.00010 -0.00005 0.00611
Mg8 -0.00030 -0.00010 -0.00312
Mg9 -0.00243 -0.00141 0.00214
Mg10 0.00053 -0.00042 -0.00163
Mg11 -0.00029 0.00008 0.00596
Mg12 0.00047 0.00037 -0.00222
Ti1 -0.00033 0.00029 -0.00028
Ti2 -0.00037 -0.00573 -0.00026
Ti3 0.00046 -0.00185 -0.00004
Ti4 -0.00040 0.00052 -0.00062
Ti5 0.00158 -0.00106 -0.00165
Ti6 -0.00554 0.00275 -0.00040
Ti7 0.00390 0.00241 -0.00124
Ti8 -0.00104 -0.00012 -0.00076
Ti9 -0.00136 -0.00062 -0.00029
Ti10 -0.01475 -0.00863 -0.00149
Ti11 -0.00232 0.00206 -0.00006
Ti12 0.00025 -0.00004 -0.00091

H19 moved by -0.00198 0.00000 0.01487
H1 -0.00246 0.00175 0.00271
H2 0.00008 -0.00006 0.00647
H3 0.00045 0.00435 -0.00812
H4 0.00847 -0.00036 0.00011
H5 -0.00019 -0.00017 0.00055
H6 -0.00012 -0.00014 0.00418
H7 0.00044 -0.00420 -0.00381
H8 0.00025 -0.00474 -0.00291
H9 0.00105 0.00058 0.00141
H10 -0.00009 0.00042 0.00666
H11 0.00428 -0.00237 -0.00820
H12 -0.01376 -0.00820 0.00154
H13 -0.00017 0.00000 0.00095
H14 -0.00010 0.00005 0.00212
H15 0.00411 0.00217 -0.00387
H16 -0.00380 0.00237 -0.00289
H17 0.00014 -0.00190 0.00177
H18 -0.00047 -0.00031 0.00540
H19 0.00744 -0.00177 -0.09991
H20 0.00401 0.00811 0.00027
H21 -0.00018 -0.00009 0.00054
H22 -0.00014 -0.00001 0.00401
H23 -0.00329 0.00217 -0.00369
H24 0.00431 0.00237 -0.00330
N1 0.00051 0.00038 0.00630
N2 0.00274 -0.00157 0.00150
N3 -0.00116 0.00046 0.00191
N4 0.00017 -0.00026 0.00034
N5 -0.00104 -0.00047 0.00598
N6 -0.00007 0.00360 0.00151
N7 0.00024 -0.00124 0.00227
N8 0.00041 0.00044 -0.00043
N9 0.00030 0.00123 0.00620
N10 -0.00142 -0.00158 0.00095
N11 0.00038 -0.00046 0.00179
N12 -0.00004 -0.00036 0.00040
Mg1 -0.00750 0.00333 0.02115
Mg2 0.00006 0.00047 -0.00883
Mg3 -0.00022 0.00008 0.00578
Mg4 0.00016 -0.00033 -0.00374
Mg5 -0.00078 -0.00528 0.01997
Mg6 -0.00035 0.00010 -0.00840
Mg7 0.00010 -0.00005 0.00592
Mg8 -0.00026 -0.00010 -0.00324
Mg9 -0.00157 -0.00066 0.01322
Mg10 0.00054 -0.00045 -0.00752
Mg11 -0.00029 0.00008 0.00581
Mg12 0.00037 0.00032 -0.00236
Ti1 -0.00032 0.00038 -0.00280
Ti2 -0.00070 -0.00111 0.00180
Ti3 -0.00096 0.00015 -0.00030
Ti4 -0.00040 0.00047 0.00037
Ti5 0.00157 -0.00111 -0.00442
Ti6 -0.00144 0.00067 0.00165
Ti7 0.00246 0.00171 -0.00214
Ti8 -0.00100 -0.00009 0.00023
Ti9 -0.00134 -0.00066 -0.00281
Ti10 0.00179 0.00237 0.04034
Ti11 -0.00140 -0.00049 -0.00037
Ti12 0.00022 -0.00001 0.00008

H19 moved by 0.00198 0.00000 -0.01487
H1 0.00198 -0.00137 -0.00150
H2 -0.00036 0.00014 0.00138
H3 0.00042 0.00404 0.00052
H4 -0.00791 0.00979 -0.00607
H5 -0.00019 -0.00014 0.00057
H6 -0.00016 -0.00011 0.00403
H7 0.00044 -0.00420 -0.00381
H8 0.00025 -0.00473 -0.00302
H9 -0.00124 -0.00049 0.00068
H10 -0.00019 -0.00017 0.00154
H11 0.00393 -0.00196 0.00047
H12 0.00606 0.00340 -0.00742
H13 -0.00014 -0.00002 0.00098
H14 -0.00007 0.00007 0.00193
H15 0.00411 0.00217 -0.00387
H16 -0.00379 0.00236 -0.00300
H17 -0.00054 0.00195 -0.00056
H18 0.00030 0.00018 -0.00136
H19 -0.01348 -0.00255 0.09665
H20 0.00459 -0.01274 -0.00699
H21 -0.00021 -0.00011 0.00056
H22 -0.00013 -0.00006 0.00386
H23 -0.00329 0.00218 -0.00369
H24 0.00430 0.00237 -0.00341
N1 0.00049 0.00041 -0.00250
N2 -0.00289 0.00231 -0.00155
N3 -0.00092 0.00054 0.00098
N4 0.00013 -0.00028 -0.00052
N5 -0.00104 -0.00052 -0.00311
N6 0.00038 -0.00314 -0.00169
N7 0.00041 -0.00124 0.00135
N8 0.00045 0.00043 -0.00099
N9 0.00034 0.00124 -0.00260
N10 0.00232 0.00072 -0.00239
N11 0.00062 -0.00033 0.00202
N12 -0.00004 -0.00032 -0.00047
Mg1 0.00650 -0.00326 -0.00924
Mg2 0.00014 0.00013 0.00162
Mg3 -0.00022 0.00008 0.00606
Mg4 0.00005 -0.00027 -0.00348
Mg5 0.00035 0.00488 -0.00817
Mg6 -0.00017 0.00021 0.00218
Mg7 0.00010 -0.00005 0.00627
Mg8 -0.00026 -0.00021 -0.00299
Mg9 0.00205 0.00092 -0.00081
Mg10 0.00027 -0.00023 0.00304
Mg11 -0.00029 0.00008 0.00609
Mg12 0.00044 0.00036 -0.00212
Ti1 -0.00032 0.00021 0.00191
Ti2 -0.00009 0.00008 -0.00281
Ti3 0.00032 -0.00073 -0.00058
Ti4 -0.00039 0.00057 -0.00144
Ti5 0.00157 -0.00102 0.00075
Ti6 -0.00062 -0.00044 -0.00293
Ti7 0.00068 0.00041 -0.00152
Ti8 -0.00108 -0.00015 -0.00158
Ti9 -0.00136 -0.00056 0.00190
Ti10 -0.00158 -0.00246 -0.04680
Ti11 -0.00130 0.00170 -0.00053
Ti12 0.00028 -0.00005 -0.00173

H20 moved by 0.01299 -0.00750 0.00000
H1 0.00045 0.00049 0.00040
H2 0.00046 0.00101 0.00225
H3 0.00339 0.00717 -0.00945
H4 0.00333 0.00355 -0.00306
H5 -0.00019 -0.00016 0.00056
H6 -0.00014 -0.00013 0.00411
H7 0.00044 -0.00420 -0.00380
H8 0.00025 -0.00473 -0.00296
H9 -0.00013 -0.00070 0.00081
H10 -0.00068 -0.00088 0.00242
H11 0.00992 -0.00553 0.00685
H12 -0.00123 -0.00444 -0.00304
H13 -0.00016 -0.00001 0.00097
H14 -0.00008 0.00006 0.00204
H15 0.00411 0.00217 -0.00387
H16 -0.00380 0.00237 -0.00294
H17 0.00050 -0.00029 0.00078
H18 0.00335 -0.00204 0.00765
H19 -0.00439 -0.00621 -0.00934
H20 -0.06730 0.03897 -0.00917
H21 -0.00019 -0.00010 0.00055
H22 -0.00014 -0.00003 0.00394
H23 -0.00329 0.00218 -0.00369
H24 0.00431 0.00237 -0.00335
N1 0.00105 0.00008 0.00275
N2 0.00000 0.00040 -0.00021
N3 -0.00106 0.00047 0.00146
N4 0.00010 -0.00029 -0.00005
N5 -0.00152 -0.00078 0.00167
N6 0.00013 0.00022 -0.00027
N7 0.00030 -0.00122 0.00185
N8 0.00047 0.00042 -0.00069
N9 0.00033 0.00180 0.00204
N10 0.00044 -0.00044 -0.00081
N11 0.00051 -0.00037 0.00193
N12 -0.00004 -0.00029 0.00001
Mg1 0.01050 -0.00058 0.01117
Mg2 0.00036 0.00252 -0.00402
Mg3 -0.00022 0.00008 0.00589
Mg4 0.00010 -0.00030 -0.00364
Mg5 0.00561 -0.00916 0.01114
Mg6 -0.00205 -0.00118 -0.00352
Mg7 0.00010 -0.00005 0.00606
Mg8 -0.00026 -0.00015 -0.00314
Mg9 0.03371 -0.01935 -0.00049
Mg10 0.00230 -0.00144 -0.00288
Mg11 -0.00029 0.00008 0.00592
Mg12 0.00041 0.00034 -0.00226
Ti1 -0.00045 0.00018 -0.00068
Ti2 0.00043 -0.00082 0.00143
Ti3 -0.00017 -0.00027 -0.00038
Ti4 -0.00040 0.00051 -0.00045
Ti5 0.00176 -0.00117 -0.00205
Ti6 0.00022 -0.00062 -0.00328
Ti7 0.00162 0.00093 -0.00178
Ti8 -0.00104 -0.00011 -0.00059
Ti9 -0.00132 -0.00044 -0.00069
Ti10 0.00092 -0.00055 0.00113
Ti11 -0.00157 0.00074 -0.00043
Ti12 0.00026 -0.00004 -0.00075

H20 moved by -0.01299 0.00750 0.00000
H1 -0.00082 -0.00017 0.00073
H2 -0.00072 -0.00094 0.00561
H3 -0.00257 0.00123 0.00186
H4 -0.00288 0.00586 -0.00290
H5 -0.00019 -0.00016 0.00056
H6 -0.00014 -0.00012 0.00409
H7 0.00044 -0.00420 -0.00382
H8 0.00025 -0.00473 -0.00298
H9 -0.00019 0.00072 0.00114
H10 0.00041 0.00111 0.00578
H11 -0.00173 0.00121 -0.01474
H12 -0.00634 -0.00022 -0.00288
H13 -0.00016 -0.00001 0.00097
H14 -0.00009 0.00006 0.00200
H15 0.00411 0.00217 -0.00388
H16 -0.00379 0.00237 -0.00296
H17 -0.00089 0.00050 0.00033
H18 -0.00350 0.00192 -0.00355
H19 -0.00221 0.00192 0.00198
H20 0.07289 -0.04196 0.00344
H21 -0.00020 -0.00010 0.00055
H22 -0.00013 -0.00004 0.00392
H23 -0.00329 0.00217 -0.00370
H24 0.00431 0.00237 -0.00337
N1 -0.00005 0.00071 0.00107
N2 -0.00008 0.00028 0.00014
N3 -0.00103 0.00052 0.00142
N4 0.00019 -0.00024 -0.00013
N5 -0.00056 -0.00021 0.00122
N6 0.00017 0.00032 0.00008
N7 0.00035 -0.00125 0.00177
N8 0.00040 0.00046 -0.00074
N9 0.00031 0.00068 0.00159
N10 0.00042 -0.00044 -0.00062
N11 0.00048 -0.00042 0.00188
N12 -0.00004 -0.00039 -0.00007
Mg1 -0.01121 0.00014 0.00060
Mg2 -0.00016 -0.00191 -0.00322
Mg3 -0.00022 0.00008 0.00595
Mg4 0.00010 -0.00030 -0.00359
Mg5 -0.00587 0.00926 0.00058
Mg6 0.00153 0.00148 -0.00272
Mg7 0.00010 -0.00005 0.00614
Mg8 -0.00026 -0.00016 -0.00309
Mg9 -0.03038 0.01764 0.01203
Mg10 -0.00148 0.00075 -0.00161
Mg11 -0.00029 0.00008 0.00598
Mg12 0.00040 0.00034 -0.00222
Ti1 -0.00018 0.00040 -0.00019
Ti2 -0.00124 -0.00021 -0.00253
Ti3 -0.00046 -0.00032 -0.00048
Ti4 -0.00039 0.00053 -0.00063
Ti5 0.00138 -0.00096 -0.00161
Ti6 -0.00231 0.00087 0.00194
Ti7 0.00153 0.00120 -0.00188
Ti8 -0.00104 -0.00013 -0.00077
Ti9 -0.00138 -0.00078 -0.00021
Ti10 -0.00043 0.00063 -0.00282
Ti11 -0.00114 0.00048 -0.00047
Ti12 0.00024 -0.00003 -0.00091

H20 moved by 0.01299 0.00750 0.00000
H1 -0.00018 0.00090 0.00050
H2 0.00189 0.00127 0.00056
H3 0.00652 0.00796 -0.01442
H4 0.00478 0.00688 -0.00312
H5 -0.00019 -0.00016 0.00056
H6 -0.00014 -0.00012 0.00411
H7 0.00044 -0.00420 -0.00381
H8 0.00025 -0.00473 -0.00296
H9 0.00051 -0.00033 0.00088
H10 -0.00064 0.00150 0.00581
H11 0.00659 -0.00466 0.00153
H12 -0.00168 0.00049 -0.00289
H13 -0.00016 -0.00001 0.00097
H14 -0.00008 0.00006 0.00203
H15 0.00411 0.00217 -0.00387
H16 -0.00380 0.00237 -0.00294
H17 0.00055 0.00060 0.00066
H18 0.00123 -0.00172 0.00482
H19 -0.00413 0.00093 0.00123
H20 -0.05910 -0.03183 -0.00570
H21 -0.00019 -0.00010 0.00055
H22 -0.00014 -0.00004 0.00394
H23 -0.00329 0.00218 -0.00369
H24 0.00431 0.00237 -0.00335
N1 0.00057 -0.00012 0.00233
N2 0.00000 0.00043 -0.00024
N3 -0.00108 0.00047 0.00142
N4 0.00015 -0.00032 -0.00007
N5 -0.00149 -0.00024 0.00182
N6 0.00016 0.00030 -0.00006
N7 0.00031 -0.00122 0.00183
N8 0.00046 0.00045 -0.00071
N9 0.00077 0.00153 0.00166
N10 0.00047 -0.00038 -0.00076
N11 0.00051 -0.00041 0.00195
N12 -0.00008 -0.00032 -0.00002
Mg1 0.01514 0.01095 0.01696
Mg2 -0.00123 0.00161 -0.00391
Mg3 -0.00022 0.00008 0.00590
Mg4 0.00010 -0.00030 -0.00362
Mg5 0.00734 0.01077 -0.00055
Mg6 -0.00024 -0.00167 -0.00324
Mg7 0.00010 -0.00005 0.00608
Mg8 -0.00026 -0.00016 -0.00312
Mg9 0.01899 -0.00485 0.00293
Mg10 0.00214 0.00047 -0.00256
Mg11 -0.00029 0.00008 0.00593
Mg12 0.00041 0.00034 -0.00225
Ti1 -0.00044 0.00037 -0.00052
Ti2 0.00090 -0.00029 0.00267
Ti3 -0.00021 -0.00017 -0.00042
Ti4 -0.00040 0.00052 -0.00050
Ti5 0.00161 -0.00122 -0.00194
Ti6 -0.00024 0.00001 -0.00200
Ti7 0.00167 0.00108 -0.00180
Ti8 -0.00103 -0.00011 -0.00063
Ti9 -0.00119 -0.00050 -0.00061
Ti10 0.00051 0.00069 -0.00208
Ti11 -0.00158 0.00045 -0.00044
Ti12 0.00025 -0.00004 -0.00079

H20 moved by -0.01299 -0.00750 0.00000
H1 -0.00018 -0.00058 0.00063
H2 -0.00217 -0.00120 0.00734
H3 -0.00562 0.00044 0.00668
H4 -0.00433 0.00265 -0.00283
H5 -0.00018 -0.00016 0.00056
H6 -0.00014 -0.00012 0.00410
H7 0.00044 -0.00420 -0.00382
H8 0.00025 -0.00473 -0.00297
H9 -0.00082 0.00035 0.00107
H10 0.00034 -0.00127 0.00239
H11 0.00170 0.00033 -0.00926
H12 -0.00590 -0.00529 -0.00302
H13 -0.00016 -0.00001 0.00097
H14 -0.00009 0.00006 0.00201
H15 0.00411 0.00217 -0.00388
H16 -0.00379 0.00237 -0.00296
H17 -0.00094 -0.00039 0.00044
H18 -0.00143 0.00160 -0.00078
H19 -0.00242 -0.00521 -0.00855
H20 0.06904 0.02825 0.00064
H21 -0.00019 -0.00010 0.00055
H22 -0.00013 -0.00003 0.00393
H23 -0.00329 0.00217 -0.00370
H24 0.00431 0.00237 -0.00337
N1 0.00043 0.00091 0.00149
N2 -0.00008 0.00026 0.00017
N3 -0.00101 0.00052 0.00146
N4 0.00015 -0.00022 -0.00010
N5 -0.00059 -0.00075 0.00107
N6 0.00013 0.00025 -0.00013
N7 0.00033 -0.00125 0.00179
N8 0.00040 0.00042 -0.00072
N9 -0.00013 0.00094 0.00196
N10 0.00040 -0.00049 -0.00067
N11 0.00049 -0.00038 0.00186
N12 0.00001 -0.00037 -0.00005
Mg1 -0.01736 -0.01221 -0.00634
Mg2 0.00144 -0.00102 -0.00333
Mg3 -0.00022 0.00008 0.00593
Mg4 0.00010 -0.00030 -0.00360
Mg5 -0.00793 -0.01049 0.01214
Mg6 -0.00027 0.00199 -0.00300
Mg7 0.00010 -0.00005 0.00612
Mg8 -0.00026 -0.00015 -0.00311
Mg9 -0.01837 0.00437 0.00919
Mg10 -0.00133 -0.00115 -0.00192
Mg11 -0.00029 0.00008 0.00596
Mg12 0.00040 0.00034 -0.00223
Ti1 -0.00019 0.00021 -0.00035
Ti2 -0.00169 -0.00075 -0.00374
Ti3 -0.00042 -0.00041 -0.00045
Ti4 -0.00039 0.00052 -0.00059
Ti5 0.00154 -0.00091 -0.00172
Ti6 -0.00182 0.00023 0.00062
Ti7 0.00148 0.00105 -0.00186
Ti8 -0.00105 -0.00012 -0.00074
Ti9 -0.00151 -0.00072 -0.00030
Ti10 0.00001 -0.00061 0.00039
Ti11 -0.00112 0.00077 -0.00046
Ti12 0.00025 -0.00003 -0.00088

H20 moved by -0.00198 0.00000 0.01487
H1 -0.00027 0.00020 0.00109
H2 -0.00278 -0.00167 0.00799
H3 -0.00423 0.00149 0.00103
H4 -0.00045 0.00457 -0.00421
H5 -0.00019 -0.00018 0.00055
H6 -0.00014 -0.00012 0.00420
H7 0.00044 -0.00420 -0.00375
H8 0.00025 -0.00474 -0.00287
H9 -0.00034 0.00006 0.00150
H10 0.00005 0.00297 0.00776
H11 0.00786 -0.00425 -0.00120
H12 -0.00414 -0.00228 -0.00421
H13 -0.00017 0.00000 0.00096
H14 -0.00009 0.00006 0.00217
H15 0.00411 0.00216 -0.00382
H16 -0.00381 0.00237 -0.00284
H17 -0.00047 0.00019 -0.00011
H18 0.00330 -0.00194 0.00619
H19 -0.00321 0.00246 -0.00001
H20 0.00921 -0.00022 -0.05347
H21 -0.00018 -0.00009 0.00054
H22 -0.00014 -0.00004 0.00404
H23 -0.00328 0.00217 -0.00364
H24 0.00432 0.00238 -0.00326
N1 0.00068 0.00032 0.00629
N2 -0.00020 0.00024 0.00006
N3 -0.00103 0.00049 0.00183
N4 0.00017 -0.00025 0.00037
N5 -0.00101 -0.00032 0.00586
N6 0.00013 0.00045 -0.00002
N7 0.00032 -0.00123 0.00219
N8 0.00041 0.00045 -0.00044
N9 0.00012 0.00111 0.00627
N10 0.00056 -0.00050 -0.00082
N11 0.00050 -0.00040 0.00229
N12 -0.00004 -0.00037 0.00043
Mg1 0.00628 0.00430 0.01815
Mg2 0.00021 0.00044 -0.00761
Mg3 -0.00022 0.00008 0.00568
Mg4 0.00011 -0.00030 -0.00380
Mg5 -0.00145 -0.01015 0.01944
Mg6 -0.00047 0.00016 -0.00712
Mg7 0.00010 -0.00005 0.00578
Mg8 -0.00027 -0.00016 -0.00330
Mg9 -0.00825 0.00439 0.01499
Mg10 0.00039 -0.00047 -0.00884
Mg11 -0.00029 0.00008 0.00571
Mg12 0.00041 0.00035 -0.00243
Ti1 -0.00029 0.00024 -0.00279
Ti2 -0.00159 -0.00106 -0.00128
Ti3 -0.00033 -0.00030 -0.00048
Ti4 -0.00041 0.00048 0.00033
Ti5 0.00153 -0.00103 -0.00442
Ti6 0.00004 -0.00053 -0.00068
Ti7 0.00156 0.00107 -0.00192
Ti8 -0.00101 -0.00009 0.00019
Ti9 -0.00132 -0.00060 -0.00280
Ti10 0.00013 0.00120 -0.00124
Ti11 -0.00133 0.00061 -0.00044
Ti12 0.00022 -0.00002 0.00004

H20 moved by 0.00198 0.00000 -0.01487
H1 -0.00010 0.00011 0.00004
H2 0.00246 0.00171 -0.00008
H3 0.00516 0.00694 -0.00868
H4 0.00095 0.00488 -0.00171
H5 -0.00019 -0.00014 0.00057
H6 -0.00014 -0.00012 0.00400
H7 0.00044 -0.00421 -0.00386
H8 0.00025 -0.00472 -0.00307
H9 0.00002 -0.00004 0.00044
H10 -0.00032 -0.00268 0.00047
H11 0.00034 -0.00007 -0.00653
H12 -0.00345 -0.00245 -0.00168
H13 -0.00014 -0.00002 0.00098
H14 -0.00008 0.00006 0.00187
H15 0.00412 0.00217 -0.00393
H16 -0.00378 0.00236 -0.00305
H17 0.00009 0.00001 0.00118
H18 -0.00342 0.00180 -0.00214
H19 -0.00336 -0.00685 -0.00737
H20 -0.00037 -0.00489 0.04655
H21 -0.00021 -0.00011 0.00056
H22 -0.00014 -0.00004 0.00383
H23 -0.00329 0.00218 -0.00374
H24 0.00430 0.00236 -0.00346
N1 0.00032 0.00046 -0.00248
N2 0.00012 0.00044 -0.00012
N3 -0.00105 0.00050 0.00104
N4 0.00013 -0.00028 -0.00055
N5 -0.00108 -0.00066 -0.00298
N6 0.00017 0.00008 -0.00016
N7 0.00032 -0.00124 0.00142
N8 0.00046 0.00043 -0.00098
N9 0.00052 0.00136 -0.00265
N10 0.00030 -0.00037 -0.00060
N11 0.00050 -0.00039 0.00151
N12 -0.00004 -0.00032 -0.00049
Mg1 -0.00709 -0.00458 -0.00620
Mg2 -0.00001 0.00015 0.00040
Mg3 -0.00022 0.00008 0.00616
Mg4 0.00009 -0.00029 -0.00342
Mg5 0.00100 0.01050 -0.00764
Mg6 -0.00005 0.00015 0.00091
Mg7 0.00010 -0.00005 0.00641
Mg8 -0.00025 -0.00015 -0.00292
Mg9 0.00842 -0.00429 -0.00258
Mg10 0.00042 -0.00021 0.00435
Mg11 -0.00029 0.00008 0.00619
Mg12 0.00040 0.00033 -0.00204
Ti1 -0.00034 0.00035 0.00190
Ti2 0.00082 0.00003 0.00018
Ti3 -0.00030 -0.00028 -0.00040
Ti4 -0.00039 0.00056 -0.00139
Ti5 0.00162 -0.00110 0.00074
Ti6 -0.00214 0.00077 -0.00070
Ti7 0.00159 0.00106 -0.00175
Ti8 -0.00107 -0.00015 -0.00153
Ti9 -0.00139 -0.00062 0.00188
Ti10 0.00038 -0.00115 -0.00045
Ti11 -0.00138 0.00061 -0.00047
Ti12 0.00028 -0.00005 -0.00168

N1 moved by 0.01299 -0.00750 0.00000
H1 -0.00018 0.00016 0.00057
H2 -0.00198 -0.00331 0.00118
H3 0.00042 0.00422 -0.00378
H4 0.00027 0.00528 -0.00299
H5 -0.00055 -0.00008 0.00045
H6 -0.00014 -0.00012 0.00410
H7 0.00074 -0.00472 -0.00380
H8 0.00024 -0.00476 -0.00297
H9 -0.00016 0.00001 0.00098
H10 0.00184 0.00339 0.00135
H11 0.00417 -0.00220 -0.00385
H12 -0.00426 -0.00266 -0.00297
H13 -0.00096 0.00045 0.00124
H14 -0.00009 0.00006 0.00203
H15 0.00471 0.00216 -0.00386
H16 -0.00381 0.00238 -0.00294
H17 -0.00019 0.00010 0.00054
H18 0.00415 -0.00250 0.00709
H19 -0.00331 -0.00217 -0.00366
H20 0.00486 -0.00269 -0.00308
H21 -0.00045 0.00018 0.00044
H22 -0.00014 -0.00004 0.00393
H23 -0.00321 0.00213 -0.00382
H24 0.00432 0.00240 -0.00336
N1 -0.17976 0.10448 0.00908
N2 -0.00004 0.00034 -0.00004
N3 -0.00104 0.00050 0.00144
N4 -0.00258 -0.01136 -0.00205
N5 0.03313 -0.01947 0.00067
N6 0.00015 0.00027 -0.00009
N7 0.00032 -0.00124 0.00181
N8 0.02001 -0.01087 0.00155
N9 0.03383 -0.01887 0.00104
N10 0.00044 -0.00044 -0.00072
N11 0.00050 -0.00039 0.00191
N12 0.00820 0.00756 -0.00200
Mg1 -0.00039 -0.00016 0.00623
Mg2 0.01278 -0.00323 -0.00025
Mg3 -0.00017 0.00011 0.00608
Mg4 0.00010 -0.00030 -0.00361
Mg5 -0.00020 0.00005 0.00620
Mg6 0.00914 -0.00905 0.00025
Mg7 0.00007 -0.00003 0.00599
Mg8 -0.00026 -0.00015 -0.00312
Mg9 0.00031 -0.00008 0.00422
Mg10 0.02087 -0.01216 -0.01392
Mg11 -0.00029 0.00003 0.00611
Mg12 0.00041 0.00034 -0.00224
Ti1 0.01002 -0.01807 -0.00786
Ti2 -0.00041 -0.00053 -0.00053
Ti3 -0.00031 -0.00029 -0.00044
Ti4 0.00350 0.00249 -0.00033
Ti5 0.00224 -0.00145 0.01555
Ti6 -0.00102 0.00011 -0.00067
Ti7 0.00157 0.00106 -0.00183
Ti8 -0.00080 -0.00447 -0.00047
Ti9 0.01972 -0.00039 -0.00787
Ti10 0.00025 0.00005 -0.00082
Ti11 -0.00135 0.00061 -0.00045
Ti12 0.00481 -0.00267 -0.00157

N1 moved by -0.01299 0.00750 0.00000
H1 -0.00019 0.00016 0.00055
H2 0.00168 0.00351 0.00673
H3 0.00046 0.00418 -0.00381
H4 0.00023 0.00418 -0.00292
H5 0.00019 -0.00027 0.00066
H6 -0.00014 -0.00012 0.00410
H7 0.00014 -0.00369 -0.00384
H8 0.00027 -0.00471 -0.00297
H9 -0.00016 0.00001 0.00096
H10 -0.00224 -0.00319 0.00690
H11 0.00405 -0.00213 -0.00387
H12 -0.00333 -0.00207 -0.00290
H13 0.00062 -0.00046 0.00069
H14 -0.00008 0.00006 0.00201
H15 0.00352 0.00218 -0.00390
H16 -0.00378 0.00236 -0.00295
H17 -0.00020 0.00010 0.00056
H18 -0.00428 0.00236 -0.00307
H19 -0.00326 -0.00218 -0.00369
H20 0.00376 -0.00205 -0.00361
H21 0.00009 -0.00036 0.00065
H22 -0.00014 -0.00004 0.00394
H23 -0.00337 0.00223 -0.00357
H24 0.00429 0.00234 -0.00336
N1 0.18109 -0.10388 -0.00625
N2 -0.00004 0.00034 -0.00002
N3 -0.00104 0.00050 0.00144
N4 0.00295 0.01090 0.00182
N5 -0.03571 0.01785 0.00212
N6 0.00015 0.00027 -0.00008
N7 0.00032 -0.00124 0.00181
N8 -0.01931 0.01184 -0.00246
N9 -0.03290 0.02209 0.00248
N10 0.00043 -0.00043 -0.00070
N11 0.00050 -0.00040 0.00190
N12 -0.00831 -0.00835 0.00188
Mg1 -0.00019 -0.00001 0.00560
Mg2 -0.01311 0.00340 -0.00733
Mg3 -0.00026 0.00005 0.00576
Mg4 0.00010 -0.00029 -0.00362
Mg5 -0.00023 -0.00020 0.00557
Mg6 -0.00955 0.01004 -0.00683
Mg7 0.00013 -0.00007 0.00620
Mg8 -0.00026 -0.00016 -0.00312
Mg9 -0.00011 0.00017 0.00791
Mg10 -0.01779 0.01017 0.00747
Mg11 -0.00029 0.00014 0.00579
Mg12 0.00040 0.00034 -0.00225
Ti1 -0.00999 0.01935 0.00759
Ti2 -0.00038 -0.00051 -0.00056
Ti3 -0.00032 -0.00029 -0.00044
Ti4 -0.00431 -0.00144 -0.00067
Ti5 -0.00122 0.00055 -0.01734
Ti6 -0.00106 0.00013 -0.00070
Ti7 0.00157 0.00107 -0.00184
Ti8 -0.00130 0.00425 -0.00081
Ti9 -0.02270 -0.00175 0.00757
Ti10 0.00025 0.00002 -0.00085
Ti11 -0.00135 0.00061 -0.00046
Ti12 -0.00428 0.00258 0.00007

N1 moved by 0.01299 0.00750 0.00000
H1 -0.00018 0.00016 0.00058
H2 -0.00200 0.00371 0.00683
H3 0.00042 0.00419 -0.00379
H4 0.00071 0.00502 -0.00311
H5 -0.00080 -0.00052 0.00020
H6 -0.00014 -0.00012 0.00410
H7 0.00112 -0.00400 -0.00382
H8 0.00022 -0.00476 -0.00297
H9 -0.00016 0.00001 0.00096
H10 0.00593 0.00358 -0.00156
H11 0.00416 -0.00214 -0.00386
H12 -0.00425 -0.00212 -0.00282
H13 -0.00071 -0.00006 0.00110
H14 -0.00009 0.00005 0.00203
H15 0.00453 0.00285 -0.00385
H16 -0.00380 0.00238 -0.00295
H17 -0.00019 0.00010 0.00055
H18 0.00145 -0.00236 0.00459
H19 -0.00331 -0.00219 -0.00368
H20 0.00438 -0.00288 -0.00321
H21 -0.00048 -0.00054 0.00080
H22 -0.00014 -0.00004 0.00393
H23 -0.00318 0.00225 -0.00375
H24 0.00432 0.00235 -0.00336
N1 -0.17711 -0.09876 0.00530
N2 -0.00004 0.00034 -0.00003
N3 -0.00104 0.00049 0.00145
N4 -0.00241 0.01096 0.00243
N5 0.03331 0.01816 0.00069
N6 0.00015 0.00027 -0.00009
N7 0.00032 -0.00124 0.00181
N8 0.00940 -0.00682 0.00027
N9 0.03252 0.01950 0.00173
N10 0.00043 -0.00044 -0.00072
N11 0.00050 -0.00039 0.00191
N12 0.01924 0.01107 -0.00427
Mg1 -0.00039 -0.00003 0.00555
Mg2 0.01564 0.00969 0.00321
Mg3 -0.00016 0.00007 0.00577
Mg4 0.00010 -0.00030 -0.00361
Mg5 -0.00010 -0.00001 0.00657
Mg6 0.00942 0.01036 -0.00749
Mg7 0.00007 -0.00006 0.00604
Mg8 -0.00026 -0.00015 -0.00312
Mg9 0.00015 -0.00012 0.00513
Mg10 0.01531 0.00244 -0.00778
Mg11 -0.00033 0.00008 0.00625
Mg12 0.00041 0.00034 -0.00224
Ti1 -0.00010 -0.00042 -0.01738
Ti2 -0.00040 -0.00054 -0.00055
Ti3 -0.00031 -0.00029 -0.00043
Ti4 -0.00040 0.00422 -0.00059
Ti5 0.01232 0.01648 0.00673
Ti6 -0.00103 0.00012 -0.00068
Ti7 0.00157 0.00107 -0.00183
Ti8 0.00245 -0.00264 -0.00038
Ti9 0.01928 -0.00165 0.00988
Ti10 0.00024 0.00004 -0.00084
Ti11 -0.00135 0.00061 -0.00045
Ti12 0.00481 0.00263 -0.00116

N1 moved by -0.01299 -0.00750 0.00000
H1 -0.00019 0.00015 0.00055
H2 0.00175 -0.00351 0.00109
H3 0.00046 0.00421 -0.00381
H4 -0.00020 0.00445 -0.00281
H5 0.00044 0.00021 0.00092
H6 -0.00014 -0.00012 0.00410
H7 -0.00026 -0.00439 -0.00381
H8 0.00029 -0.00471 -0.00297
H9 -0.00016 0.00001 0.00098
H10 -0.00627 -0.00336 0.00972
H11 0.00406 -0.00219 -0.00386
H12 -0.00335 -0.00261 -0.00305
H13 0.00038 0.00000 0.00083
H14 -0.00008 0.00006 0.00202
H15 0.00369 0.00147 -0.00391
H16 -0.00379 0.00235 -0.00295
H17 -0.00020 0.00010 0.00056
H18 -0.00153 0.00221 -0.00049
H19 -0.00326 -0.00216 -0.00368
H20 0.00424 -0.00186 -0.00348
H21 0.00006 0.00035 0.00030
H22 -0.00014 -0.00004 0.00394
H23 -0.00337 0.00211 -0.00363
H24 0.00430 0.00239 -0.00336
N1 0.17784 0.09939 -0.00224
N2 -0.00004 0.00034 -0.00004
N3 -0.00104 0.00050 0.00144
N4 0.00264 -0.01139 -0.00265
N5 -0.03572 -0.01847 0.00209
N6 0.00015 0.00027 -0.00009
N7 0.00032 -0.00124 0.00181
N8 -0.00849 0.00758 -0.00172
N9 -0.03143 -0.01763 0.00179
N10 0.00043 -0.00043 -0.00072
N11 0.00050 -0.00040 0.00191
N12 -0.01916 -0.01165 0.00473
Mg1 -0.00019 -0.00014 0.00628
Mg2 -0.01759 -0.01039 -0.01227
Mg3 -0.00028 0.00009 0.00607
Mg4 0.00010 -0.00030 -0.00362
Mg5 -0.00034 -0.00014 0.00520
Mg6 -0.01004 -0.00930 0.00086
Mg7 0.00013 -0.00003 0.00615
Mg8 -0.00026 -0.00016 -0.00312
Mg9 0.00006 0.00021 0.00697
Mg10 -0.01393 -0.00359 0.00290
Mg11 -0.00024 0.00009 0.00564
Mg12 0.00040 0.00034 -0.00225
Ti1 0.00142 0.00211 0.01812
Ti2 -0.00040 -0.00050 -0.00054
Ti3 -0.00032 -0.00029 -0.00043
Ti4 -0.00036 -0.00319 -0.00043
Ti5 -0.00980 -0.01788 -0.00975
Ti6 -0.00105 0.00011 -0.00068
Ti7 0.00157 0.00106 -0.00183
Ti8 -0.00448 0.00242 -0.00090
Ti9 -0.02170 -0.00042 -0.01021
Ti10 0.00026 0.00003 -0.00083
Ti11 -0.00135 0.00061 -0.00045
Ti12 -0.00435 -0.00273 -0.00035

N1 moved by -0.00198 0.00000 0.01487
H1 -0.00018 0.00017 0.00067
H2 -0.00025 0.01311 0.01087
H3 0.00045 0.00389 0.00062
H4 -0.00008 0.00490 0.00151
H5 0.00006 -0.00013 0.00055
H6 -0.00014 -0.00012 0.00451
H7 0.00035 -0.00419 -0.00335
H8 0.00029 -0.00475 -0.00257
H9 -0.00017 0.00000 0.00107
H10 -0.01227 -0.00658 0.01167
H11 0.00382 -0.00201 0.00070
H12 -0.00407 -0.00222 0.00151
H13 -0.00008 -0.00003 0.00108
H14 -0.00009 0.00006 0.00258
H15 0.00404 0.00213 -0.00342
H16 -0.00383 0.00239 -0.00256
H17 -0.00018 0.00009 0.00066
H18 0.00744 -0.00430 0.00968
H19 -0.00301 -0.00202 0.00074
H20 0.00498 -0.00272 0.00109
H21 -0.00007 -0.00023 0.00050
H22 -0.00014 -0.00004 0.00434
H23 -0.00308 0.00205 -0.00377
H24 0.00434 0.00235 -0.00296
N1 0.03437 -0.00375 -0.23508
N2 -0.00004 0.00032 0.00017
N3 -0.00103 0.00047 0.00257
N4 0.00089 0.00259 0.01021
N5 -0.00589 -0.00116 -0.02931
N6 0.00013 0.00028 0.00012
N7 0.00031 -0.00121 0.00293
N8 0.00086 0.00035 0.00827
N9 -0.00385 0.00137 -0.02900
N10 0.00045 -0.00042 -0.00091
N11 0.00050 -0.00039 0.00303
N12 -0.00451 -0.00357 0.01084
Mg1 -0.00027 -0.00011 -0.00316
Mg2 -0.00053 0.00156 0.02003
Mg3 -0.00024 -0.00011 0.00513
Mg4 0.00010 -0.00033 -0.00443
Mg5 -0.00020 -0.00008 -0.00327
Mg6 -0.00244 -0.00196 0.02130
Mg7 0.00001 0.00001 0.00502
Mg8 -0.00028 -0.00014 -0.00393
Mg9 0.00035 -0.00008 -0.00607
Mg10 -0.00472 0.00174 0.02461
Mg11 -0.00013 0.00019 0.00513
Mg12 0.00043 0.00036 -0.00306
Ti1 0.00196 0.00344 0.05635
Ti2 -0.00039 -0.00033 -0.00122
Ti3 -0.00032 -0.00029 -0.00066
Ti4 -0.00112 0.00005 0.00277
Ti5 -0.00492 0.00091 0.05339
Ti6 -0.00087 0.00003 -0.00143
Ti7 0.00157 0.00106 -0.00215
Ti8 -0.00152 0.00079 0.00260
Ti9 -0.00443 -0.00422 0.05436
Ti10 0.00007 -0.00007 -0.00152
Ti11 -0.00135 0.00061 -0.00068
Ti12 -0.00106 0.00031 0.00146

N1 moved by 0.00198 0.00000 -0.01487
H1 -0.00019 0.00015 0.00045
H2 -0.00003 -0.01318 -0.00307
H3 0.00043 0.00451 -0.00825
H4 0.00059 0.00457 -0.00745
H5 -0.00044 -0.00019 0.00055
H6 -0.00014 -0.00012 0.00369
H7 0.00052 -0.00421 -0.00427
H8 0.00021 -0.00472 -0.00336
H9 -0.00015 0.00002 0.00087
H10 0.01215 0.00692 -0.00356
H11 0.00440 -0.00233 -0.00846
H12 -0.00352 -0.00251 -0.00741
H13 -0.00021 -0.00001 0.00084
H14 -0.00008 0.00006 0.00146
H15 0.00418 0.00221 -0.00433
H16 -0.00376 0.00234 -0.00334
H17 -0.00020 0.00011 0.00044
H18 -0.00769 0.00422 -0.00570
H19 -0.00357 -0.00233 -0.00814
H20 0.00363 -0.00201 -0.00781
H21 -0.00032 0.00005 0.00058
H22 -0.00014 -0.00004 0.00352
H23 -0.00349 0.00230 -0.00363
H24 0.00427 0.00239 -0.00375
N1 -0.03323 0.00456 0.23797
N2 -0.00004 0.00036 -0.00023
N3 -0.00106 0.00052 0.00031
N4 -0.00056 -0.00272 -0.01010
N5 0.00379 0.00016 0.03213
N6 0.00017 0.00026 -0.00029
N7 0.00033 -0.00126 0.00068
N8 0.00025 0.00039 -0.00945
N9 0.00450 0.00110 0.03255
N10 0.00041 -0.00045 -0.00050
N11 0.00050 -0.00040 0.00077
N12 0.00397 0.00260 -0.01056
Mg1 -0.00031 -0.00006 0.01511
Mg2 -0.00016 -0.00148 -0.02797
Mg3 -0.00020 0.00026 0.00671
Mg4 0.00010 -0.00027 -0.00279
Mg5 -0.00024 -0.00008 0.01516
Mg6 0.00192 0.00368 -0.02850
Mg7 0.00019 -0.00010 0.00718
Mg8 -0.00023 -0.00017 -0.00229
Mg9 -0.00015 0.00018 0.01833
Mg10 0.00727 -0.00344 -0.03046
Mg11 -0.00044 -0.00002 0.00677
Mg12 0.00038 0.00032 -0.00141
Ti1 -0.00139 -0.00219 -0.05650
Ti2 -0.00041 -0.00071 0.00015
Ti3 -0.00032 -0.00029 -0.00022
Ti4 0.00030 0.00098 -0.00372
Ti5 0.00604 -0.00184 -0.05579
Ti6 -0.00122 0.00021 0.00007
Ti7 0.00158 0.00107 -0.00152
Ti8 -0.00058 -0.00101 -0.00383
Ti9 0.00177 0.00124 -0.05429
Ti10 0.00043 0.00014 -0.00014
Ti11 -0.00135 0.00061 -0.00023
Ti12 0.00152 -0.00037 -0.00289

N2 moved by 0.01299 -0.00750 0.00000
H1 0.00925 -0.00607 -0.00386
H2 -0.00012 0.00003 0.00395
H3 0.00001 0.00415 -0.00562
H4 0.00031 0.00468 -0.00277
H5 -0.00019 -0.00016 0.00056
H6 0.00003 -0.00020 0.00373
H7 0.00043 -0.00420 -0.00383
H8 0.00028 -0.00475 -0.00298
H9 0.00005 -0.00538 0.00309
H10 -0.00016 0.00011 0.00412
H11 0.00326 -0.00189 -0.00530
H12 -0.00381 -0.00245 -0.00301
H13 -0.00016 -0.00001 0.00097
H14 -0.00019 0.00002 0.00213
H15 0.00411 0.00217 -0.00389
H16 -0.00384 0.00234 -0.00296
H17 0.00534 0.00246 0.00300
H18 -0.00008 -0.00002 0.00204
H19 -0.00425 -0.00237 -0.00031
H20 0.00430 -0.00237 -0.00344
H21 -0.00020 -0.00010 0.00055
H22 -0.00012 0.00014 0.00409
H23 -0.00329 0.00218 -0.00371
H24 0.00431 0.00242 -0.00337
N1 0.00050 0.00039 0.00194
N2 -0.20781 0.11889 0.00011
N3 0.00799 0.00859 0.00274
N4 0.00015 -0.00027 -0.00009
N5 -0.00104 -0.00050 0.00147
N6 0.01399 -0.00808 -0.00003
N7 -0.00252 -0.01239 0.00323
N8 0.00043 0.00044 -0.00071
N9 0.00032 0.00124 0.00184
N10 0.01304 -0.00768 -0.00026
N11 0.01961 -0.01146 -0.00094
N12 -0.00004 -0.00034 -0.00003
Mg1 -0.00036 -0.00002 0.00594
Mg2 0.00010 0.00030 -0.00368
Mg3 -0.00022 0.00008 0.00599
Mg4 0.00012 -0.00022 -0.00360
Mg5 -0.00047 -0.00035 0.00593
Mg6 -0.00026 0.00016 -0.00314
Mg7 0.00010 -0.00005 0.00608
Mg8 0.00047 0.00071 -0.00310
Mg9 -0.00004 -0.00013 0.00609
Mg10 0.00041 -0.00034 -0.00227
Mg11 -0.00029 0.00009 0.00595
Mg12 0.00003 -0.00079 -0.00217
Ti1 -0.00031 0.00029 -0.00046
Ti2 0.02238 -0.00573 -0.00931
Ti3 0.02297 -0.01390 0.00575
Ti4 -0.00040 0.00052 -0.00054
Ti5 0.00157 -0.00107 -0.00185
Ti6 0.01747 -0.01856 -0.01029
Ti7 0.02312 -0.01187 -0.00592
Ti8 -0.00104 -0.00011 -0.00068
Ti9 -0.00135 -0.00061 -0.00047
Ti10 0.03389 -0.01598 0.01830
Ti11 0.02191 -0.01190 -0.00415
Ti12 0.00025 -0.00004 -0.00083

N2 moved by -0.01299 0.00750 0.00000
H1 -0.00960 0.00634 0.00514
H2 -0.00016 0.00005 0.00394
H3 0.00088 0.00425 -0.00201
H4 0.00019 0.00478 -0.00314
H5 -0.00019 -0.00016 0.00056
H6 -0.00029 -0.00006 0.00446
H7 0.00044 -0.00420 -0.00380
H8 0.00023 -0.00472 -0.00296
H9 -0.00046 0.00532 -0.00117
H10 -0.00012 0.00014 0.00411
H11 0.00495 -0.00246 -0.00245
H12 -0.00379 -0.00229 -0.00287
H13 -0.00016 -0.00001 0.00097
H14 0.00001 0.00009 0.00190
H15 0.00411 0.00217 -0.00387
H16 -0.00375 0.00239 -0.00295
H17 -0.00570 -0.00213 -0.00193
H18 -0.00009 -0.00010 0.00203
H19 -0.00238 -0.00193 -0.00695
H20 0.00431 -0.00236 -0.00326
H21 -0.00019 -0.00010 0.00055
H22 -0.00015 -0.00020 0.00377
H23 -0.00328 0.00217 -0.00368
H24 0.00431 0.00232 -0.00335
N1 0.00050 0.00040 0.00191
N2 0.20807 -0.11861 0.00048
N3 -0.00972 -0.00754 0.00043
N4 0.00015 -0.00027 -0.00010
N5 -0.00105 -0.00049 0.00145
N6 -0.01401 0.00799 0.00006
N7 0.00332 0.00962 0.00066
N8 0.00043 0.00044 -0.00073
N9 0.00032 0.00123 0.00181
N10 -0.01179 0.00741 -0.00093
N11 -0.01899 0.01090 0.00444
N12 -0.00004 -0.00034 -0.00004
Mg1 -0.00020 -0.00015 0.00591
Mg2 0.00010 0.00030 -0.00360
Mg3 -0.00022 0.00008 0.00586
Mg4 0.00012 -0.00039 -0.00359
Mg5 0.00004 0.00020 0.00591
Mg6 -0.00026 0.00016 -0.00314
Mg7 0.00010 -0.00005 0.00614
Mg8 -0.00100 -0.00099 -0.00310
Mg9 0.00023 0.00022 0.00608
Mg10 0.00041 -0.00034 -0.00227
Mg11 -0.00029 0.00008 0.00596
Mg12 0.00075 0.00146 -0.00229
Ti1 -0.00032 0.00029 -0.00044
Ti2 -0.02394 0.00444 0.00874
Ti3 -0.02663 0.01505 -0.00926
Ti4 -0.00040 0.00052 -0.00053
Ti5 0.00158 -0.00106 -0.00183
Ti6 -0.01964 0.01961 0.00940
Ti7 -0.01995 0.01280 0.00135
Ti8 -0.00104 -0.00012 -0.00067
Ti9 -0.00135 -0.00061 -0.00045
Ti10 -0.03112 0.01475 -0.01810
Ti11 -0.02354 0.01374 0.00231
Ti12 0.00025 -0.00003 -0.00082

N2 moved by 0.01299 0.00750 0.00000
H1 0.00448 -0.00228 -0.00158
H2 -0.00012 0.00005 0.00394
H3 0.00020 0.00331 -0.00706
H4 0.00031 0.00469 -0.00288
H5 -0.00019 -0.00016 0.00056
H6 -0.00016 -0.00027 0.00393
H7 0.00043 -0.00420 -0.00380
H8 0.00028 -0.00471 -0.00296
H9 0.00074 0.00591 -0.00152
H10 -0.00014 0.00010 0.00411
H11 0.00391 -0.00259 -0.00205
H12 -0.00378 -0.00237 -0.00285
H13 -0.00016 -0.00001 0.00097
H14 -0.00017 0.00011 0.00192
H15 0.00411 0.00216 -0.00386
H16 -0.00380 0.00232 -0.00294
H17 0.00984 0.00526 0.00514
H18 -0.00012 -0.00004 0.00203
H19 -0.00396 -0.00274 -0.00231
H20 0.00439 -0.00236 -0.00353
H21 -0.00020 -0.00010 0.00055
H22 0.00001 0.00002 0.00429
H23 -0.00328 0.00217 -0.00369
H24 0.00426 0.00239 -0.00335
N1 0.00050 0.00040 0.00191
N2 -0.20823 -0.11850 0.00059
N3 0.01854 0.01158 0.00398
N4 0.00015 -0.00027 -0.00010
N5 -0.00104 -0.00050 0.00145
N6 0.01414 0.00868 -0.00030
N7 -0.00256 0.01034 0.00068
N8 0.00043 0.00044 -0.00072
N9 0.00033 0.00124 0.00182
N10 0.01319 0.00605 -0.00056
N11 0.00847 -0.00816 0.00097
N12 -0.00004 -0.00034 -0.00004
Mg1 -0.00040 -0.00011 0.00591
Mg2 0.00010 0.00030 -0.00364
Mg3 -0.00022 0.00008 0.00593
Mg4 -0.00001 -0.00024 -0.00358
Mg5 -0.00011 -0.00047 0.00591
Mg6 -0.00026 0.00016 -0.00314
Mg7 0.00010 -0.00005 0.00613
Mg8 -0.00058 0.00091 -0.00315
Mg9 0.00021 -0.00015 0.00609
Mg10 0.00041 -0.00034 -0.00224
Mg11 -0.00029 0.00008 0.00589
Mg12 0.00119 -0.00054 -0.00222
Ti1 -0.00031 0.00029 -0.00044
Ti2 0.02818 0.01886 -0.01778
Ti3 0.02242 0.01248 0.00329
Ti4 -0.00040 0.00052 -0.00054
Ti5 0.00157 -0.00107 -0.00184
Ti6 0.01483 0.01788 0.00871
Ti7 0.02318 0.01217 0.00019
Ti8 -0.00104 -0.00012 -0.00067
Ti9 -0.00136 -0.00061 -0.00045
Ti10 0.02663 0.00651 0.00915
Ti11 0.02514 0.01587 -0.00939
Ti12 0.00025 -0.00003 -0.00083

N2 moved by -0.01299 -0.00750 0.00000
H1 -0.00488 0.00271 0.00268
H2 -0.00016 0.00002 0.00395
H3 0.00074 0.00511 -0.00043
H4 0.00020 0.00478 -0.00303
H5 -0.00019 -0.00016 0.00056
H6 -0.00012 0.00004 0.00427
H7 0.00044 -0.00420 -0.00383
H8 0.00023 -0.00475 -0.00298
H9 -0.00096 -0.00598 0.00343
H10 -0.00014 0.00015 0.00412
H11 0.00430 -0.00176 -0.00570
H12 -0.00380 -0.00237 -0.00303
H13 -0.00016 -0.00001 0.00097
H14 0.00001 -0.00001 0.00212
H15 0.00412 0.00217 -0.00390
H16 -0.00379 0.00242 -0.00296
H17 -0.01028 -0.00506 -0.00389
H18 -0.00005 -0.00008 0.00204
H19 -0.00262 -0.00160 -0.00507
H20 0.00422 -0.00239 -0.00317
H21 -0.00019 -0.00010 0.00055
H22 -0.00032 -0.00010 0.00357
H23 -0.00329 0.00218 -0.00371
H24 0.00435 0.00234 -0.00337
N1 0.00050 0.00039 0.00193
N2 0.20765 0.11900 -0.00003
N3 -0.02024 -0.01039 -0.00141
N4 0.00015 -0.00027 -0.00007
N5 -0.00104 -0.00049 0.00147
N6 -0.01423 -0.00753 0.00031
N7 0.00305 -0.01314 0.00323
N8 0.00043 0.00044 -0.00069
N9 0.00032 0.00123 0.00183
N10 -0.01201 -0.00754 -0.00066
N11 -0.00782 0.00740 0.00310
N12 -0.00004 -0.00034 -0.00001
Mg1 -0.00019 -0.00007 0.00594
Mg2 0.00010 0.00030 -0.00363
Mg3 -0.00022 0.00008 0.00592
Mg4 0.00018 -0.00038 -0.00362
Mg5 -0.00032 0.00030 0.00593
Mg6 -0.00026 0.00015 -0.00313
Mg7 0.00010 -0.00005 0.00609
Mg8 0.00010 -0.00123 -0.00305
Mg9 -0.00001 0.00026 0.00607
Mg10 0.00041 -0.00034 -0.00229
Mg11 -0.00029 0.00008 0.00603
Mg12 -0.00037 0.00126 -0.00223
Ti1 -0.00032 0.00029 -0.00046
Ti2 -0.03125 -0.02118 0.01860
Ti3 -0.02413 -0.01248 -0.00506
Ti4 -0.00040 0.00052 -0.00056
Ti5 0.00157 -0.00106 -0.00186
Ti6 -0.01675 -0.01688 -0.00955
Ti7 -0.02002 -0.01124 -0.00480
Ti8 -0.00104 -0.00012 -0.00069
Ti9 -0.00135 -0.00061 -0.00048
Ti10 -0.02536 -0.00678 -0.01027
Ti11 -0.02481 -0.01290 0.00585
Ti12 0.00025 -0.00003 -0.00085

N2 moved by -0.00198 0.00000 0.01487
H1 0.00126 -0.00105 0.00730
H2 -0.00014 0.00004 0.00405
H3 -0.00010 0.00360 -0.00173
H4 0.00038 0.00456 -0.00292
H5 -0.00019 -0.00016 0.00057
H6 -0.00045 0.00007 0.00479
H7 0.00044 -0.00417 -0.00341
H8 0.00025 -0.00477 -0.00257
H9 0.00018 0.00315 0.00723
H10 -0.00014 0.00013 0.00419
H11 0.00389 -0.00128 -0.00221
H12 -0.00371 -0.00214 -0.00289
H13 -0.00016 -0.00001 0.00098
H14 -0.00008 -0.00013 0.00278
H15 0.00409 0.00216 -0.00347
H16 -0.00383 0.00239 -0.00250
H17 -0.00438 -0.00168 0.00623
H18 -0.00008 -0.00006 0.00213
H19 -0.00226 -0.00226 -0.00237
H20 0.00407 -0.00240 -0.00327
H21 -0.00019 -0.00010 0.00056
H22 0.00016 0.00010 0.00454
H23 -0.00327 0.00216 -0.00329
H24 0.00435 0.00239 -0.00291
N1 0.00050 0.00040 0.00210
N2 0.03160 0.00070 -0.25691
N3 0.00046 0.00142 0.01113
N4 0.00015 -0.00027 -0.00002
N5 -0.00104 -0.00049 0.00164
N6 -0.00234 0.00025 -0.00661
N7 0.00069 -0.00451 0.01154
N8 0.00043 0.00043 -0.00068
N9 0.00032 0.00123 0.00201
N10 -0.00109 -0.00037 -0.00719
N11 -0.00503 0.00342 0.01216
N12 -0.00004 -0.00034 0.00004
Mg1 -0.00027 -0.00008 0.01072
Mg2 0.00011 0.00030 -0.00376
Mg3 -0.00021 0.00008 0.00515
Mg4 0.00011 -0.00029 -0.00328
Mg5 -0.00021 -0.00003 0.00662
Mg6 -0.00026 0.00016 -0.00326
Mg7 0.00010 -0.00004 0.00505
Mg8 -0.00036 -0.00031 -0.00352
Mg9 0.00011 0.00007 0.00630
Mg10 0.00040 -0.00035 -0.00239
Mg11 -0.00029 0.00008 0.00519
Mg12 0.00045 0.00048 -0.00273
Ti1 -0.00032 0.00029 -0.00053
Ti2 -0.01998 -0.01047 0.03273
Ti3 -0.00514 0.00096 0.03770
Ti4 -0.00040 0.00050 -0.00062
Ti5 0.00158 -0.00107 -0.00194
Ti6 -0.00344 0.01843 0.03090
Ti7 -0.00235 -0.00280 0.03594
Ti8 -0.00102 -0.00011 -0.00076
Ti9 -0.00135 -0.00061 -0.00055
Ti10 0.01076 -0.00826 0.02790
Ti11 -0.00293 0.00073 0.03915
Ti12 0.00023 -0.00002 -0.00091

N2 moved by 0.00198 0.00000 -0.01487
H1 -0.00177 0.00144 -0.00603
H2 -0.00014 0.00004 0.00382
H3 0.00097 0.00478 -0.00583
H4 0.00012 0.00490 -0.00301
H5 -0.00019 -0.00016 0.00055
H6 0.00018 -0.00032 0.00339
H7 0.00044 -0.00423 -0.00424
H8 0.00026 -0.00469 -0.00339
H9 -0.00047 -0.00319 -0.00518
H10 -0.00014 0.00012 0.00401
H11 0.00432 -0.00304 -0.00549
H12 -0.00388 -0.00258 -0.00301
H13 -0.00016 -0.00001 0.00096
H14 -0.00009 0.00025 0.00122
H15 0.00413 0.00218 -0.00431
H16 -0.00376 0.00234 -0.00342
H17 0.00395 0.00188 -0.00504
H18 -0.00009 -0.00005 0.00191
H19 -0.00430 -0.00208 -0.00498
H20 0.00453 -0.00234 -0.00344
H21 -0.00020 -0.00010 0.00054
H22 -0.00044 -0.00018 0.00331
H23 -0.00331 0.00219 -0.00413
H24 0.00426 0.00235 -0.00383
N1 0.00050 0.00039 0.00170
N2 -0.03187 -0.00005 0.25686
N3 -0.00276 -0.00056 -0.00862
N4 0.00015 -0.00027 -0.00014
N5 -0.00105 -0.00050 0.00123
N6 0.00263 0.00035 0.00651
N7 -0.00009 0.00245 -0.00832
N8 0.00043 0.00044 -0.00072
N9 0.00032 0.00124 0.00160
N10 0.00197 -0.00054 0.00581
N11 0.00653 -0.00452 -0.00882
N12 -0.00004 -0.00034 -0.00009
Mg1 -0.00031 -0.00008 0.00129
Mg2 0.00009 0.00030 -0.00346
Mg3 -0.00022 0.00008 0.00675
Mg4 0.00009 -0.00030 -0.00394
Mg5 -0.00022 -0.00012 0.00521
Mg6 -0.00026 0.00015 -0.00296
Mg7 0.00010 -0.00005 0.00722
Mg8 -0.00015 0.00001 -0.00265
Mg9 0.00010 0.00002 0.00590
Mg10 0.00041 -0.00034 -0.00208
Mg11 -0.00029 0.00009 0.00677
Mg12 0.00036 0.00019 -0.00170
Ti1 -0.00031 0.00029 -0.00036
Ti2 0.01734 0.00832 -0.03195
Ti3 0.00332 -0.00084 -0.03967
Ti4 -0.00040 0.00054 -0.00047
Ti5 0.00157 -0.00106 -0.00173
Ti6 0.00139 -0.01644 -0.03076
Ti7 0.00550 0.00326 -0.04095
Ti8 -0.00106 -0.00013 -0.00060
Ti9 -0.00135 -0.00061 -0.00037
Ti10 -0.00907 0.00763 -0.02835
Ti11 0.00212 0.00157 -0.04172
Ti12 0.00027 -0.00005 -0.00076

N3 moved by 0.01299 -0.00750 0.00000
H1 -0.00054 0.00059 0.00069
H2 -0.00014 0.00004 0.00395
H3 0.00056 0.00414 -0.00384
H4 0.00026 0.00475 -0.00296
H5 -0.00018 -0.00016 0.00056
H6 -0.00202 -0.00369 0.00690
H7 0.00042 -0.00418 -0.00379
H8 0.00028 -0.00418 -0.00290
H9 -0.00073 0.00031 0.00064
H10 -0.00014 0.00012 0.00411
H11 0.00489 -0.00223 -0.00387
H12 -0.00383 -0.00235 -0.00294
H13 -0.00016 -0.00001 0.00098
H14 0.00402 -0.00234 -0.00309
H15 0.00408 0.00218 -0.00386
H16 -0.00325 0.00205 -0.00318
H17 -0.00067 0.00019 0.00077
H18 -0.00009 -0.00006 0.00204
H19 -0.00278 -0.00261 -0.00371
H20 0.00430 -0.00239 -0.00335
H21 -0.00019 -0.00010 0.00055
H22 0.00202 0.00334 0.00676
H23 -0.00323 0.00214 -0.00366
H24 0.00384 0.00207 -0.00329
N1 0.00050 0.00040 0.00193
N2 0.00860 0.00805 0.00200
N3 -0.18183 0.10490 -0.00908
N4 0.00015 -0.00027 -0.00008
N5 -0.00104 -0.00050 0.00147
N6 0.02016 -0.01079 -0.00329
N7 0.03343 -0.02217 0.00174
N8 0.00044 0.00043 -0.00070
N9 0.00032 0.00124 0.00184
N10 -0.00103 -0.01170 0.00059
N11 0.03511 -0.01864 0.00186
N12 -0.00004 -0.00034 -0.00002
Mg1 -0.00028 -0.00015 0.00580
Mg2 0.00010 0.00030 -0.00364
Mg3 -0.00032 0.00000 0.00552
Mg4 0.01352 -0.00325 -0.00728
Mg5 -0.00024 -0.00005 0.00618
Mg6 -0.00026 0.00016 -0.00315
Mg7 0.00031 -0.00017 0.00785
Mg8 0.01812 -0.01079 0.00683
Mg9 0.00007 0.00007 0.00600
Mg10 0.00041 -0.00034 -0.00227
Mg11 -0.00028 0.00021 0.00555
Mg12 0.00981 -0.00955 -0.00579
Ti1 -0.00031 0.00029 -0.00045
Ti2 0.00421 -0.00314 -0.00055
Ti3 0.02071 0.00244 0.00937
Ti4 -0.00041 0.00051 -0.00056
Ti5 0.00157 -0.00106 -0.00185
Ti6 -0.00168 -0.00385 -0.00037
Ti7 0.00577 -0.00164 -0.01545
Ti8 -0.00104 -0.00010 -0.00069
Ti9 -0.00135 -0.00061 -0.00047
Ti10 0.00327 0.00157 -0.00101
Ti11 0.00657 -0.01903 0.00956
Ti12 0.00027 -0.00004 -0.00085

N3 moved by -0.01299 0.00750 0.00000
H1 0.00014 -0.00029 0.00042
H2 -0.00014 0.00004 0.00392
H3 0.00033 0.00425 -0.00378
H4 0.00024 0.00472 -0.00298
H5 -0.00019 -0.00016 0.00057
H6 0.00176 0.00332 0.00135
H7 0.00046 -0.00422 -0.00381
H8 0.00023 -0.00529 -0.00301
H9 0.00043 -0.00030 0.00129
H10 -0.00014 0.00012 0.00409
H11 0.00332 -0.00211 -0.00388
H12 -0.00376 -0.00238 -0.00296
H13 -0.00016 -0.00001 0.00096
H14 -0.00423 0.00248 0.00711
H15 0.00414 0.00216 -0.00387
H16 -0.00433 0.00268 -0.00269
H17 0.00028 0.00004 0.00032
H18 -0.00008 -0.00006 0.00200
H19 -0.00378 -0.00172 -0.00368
H20 0.00432 -0.00235 -0.00337
H21 -0.00020 -0.00010 0.00056
H22 -0.00217 -0.00338 0.00116
H23 -0.00334 0.00221 -0.00370
H24 0.00478 0.00267 -0.00340
N1 0.00050 0.00039 0.00188
N2 -0.00865 -0.00728 -0.00211
N3 0.17933 -0.10366 0.01097
N4 0.00015 -0.00027 -0.00009
N5 -0.00104 -0.00049 0.00142
N6 -0.01968 0.01123 0.00363
N7 -0.03310 0.01896 0.00179
N8 0.00043 0.00044 -0.00072
N9 0.00032 0.00123 0.00179
N10 0.00184 0.01076 -0.00205
N11 -0.03363 0.01849 0.00185
N12 -0.00004 -0.00035 -0.00004
Mg1 -0.00030 -0.00001 0.00610
Mg2 0.00010 0.00029 -0.00359
Mg3 -0.00012 0.00015 0.00626
Mg4 -0.01278 0.00308 -0.00030
Mg5 -0.00020 -0.00011 0.00564
Mg6 -0.00026 0.00015 -0.00309
Mg7 -0.00011 0.00007 0.00428
Mg8 -0.02094 0.01180 -0.01505
Mg9 0.00013 0.00002 0.00618
Mg10 0.00041 -0.00034 -0.00222
Mg11 -0.00030 -0.00004 0.00629
Mg12 -0.00910 0.00956 0.00096
Ti1 -0.00032 0.00029 -0.00042
Ti2 -0.00505 0.00213 -0.00036
Ti3 -0.02110 -0.00215 -0.00968
Ti4 -0.00038 0.00053 -0.00055
Ti5 0.00157 -0.00106 -0.00181
Ti6 -0.00037 0.00407 -0.00092
Ti7 -0.00037 0.00248 0.01374
Ti8 -0.00104 -0.00013 -0.00068
Ti9 -0.00135 -0.00061 -0.00044
Ti10 -0.00276 -0.00153 -0.00058
Ti11 -0.00993 0.01959 -0.00988
Ti12 0.00024 -0.00002 -0.00084

N3 moved by 0.01299 0.00750 0.00000
H1 -0.00048 -0.00038 0.00039
H2 -0.00014 0.00004 0.00394
H3 0.00054 0.00424 -0.00375
H4 0.00026 0.00472 -0.00297
H5 -0.00018 -0.00015 0.00055
H6 -0.00205 0.00343 0.00129
H7 0.00042 -0.00421 -0.00381
H8 0.00070 -0.00445 -0.00281
H9 -0.00062 -0.00002 0.00075
H10 -0.00014 0.00012 0.00410
H11 0.00458 -0.00168 -0.00388
H12 -0.00380 -0.00235 -0.00295
H13 -0.00016 -0.00001 0.00098
H14 0.00136 -0.00219 -0.00052
H15 0.00409 0.00215 -0.00386
H16 -0.00373 0.00186 -0.00307
H17 -0.00085 -0.00022 0.00091
H18 -0.00009 -0.00006 0.00202
H19 -0.00244 -0.00213 -0.00371
H20 0.00427 -0.00239 -0.00336
H21 -0.00019 -0.00010 0.00056
H22 0.00595 0.00351 0.00955
H23 -0.00323 0.00220 -0.00368
H24 0.00385 0.00261 -0.00346
N1 0.00050 0.00039 0.00191
N2 0.01950 0.01088 0.00474
N3 -0.17842 -0.09837 -0.00275
N4 0.00015 -0.00027 -0.00009
N5 -0.00104 -0.00050 0.00145
N6 0.00873 -0.00771 -0.00187
N7 0.03198 0.01760 0.00180
N8 0.00043 0.00043 -0.00071
N9 0.00032 0.00124 0.00181
N10 -0.00119 0.01062 -0.00245
N11 0.03522 0.01768 0.00255
N12 -0.00004 -0.00034 -0.00003
Mg1 -0.00031 -0.00012 0.00564
Mg2 0.00010 0.00030 -0.00362
Mg3 -0.00032 0.00014 0.00625
Mg4 0.01777 0.01041 -0.01226
Mg5 -0.00021 -0.00002 0.00605
Mg6 -0.00026 0.00016 -0.00312
Mg7 0.00015 -0.00021 0.00699
Mg8 0.01422 0.00288 0.00213
Mg9 0.00007 0.00003 0.00615
Mg10 0.00040 -0.00034 -0.00225
Mg11 -0.00017 0.00015 0.00524
Mg12 0.01030 0.00953 0.00163
Ti1 -0.00031 0.00029 -0.00044
Ti2 0.00425 0.00208 -0.00005
Ti3 0.02005 -0.00028 -0.01010
Ti4 -0.00040 0.00050 -0.00054
Ti5 0.00157 -0.00106 -0.00184
Ti6 0.00228 -0.00141 -0.00040
Ti7 0.01286 0.01787 -0.00983
Ti8 -0.00106 -0.00011 -0.00068
Ti9 -0.00135 -0.00061 -0.00045
Ti10 -0.00057 0.00434 -0.00126
Ti11 -0.00337 -0.00069 0.01809
Ti12 0.00026 -0.00003 -0.00084

N3 moved by -0.01299 -0.00750 0.00000
H1 0.00014 0.00068 0.00072
H2 -0.00014 0.00004 0.00393
H3 0.00032 0.00415 -0.00387
H4 0.00024 0.00475 -0.00297
H5 -0.00019 -0.00016 0.00058
H6 0.00175 -0.00381 0.00697
H7 0.00046 -0.00419 -0.00378
H8 -0.00020 -0.00502 -0.00310
H9 0.00031 0.00007 0.00118
H10 -0.00014 0.00012 0.00410
H11 0.00364 -0.00264 -0.00388
H12 -0.00379 -0.00238 -0.00295
H13 -0.00016 -0.00001 0.00096
H14 -0.00162 0.00234 0.00462
H15 0.00414 0.00218 -0.00386
H16 -0.00387 0.00288 -0.00280
H17 0.00045 0.00041 0.00018
H18 -0.00008 -0.00006 0.00203
H19 -0.00412 -0.00222 -0.00368
H20 0.00435 -0.00235 -0.00336
H21 -0.00020 -0.00010 0.00055
H22 -0.00617 -0.00355 -0.00173
H23 -0.00334 0.00215 -0.00367
H24 0.00477 0.00212 -0.00323
N1 0.00050 0.00039 0.00191
N2 -0.01975 -0.01029 -0.00429
N3 0.17659 0.09956 0.00488
N4 0.00015 -0.00027 -0.00009
N5 -0.00104 -0.00049 0.00144
N6 -0.00848 0.00836 0.00166
N7 -0.03178 -0.01946 0.00171
N8 0.00043 0.00044 -0.00072
N9 0.00032 0.00124 0.00181
N10 0.00212 -0.01159 0.00099
N11 -0.03391 -0.01914 0.00115
N12 -0.00004 -0.00034 -0.00003
Mg1 -0.00026 -0.00005 0.00625
Mg2 0.00010 0.00030 -0.00361
Mg3 -0.00011 0.00002 0.00552
Mg4 -0.01543 -0.00972 0.00320
Mg5 -0.00023 -0.00014 0.00578
Mg6 -0.00026 0.00015 -0.00311
Mg7 0.00005 0.00012 0.00512
Mg8 -0.01531 -0.00270 -0.00876
Mg9 0.00013 0.00007 0.00604
Mg10 0.00041 -0.00034 -0.00224
Mg11 -0.00041 0.00002 0.00660
Mg12 -0.00939 -0.00960 -0.00650
Ti1 -0.00032 0.00029 -0.00043
Ti2 -0.00501 -0.00309 -0.00087
Ti3 -0.02095 0.00053 0.00978
Ti4 -0.00040 0.00053 -0.00055
Ti5 0.00157 -0.00106 -0.00183
Ti6 -0.00438 0.00161 -0.00089
Ti7 -0.00906 -0.01648 0.00682
Ti8 -0.00102 -0.00013 -0.00069
Ti9 -0.00135 -0.00061 -0.00045
Ti10 0.00103 -0.00430 -0.00033
Ti11 -0.00128 0.00083 -0.01738
Ti12 0.00024 -0.00004 -0.00084

N3 moved by -0.00198 0.00000 0.01487
H1 -0.00017 0.00023 0.00069
H2 -0.00014 0.00004 0.00434
H3 0.00046 0.00391 -0.00391
H4 0.00025 0.00477 -0.00258
H5 -0.00019 -0.00017 0.00067
H6 0.00054 -0.01328 0.01110
H7 0.00043 -0.00389 0.00062
H8 0.00050 -0.00502 0.00148
H9 0.00001 -0.00012 0.00096
H10 -0.00014 0.00012 0.00451
H11 0.00399 -0.00221 -0.00341
H12 -0.00379 -0.00241 -0.00256
H13 -0.00017 0.00000 0.00107
H14 -0.00842 0.00497 0.01077
H15 0.00384 0.00202 0.00055
H16 -0.00455 0.00284 0.00155
H17 -0.00023 0.00002 0.00046
H18 -0.00008 -0.00006 0.00258
H19 -0.00337 -0.00211 -0.00323
H20 0.00431 -0.00241 -0.00296
H21 -0.00019 -0.00009 0.00066
H22 0.01078 0.00565 0.01025
H23 -0.00301 0.00201 0.00088
H24 0.00472 0.00223 0.00111
N1 0.00050 0.00039 0.00303
N2 0.00013 0.00054 0.00976
N3 0.01845 0.00614 -0.23365
N4 0.00013 -0.00028 0.00012
N5 -0.00103 -0.00047 0.00256
N6 -0.00445 0.00314 0.01041
N7 -0.00458 -0.00111 -0.02905
N8 0.00045 0.00042 -0.00091
N9 0.00031 0.00121 0.00293
N10 0.00044 -0.00363 0.00892
N11 -0.00556 -0.00042 -0.02901
N12 -0.00004 -0.00032 0.00017
Mg1 -0.00045 -0.00015 0.00520
Mg2 0.00010 0.00033 -0.00442
Mg3 -0.00021 0.00010 -0.00319
Mg4 -0.00345 -0.00236 0.02147
Mg5 -0.00005 -0.00016 0.00507
Mg6 -0.00029 0.00014 -0.00392
Mg7 -0.00018 0.00013 -0.00646
Mg8 0.00031 -0.00134 0.02191
Mg9 0.00010 0.00016 0.00503
Mg10 0.00043 -0.00035 -0.00306
Mg11 -0.00033 0.00006 -0.00308
Mg12 -0.00037 0.00212 0.02172
Ti1 -0.00032 0.00029 -0.00066
Ti2 -0.00120 0.00028 0.00165
Ti3 -0.00359 0.00261 0.05468
Ti4 -0.00038 0.00033 -0.00122
Ti5 0.00157 -0.00106 -0.00215
Ti6 -0.00064 0.00057 0.00262
Ti7 0.00630 -0.00344 0.05663
Ti8 -0.00087 -0.00003 -0.00136
Ti9 -0.00135 -0.00060 -0.00068
Ti10 -0.00010 -0.00062 0.00256
Ti11 -0.00523 0.00029 0.05249
Ti12 0.00006 0.00007 -0.00159

N3 moved by 0.00198 0.00000 -0.01487
H1 -0.00020 0.00006 0.00041
H2 -0.00014 0.00004 0.00353
H3 0.00042 0.00449 -0.00374
H4 0.00025 0.00469 -0.00336
H5 -0.00018 -0.00015 0.00045
H6 -0.00084 0.01318 -0.00296
H7 0.00044 -0.00451 -0.00825
H8 -0.00001 -0.00444 -0.00742
H9 -0.00034 0.00015 0.00096
H10 -0.00014 0.00012 0.00370
H11 0.00422 -0.00212 -0.00434
H12 -0.00380 -0.00232 -0.00334
H13 -0.00015 -0.00001 0.00087
H14 0.00837 -0.00493 -0.00686
H15 0.00438 0.00231 -0.00832
H16 -0.00303 0.00188 -0.00745
H17 -0.00015 0.00019 0.00062
H18 -0.00009 -0.00006 0.00146
H19 -0.00320 -0.00224 -0.00416
H20 0.00431 -0.00233 -0.00375
H21 -0.00020 -0.00011 0.00044
H22 -0.01116 -0.00577 -0.00242
H23 -0.00356 0.00234 -0.00828
H24 0.00389 0.00252 -0.00783
N1 0.00050 0.00039 0.00077
N2 0.00001 0.00026 -0.00958
N3 -0.02024 -0.00517 0.23557
N4 0.00017 -0.00026 -0.00029
N5 -0.00106 -0.00052 0.00032
N6 0.00430 -0.00232 -0.01026
N7 0.00520 -0.00137 0.03261
N8 0.00041 0.00045 -0.00050
N9 0.00033 0.00126 0.00068
N10 0.00045 0.00233 -0.01004
N11 0.00656 -0.00038 0.03276
N12 -0.00004 -0.00036 -0.00023
Mg1 -0.00013 -0.00001 0.00670
Mg2 0.00010 0.00027 -0.00279
Mg3 -0.00023 0.00005 0.01508
Mg4 0.00522 0.00271 -0.02996
Mg5 -0.00038 0.00000 0.00677
Mg6 -0.00023 0.00017 -0.00230
Mg7 0.00039 -0.00023 0.01874
Mg8 -0.00182 0.00158 -0.02890
Mg9 0.00010 -0.00006 0.00717
Mg10 0.00038 -0.00033 -0.00142
Mg11 -0.00025 0.00011 0.01503
Mg12 0.00115 -0.00280 -0.02717
Ti1 -0.00031 0.00030 -0.00022
Ti2 0.00039 -0.00131 -0.00250
Ti3 0.00298 -0.00143 -0.05457
Ti4 -0.00041 0.00071 0.00015
Ti5 0.00158 -0.00107 -0.00152
Ti6 -0.00144 -0.00033 -0.00384
Ti7 -0.00188 0.00484 -0.05960
Ti8 -0.00121 -0.00020 0.00001
Ti9 -0.00135 -0.00062 -0.00024
Ti10 0.00060 0.00067 -0.00408
Ti11 0.00065 -0.00018 -0.05216
Ti12 0.00044 -0.00014 -0.00007

N4 moved by 0.01299 -0.00750 0.00000
H1 -0.00019 0.00016 0.00056
H2 -0.00028 -0.00002 0.00376
H3 0.00044 0.00420 -0.00381
H4 0.00021 0.00471 -0.00296
H5 0.00930 -0.00627 0.00515
H6 -0.00012 -0.00013 0.00411
H7 -0.00003 -0.00424 -0.00198
H8 0.00030 -0.00479 -0.00314
H9 -0.00016 0.00001 0.00097
H10 -0.00002 0.00002 0.00445
H11 0.00411 -0.00217 -0.00386
H12 -0.00377 -0.00238 -0.00294
H13 0.00540 0.00216 -0.00152
H14 -0.00008 0.00009 0.00203
H15 0.00322 0.00193 -0.00712
H16 -0.00379 0.00235 -0.00285
H17 -0.00020 0.00010 0.00055
H18 -0.00008 0.00005 0.00191
H19 -0.00329 -0.00217 -0.00368
H20 0.00431 -0.00232 -0.00336
H21 0.00003 -0.00536 -0.00159
H22 -0.00016 -0.00005 0.00394
H23 -0.00411 0.00247 -0.00230
H24 0.00430 0.00230 -0.00328
N1 -0.00223 -0.01039 0.00098
N2 -0.00004 0.00034 -0.00004
N3 -0.00104 0.00049 0.00145
N4 -0.20688 0.12058 0.00055
N5 0.00755 0.00779 0.00031
N6 0.00015 0.00027 -0.00010
N7 0.00032 -0.00123 0.00182
N8 0.01242 -0.00737 -0.00056
N9 0.01971 -0.01019 0.00435
N10 0.00043 -0.00044 -0.00072
N11 0.00050 -0.00040 0.00192
N12 0.01424 -0.00825 -0.00024
Mg1 -0.00029 -0.00008 0.00596
Mg2 0.00086 0.00111 -0.00366
Mg3 -0.00030 0.00017 0.00588
Mg4 0.00010 -0.00030 -0.00361
Mg5 -0.00022 -0.00008 0.00586
Mg6 -0.00027 0.00028 -0.00308
Mg7 -0.00002 -0.00024 0.00609
Mg8 -0.00026 -0.00016 -0.00314
Mg9 0.00010 0.00005 0.00613
Mg10 0.00004 -0.00146 -0.00223
Mg11 -0.00058 -0.00020 0.00594
Mg12 0.00041 0.00034 -0.00227
Ti1 0.02615 -0.01502 -0.00939
Ti2 -0.00040 -0.00051 -0.00053
Ti3 -0.00032 -0.00029 -0.00044
Ti4 0.02292 -0.00434 0.00886
Ti5 0.02200 -0.01422 0.00018
Ti6 -0.00103 0.00012 -0.00067
Ti7 0.00158 0.00106 -0.00184
Ti8 0.03005 -0.01518 -0.01792
Ti9 0.02108 -0.01391 0.00327
Ti10 0.00025 0.00003 -0.00082
Ti11 -0.00135 0.00062 -0.00046
Ti12 0.01905 -0.01963 0.00915

N4 moved by -0.01299 0.00750 0.00000
H1 -0.00018 0.00016 0.00056
H2 0.00001 0.00010 0.00410
H3 0.00044 0.00420 -0.00382
H4 0.00030 0.00475 -0.00298
H5 -0.00970 0.00600 -0.00388
H6 -0.00016 -0.00011 0.00412
H7 0.00088 -0.00416 -0.00565
H8 0.00020 -0.00467 -0.00278
H9 -0.00016 0.00001 0.00097
H10 -0.00029 0.00024 0.00374
H11 0.00412 -0.00217 -0.00389
H12 -0.00382 -0.00235 -0.00296
H13 -0.00575 -0.00231 0.00343
H14 -0.00009 0.00002 0.00204
H15 0.00505 0.00236 -0.00050
H16 -0.00380 0.00237 -0.00303
H17 -0.00019 0.00010 0.00055
H18 -0.00009 -0.00017 0.00212
H19 -0.00329 -0.00218 -0.00371
H20 0.00431 -0.00242 -0.00337
H21 -0.00034 0.00524 0.00267
H22 -0.00011 -0.00002 0.00395
H23 -0.00245 0.00189 -0.00509
H24 0.00433 0.00244 -0.00343
N1 0.00308 0.01149 0.00310
N2 -0.00004 0.00034 -0.00003
N3 -0.00104 0.00050 0.00147
N4 0.20677 -0.12080 -0.00008
N5 -0.00999 -0.00882 0.00287
N6 0.00015 0.00027 -0.00009
N7 0.00032 -0.00124 0.00184
N8 -0.01194 0.00766 -0.00063
N9 -0.01870 0.01243 -0.00105
N10 0.00043 -0.00044 -0.00071
N11 0.00049 -0.00039 0.00193
N12 -0.01398 0.00821 0.00039
Mg1 -0.00029 -0.00008 0.00595
Mg2 -0.00066 -0.00055 -0.00354
Mg3 -0.00016 0.00000 0.00591
Mg4 0.00010 -0.00030 -0.00367
Mg5 -0.00022 -0.00008 0.00599
Mg6 -0.00029 0.00005 -0.00311
Mg7 0.00023 0.00015 0.00608
Mg8 -0.00026 -0.00016 -0.00314
Mg9 0.00010 0.00004 0.00609
Mg10 0.00081 0.00080 -0.00223
Mg11 -0.00001 0.00036 0.00596
Mg12 0.00041 0.00034 -0.00227
Ti1 -0.02375 0.01386 0.00588
Ti2 -0.00039 -0.00052 -0.00053
Ti3 -0.00031 -0.00029 -0.00045
Ti4 -0.02297 0.00562 -0.00946
Ti5 -0.01988 0.01148 -0.00479
Ti6 -0.00104 0.00012 -0.00067
Ti7 0.00157 0.00107 -0.00185
Ti8 -0.03437 0.01627 0.01843
Ti9 -0.02381 0.01392 -0.00507
Ti10 0.00025 0.00004 -0.00082
Ti11 -0.00135 0.00061 -0.00047
Ti12 -0.01846 0.01872 -0.01031

N4 moved by 0.01299 0.00750 0.00000
H1 -0.00019 0.00016 0.00056
H2 -0.00031 0.00016 0.00413
H3 0.00044 0.00420 -0.00380
H4 0.00025 0.00468 -0.00295
H5 0.00458 -0.00272 0.00260
H6 -0.00012 -0.00011 0.00410
H7 0.00012 -0.00512 -0.00048
H8 0.00032 -0.00480 -0.00305
H9 -0.00016 0.00001 0.00097
H10 -0.00016 -0.00007 0.00430
H11 0.00411 -0.00217 -0.00386
H12 -0.00376 -0.00235 -0.00293
H13 0.00994 0.00512 -0.00356
H14 -0.00012 0.00008 0.00202
H15 0.00346 0.00160 -0.00537
H16 -0.00372 0.00239 -0.00277
H17 -0.00020 0.00010 0.00055
H18 0.00001 -0.00001 0.00180
H19 -0.00328 -0.00217 -0.00367
H20 0.00426 -0.00234 -0.00334
H21 0.00060 0.00591 0.00290
H22 -0.00014 -0.00006 0.00393
H23 -0.00345 0.00178 -0.00561
H24 0.00431 0.00238 -0.00346
N1 -0.00205 0.01191 0.00367
N2 -0.00004 0.00034 -0.00002
N3 -0.00104 0.00050 0.00144
N4 -0.20541 -0.11900 0.00051
N5 0.01852 0.01069 -0.00127
N6 0.00015 0.00027 -0.00008
N7 0.00032 -0.00123 0.00181
N8 0.01279 0.00776 -0.00092
N9 0.00828 -0.00643 0.00348
N10 0.00043 -0.00044 -0.00071
N11 0.00050 -0.00040 0.00190
N12 0.01423 0.00727 -0.00022
Mg1 -0.00029 -0.00008 0.00590
Mg2 -0.00026 0.00135 -0.00366
Mg3 -0.00030 0.00007 0.00586
Mg4 0.00010 -0.00030 -0.00360
Mg5 -0.00022 -0.00008 0.00587
Mg6 -0.00030 0.00024 -0.00308
Mg7 0.00020 -0.00027 0.00609
Mg8 -0.00026 -0.00016 -0.00313
Mg9 0.00010 0.00005 0.00617
Mg10 0.00118 -0.00124 -0.00229
Mg11 -0.00020 -0.00027 0.00593
Mg12 0.00041 0.00034 -0.00222
Ti1 0.02488 0.01167 -0.00526
Ti2 -0.00040 -0.00052 -0.00055
Ti3 -0.00032 -0.00029 -0.00043
Ti4 0.03097 0.02182 0.01944
Ti5 0.02102 0.01009 0.00305
Ti6 -0.00104 0.00012 -0.00070
Ti7 0.00157 0.00106 -0.00183
Ti8 0.02359 0.00694 -0.00954
Ti9 0.02123 0.01476 -0.00423
Ti10 0.00025 0.00003 -0.00085
Ti11 -0.00135 0.00061 -0.00045
Ti12 0.01599 0.01620 -0.00900

N4 moved by -0.01299 -0.00750 0.00000
H1 -0.00018 0.00016 0.00056
H2 0.00002 -0.00007 0.00374
H3 0.00044 0.00420 -0.00384
H4 0.00026 0.00478 -0.00299
H5 -0.00493 0.00228 -0.00150
H6 -0.00016 -0.00014 0.00413
H7 0.00069 -0.00330 -0.00701
H8 0.00019 -0.00468 -0.00287
H9 -0.00016 0.00001 0.00097
H10 -0.00012 0.00030 0.00390
H11 0.00412 -0.00217 -0.00390
H12 -0.00382 -0.00238 -0.00297
H13 -0.01022 -0.00514 0.00566
H14 -0.00005 0.00004 0.00205
H15 0.00477 0.00273 -0.00238
H16 -0.00387 0.00235 -0.00310
H17 -0.00019 0.00010 0.00055
H18 -0.00016 -0.00009 0.00223
H19 -0.00329 -0.00218 -0.00373
H20 0.00435 -0.00239 -0.00338
H21 -0.00109 -0.00602 -0.00184
H22 -0.00014 -0.00001 0.00396
H23 -0.00311 0.00259 -0.00177
H24 0.00430 0.00236 -0.00324
N1 0.00320 -0.01080 0.00043
N2 -0.00004 0.00034 -0.00002
N3 -0.00104 0.00049 0.00148
N4 0.20601 0.11850 -0.00012
N5 -0.02100 -0.01188 0.00386
N6 0.00015 0.00027 -0.00008
N7 0.00032 -0.00124 0.00185
N8 -0.01224 -0.00626 -0.00029
N9 -0.00730 0.00890 0.00040
N10 0.00043 -0.00044 -0.00070
N11 0.00050 -0.00039 0.00194
N12 -0.01391 -0.00855 0.00034
Mg1 -0.00029 -0.00008 0.00602
Mg2 0.00042 -0.00074 -0.00354
Mg3 -0.00012 0.00010 0.00593
Mg4 0.00010 -0.00030 -0.00367
Mg5 -0.00022 -0.00008 0.00599
Mg6 -0.00018 0.00010 -0.00312
Mg7 0.00001 0.00016 0.00608
Mg8 -0.00026 -0.00015 -0.00314
Mg9 0.00010 0.00005 0.00606
Mg10 -0.00036 0.00052 -0.00217
Mg11 -0.00038 0.00045 0.00597
Mg12 0.00041 0.00034 -0.00230
Ti1 -0.02445 -0.01167 0.00347
Ti2 -0.00040 -0.00052 -0.00054
Ti3 -0.00031 -0.00029 -0.00046
Ti4 -0.02948 -0.01947 -0.01864
Ti5 -0.02075 -0.01389 -0.00927
Ti6 -0.00104 0.00012 -0.00068
Ti7 0.00157 0.00106 -0.00186
Ti8 -0.02642 -0.00683 0.00870
Ti9 -0.02394 -0.01476 0.00237
Ti10 0.00026 0.00004 -0.00083
Ti11 -0.00135 0.00061 -0.00048
Ti12 -0.01563 -0.01703 0.00786

N4 moved by -0.00198 0.00000 0.01487
H1 -0.00019 0.00016 0.00057
H2 -0.00011 0.00038 0.00457
H3 0.00044 0.00418 -0.00340
H4 0.00026 0.00478 -0.00252
H5 -0.00382 0.00250 0.00627
H6 -0.00014 -0.00012 0.00422
H7 0.00110 -0.00343 -0.00252
H8 0.00010 -0.00454 -0.00288
H9 -0.00016 0.00001 0.00098
H10 0.00014 -0.00004 0.00470
H11 0.00409 -0.00216 -0.00347
H12 -0.00383 -0.00239 -0.00255
H13 0.00157 0.00064 0.00776
H14 -0.00008 0.00005 0.00213
H15 0.00335 0.00240 -0.00183
H16 -0.00357 0.00240 -0.00291
H17 -0.00019 0.00010 0.00056
H18 -0.00025 -0.00016 0.00281
H19 -0.00326 -0.00216 -0.00329
H20 0.00435 -0.00240 -0.00292
H21 -0.00063 -0.00331 0.00675
H22 -0.00014 -0.00003 0.00403
H23 -0.00289 0.00132 -0.00197
H24 0.00422 0.00216 -0.00329
N1 0.00123 0.00460 0.01186
N2 -0.00004 0.00034 0.00002
N3 -0.00104 0.00049 0.00164
N4 0.03182 -0.00031 -0.25698
N5 -0.00596 -0.00351 0.01144
N6 0.00015 0.00027 -0.00003
N7 0.00032 -0.00123 0.00201
N8 -0.00124 0.00015 -0.00713
N9 0.00214 0.00070 0.01147
N10 0.00043 -0.00044 -0.00070
N11 0.00049 -0.00039 0.00210
N12 -0.00237 -0.00001 -0.00652
Mg1 -0.00029 -0.00009 0.00518
Mg2 0.00002 0.00022 -0.00401
Mg3 -0.00020 0.00007 0.01069
Mg4 0.00009 -0.00030 -0.00377
Mg5 -0.00022 -0.00008 0.00516
Mg6 -0.00024 0.00015 -0.00278
Mg7 0.00010 -0.00002 0.00630
Mg8 -0.00025 -0.00015 -0.00327
Mg9 0.00010 0.00005 0.00505
Mg10 0.00041 -0.00026 -0.00272
Mg11 -0.00028 0.00014 0.00666
Mg12 0.00041 0.00033 -0.00240
Ti1 -0.00287 -0.00116 0.03927
Ti2 -0.00040 -0.00050 -0.00061
Ti3 -0.00031 -0.00029 -0.00053
Ti4 0.01126 0.00814 0.02867
Ti5 -0.00517 -0.00231 0.03533
Ti6 -0.00102 0.00011 -0.00075
Ti7 0.00157 0.00107 -0.00194
Ti8 -0.02081 0.00963 0.03258
Ti9 -0.00441 0.00107 0.03836
Ti10 0.00023 0.00002 -0.00090
Ti11 -0.00135 0.00061 -0.00054
Ti12 -0.00265 -0.01745 0.03004

N4 moved by 0.00198 0.00000 -0.01487
H1 -0.00019 0.00016 0.00055
H2 -0.00016 -0.00031 0.00327
H3 0.00044 0.00422 -0.00424
H4 0.00025 0.00468 -0.00344
H5 0.00343 -0.00277 -0.00506
H6 -0.00014 -0.00012 0.00398
H7 -0.00023 -0.00495 -0.00508
H8 0.00040 -0.00492 -0.00305
H9 -0.00016 0.00001 0.00096
H10 -0.00043 0.00029 0.00348
H11 0.00413 -0.00218 -0.00431
H12 -0.00375 -0.00234 -0.00337
H13 -0.00201 -0.00075 -0.00567
H14 -0.00009 0.00006 0.00191
H15 0.00485 0.00193 -0.00587
H16 -0.00402 0.00233 -0.00299
H17 -0.00020 0.00010 0.00054
H18 0.00009 0.00004 0.00120
H19 -0.00331 -0.00219 -0.00412
H20 0.00426 -0.00234 -0.00382
H21 0.00024 0.00318 -0.00553
H22 -0.00014 -0.00004 0.00384
H23 -0.00368 0.00302 -0.00537
H24 0.00439 0.00257 -0.00343
N1 -0.00027 -0.00424 -0.00846
N2 -0.00004 0.00034 -0.00008
N3 -0.00104 0.00050 0.00123
N4 -0.03171 -0.00022 0.25685
N5 0.00437 0.00283 -0.00902
N6 0.00015 0.00027 -0.00014
N7 0.00032 -0.00124 0.00160
N8 0.00210 0.00068 0.00576
N9 -0.00174 0.00187 -0.00822
N10 0.00043 -0.00044 -0.00072
N11 0.00050 -0.00040 0.00170
N12 0.00232 -0.00061 0.00655
Mg1 -0.00029 -0.00008 0.00677
Mg2 0.00018 0.00038 -0.00316
Mg3 -0.00024 0.00008 0.00126
Mg4 0.00011 -0.00030 -0.00345
Mg5 -0.00022 -0.00008 0.00673
Mg6 -0.00028 0.00016 -0.00344
Mg7 0.00010 -0.00008 0.00590
Mg8 -0.00026 -0.00016 -0.00296
Mg9 0.00010 0.00005 0.00723
Mg10 0.00040 -0.00042 -0.00171
Mg11 -0.00030 0.00003 0.00523
Mg12 0.00041 0.00035 -0.00208
Ti1 0.00411 0.00065 -0.04180
Ti2 -0.00040 -0.00054 -0.00047
Ti3 -0.00032 -0.00029 -0.00035
Ti4 -0.01084 -0.00643 -0.02859
Ti5 0.00716 -0.00048 -0.04010
Ti6 -0.00106 0.00013 -0.00061
Ti7 0.00157 0.00106 -0.00173
Ti8 0.01685 -0.00881 -0.03209
Ti9 0.00173 -0.00054 -0.04062
Ti10 0.00027 0.00005 -0.00076
Ti11 -0.00135 0.00061 -0.00037
Ti12 0.00317 0.01564 -0.03021

N7 moved by 0.01299 -0.00750 0.00000
H1 -0.00061 0.00022 0.00069
H2 -0.00014 0.00004 0.00393
H3 0.00075 0.00365 -0.00382
H4 0.00024 0.00471 -0.00298
H5 -0.00018 -0.00016 0.00055
H6 0.00205 0.00325 0.00696
H7 0.00049 -0.00423 -0.00381
H8 -0.00015 -0.00504 -0.00284
H9 -0.00042 0.00028 0.00107
H10 -0.00014 0.00012 0.00410
H11 0.00420 -0.00222 -0.00379
H12 -0.00378 -0.00234 -0.00296
H13 -0.00016 -0.00001 0.00096
H14 -0.00126 -0.00235 0.00458
H15 0.00409 0.00218 -0.00386
H16 -0.00381 0.00288 -0.00284
H17 -0.00102 0.00061 0.00024
H18 -0.00009 -0.00006 0.00200
H19 -0.00269 -0.00213 -0.00370
H20 0.00428 -0.00235 -0.00337
H21 -0.00019 -0.00010 0.00056
H22 0.00600 -0.00359 -0.00171
H23 -0.00331 0.00219 -0.00369
H24 0.00479 0.00211 -0.00352
N1 0.00050 0.00040 0.00188
N2 -0.00316 -0.01099 0.00166
N3 0.03233 -0.01995 0.00146
N4 0.00015 -0.00027 -0.00012
N5 -0.00104 -0.00049 0.00142
N6 0.00819 0.00840 0.00237
N7 -0.17426 0.10312 0.00752
N8 0.00043 0.00043 -0.00074
N9 0.00032 0.00123 0.00179
N10 0.01975 -0.01184 -0.00348
N11 0.03247 -0.01906 0.00255
N12 -0.00004 -0.00034 -0.00006
Mg1 -0.00025 -0.00006 0.00581
Mg2 0.00010 0.00029 -0.00360
Mg3 -0.00022 0.00020 0.00557
Mg4 0.00985 -0.01183 -0.00930
Mg5 -0.00021 -0.00013 0.00576
Mg6 -0.00026 0.00016 -0.00310
Mg7 -0.00002 -0.00017 0.00520
Mg8 0.01320 -0.00357 -0.00753
Mg9 0.00006 0.00007 0.00624
Mg10 0.00040 -0.00034 -0.00222
Mg11 -0.00017 0.00001 0.00665
Mg12 0.01610 -0.00830 0.00433
Ti1 -0.00032 0.00029 -0.00042
Ti2 0.00374 0.00170 -0.00055
Ti3 0.01078 -0.01798 0.00790
Ti4 -0.00038 0.00050 -0.00051
Ti5 0.00158 -0.00107 -0.00182
Ti6 0.00348 -0.00249 -0.00011
Ti7 0.02235 -0.00122 0.00480
Ti8 -0.00105 -0.00012 -0.00065
Ti9 -0.00135 -0.00061 -0.00044
Ti10 0.00076 -0.00467 -0.00106
Ti11 -0.00298 0.00107 -0.01914
Ti12 0.00025 -0.00001 -0.00080

N7 moved by -0.01299 0.00750 0.00000
H1 0.00023 0.00013 0.00042
H2 -0.00014 0.00004 0.00395
H3 0.00013 0.00476 -0.00381
H4 0.00027 0.00476 -0.00296
H5 -0.00019 -0.00016 0.00057
H6 -0.00221 -0.00345 0.00129
H7 0.00039 -0.00416 -0.00377
H8 0.00065 -0.00443 -0.00307
H9 0.00007 -0.00027 0.00086
H10 -0.00014 0.00012 0.00411
H11 0.00404 -0.00212 -0.00397
H12 -0.00381 -0.00239 -0.00294
H13 -0.00016 -0.00001 0.00098
H14 0.00111 0.00237 -0.00049
H15 0.00413 0.00215 -0.00385
H16 -0.00378 0.00186 -0.00303
H17 0.00064 -0.00041 0.00085
H18 -0.00008 -0.00006 0.00205
H19 -0.00389 -0.00222 -0.00370
H20 0.00433 -0.00239 -0.00335
H21 -0.00020 -0.00010 0.00054
H22 -0.00633 0.00355 0.00952
H23 -0.00326 0.00216 -0.00365
H24 0.00383 0.00263 -0.00317
N1 0.00050 0.00039 0.00193
N2 0.00299 0.01157 -0.00174
N3 -0.03399 0.02155 0.00133
N4 0.00015 -0.00027 -0.00010
N5 -0.00104 -0.00050 0.00147
N6 -0.00785 -0.00773 -0.00257
N7 0.17465 -0.10547 -0.00465
N8 0.00043 0.00044 -0.00072
N9 0.00032 0.00124 0.00183
N10 -0.01873 0.01088 0.00259
N11 -0.03177 0.01757 0.00117
N12 -0.00004 -0.00034 -0.00004
Mg1 -0.00033 -0.00010 0.00608
Mg2 0.00010 0.00030 -0.00365
Mg3 -0.00022 -0.00004 0.00619
Mg4 -0.00978 0.01050 0.00168
Mg5 -0.00023 -0.00003 0.00607
Mg6 -0.00026 0.00015 -0.00315
Mg7 0.00022 0.00007 0.00690
Mg8 -0.01312 0.00371 0.00091
Mg9 0.00014 0.00002 0.00595
Mg10 0.00041 -0.00034 -0.00228
Mg11 -0.00040 0.00015 0.00518
Mg12 -0.01745 0.01017 -0.01061
Ti1 -0.00032 0.00029 -0.00045
Ti2 -0.00449 -0.00274 -0.00048
Ti3 -0.01201 0.01669 -0.00818
Ti4 -0.00041 0.00053 -0.00054
Ti5 0.00157 -0.00106 -0.00184
Ti6 -0.00557 0.00273 -0.00112
Ti7 -0.01885 0.00430 -0.00779
Ti8 -0.00102 -0.00011 -0.00068
Ti9 -0.00135 -0.00061 -0.00046
Ti10 -0.00023 0.00470 -0.00055
Ti11 0.00210 -0.00092 0.01978
Ti12 0.00025 -0.00005 -0.00083

N7 moved by 0.01299 0.00750 0.00000
H1 -0.00079 -0.00025 0.00092
H2 -0.00014 0.00004 0.00393
H3 0.00110 0.00436 -0.00381
H4 0.00022 0.00471 -0.00297
H5 -0.00018 -0.00016 0.00057
H6 0.00598 0.00338 0.00971
H7 0.00049 -0.00417 -0.00380
H8 -0.00015 -0.00442 -0.00309
H9 -0.00042 -0.00038 0.00075
H10 -0.00014 0.00012 0.00411
H11 0.00419 -0.00210 -0.00381
H12 -0.00378 -0.00238 -0.00295
H13 -0.00015 -0.00001 0.00096
H14 -0.00131 0.00243 -0.00052
H15 0.00409 0.00215 -0.00387
H16 -0.00332 0.00262 -0.00279
H17 -0.00081 0.00011 0.00038
H18 -0.00009 -0.00006 0.00202
H19 -0.00283 -0.00147 -0.00370
H20 0.00430 -0.00236 -0.00336
H21 -0.00019 -0.00010 0.00056
H22 0.00199 -0.00347 0.00112
H23 -0.00330 0.00216 -0.00369
H24 0.00429 0.00186 -0.00346
N1 0.00050 0.00039 0.00191
N2 -0.00265 0.01176 -0.00183
N3 0.03109 0.01849 0.00144
N4 0.00015 -0.00027 -0.00007
N5 -0.00104 -0.00050 0.00145
N6 0.01904 0.01192 0.00467
N7 -0.17396 -0.10543 -0.00241
N8 0.00043 0.00044 -0.00070
N9 0.00032 0.00124 0.00181
N10 0.00919 -0.00737 -0.00247
N11 0.03351 0.02064 0.00255
N12 -0.00004 -0.00034 -0.00002
Mg1 -0.00023 -0.00010 0.00608
Mg2 0.00010 0.00030 -0.00362
Mg3 -0.00011 0.00015 0.00521
Mg4 0.00997 0.01073 0.00163
Mg5 -0.00026 -0.00008 0.00560
Mg6 -0.00026 0.00015 -0.00312
Mg7 -0.00002 0.00007 0.00699
Mg8 0.01784 0.00979 -0.01175
Mg9 0.00007 0.00004 0.00614
Mg10 0.00041 -0.00034 -0.00225
Mg11 -0.00029 -0.00004 0.00628
Mg12 0.01332 0.00431 0.00163
Ti1 -0.00032 0.00029 -0.00045
Ti2 -0.00006 0.00312 -0.00024
Ti3 -0.00246 -0.00139 0.01811
Ti4 -0.00039 0.00053 -0.00056
Ti5 0.00157 -0.00106 -0.00184
Ti6 0.00354 0.00284 -0.00016
Ti7 0.02178 0.00244 -0.00982
Ti8 -0.00104 -0.00013 -0.00070
Ti9 -0.00135 -0.00061 -0.00046
Ti10 0.00357 -0.00283 -0.00124
Ti11 0.00883 0.01824 -0.01012
Ti12 0.00024 -0.00003 -0.00085

N7 moved by -0.01299 -0.00750 0.00000
H1 0.00040 0.00056 0.00019
H2 -0.00014 0.00004 0.00394
H3 -0.00021 0.00403 -0.00381
H4 0.00029 0.00476 -0.00297
H5 -0.00019 -0.00016 0.00056
H6 -0.00620 -0.00359 -0.00156
H7 0.00039 -0.00423 -0.00379
H8 0.00066 -0.00505 -0.00282
H9 0.00013 0.00039 0.00118
H10 -0.00014 0.00012 0.00410
H11 0.00401 -0.00224 -0.00394
H12 -0.00381 -0.00235 -0.00295
H13 -0.00016 -0.00001 0.00098
H14 0.00112 -0.00241 0.00462
H15 0.00414 0.00218 -0.00386
H16 -0.00427 0.00212 -0.00308
H17 0.00043 0.00012 0.00071
H18 -0.00008 -0.00005 0.00203
H19 -0.00374 -0.00287 -0.00368
H20 0.00432 -0.00238 -0.00336
H21 -0.00020 -0.00010 0.00055
H22 -0.00238 0.00344 0.00680
H23 -0.00327 0.00219 -0.00367
H24 0.00432 0.00289 -0.00323
N1 0.00050 0.00039 0.00191
N2 0.00265 -0.01118 0.00171
N3 -0.03288 -0.01820 0.00134
N4 0.00015 -0.00027 -0.00009
N5 -0.00104 -0.00049 0.00144
N6 -0.01891 -0.01149 -0.00435
N7 0.17490 0.10308 0.00528
N8 0.00043 0.00043 -0.00072
N9 0.00032 0.00124 0.00181
N10 -0.00838 0.00660 0.00100
N11 -0.03294 -0.02082 0.00116
N12 -0.00004 -0.00034 -0.00003
Mg1 -0.00035 -0.00007 0.00581
Mg2 0.00010 0.00030 -0.00361
Mg3 -0.00034 0.00001 0.00657
Mg4 -0.00963 -0.01207 -0.00926
Mg5 -0.00017 -0.00008 0.00622
Mg6 -0.00026 0.00016 -0.00311
Mg7 0.00022 -0.00017 0.00512
Mg8 -0.01617 -0.00889 0.00369
Mg9 0.00013 0.00006 0.00604
Mg10 0.00041 -0.00034 -0.00224
Mg11 -0.00029 0.00020 0.00555
Mg12 -0.01310 -0.00318 -0.00651
Ti1 -0.00032 0.00029 -0.00043
Ti2 -0.00078 -0.00416 -0.00075
Ti3 -0.00008 -0.00034 -0.01737
Ti4 -0.00041 0.00051 -0.00055
Ti5 0.00157 -0.00107 -0.00183
Ti6 -0.00558 -0.00259 -0.00101
Ti7 -0.01894 0.00062 0.00682
Ti8 -0.00104 -0.00010 -0.00069
Ti9 -0.00135 -0.00061 -0.00045
Ti10 -0.00311 0.00287 -0.00033
Ti11 -0.01095 -0.01767 0.00977
Ti12 0.00027 -0.00004 -0.00084

N7 moved by -0.00198 0.00000 0.01487
H1 -0.00025 0.00013 0.00048
H2 -0.00014 0.00004 0.00434
H3 0.00034 0.00422 -0.00335
H4 0.00022 0.00475 -0.00257
H5 -0.00019 -0.00017 0.00067
H6 0.01038 0.00625 0.01042
H7 0.00043 -0.00388 0.00077
H8 0.00032 -0.00555 0.00150
H9 -0.00017 0.00015 0.00092
H10 -0.00014 0.00012 0.00451
H11 0.00386 -0.00199 -0.00398
H12 -0.00383 -0.00234 -0.00256
H13 -0.00017 -0.00001 0.00107
H14 0.00009 -0.00908 0.01021
H15 0.00385 0.00201 0.00056
H16 -0.00388 0.00267 0.00149
H17 -0.00004 0.00000 0.00072
H18 -0.00008 -0.00006 0.00258
H19 -0.00332 -0.00223 -0.00323
H20 0.00434 -0.00239 -0.00296
H21 -0.00018 -0.00010 0.00065
H22 -0.01195 0.00741 0.01155
H23 -0.00301 0.00201 0.00074
H24 0.00432 0.00279 0.00113
N1 0.00050 0.00039 0.00303
N2 0.00042 -0.00241 0.01004
N3 -0.00599 0.00075 -0.02943
N4 0.00013 -0.00028 0.00012
N5 -0.00103 -0.00047 0.00257
N6 0.00064 -0.00004 0.00967
N7 0.02827 -0.01114 -0.23449
N8 0.00045 0.00042 -0.00091
N9 0.00031 0.00121 0.00293
N10 -0.00466 0.00240 0.00928
N11 -0.00492 -0.00127 -0.02906
N12 -0.00004 -0.00032 0.00017
Mg1 -0.00028 0.00010 0.00513
Mg2 0.00010 0.00033 -0.00443
Mg3 -0.00025 0.00004 -0.00311
Mg4 -0.00139 0.00317 0.02253
Mg5 -0.00037 -0.00018 0.00517
Mg6 -0.00029 0.00014 -0.00393
Mg7 0.00012 -0.00035 -0.00626
Mg8 -0.00452 -0.00092 0.02201
Mg9 0.00020 -0.00001 0.00501
Mg10 0.00043 -0.00036 -0.00306
Mg11 -0.00028 0.00008 -0.00324
Mg12 0.00017 0.00038 0.02103
Ti1 -0.00032 0.00029 -0.00066
Ti2 -0.00042 -0.00045 0.00278
Ti3 -0.00435 -0.00091 0.05263
Ti4 -0.00039 0.00032 -0.00129
Ti5 0.00156 -0.00106 -0.00215
Ti6 -0.00110 -0.00036 0.00147
Ti7 -0.00154 0.00812 0.05517
Ti8 -0.00087 -0.00003 -0.00136
Ti9 -0.00135 -0.00061 -0.00068
Ti10 -0.00031 0.00056 0.00256
Ti11 0.00049 -0.00237 0.05674
Ti12 0.00007 0.00007 -0.00152

N7 moved by 0.00198 0.00000 -0.01487
H1 -0.00010 0.00019 0.00062
H2 -0.00014 0.00004 0.00353
H3 0.00053 0.00418 -0.00428
H4 0.00028 0.00471 -0.00336
H5 -0.00019 -0.00015 0.00045
H6 -0.01076 -0.00655 -0.00225
H7 0.00045 -0.00453 -0.00840
H8 0.00019 -0.00390 -0.00744
H9 -0.00014 -0.00015 0.00099
H10 -0.00014 0.00012 0.00369
H11 0.00435 -0.00234 -0.00379
H12 -0.00376 -0.00239 -0.00334
H13 -0.00015 -0.00001 0.00087
H14 -0.00027 0.00932 -0.00626
H15 0.00437 0.00233 -0.00832
H16 -0.00371 0.00206 -0.00739
H17 -0.00036 0.00021 0.00037
H18 -0.00009 -0.00006 0.00146
H19 -0.00325 -0.00212 -0.00416
H20 0.00427 -0.00234 -0.00375
H21 -0.00021 -0.00010 0.00044
H22 0.01182 -0.00758 -0.00378
H23 -0.00356 0.00234 -0.00814
H24 0.00430 0.00193 -0.00785
N1 0.00050 0.00039 0.00077
N2 -0.00046 0.00270 -0.00984
N3 0.00390 0.00025 0.03225
N4 0.00017 -0.00026 -0.00029
N5 -0.00106 -0.00052 0.00031
N6 -0.00011 0.00068 -0.00960
N7 -0.02743 0.00872 0.23716
N8 0.00041 0.00045 -0.00050
N9 0.00033 0.00126 0.00068
N10 0.00504 -0.00298 -0.01035
N11 0.00589 0.00048 0.03281
N12 -0.00004 -0.00036 -0.00023
Mg1 -0.00030 -0.00026 0.00677
Mg2 0.00010 0.00027 -0.00279
Mg3 -0.00019 0.00011 0.01500
Mg4 0.00157 -0.00531 -0.03080
Mg5 -0.00007 0.00002 0.00667
Mg6 -0.00023 0.00017 -0.00229
Mg7 0.00008 0.00026 0.01853
Mg8 0.00560 0.00152 -0.02952
Mg9 0.00000 0.00010 0.00719
Mg10 0.00038 -0.00033 -0.00141
Mg11 -0.00030 0.00009 0.01520
Mg12 -0.00024 0.00079 -0.02622
Ti1 -0.00031 0.00029 -0.00022
Ti2 -0.00040 -0.00058 -0.00372
Ti3 0.00182 -0.00078 -0.05226
Ti4 -0.00040 0.00072 0.00021
Ti5 0.00158 -0.00107 -0.00152
Ti6 -0.00099 0.00059 -0.00260
Ti7 0.00472 -0.00410 -0.05789
Ti8 -0.00121 -0.00021 0.00001
Ti9 -0.00135 -0.00061 -0.00023
Ti10 0.00079 -0.00047 -0.00408
Ti11 -0.00197 0.00290 -0.05689
Ti12 0.00043 -0.00014 -0.00014

N8 moved by 0.01299 -0.00750 0.00000
H1 -0.00019 0.00016 0.00056
H2 -0.00011 0.00021 0.00374
H3 0.00044 0.00420 -0.00384
H4 0.00025 0.00478 -0.00299
H5 0.00030 -0.00615 -0.00174
H6 -0.00016 -0.00014 0.00413
H7 -0.00033 -0.00421 -0.00262
H8 0.00032 -0.00474 -0.00287
H9 -0.00016 0.00001 0.00097
H10 -0.00028 0.00001 0.00391
H11 0.00411 -0.00217 -0.00391
H12 -0.00383 -0.00239 -0.00297
H13 0.01029 -0.00604 0.00584
H14 -0.00006 0.00005 0.00205
H15 0.00373 0.00284 -0.00268
H16 -0.00379 0.00236 -0.00307
H17 -0.00019 0.00010 0.00055
H18 0.00002 -0.00012 0.00221
H19 -0.00329 -0.00218 -0.00372
H20 0.00434 -0.00239 -0.00338
H21 0.00524 0.00247 -0.00175
H22 -0.00014 -0.00001 0.00396
H23 -0.00318 0.00211 -0.00584
H24 0.00435 0.00232 -0.00326
N1 0.02034 -0.01107 0.00467
N2 -0.00004 0.00034 -0.00002
N3 -0.00104 0.00049 0.00148
N4 0.01277 -0.00692 0.00036
N5 -0.00270 -0.01130 -0.00015
N6 0.00015 0.00027 -0.00008
N7 0.00032 -0.00124 0.00185
N8 -0.21047 0.12218 -0.00081
N9 0.00885 0.00808 0.00021
N10 0.00043 -0.00044 -0.00070
N11 0.00050 -0.00039 0.00195
N12 0.01203 -0.00795 0.00041
Mg1 -0.00029 -0.00008 0.00602
Mg2 -0.00033 -0.00078 -0.00353
Mg3 -0.00075 -0.00042 0.00593
Mg4 0.00010 -0.00030 -0.00367
Mg5 -0.00022 -0.00008 0.00599
Mg6 0.00046 0.00107 -0.00303
Mg7 -0.00007 0.00005 0.00604
Mg8 -0.00026 -0.00015 -0.00315
Mg9 0.00010 0.00005 0.00607
Mg10 0.00045 -0.00036 -0.00223
Mg11 -0.00013 0.00079 0.00597
Mg12 0.00041 0.00034 -0.00230
Ti1 0.02130 -0.01483 0.00406
Ti2 -0.00040 -0.00052 -0.00053
Ti3 -0.00031 -0.00029 -0.00047
Ti4 0.01684 -0.01879 0.00968
Ti5 0.02502 -0.01460 -0.01168
Ti6 -0.00104 0.00012 -0.00067
Ti7 0.00157 0.00106 -0.00186
Ti8 0.02430 -0.00539 0.00955
Ti9 0.02256 -0.01176 0.00405
Ti10 0.00026 0.00004 -0.00083
Ti11 -0.00135 0.00061 -0.00048
Ti12 0.03297 -0.01892 -0.02131

N8 moved by -0.01299 0.00750 0.00000
H1 -0.00018 0.00016 0.00056
H2 -0.00018 -0.00015 0.00412
H3 0.00044 0.00420 -0.00380
H4 0.00025 0.00468 -0.00295
H5 -0.00056 0.00593 0.00284
H6 -0.00012 -0.00011 0.00410
H7 0.00120 -0.00417 -0.00500
H8 0.00020 -0.00472 -0.00304
H9 -0.00016 0.00001 0.00097
H10 0.00000 0.00025 0.00429
H11 0.00411 -0.00217 -0.00385
H12 -0.00375 -0.00234 -0.00293
H13 -0.01066 0.00605 -0.00374
H14 -0.00011 0.00007 0.00202
H15 0.00446 0.00149 -0.00506
H16 -0.00381 0.00237 -0.00280
H17 -0.00019 0.00010 0.00055
H18 -0.00020 0.00001 0.00181
H19 -0.00328 -0.00217 -0.00368
H20 0.00427 -0.00235 -0.00334
H21 -0.00566 -0.00282 0.00283
H22 -0.00014 -0.00006 0.00393
H23 -0.00332 0.00220 -0.00144
H24 0.00427 0.00241 -0.00343
N1 -0.01898 0.01164 -0.00111
N2 -0.00004 0.00034 -0.00003
N3 -0.00105 0.00050 0.00144
N4 -0.01222 0.00703 -0.00032
N5 0.00046 0.01066 0.00328
N6 0.00015 0.00027 -0.00009
N7 0.00032 -0.00123 0.00181
N8 0.21115 -0.12121 -0.00018
N9 -0.00859 -0.00564 0.00365
N10 0.00043 -0.00044 -0.00071
N11 0.00050 -0.00040 0.00190
N12 -0.01255 0.00672 -0.00027
Mg1 -0.00029 -0.00009 0.00590
Mg2 0.00056 0.00140 -0.00367
Mg3 0.00030 0.00057 0.00590
Mg4 0.00010 -0.00030 -0.00360
Mg5 -0.00022 -0.00008 0.00586
Mg6 -0.00098 -0.00079 -0.00317
Mg7 0.00026 -0.00014 0.00607
Mg8 -0.00026 -0.00016 -0.00313
Mg9 0.00010 0.00005 0.00616
Mg10 0.00034 -0.00030 -0.00222
Mg11 -0.00045 -0.00061 0.00593
Mg12 0.00041 0.00034 -0.00223
Ti1 -0.02189 0.01659 -0.00586
Ti2 -0.00040 -0.00052 -0.00055
Ti3 -0.00032 -0.00029 -0.00043
Ti4 -0.01756 0.01899 -0.01021
Ti5 -0.01894 0.01078 0.00538
Ti6 -0.00104 0.00012 -0.00069
Ti7 0.00158 0.00106 -0.00183
Ti8 -0.02561 0.00551 -0.01035
Ti9 -0.02627 0.00991 -0.00588
Ti10 0.00025 0.00003 -0.00084
Ti11 -0.00135 0.00061 -0.00045
Ti12 -0.03478 0.02019 0.02160

N8 moved by 0.01299 0.00750 0.00000
H1 -0.00019 0.00016 0.00056
H2 0.00006 0.00018 0.00357
H3 0.00044 0.00420 -0.00383
H4 0.00021 0.00476 -0.00298
H5 0.00012 0.00592 0.00291
H6 -0.00014 -0.00015 0.00412
H7 -0.00031 -0.00418 -0.00489
H8 0.00031 -0.00473 -0.00302
H9 -0.00016 0.00001 0.00097
H10 -0.00026 0.00024 0.00426
H11 0.00411 -0.00217 -0.00390
H12 -0.00379 -0.00241 -0.00296
H13 0.00532 -0.00272 0.00336
H14 -0.00006 0.00007 0.00205
H15 0.00410 0.00217 -0.00155
H16 -0.00376 0.00242 -0.00300
H17 -0.00019 0.00010 0.00055
H18 -0.00007 -0.00016 0.00212
H19 -0.00329 -0.00217 -0.00372
H20 0.00434 -0.00235 -0.00337
H21 0.01032 0.00589 -0.00402
H22 -0.00016 -0.00002 0.00395
H23 -0.00363 0.00147 -0.00479
H24 0.00432 0.00238 -0.00320
N1 0.00963 -0.00683 0.00348
N2 -0.00004 0.00034 -0.00002
N3 -0.00104 0.00049 0.00147
N4 0.01257 0.00701 0.00005
N5 -0.00248 0.01104 0.00286
N6 0.00015 0.00027 -0.00008
N7 0.00032 -0.00123 0.00184
N8 -0.21140 -0.12326 -0.00071
N9 0.01945 0.01237 -0.00135
N10 0.00043 -0.00044 -0.00070
N11 0.00050 -0.00039 0.00193
N12 0.01255 0.00699 0.00039
Mg1 -0.00029 -0.00008 0.00603
Mg2 0.00084 -0.00065 -0.00353
Mg3 -0.00004 -0.00061 0.00592
Mg4 0.00010 -0.00030 -0.00365
Mg5 -0.00022 -0.00008 0.00593
Mg6 -0.00073 0.00127 -0.00310
Mg7 -0.00006 -0.00014 0.00605
Mg8 -0.00026 -0.00016 -0.00315
Mg9 0.00010 0.00004 0.00609
Mg10 0.00045 -0.00034 -0.00223
Mg11 -0.00082 0.00059 0.00596
Mg12 0.00041 0.00034 -0.00230
Ti1 0.02113 0.01518 -0.00571
Ti2 -0.00040 -0.00052 -0.00054
Ti3 -0.00032 -0.00029 -0.00046
Ti4 0.01690 0.01990 -0.01079
Ti5 0.02333 0.01010 -0.00654
Ti6 -0.00104 0.00012 -0.00068
Ti7 0.00157 0.00106 -0.00186
Ti8 0.03357 0.02004 0.02081
Ti9 0.02320 0.01340 0.00802
Ti10 0.00026 0.00004 -0.00084
Ti11 -0.00135 0.00061 -0.00047
Ti12 0.02537 0.00522 -0.01128

N8 moved by -0.01299 -0.00750 0.00000
H1 -0.00018 0.00016 0.00056
H2 -0.00031 -0.00009 0.00428
H3 0.00044 0.00420 -0.00380
H4 0.00029 0.00471 -0.00296
H5 -0.00060 -0.00613 -0.00181
H6 -0.00014 -0.00010 0.00411
H7 0.00120 -0.00420 -0.00273
H8 0.00018 -0.00473 -0.00289
H9 -0.00016 0.00001 0.00097
H10 -0.00003 0.00002 0.00394
H11 0.00411 -0.00216 -0.00386
H12 -0.00380 -0.00232 -0.00295
H13 -0.00560 0.00255 -0.00144
H14 -0.00011 0.00005 0.00203
H15 0.00406 0.00212 -0.00609
H16 -0.00384 0.00231 -0.00287
H17 -0.00019 0.00010 0.00055
H18 -0.00010 0.00003 0.00191
H19 -0.00328 -0.00217 -0.00368
H20 0.00428 -0.00238 -0.00335
H21 -0.01065 -0.00606 0.00528
H22 -0.00012 -0.00005 0.00394
H23 -0.00292 0.00288 -0.00259
H24 0.00430 0.00236 -0.00350
N1 -0.00826 0.00757 0.00059
N2 -0.00004 0.00034 -0.00004
N3 -0.00104 0.00050 0.00145
N4 -0.01184 -0.00809 0.00000
N5 0.00053 -0.01167 0.00027
N6 0.00015 0.00027 -0.00010
N7 0.00032 -0.00124 0.00182
N8 0.21263 0.12431 -0.00022
N9 -0.01917 -0.01010 0.00470
N10 0.00043 -0.00044 -0.00073
N11 0.00049 -0.00040 0.00192
N12 -0.01290 -0.00702 -0.00022
Mg1 -0.00029 -0.00009 0.00589
Mg2 -0.00064 0.00121 -0.00367
Mg3 -0.00040 0.00078 0.00591
Mg4 0.00010 -0.00030 -0.00364
Mg5 -0.00022 -0.00008 0.00593
Mg6 0.00019 -0.00095 -0.00309
Mg7 0.00028 0.00006 0.00606
Mg8 -0.00026 -0.00016 -0.00314
Mg9 0.00010 0.00005 0.00613
Mg10 0.00039 -0.00033 -0.00222
Mg11 0.00025 -0.00043 0.00594
Mg12 0.00041 0.00034 -0.00224
Ti1 -0.02180 -0.01338 0.00392
Ti2 -0.00040 -0.00051 -0.00053
Ti3 -0.00031 -0.00030 -0.00044
Ti4 -0.01779 -0.01973 0.01027
Ti5 -0.01918 -0.01285 0.00196
Ti6 -0.00104 0.00011 -0.00067
Ti7 0.00158 0.00107 -0.00184
Ti8 -0.03335 -0.01892 -0.02021
Ti9 -0.02899 -0.01642 -0.01164
Ti10 0.00024 0.00003 -0.00082
Ti11 -0.00136 0.00061 -0.00046
Ti12 -0.02565 -0.00494 0.01014

N8 moved by -0.00198 0.00000 0.01487
H1 -0.00019 0.00016 0.00056
H2 -0.00042 -0.00015 0.00448
H3 0.00044 0.00419 -0.00356
H4 0.00026 0.00476 -0.00267
H5 -0.00030 -0.00185 0.00558
H6 -0.00014 -0.00012 0.00398
H7 0.00054 -0.00379 -0.00209
H8 0.00024 -0.00463 -0.00309
H9 -0.00016 0.00001 0.00097
H10 -0.00011 0.00044 0.00461
H11 0.00410 -0.00216 -0.00363
H12 -0.00382 -0.00238 -0.00265
H13 -0.00287 0.00152 0.00545
H14 -0.00009 0.00006 0.00182
H15 0.00377 0.00192 -0.00242
H16 -0.00371 0.00231 -0.00306
H17 -0.00019 0.00010 0.00055
H18 0.00005 -0.00013 0.00257
H19 -0.00327 -0.00217 -0.00344
H20 0.00432 -0.00238 -0.00310
H21 -0.00002 0.00011 0.00612
H22 -0.00014 -0.00004 0.00381
H23 -0.00291 0.00203 -0.00168
H24 0.00421 0.00232 -0.00349
N1 -0.00008 0.00088 0.01047
N2 -0.00004 0.00034 -0.00001
N3 -0.00104 0.00049 0.00123
N4 -0.00189 -0.00063 -0.00654
N5 -0.00106 0.00228 0.01071
N6 0.00015 0.00027 -0.00007
N7 0.00032 -0.00123 0.00160
N8 0.03226 0.00076 -0.25762
N9 -0.00428 -0.00129 0.01139
N10 0.00043 -0.00044 -0.00070
N11 0.00049 -0.00040 0.00169
N12 -0.00173 -0.00003 -0.00651
Mg1 -0.00029 -0.00008 0.00550
Mg2 0.00013 0.00050 -0.00387
Mg3 -0.00019 0.00016 0.00662
Mg4 0.00010 -0.00028 -0.00330
Mg5 -0.00022 -0.00008 0.00547
Mg6 -0.00030 -0.00007 -0.00336
Mg7 0.00012 -0.00004 0.00905
Mg8 -0.00024 -0.00017 -0.00280
Mg9 0.00010 0.00005 0.00548
Mg10 0.00037 -0.00032 -0.00176
Mg11 -0.00025 -0.00001 0.00665
Mg12 0.00039 0.00033 -0.00192
Ti1 -0.00344 -0.00185 0.03875
Ti2 -0.00040 -0.00051 -0.00066
Ti3 -0.00032 -0.00029 -0.00033
Ti4 -0.00292 -0.02466 0.03274
Ti5 -0.00154 -0.00107 0.03698
Ti6 -0.00103 0.00011 -0.00080
Ti7 0.00157 0.00106 -0.00171
Ti8 0.01614 0.01118 0.03008
Ti9 -0.00300 0.00017 0.03777
Ti10 0.00024 0.00003 -0.00095
Ti11 -0.00135 0.00061 -0.00034
Ti12 -0.02682 0.01410 0.03553

N8 moved by 0.00198 0.00000 -0.01487
H1 -0.00019 0.00016 0.00055
H2 0.00015 0.00023 0.00336
H3 0.00044 0.00422 -0.00409
H4 0.00025 0.00471 -0.00329
H5 -0.00007 0.00163 -0.00438
H6 -0.00014 -0.00013 0.00422
H7 0.00033 -0.00459 -0.00550
H8 0.00026 -0.00483 -0.00285
H9 -0.00016 0.00001 0.00096
H10 -0.00017 -0.00020 0.00357
H11 0.00413 -0.00218 -0.00415
H12 -0.00377 -0.00236 -0.00327
H13 0.00255 -0.00153 -0.00345
H14 -0.00008 0.00006 0.00221
H15 0.00443 0.00240 -0.00531
H16 -0.00387 0.00242 -0.00284
H17 -0.00020 0.00010 0.00054
H18 -0.00022 0.00001 0.00144
H19 -0.00330 -0.00218 -0.00397
H20 0.00429 -0.00236 -0.00364
H21 -0.00054 -0.00041 -0.00491
H22 -0.00014 -0.00003 0.00405
H23 -0.00365 0.00231 -0.00565
H24 0.00439 0.00241 -0.00322
N1 0.00084 0.00003 -0.00704
N2 -0.00004 0.00034 -0.00005
N3 -0.00105 0.00050 0.00164
N4 0.00219 0.00014 0.00646
N5 -0.00106 -0.00371 -0.00824
N6 0.00015 0.00027 -0.00011
N7 0.00032 -0.00124 0.00201
N8 -0.03149 0.00010 0.25648
N9 0.00545 0.00408 -0.00824
N10 0.00043 -0.00044 -0.00072
N11 0.00050 -0.00039 0.00211
N12 0.00164 -0.00070 0.00654
Mg1 -0.00029 -0.00009 0.00647
Mg2 0.00007 0.00009 -0.00330
Mg3 -0.00024 0.00000 0.00521
Mg4 0.00010 -0.00032 -0.00392
Mg5 -0.00022 -0.00007 0.00643
Mg6 -0.00022 0.00039 -0.00281
Mg7 0.00008 -0.00005 0.00322
Mg8 -0.00028 -0.00015 -0.00342
Mg9 0.00011 0.00004 0.00679
Mg10 0.00044 -0.00036 -0.00272
Mg11 -0.00032 0.00017 0.00525
Mg12 0.00043 0.00035 -0.00255
Ti1 0.00282 0.00416 -0.04110
Ti2 -0.00040 -0.00053 -0.00040
Ti3 -0.00031 -0.00029 -0.00056
Ti4 0.00218 0.02388 -0.03222
Ti5 0.00652 -0.00211 -0.04242
Ti6 -0.00105 0.00012 -0.00054
Ti7 0.00157 0.00106 -0.00196
Ti8 -0.01696 -0.01073 -0.03016
Ti9 -0.00089 -0.00208 -0.03990
Ti10 0.00026 0.00004 -0.00069
Ti11 -0.00135 0.00061 -0.00058
Ti12 0.02536 -0.01301 -0.03527

Mg1 moved by 0.01299 -0.00750 0.00000
H1 -0.00187 0.00147 0.00043
H2 0.00149 -0.00090 0.00393
H3 0.00980 0.00772 -0.00158
H4 0.01700 -0.00404 -0.01277
H5 -0.00018 -0.00016 0.00056
H6 -0.00015 -0.00011 0.00411
H7 0.00044 -0.00420 -0.00381
H8 0.00025 -0.00473 -0.00297
H9 0.00090 0.00129 0.00125
H10 -0.00148 -0.00074 0.00411
H11 0.00675 -0.01548 -0.00126
H12 0.00329 -0.01414 0.00249
H13 -0.00016 -0.00001 0.00097
H14 -0.00008 0.00006 0.00201
H15 0.00411 0.00217 -0.00387
H16 -0.00379 0.00237 -0.00295
H17 -0.00057 -0.00100 0.00042
H18 0.00035 0.00203 0.00203
H19 0.01856 -0.01356 -0.00915
H20 0.01468 -0.00362 0.00167
H21 -0.00020 -0.00010 0.00055
H22 -0.00014 -0.00005 0.00393
H23 -0.00328 0.00218 -0.00369
H24 0.00431 0.00237 -0.00336
N1 0.00040 0.00032 0.00193
N2 -0.00014 0.00036 0.00001
N3 -0.00102 0.00045 0.00134
N4 0.00015 -0.00027 -0.00010
N5 -0.00092 -0.00055 0.00142
N6 -0.00014 -0.00001 -0.00007
N7 0.00037 -0.00120 0.00173
N8 0.00043 0.00044 -0.00072
N9 0.00032 0.00136 0.00183
N10 0.00060 0.00026 -0.00069
N11 0.00046 -0.00038 0.00209
N12 -0.00004 -0.00034 -0.00005
Mg1 -0.11793 0.06786 0.00576
Mg2 0.00017 0.00018 -0.00551
Mg3 -0.00022 0.00008 0.00591
Mg4 0.00009 -0.00029 -0.00361
Mg5 0.02520 -0.01144 0.00594
Mg6 -0.00039 0.00011 -0.00212
Mg7 0.00010 -0.00005 0.00610
Mg8 -0.00026 -0.00019 -0.00311
Mg9 0.01962 -0.01183 0.00620
Mg10 0.00045 -0.00025 -0.00137
Mg11 -0.00029 0.00008 0.00594
Mg12 0.00042 0.00036 -0.00224
Ti1 -0.00027 0.00030 -0.00044
Ti2 0.00140 -0.00021 0.00424
Ti3 -0.00058 -0.00023 -0.00019
Ti4 -0.00039 0.00051 -0.00053
Ti5 0.00159 -0.00110 -0.00183
Ti6 -0.00070 -0.00182 0.00519
Ti7 0.00170 0.00116 -0.00198
Ti8 -0.00104 -0.00012 -0.00067
Ti9 -0.00140 -0.00058 -0.00045
Ti10 0.00335 -0.00209 -0.01159
Ti11 -0.00137 0.00035 -0.00056
Ti12 0.00025 -0.00004 -0.00082

Mg1 moved by -0.01299 0.00750 0.00000
H1 0.00152 -0.00117 0.00067
H2 -0.00177 0.00098 0.00393
H3 -0.00905 0.00052 -0.00612
H4 -0.01827 0.01442 0.00790
H5 -0.00019 -0.00016 0.00056
H6 -0.00013 -0.00013 0.00410
H7 0.00044 -0.00420 -0.00381
H8 0.00025 -0.00473 -0.00297
H9 -0.00120 -0.00124 0.00072
H10 0.00120 0.00098 0.00411
H11 0.00154 0.01160 -0.00665
H12 -0.01090 0.00900 -0.00819
H13 -0.00016 -0.00001 0.00097
H14 -0.00009 0.00005 0.00203
H15 0.00411 0.00217 -0.00388
H16 -0.00380 0.00237 -0.00295
H17 0.00017 0.00117 0.00071
H18 -0.00052 -0.00215 0.00203
H19 -0.02330 0.00828 0.00088
H20 -0.00593 -0.00102 -0.00828
H21 -0.00019 -0.00010 0.00055
H22 -0.00014 -0.00002 0.00393
H23 -0.00329 0.00217 -0.00370
H24 0.00431 0.00237 -0.00336
N1 0.00060 0.00046 0.00190
N2 0.00007 0.00032 -0.00002
N3 -0.00107 0.00054 0.00155
N4 0.00015 -0.00027 -0.00008
N5 -0.00116 -0.00044 0.00148
N6 0.00043 0.00054 -0.00009
N7 0.00027 -0.00127 0.00189
N8 0.00043 0.00043 -0.00070
N9 0.00032 0.00111 0.00181
N10 0.00027 -0.00113 -0.00073
N11 0.00054 -0.00041 0.00172
N12 -0.00004 -0.00034 -0.00002
Mg1 0.11715 -0.06779 0.00560
Mg2 0.00003 0.00042 -0.00173
Mg3 -0.00022 0.00008 0.00592
Mg4 0.00011 -0.00031 -0.00362
Mg5 -0.02603 0.01066 0.00595
Mg6 -0.00013 0.00020 -0.00414
Mg7 0.00010 -0.00005 0.00610
Mg8 -0.00026 -0.00012 -0.00312
Mg9 -0.01911 0.01243 0.00620
Mg10 0.00037 -0.00043 -0.00314
Mg11 -0.00029 0.00008 0.00595
Mg12 0.00039 0.00032 -0.00225
Ti1 -0.00036 0.00029 -0.00045
Ti2 -0.00221 -0.00083 -0.00530
Ti3 -0.00006 -0.00034 -0.00068
Ti4 -0.00040 0.00052 -0.00055
Ti5 0.00156 -0.00103 -0.00184
Ti6 -0.00137 0.00208 -0.00654
Ti7 0.00145 0.00096 -0.00169
Ti8 -0.00104 -0.00012 -0.00069
Ti9 -0.00130 -0.00065 -0.00046
Ti10 -0.00271 0.00209 0.00981
Ti11 -0.00133 0.00087 -0.00035
Ti12 0.00025 -0.00003 -0.00084

Mg1 moved by 0.01299 0.00750 0.00000
H1 -0.00076 0.00169 0.00031
H2 0.00150 0.00098 0.00393
H3 0.01947 0.01629 0.00074
H4 0.01367 0.00520 -0.00821
H5 -0.00019 -0.00016 0.00056
H6 -0.00014 -0.00011 0.00410
H7 0.00044 -0.00420 -0.00381
H8 0.00025 -0.00473 -0.00297
H9 0.00058 -0.00083 0.00114
H10 -0.00007 -0.00147 0.00411
H11 0.00568 0.00787 -0.00618
H12 0.00250 0.00583 -0.00788
H13 -0.00016 -0.00001 0.00097
H14 -0.00008 0.00005 0.00202
H15 0.00411 0.00217 -0.00387
H16 -0.00379 0.00237 -0.00295
H17 -0.00220 -0.00071 0.00066
H18 -0.00168 0.00136 0.00203
H19 0.00995 -0.00686 -0.00650
H20 0.02194 0.00882 0.00750
H21 -0.00020 -0.00010 0.00055
H22 -0.00015 -0.00004 0.00393
H23 -0.00328 0.00217 -0.00369
H24 0.00431 0.00237 -0.00336
N1 0.00039 0.00046 0.00190
N2 -0.00012 0.00027 0.00001
N3 -0.00108 0.00048 0.00126
N4 0.00015 -0.00027 -0.00010
N5 -0.00103 -0.00061 0.00143
N6 0.00024 -0.00009 -0.00008
N7 0.00037 -0.00124 0.00191
N8 0.00043 0.00044 -0.00072
N9 0.00043 0.00131 0.00184
N10 -0.00010 0.00007 -0.00069
N11 0.00049 -0.00033 0.00198
N12 -0.00004 -0.00034 -0.00005
Mg1 -0.11766 -0.06785 0.00565
Mg2 0.00007 0.00017 -0.00464
Mg3 -0.00022 0.00008 0.00591
Mg4 0.00009 -0.00030 -0.00361
Mg5 0.02200 0.01690 0.00594
Mg6 -0.00031 0.00023 -0.00401
Mg7 0.00010 -0.00005 0.00610
Mg8 -0.00023 -0.00017 -0.00311
Mg9 0.02042 0.01049 0.00621
Mg10 0.00055 -0.00034 -0.00034
Mg11 -0.00029 0.00008 0.00595
Mg12 0.00040 0.00036 -0.00224
Ti1 -0.00030 0.00033 -0.00044
Ti2 0.00287 0.00101 0.01006
Ti3 -0.00035 -0.00013 -0.00031
Ti4 -0.00039 0.00051 -0.00053
Ti5 0.00162 -0.00107 -0.00183
Ti6 -0.00040 0.00181 -0.00546
Ti7 0.00178 0.00091 -0.00173
Ti8 -0.00103 -0.00011 -0.00067
Ti9 -0.00141 -0.00064 -0.00045
Ti10 0.00215 -0.00069 -0.00675
Ti11 -0.00151 0.00041 -0.00069
Ti12 0.00025 -0.00003 -0.00082

Mg1 moved by -0.01299 -0.00750 0.00000
H1 0.00040 -0.00141 0.00085
H2 -0.00176 -0.00090 0.00394
H3 -0.02032 -0.00901 -0.00925
H4 -0.01350 0.00449 0.00247
H5 -0.00018 -0.00016 0.00056
H6 -0.00014 -0.00014 0.00410
H7 0.00044 -0.00420 -0.00381
H8 0.00025 -0.00473 -0.00297
H9 -0.00092 0.00087 0.00083
H10 -0.00022 0.00171 0.00411
H11 0.00247 -0.01202 -0.00165
H12 -0.01007 -0.01073 0.00208
H13 -0.00016 -0.00001 0.00097
H14 -0.00009 0.00006 0.00202
H15 0.00411 0.00217 -0.00387
H16 -0.00380 0.00237 -0.00295
H17 0.00179 0.00090 0.00042
H18 0.00150 -0.00148 0.00203
H19 -0.01616 0.00222 -0.00106
H20 -0.01165 -0.01247 -0.01315
H21 -0.00019 -0.00010 0.00055
H22 -0.00012 -0.00003 0.00394
H23 -0.00329 0.00218 -0.00369
H24 0.00431 0.00237 -0.00336
N1 0.00060 0.00033 0.00192
N2 0.00004 0.00041 0.00000
N3 -0.00101 0.00051 0.00162
N4 0.00015 -0.00027 -0.00010
N5 -0.00105 -0.00038 0.00147
N6 0.00006 0.00063 -0.00006
N7 0.00027 -0.00123 0.00171
N8 0.00043 0.00043 -0.00073
N9 0.00021 0.00116 0.00179
N10 0.00097 -0.00095 -0.00070
N11 0.00050 -0.00046 0.00182
N12 -0.00004 -0.00034 -0.00004
Mg1 0.11738 0.06775 0.00572
Mg2 0.00013 0.00043 -0.00262
Mg3 -0.00022 0.00008 0.00591
Mg4 0.00011 -0.00029 -0.00361
Mg5 -0.02279 -0.01641 0.00594
Mg6 -0.00020 0.00008 -0.00225
Mg7 0.00010 -0.00005 0.00610
Mg8 -0.00029 -0.00014 -0.00311
Mg9 -0.01994 -0.01092 0.00620
Mg10 0.00027 -0.00034 -0.00416
Mg11 -0.00029 0.00008 0.00594
Mg12 0.00041 0.00032 -0.00224
Ti1 -0.00033 0.00025 -0.00044
Ti2 -0.00380 -0.00213 -0.01130
Ti3 -0.00029 -0.00045 -0.00057
Ti4 -0.00040 0.00052 -0.00053
Ti5 0.00153 -0.00106 -0.00184
Ti6 -0.00168 -0.00156 0.00409
Ti7 0.00136 0.00121 -0.00193
Ti8 -0.00105 -0.00012 -0.00067
Ti9 -0.00129 -0.00058 -0.00046
Ti10 -0.00164 0.00074 0.00505
Ti11 -0.00117 0.00082 -0.00021
Ti12 0.00025 -0.00004 -0.00082

Mg1 moved by -0.00198 0.00000 0.01487
H1 -0.00131 0.00078 0.00044
H2 -0.00039 0.00004 -0.00351
H3 0.00668 0.00749 0.00978
H4 -0.01282 0.01088 0.01181
H5 -0.00019 -0.00013 0.00058
H6 -0.00014 -0.00012 0.00386
H7 0.00044 -0.00422 -0.00395
H8 0.00025 -0.00470 -0.00321
H9 -0.00037 -0.00156 0.00079
H10 -0.00004 0.00030 0.00066
H11 0.00344 -0.01140 0.01021
H12 -0.00420 -0.01392 0.01053
H13 -0.00013 -0.00003 0.00099
H14 -0.00009 0.00005 0.00167
H15 0.00412 0.00218 -0.00401
H16 -0.00377 0.00235 -0.00319
H17 0.00135 0.00095 0.00040
H18 0.00000 -0.00032 -0.00245
H19 -0.01384 0.00399 0.01097
H20 0.01206 0.00329 0.00893
H21 -0.00022 -0.00012 0.00057
H22 -0.00013 -0.00004 0.00369
H23 -0.00330 0.00218 -0.00383
H24 0.00428 0.00236 -0.00360
N1 0.00049 -0.00030 -0.00726
N2 -0.00003 0.00032 0.00467
N3 -0.00130 0.00035 0.00067
N4 0.00012 -0.00033 -0.00090
N5 -0.00167 -0.00017 -0.00771
N6 0.00015 0.00032 0.00063
N7 0.00031 -0.00097 0.00098
N8 0.00051 0.00044 -0.00120
N9 0.00095 0.00159 -0.00736
N10 0.00047 -0.00052 0.00001
N11 0.00077 -0.00055 0.00109
N12 -0.00008 -0.00028 -0.00084
Mg1 0.01770 -0.00014 -0.05833
Mg2 -0.00198 0.00129 0.00692
Mg3 -0.00022 0.00008 0.00648
Mg4 0.00010 -0.00028 -0.00309
Mg5 -0.00388 -0.00050 -0.01363
Mg6 -0.00005 -0.00213 0.00719
Mg7 0.00010 -0.00005 0.00684
Mg8 -0.00025 -0.00016 -0.00261
Mg9 -0.00293 0.00014 -0.00867
Mg10 0.00227 0.00097 0.00786
Mg11 -0.00029 0.00008 0.00651
Mg12 0.00039 0.00033 -0.00174
Ti1 -0.00032 0.00021 0.00433
Ti2 0.00131 0.00082 0.00384
Ti3 0.00052 -0.00063 -0.00076
Ti4 -0.00040 0.00062 -0.00240
Ti5 0.00150 -0.00102 0.00337
Ti6 -0.00089 -0.00237 0.00477
Ti7 0.00144 0.00193 -0.00205
Ti8 -0.00111 -0.00017 -0.00254
Ti9 -0.00128 -0.00057 0.00436
Ti10 -0.00241 0.00130 0.00594
Ti11 -0.00204 0.00013 -0.00073
Ti12 0.00032 -0.00009 -0.00270

Mg1 moved by 0.00198 0.00000 -0.01487
H1 0.00097 -0.00048 0.00065
H2 0.00010 0.00003 0.01121
H3 -0.00577 0.00096 -0.01734
H4 0.01254 -0.00097 -0.01752
H5 -0.00019 -0.00019 0.00054
H6 -0.00014 -0.00013 0.00434
H7 0.00044 -0.00418 -0.00367
H8 0.00025 -0.00476 -0.00273
H9 0.00005 0.00162 0.00112
H10 -0.00024 -0.00006 0.00758
H11 0.00476 0.00718 -0.01794
H12 -0.00338 0.00864 -0.01635
H13 -0.00019 0.00001 0.00094
H14 -0.00008 0.00006 0.00237
H15 0.00410 0.00216 -0.00374
H16 -0.00382 0.00238 -0.00271
H17 -0.00178 -0.00078 0.00068
H18 -0.00017 0.00021 0.00655
H19 0.00760 -0.00854 -0.01843
H20 -0.00317 -0.00788 -0.01567
H21 -0.00017 -0.00008 0.00053
H22 -0.00015 -0.00004 0.00418
H23 -0.00328 0.00217 -0.00355
H24 0.00433 0.00238 -0.00312
N1 0.00051 0.00106 0.01102
N2 -0.00005 0.00037 -0.00477
N3 -0.00078 0.00064 0.00220
N4 0.00018 -0.00021 0.00072
N5 -0.00044 -0.00081 0.01054
N6 0.00015 0.00021 -0.00081
N7 0.00033 -0.00150 0.00262
N8 0.00036 0.00043 -0.00022
N9 -0.00029 0.00089 0.01092
N10 0.00039 -0.00035 -0.00142
N11 0.00023 -0.00024 0.00271
N12 0.00000 -0.00040 0.00077
Mg1 -0.01813 -0.00002 0.07138
Mg2 0.00210 -0.00064 -0.01411
Mg3 -0.00022 0.00008 0.00536
Mg4 0.00010 -0.00032 -0.00412
Mg5 0.00343 0.00036 0.02554
Mg6 -0.00047 0.00235 -0.01338
Mg7 0.00010 -0.00005 0.00536
Mg8 -0.00027 -0.00015 -0.00361
Mg9 0.00309 -0.00007 0.02074
Mg10 -0.00138 -0.00161 -0.01231
Mg11 -0.00029 0.00009 0.00539
Mg12 0.00042 0.00036 -0.00273
Ti1 -0.00031 0.00037 -0.00520
Ti2 -0.00231 -0.00198 -0.00524
Ti3 -0.00118 0.00005 -0.00012
Ti4 -0.00040 0.00042 0.00133
Ti5 0.00165 -0.00111 -0.00703
Ti6 -0.00121 0.00289 -0.00650
Ti7 0.00171 0.00018 -0.00163
Ti8 -0.00097 -0.00007 0.00119
Ti9 -0.00142 -0.00065 -0.00525
Ti10 0.00321 -0.00141 -0.00804
Ti11 -0.00064 0.00111 -0.00019
Ti12 0.00018 0.00002 0.00105

Mg2 moved by 0.01299 -0.00750 0.00000
H1 -0.00017 0.00015 0.00056
H2 0.01222 -0.00715 -0.00180
H3 0.00034 0.00414 -0.00386
H4 0.00182 0.00364 -0.00312
H5 -0.00016 -0.00016 0.00058
H6 -0.00014 -0.00012 0.00410
H7 0.00039 -0.00413 -0.00386
H8 0.00025 -0.00473 -0.00298
H9 -0.00016 0.00002 0.00097
H10 0.00891 -0.00231 0.00684
H11 0.00410 -0.00205 -0.00393
H12 -0.00331 -0.00053 -0.00319
H13 -0.00010 -0.00003 0.00097
H14 -0.00008 0.00006 0.00201
H15 0.00416 0.00222 -0.00386
H16 -0.00379 0.00237 -0.00296
H17 -0.00020 0.00010 0.00055
H18 0.00539 -0.00212 0.00171
H19 -0.00316 -0.00223 -0.00380
H20 0.00274 -0.00330 -0.00355
H21 -0.00014 -0.00009 0.00053
H22 -0.00014 -0.00004 0.00393
H23 -0.00330 0.00215 -0.00366
H24 0.00430 0.00237 -0.00336
N1 0.01350 -0.00303 0.00279
N2 -0.00004 0.00034 -0.00002
N3 -0.00104 0.00050 0.00142
N4 -0.00018 -0.00134 -0.00017
N5 0.01481 -0.00948 -0.00058
N6 0.00015 0.00027 -0.00008
N7 0.00032 -0.00124 0.00179
N8 0.00117 0.00139 -0.00070
N9 0.01020 -0.01025 0.00409
N10 0.00043 -0.00044 -0.00069
N11 0.00049 -0.00039 0.00189
N12 -0.00005 -0.00025 -0.00004
Mg1 -0.00019 -0.00016 0.00369
Mg2 -0.12153 0.06715 -0.00333
Mg3 -0.00019 0.00009 0.00592
Mg4 0.00010 -0.00030 -0.00360
Mg5 -0.00027 0.00001 0.00723
Mg6 0.02418 -0.01829 -0.00326
Mg7 0.00009 -0.00007 0.00611
Mg8 -0.00026 -0.00016 -0.00310
Mg9 -0.00002 -0.00002 0.00959
Mg10 0.02704 -0.00962 -0.00232
Mg11 -0.00030 0.00009 0.00596
Mg12 0.00041 0.00034 -0.00223
Ti1 0.00141 0.01458 -0.00706
Ti2 -0.00040 -0.00052 -0.00056
Ti3 -0.00031 -0.00029 -0.00043
Ti4 -0.00053 0.00050 -0.00123
Ti5 -0.01055 -0.01040 -0.00858
Ti6 -0.00104 0.00012 -0.00070
Ti7 0.00157 0.00107 -0.00183
Ti8 -0.00137 -0.00015 -0.00037
Ti9 0.01371 -0.00905 0.01342
Ti10 0.00026 0.00004 -0.00082
Ti11 -0.00135 0.00061 -0.00045
Ti12 0.00002 0.00015 -0.00055

Mg2 moved by -0.01299 0.00750 0.00000
H1 -0.00020 0.00017 0.00057
H2 -0.01100 0.00638 0.00888
H3 0.00054 0.00426 -0.00377
H4 -0.00130 0.00581 -0.00281
H5 -0.00021 -0.00015 0.00054
H6 -0.00014 -0.00012 0.00410
H7 0.00048 -0.00427 -0.00375
H8 0.00025 -0.00473 -0.00296
H9 -0.00016 0.00000 0.00097
H10 -0.00947 0.00241 0.00123
H11 0.00412 -0.00228 -0.00383
H12 -0.00428 -0.00419 -0.00272
H13 -0.00022 0.00001 0.00097
H14 -0.00009 0.00006 0.00202
H15 0.00406 0.00212 -0.00388
H16 -0.00380 0.00236 -0.00294
H17 -0.00019 0.00011 0.00055
H18 -0.00561 0.00220 0.00225
H19 -0.00341 -0.00212 -0.00359
H20 0.00586 -0.00144 -0.00318
H21 -0.00024 -0.00011 0.00058
H22 -0.00014 -0.00004 0.00394
H23 -0.00328 0.00220 -0.00372
H24 0.00431 0.00237 -0.00336
N1 -0.01217 0.00398 0.00124
N2 -0.00004 0.00034 -0.00003
N3 -0.00104 0.00049 0.00145
N4 0.00048 0.00079 -0.00003
N5 -0.01894 0.00971 0.00508
N6 0.00015 0.00027 -0.00008
N7 0.00032 -0.00123 0.00182
N8 -0.00029 -0.00051 -0.00074
N9 -0.00955 0.01228 -0.00022
N10 0.00043 -0.00044 -0.00071
N11 0.00050 -0.00040 0.00192
N12 -0.00005 -0.00042 -0.00005
Mg1 -0.00038 -0.00001 0.00820
Mg2 0.12204 -0.06653 -0.00531
Mg3 -0.00025 0.00007 0.00591
Mg4 0.00010 -0.00030 -0.00362
Mg5 -0.00017 -0.00017 0.00462
Mg6 -0.02507 0.01787 -0.00298
Mg7 0.00011 -0.00003 0.00608
Mg8 -0.00026 -0.00016 -0.00312
Mg9 0.00022 0.00012 0.00262
Mg10 -0.02576 0.00957 -0.00217
Mg11 -0.00028 0.00007 0.00593
Mg12 0.00041 0.00034 -0.00225
Ti1 -0.00195 -0.01404 0.00616
Ti2 -0.00040 -0.00052 -0.00055
Ti3 -0.00032 -0.00029 -0.00043
Ti4 -0.00026 0.00053 0.00016
Ti5 0.01378 0.00821 0.00489
Ti6 -0.00104 0.00012 -0.00069
Ti7 0.00157 0.00106 -0.00183
Ti8 -0.00071 -0.00008 -0.00098
Ti9 -0.01643 0.00785 -0.01395
Ti10 0.00024 0.00003 -0.00087
Ti11 -0.00135 0.00061 -0.00045
Ti12 0.00048 -0.00021 -0.00110

Mg2 moved by 0.01299 0.00750 0.00000
H1 -0.00017 0.00017 0.00057
H2 0.00917 0.00233 0.00107
H3 0.00034 0.00426 -0.00376
H4 0.00181 0.00581 -0.00281
H5 -0.00017 -0.00011 0.00058
H6 -0.00014 -0.00012 0.00411
H7 0.00042 -0.00413 -0.00383
H8 0.00025 -0.00473 -0.00297
H9 -0.00016 0.00001 0.00097
H10 0.01072 0.00647 0.00905
H11 0.00423 -0.00211 -0.00376
H12 -0.00535 -0.00144 -0.00277
H13 -0.00014 0.00001 0.00094
H14 -0.00008 0.00006 0.00203
H15 0.00413 0.00215 -0.00391
H16 -0.00379 0.00237 -0.00294
H17 -0.00019 0.00009 0.00055
H18 0.00544 0.00221 0.00223
H19 -0.00329 -0.00229 -0.00363
H20 0.00479 -0.00420 -0.00313
H21 -0.00015 -0.00006 0.00055
H22 -0.00014 -0.00004 0.00394
H23 -0.00336 0.00216 -0.00364
H24 0.00430 0.00237 -0.00335
N1 0.01825 0.01085 0.00556
N2 -0.00004 0.00034 -0.00006
N3 -0.00104 0.00049 0.00145
N4 0.00089 -0.00111 -0.00008
N5 0.01166 0.00323 0.00076
N6 0.00015 0.00027 -0.00012
N7 0.00032 -0.00124 0.00182
N8 0.00000 0.00154 -0.00061
N9 0.01005 0.01231 -0.00020
N10 0.00043 -0.00044 -0.00075
N11 0.00050 -0.00039 0.00192
N12 -0.00012 -0.00026 -0.00002
Mg1 -0.00034 -0.00017 0.00464
Mg2 -0.12186 -0.06655 -0.00531
Mg3 -0.00022 0.00011 0.00591
Mg4 0.00010 -0.00030 -0.00363
Mg5 -0.00013 0.00000 0.00816
Mg6 0.02592 0.01005 -0.00304
Mg7 0.00011 -0.00007 0.00609
Mg8 -0.00026 -0.00016 -0.00313
Mg9 -0.00002 0.00012 0.00262
Mg10 0.02524 0.01736 -0.00209
Mg11 -0.00030 0.00008 0.00594
Mg12 0.00041 0.00034 -0.00226
Ti1 0.01481 0.00868 -0.01394
Ti2 -0.00040 -0.00051 -0.00050
Ti3 -0.00031 -0.00029 -0.00043
Ti4 -0.00056 0.00018 -0.00088
Ti5 -0.01056 0.00795 0.00446
Ti6 -0.00102 0.00011 -0.00067
Ti7 0.00157 0.00107 -0.00183
Ti8 -0.00127 -0.00021 -0.00098
Ti9 0.00046 -0.01510 0.00654
Ti10 0.00024 0.00003 -0.00080
Ti11 -0.00135 0.00061 -0.00045
Ti12 0.00020 -0.00017 -0.00016

Mg2 moved by -0.01299 -0.00750 0.00000
H1 -0.00020 0.00015 0.00056
H2 -0.00917 -0.00241 0.00666
H3 0.00054 0.00414 -0.00386
H4 -0.00132 0.00364 -0.00311
H5 -0.00020 -0.00021 0.00054
H6 -0.00014 -0.00012 0.00410
H7 0.00045 -0.00427 -0.00380
H8 0.00025 -0.00473 -0.00297
H9 -0.00015 0.00000 0.00097
H10 -0.01250 -0.00707 -0.00163
H11 0.00399 -0.00223 -0.00398
H12 -0.00223 -0.00330 -0.00314
H13 -0.00018 -0.00002 0.00099
H14 -0.00009 0.00006 0.00201
H15 0.00410 0.00219 -0.00384
H16 -0.00380 0.00237 -0.00296
H17 -0.00020 0.00011 0.00055
H18 -0.00556 -0.00213 0.00173
H19 -0.00328 -0.00206 -0.00374
H20 0.00383 -0.00054 -0.00360
H21 -0.00024 -0.00014 0.00055
H22 -0.00014 -0.00004 0.00393
H23 -0.00321 0.00219 -0.00374
H24 0.00431 0.00237 -0.00337
N1 -0.01521 -0.00885 -0.00013
N2 -0.00004 0.00034 -0.00003
N3 -0.00104 0.00050 0.00143
N4 -0.00060 0.00059 -0.00009
N5 -0.01409 -0.00405 0.00234
N6 0.00015 0.00027 -0.00008
N7 0.00032 -0.00124 0.00179
N8 0.00087 -0.00068 -0.00080
N9 -0.00943 -0.01028 0.00407
N10 0.00043 -0.00044 -0.00069
N11 0.00050 -0.00040 0.00189
N12 0.00006 -0.00041 -0.00003
Mg1 -0.00024 0.00000 0.00726
Mg2 0.12174 0.06717 -0.00331
Mg3 -0.00022 0.00005 0.00593
Mg4 0.00010 -0.00030 -0.00360
Mg5 -0.00032 -0.00016 0.00365
Mg6 -0.02690 -0.00911 -0.00319
Mg7 0.00009 -0.00003 0.00611
Mg8 -0.00026 -0.00016 -0.00310
Mg9 0.00022 -0.00002 0.00959
Mg10 -0.02405 -0.01877 -0.00239
Mg11 -0.00028 0.00009 0.00596
Mg12 0.00041 0.00034 -0.00223
Ti1 -0.01542 -0.00808 0.01343
Ti2 -0.00040 -0.00052 -0.00056
Ti3 -0.00032 -0.00029 -0.00043
Ti4 -0.00023 0.00085 -0.00022
Ti5 0.01363 -0.01016 -0.00816
Ti6 -0.00105 0.00012 -0.00067
Ti7 0.00158 0.00106 -0.00183
Ti8 -0.00080 -0.00002 -0.00041
Ti9 -0.00326 0.01384 -0.00749
Ti10 0.00025 0.00003 -0.00085
Ti11 -0.00135 0.00061 -0.00045
Ti12 0.00030 0.00011 -0.00153

Mg2 moved by -0.00198 0.00000 0.01487
H1 -0.00019 0.00016 0.00050
H2 -0.00777 0.00384 0.01678
H3 0.00045 0.00416 -0.00909
H4 0.00002 0.00411 -0.00954
H5 -0.00011 -0.00011 0.00061
H6 -0.00014 -0.00012 0.00390
H7 0.00042 -0.00420 -0.00392
H8 0.00025 -0.00471 -0.00316
H9 -0.00015 0.00002 0.00076
H10 0.00451 0.00340 0.01582
H11 0.00480 -0.00218 -0.00919
H12 -0.00332 -0.00246 -0.00702
H13 -0.00015 -0.00011 0.00102
H14 -0.00008 0.00006 0.00174
H15 0.00411 0.00214 -0.00399
H16 -0.00378 0.00235 -0.00314
H17 -0.00021 0.00011 0.00033
H18 -0.00091 -0.00114 0.01101
H19 -0.00400 -0.00216 -0.00900
H20 0.00399 -0.00204 -0.00744
H21 -0.00029 -0.00007 0.00060
H22 -0.00014 -0.00004 0.00373
H23 -0.00326 0.00220 -0.00382
H24 0.00429 0.00236 -0.00355
N1 0.00498 0.00423 0.02677
N2 -0.00006 0.00038 -0.00018
N3 -0.00106 0.00052 0.00062
N4 0.00005 -0.00012 -0.00050
N5 -0.01035 0.00453 0.02715
N6 0.00019 0.00027 -0.00024
N7 0.00033 -0.00127 0.00099
N8 0.00049 0.00028 -0.00098
N9 -0.00119 -0.01019 0.02892
N10 0.00041 -0.00047 -0.00040
N11 0.00050 -0.00039 0.00109
N12 -0.00003 -0.00037 0.00033
Mg1 -0.00192 0.00078 0.01652
Mg2 0.01880 -0.00155 -0.12844
Mg3 -0.00022 0.00008 0.00641
Mg4 0.00010 -0.00028 -0.00324
Mg5 0.00140 0.00076 0.01595
Mg6 -0.00433 0.00075 -0.02957
Mg7 0.00010 -0.00004 0.00673
Mg8 -0.00024 -0.00017 -0.00274
Mg9 0.00012 -0.00263 0.02003
Mg10 -0.00328 -0.00105 -0.02869
Mg11 -0.00029 0.00008 0.00646
Mg12 0.00039 0.00033 -0.00186
Ti1 -0.01345 -0.00828 0.02431
Ti2 -0.00041 -0.00089 0.00037
Ti3 -0.00031 -0.00030 -0.00048
Ti4 -0.00085 0.00088 -0.00277
Ti5 0.00327 0.01215 0.02057
Ti6 -0.00110 0.00028 0.00025
Ti7 0.00159 0.00108 -0.00178
Ti8 -0.00108 -0.00057 -0.00294
Ti9 0.00931 -0.00536 0.02107
Ti10 0.00032 0.00022 0.00010
Ti11 -0.00136 0.00062 -0.00049
Ti12 0.00082 0.00017 -0.00322

Mg2 moved by 0.00198 0.00000 -0.01487
H1 -0.00018 0.00015 0.00061
H2 0.00814 -0.00414 -0.00915
H3 0.00042 0.00426 0.00149
H4 0.00050 0.00537 0.00375
H5 -0.00026 -0.00021 0.00051
H6 -0.00014 -0.00012 0.00430
H7 0.00045 -0.00420 -0.00369
H8 0.00025 -0.00476 -0.00277
H9 -0.00017 0.00000 0.00118
H10 -0.00503 -0.00329 -0.00764
H11 0.00340 -0.00217 0.00147
H12 -0.00427 -0.00227 0.00109
H13 -0.00017 0.00009 0.00091
H14 -0.00009 0.00006 0.00231
H15 0.00411 0.00220 -0.00375
H16 -0.00382 0.00238 -0.00275
H17 -0.00018 0.00009 0.00077
H18 0.00074 0.00138 -0.00722
H19 -0.00255 -0.00219 0.00164
H20 0.00461 -0.00269 0.00069
H21 -0.00010 -0.00013 0.00050
H22 -0.00014 -0.00004 0.00413
H23 -0.00331 0.00215 -0.00356
H24 0.00433 0.00238 -0.00316
N1 -0.00342 -0.00310 -0.02239
N2 -0.00002 0.00030 0.00013
N3 -0.00102 0.00047 0.00226
N4 0.00024 -0.00041 0.00036
N5 0.00702 -0.00476 -0.02312
N6 0.00011 0.00027 0.00007
N7 0.00031 -0.00121 0.00262
N8 0.00038 0.00059 -0.00041
N9 0.00184 0.01150 -0.02441
N10 0.00046 -0.00041 -0.00102
N11 0.00049 -0.00040 0.00272
N12 -0.00006 -0.00031 -0.00033
Mg1 0.00141 -0.00098 -0.00462
Mg2 -0.01828 0.00228 0.11787
Mg3 -0.00022 0.00008 0.00542
Mg4 0.00010 -0.00032 -0.00398
Mg5 -0.00191 -0.00096 -0.00411
Mg6 0.00383 -0.00041 0.02327
Mg7 0.00010 -0.00005 0.00547
Mg8 -0.00027 -0.00015 -0.00348
Mg9 0.00008 0.00285 -0.00782
Mg10 0.00409 0.00037 0.02413
Mg11 -0.00029 0.00009 0.00544
Mg12 0.00042 0.00035 -0.00262
Ti1 0.01236 0.00859 -0.02470
Ti2 -0.00038 -0.00014 -0.00144
Ti3 -0.00032 -0.00028 -0.00041
Ti4 0.00004 0.00017 0.00169
Ti5 -0.00009 -0.01384 -0.02389
Ti6 -0.00099 -0.00005 -0.00161
Ti7 0.00156 0.00105 -0.00190
Ti8 -0.00100 0.00031 0.00158
Ti9 -0.01168 0.00397 -0.02171
Ti10 0.00018 -0.00016 -0.00176
Ti11 -0.00134 0.00060 -0.00043
Ti12 -0.00029 -0.00022 0.00155

Mg3 moved by 0.01299 -0.00750 0.00000
H1 -0.00019 0.00016 0.00056
H2 -0.00013 0.00004 0.00394
H3 0.00044 0.00420 -0.00382
H4 0.00025 0.00473 -0.00297
H5 -0.00189 0.00117 0.00067
H6 0.00149 -0.00107 0.00410
H7 0.00991 -0.00053 -0.00611
H8 0.01879 -0.01443 0.00791
H9 -0.00016 0.00001 0.00097
H10 -0.00015 0.00013 0.00410
H11 0.00411 -0.00217 -0.00388
H12 -0.00380 -0.00237 -0.00295
H13 -0.00051 -0.00107 0.00114
H14 0.00035 0.00215 0.00203
H15 0.02411 -0.00828 0.00069
H16 0.00645 0.00101 -0.00787
H17 -0.00019 0.00010 0.00055
H18 -0.00009 -0.00007 0.00202
H19 -0.00329 -0.00217 -0.00370
H20 0.00431 -0.00237 -0.00336
H21 0.00085 0.00116 0.00030
H22 -0.00148 -0.00089 0.00394
H23 -0.00072 -0.01163 -0.00648
H24 0.01142 -0.00900 -0.00859
N1 0.00055 0.00043 0.00198
N2 -0.00004 0.00034 -0.00002
N3 -0.00114 0.00043 0.00143
N4 0.00004 -0.00023 -0.00007
N5 -0.00102 -0.00054 0.00155
N6 0.00015 0.00027 -0.00008
N7 0.00032 -0.00111 0.00181
N8 0.00060 0.00115 -0.00071
N9 0.00029 0.00126 0.00162
N10 0.00043 -0.00044 -0.00070
N11 0.00062 -0.00045 0.00194
N12 -0.00030 -0.00060 -0.00004
Mg1 -0.00029 -0.00008 0.00595
Mg2 0.00010 0.00027 -0.00362
Mg3 -0.11764 0.06783 0.00558
Mg4 0.00017 -0.00042 -0.00173
Mg5 -0.00022 -0.00008 0.00592
Mg6 -0.00027 0.00016 -0.00312
Mg7 0.01931 -0.01242 0.00620
Mg8 -0.00022 -0.00007 -0.00400
Mg9 0.00010 0.00005 0.00610
Mg10 0.00042 -0.00032 -0.00224
Mg11 0.02553 -0.01066 0.00597
Mg12 0.00028 0.00030 -0.00327
Ti1 -0.00057 0.00033 -0.00068
Ti2 -0.00040 -0.00052 -0.00055
Ti3 -0.00036 -0.00026 -0.00044
Ti4 0.00139 0.00081 -0.00529
Ti5 0.00155 -0.00132 -0.00173
Ti6 -0.00104 0.00012 -0.00069
Ti7 0.00158 0.00103 -0.00184
Ti8 0.00192 -0.00218 0.00995
Ti9 -0.00122 -0.00050 -0.00032
Ti10 0.00026 0.00003 -0.00085
Ti11 -0.00131 0.00062 -0.00046
Ti12 0.00057 -0.00204 -0.00672

Mg3 moved by -0.01299 0.00750 0.00000
H1 -0.00018 0.00016 0.00056
H2 -0.00015 0.00003 0.00393
H3 0.00044 0.00420 -0.00380
H4 0.00025 0.00473 -0.00297
H5 0.00150 -0.00147 0.00043
H6 -0.00177 0.00082 0.00410
H7 -0.00891 -0.00771 -0.00159
H8 -0.01651 0.00405 -0.01278
H9 -0.00016 0.00001 0.00097
H10 -0.00013 0.00011 0.00411
H11 0.00411 -0.00217 -0.00387
H12 -0.00379 -0.00237 -0.00295
H13 0.00021 0.00108 0.00083
H14 -0.00053 -0.00203 0.00203
H15 -0.01771 0.01354 -0.00932
H16 -0.01417 0.00362 0.00208
H17 -0.00020 0.00010 0.00055
H18 -0.00008 -0.00005 0.00202
H19 -0.00328 -0.00217 -0.00369
H20 0.00431 -0.00237 -0.00336
H21 -0.00126 -0.00139 0.00084
H22 0.00120 0.00082 0.00394
H23 -0.00592 0.01552 -0.00107
H24 -0.00278 0.01414 0.00207
N1 0.00045 0.00036 0.00183
N2 -0.00004 0.00034 -0.00005
N3 -0.00094 0.00056 0.00147
N4 0.00025 -0.00030 -0.00005
N5 -0.00106 -0.00045 0.00134
N6 0.00015 0.00027 -0.00011
N7 0.00032 -0.00136 0.00183
N8 0.00026 -0.00028 -0.00070
N9 0.00035 0.00121 0.00199
N10 0.00043 -0.00043 -0.00073
N11 0.00038 -0.00034 0.00189
N12 0.00023 -0.00008 0.00000
Mg1 -0.00029 -0.00008 0.00594
Mg2 0.00010 0.00033 -0.00361
Mg3 0.11740 -0.06791 0.00572
Mg4 0.00003 -0.00017 -0.00551
Mg5 -0.00022 -0.00008 0.00591
Mg6 -0.00025 0.00015 -0.00311
Mg7 -0.01942 0.01183 0.00620
Mg8 -0.00030 -0.00024 -0.00225
Mg9 0.00010 0.00005 0.00609
Mg10 0.00039 -0.00036 -0.00224
Mg11 -0.02572 0.01146 0.00597
Mg12 0.00054 0.00038 -0.00124
Ti1 -0.00005 0.00025 -0.00020
Ti2 -0.00040 -0.00051 -0.00052
Ti3 -0.00027 -0.00033 -0.00044
Ti4 -0.00217 0.00023 0.00422
Ti5 0.00159 -0.00081 -0.00194
Ti6 -0.00103 0.00011 -0.00066
Ti7 0.00157 0.00110 -0.00183
Ti8 -0.00413 0.00202 -0.01144
Ti9 -0.00148 -0.00071 -0.00059
Ti10 0.00024 0.00003 -0.00081
Ti11 -0.00140 0.00061 -0.00045
Ti12 -0.00009 0.00196 0.00505

Mg3 moved by 0.01299 0.00750 0.00000
H1 -0.00019 0.00016 0.00056
H2 -0.00013 0.00003 0.00393
H3 0.00044 0.00420 -0.00382
H4 0.00025 0.00473 -0.00297
H5 -0.00076 0.00141 0.00084
H6 0.00148 0.00082 0.00410
H7 0.02115 0.00899 -0.00922
H8 0.01401 -0.00449 0.00248
H9 -0.00016 0.00001 0.00097
H10 -0.00014 0.00014 0.00410
H11 0.00411 -0.00217 -0.00388
H12 -0.00380 -0.00237 -0.00295
H13 -0.00213 -0.00080 0.00085
H14 -0.00167 0.00148 0.00203
H15 0.01699 -0.00223 -0.00124
H16 0.01216 0.01246 -0.01274
H17 -0.00019 0.00010 0.00055
H18 -0.00010 -0.00006 0.00203
H19 -0.00329 -0.00217 -0.00370
H20 0.00431 -0.00237 -0.00336
H21 0.00058 -0.00097 0.00041
H22 -0.00006 -0.00162 0.00394
H23 -0.00166 0.01206 -0.00145
H24 0.01058 0.01073 0.00167
N1 0.00056 0.00039 0.00180
N2 -0.00004 0.00034 -0.00002
N3 -0.00115 0.00056 0.00146
N4 0.00009 -0.00033 -0.00007
N5 -0.00107 -0.00051 0.00162
N6 0.00015 0.00027 -0.00008
N7 0.00043 -0.00116 0.00179
N8 -0.00008 0.00095 -0.00072
N9 0.00032 0.00131 0.00173
N10 0.00043 -0.00044 -0.00070
N11 0.00051 -0.00051 0.00193
N12 0.00008 -0.00071 -0.00004
Mg1 -0.00029 -0.00008 0.00595
Mg2 0.00013 0.00029 -0.00362
Mg3 -0.11784 -0.06774 0.00561
Mg4 0.00008 -0.00043 -0.00261
Mg5 -0.00022 -0.00008 0.00592
Mg6 -0.00027 0.00015 -0.00312
Mg7 0.02014 0.01092 0.00620
Mg8 -0.00012 -0.00016 -0.00501
Mg9 0.00010 0.00005 0.00610
Mg10 0.00040 -0.00032 -0.00224
Mg11 0.02227 0.01640 0.00597
Mg12 0.00035 0.00042 -0.00136
Ti1 -0.00034 0.00044 -0.00057
Ti2 -0.00040 -0.00052 -0.00055
Ti3 -0.00037 -0.00032 -0.00044
Ti4 0.00296 0.00212 -0.01125
Ti5 0.00139 -0.00127 -0.00159
Ti6 -0.00104 0.00012 -0.00069
Ti7 0.00161 0.00106 -0.00184
Ti8 0.00080 -0.00080 0.00522
Ti9 -0.00114 -0.00075 -0.00056
Ti10 0.00025 0.00003 -0.00084
Ti11 -0.00134 0.00065 -0.00046
Ti12 0.00088 0.00163 0.00398

Mg3 moved by -0.01299 -0.00750 0.00000
H1 -0.00018 0.00016 0.00056
H2 -0.00015 0.00004 0.00393
H3 0.00044 0.00420 -0.00380
H4 0.00025 0.00473 -0.00297
H5 0.00038 -0.00169 0.00031
H6 -0.00178 -0.00107 0.00410
H7 -0.01856 -0.01627 0.00072
H8 -0.01317 -0.00519 -0.00822
H9 -0.00016 0.00001 0.00097
H10 -0.00014 0.00011 0.00410
H11 0.00411 -0.00217 -0.00387
H12 -0.00379 -0.00237 -0.00295
H13 0.00183 0.00079 0.00107
H14 0.00151 -0.00136 0.00203
H15 -0.00913 0.00685 -0.00668
H16 -0.02143 -0.00881 0.00791
H17 -0.00019 0.00010 0.00055
H18 -0.00007 -0.00005 0.00201
H19 -0.00329 -0.00218 -0.00369
H20 0.00431 -0.00237 -0.00336
H21 -0.00094 0.00074 0.00072
H22 -0.00021 0.00155 0.00394
H23 -0.00484 -0.00790 -0.00601
H24 -0.00198 -0.00582 -0.00828
N1 0.00044 0.00040 0.00201
N2 -0.00004 0.00034 -0.00005
N3 -0.00093 0.00043 0.00145
N4 0.00022 -0.00020 -0.00005
N5 -0.00101 -0.00048 0.00126
N6 0.00015 0.00027 -0.00010
N7 0.00021 -0.00131 0.00185
N8 0.00095 -0.00007 -0.00069
N9 0.00032 0.00117 0.00189
N10 0.00043 -0.00044 -0.00073
N11 0.00049 -0.00027 0.00190
N12 -0.00015 0.00002 -0.00001
Mg1 -0.00029 -0.00008 0.00594
Mg2 0.00007 0.00031 -0.00361
Mg3 0.11710 0.06785 0.00568
Mg4 0.00013 -0.00017 -0.00464
Mg5 -0.00022 -0.00008 0.00591
Mg6 -0.00024 0.00016 -0.00311
Mg7 -0.02022 -0.01050 0.00620
Mg8 -0.00040 -0.00015 -0.00124
Mg9 0.00010 0.00005 0.00610
Mg10 0.00041 -0.00036 -0.00224
Mg11 -0.02250 -0.01688 0.00597
Mg12 0.00046 0.00026 -0.00315
Ti1 -0.00028 0.00014 -0.00030
Ti2 -0.00040 -0.00051 -0.00052
Ti3 -0.00026 -0.00027 -0.00044
Ti4 -0.00363 -0.00100 0.01004
Ti5 0.00174 -0.00087 -0.00208
Ti6 -0.00104 0.00011 -0.00066
Ti7 0.00154 0.00107 -0.00184
Ti8 -0.00289 0.00059 -0.00659
Ti9 -0.00156 -0.00046 -0.00034
Ti10 0.00024 0.00003 -0.00081
Ti11 -0.00137 0.00057 -0.00046
Ti12 -0.00038 -0.00171 -0.00563

Mg3 moved by -0.00198 0.00000 0.01487
H1 -0.00019 0.00012 0.00058
H2 -0.00014 0.00004 0.00369
H3 0.00044 0.00422 -0.00395
H4 0.00025 0.00471 -0.00321
H5 0.00128 -0.00120 0.00038
H6 -0.00039 -0.00012 -0.00334
H7 -0.01009 -0.00982 0.01081
H8 0.00831 -0.00938 0.00930
H9 -0.00013 0.00003 0.00099
H10 -0.00014 0.00012 0.00386
H11 0.00413 -0.00218 -0.00401
H12 -0.00377 -0.00235 -0.00319
H13 -0.00135 -0.00057 0.00082
H14 0.00000 -0.00021 -0.00245
H15 0.00968 -0.00175 0.00968
H16 -0.01591 -0.00487 0.01179
H17 -0.00022 0.00012 0.00057
H18 -0.00009 -0.00006 0.00167
H19 -0.00330 -0.00218 -0.00383
H20 0.00428 -0.00236 -0.00360
H21 -0.00025 0.00141 0.00043
H22 -0.00004 0.00015 0.00049
H23 -0.00328 0.01196 0.01046
H24 0.00269 0.01444 0.01017
N1 0.00049 0.00009 0.00112
N2 0.00000 0.00028 -0.00084
N3 -0.00103 0.00123 -0.00772
N4 0.00013 -0.00028 0.00462
N5 -0.00081 -0.00035 0.00060
N6 0.00008 0.00026 -0.00089
N7 -0.00026 -0.00163 -0.00735
N8 0.00047 0.00034 0.00001
N9 0.00006 0.00138 0.00104
N10 0.00047 -0.00037 -0.00120
N11 0.00107 -0.00075 -0.00726
N12 -0.00003 -0.00028 0.00069
Mg1 -0.00029 -0.00008 0.00651
Mg2 0.00010 0.00028 -0.00311
Mg3 0.01768 0.00005 -0.05835
Mg4 0.00218 -0.00125 0.00648
Mg5 -0.00022 -0.00008 0.00648
Mg6 -0.00024 0.00017 -0.00260
Mg7 -0.00294 0.00005 -0.00867
Mg8 -0.00215 -0.00148 0.00741
Mg9 0.00010 0.00005 0.00684
Mg10 0.00039 -0.00033 -0.00174
Mg11 -0.00394 -0.00034 -0.01360
Mg12 0.00022 0.00262 0.00808
Ti1 -0.00110 0.00063 -0.00071
Ti2 -0.00039 -0.00061 -0.00240
Ti3 -0.00031 -0.00021 0.00437
Ti4 -0.00281 -0.00105 0.00613
Ti5 0.00228 -0.00050 -0.00207
Ti6 -0.00113 0.00017 -0.00254
Ti7 0.00149 0.00103 0.00337
Ti8 0.00092 -0.00098 0.00362
Ti9 -0.00125 -0.00148 -0.00075
Ti10 0.00034 0.00007 -0.00270
Ti11 -0.00129 0.00057 0.00432
Ti12 -0.00006 0.00253 0.00480

Mg3 moved by 0.00198 0.00000 -0.01487
H1 -0.00019 0.00019 0.00054
H2 -0.00014 0.00003 0.00418
H3 0.00044 0.00419 -0.00367
H4 0.00025 0.00476 -0.00273
H5 -0.00169 0.00091 0.00072
H6 0.00010 -0.00013 0.01138
H7 0.01127 0.00163 -0.01850
H8 -0.00755 -0.00023 -0.01526
H9 -0.00019 -0.00001 0.00094
H10 -0.00014 0.00013 0.00434
H11 0.00410 -0.00216 -0.00374
H12 -0.00382 -0.00238 -0.00271
H13 0.00106 0.00057 0.00109
H14 -0.00017 0.00033 0.00655
H15 -0.00140 0.00605 -0.01736
H16 0.00758 0.00914 -0.01747
H17 -0.00017 0.00008 0.00053
H18 -0.00008 -0.00006 0.00237
H19 -0.00328 -0.00217 -0.00355
H20 0.00433 -0.00238 -0.00312
H21 -0.00013 -0.00165 0.00064
H22 -0.00024 -0.00022 0.00741
H23 -0.00332 -0.00775 -0.01783
H24 0.00594 -0.00912 -0.01681
N1 0.00050 0.00070 0.00269
N2 -0.00008 0.00040 0.00078
N3 -0.00106 -0.00022 0.01055
N4 0.00017 -0.00026 -0.00483
N5 -0.00127 -0.00064 0.00228
N6 0.00022 0.00027 0.00072
N7 0.00088 -0.00086 0.01091
N8 0.00039 0.00054 -0.00142
N9 0.00058 0.00109 0.00257
N10 0.00040 -0.00050 -0.00022
N11 -0.00005 -0.00005 0.01102
N12 -0.00005 -0.00041 -0.00075
Mg1 -0.00029 -0.00008 0.00539
Mg2 0.00010 0.00031 -0.00411
Mg3 -0.01798 0.00010 0.07133
Mg4 -0.00189 0.00060 -0.01367
Mg5 -0.00022 -0.00008 0.00536
Mg6 -0.00028 0.00015 -0.00362
Mg7 0.00308 -0.00017 0.02074
Mg8 0.00155 0.00112 -0.01360
Mg9 0.00010 0.00005 0.00536
Mg10 0.00043 -0.00035 -0.00273
Mg11 0.00337 0.00052 0.02557
Mg12 0.00060 -0.00185 -0.01253
Ti1 0.00048 -0.00006 -0.00018
Ti2 -0.00041 -0.00043 0.00133
Ti3 -0.00032 -0.00037 -0.00524
Ti4 0.00231 0.00228 -0.00764
Ti5 0.00085 -0.00164 -0.00160
Ti6 -0.00095 0.00007 0.00119
Ti7 0.00165 0.00110 -0.00703
Ti8 -0.00321 0.00086 -0.00529
Ti9 -0.00146 0.00028 -0.00016
Ti10 0.00017 0.00000 0.00104
Ti11 -0.00141 0.00065 -0.00521
Ti12 0.00055 -0.00289 -0.00683

Mg6 moved by 0.01299 -0.00750 0.00000
H1 -0.00019 0.00015 0.00056
H2 0.00649 -0.00659 0.00667
H3 0.00055 0.00412 -0.00392
H4 -0.00109 0.00340 -0.00321
H5 -0.00017 -0.00021 0.00054
H6 -0.00014 -0.00012 0.00410
H7 0.00042 -0.00427 -0.00380
H8 0.00025 -0.00473 -0.00297
H9 -0.00014 0.00000 0.00096
H10 0.01226 -0.00698 -0.00163
H11 0.00401 -0.00222 -0.00393
H12 -0.00207 -0.00318 -0.00310
H13 -0.00011 -0.00005 0.00097
H14 -0.00008 0.00006 0.00201
H15 0.00403 0.00217 -0.00393
H16 -0.00380 0.00236 -0.00296
H17 -0.00019 0.00011 0.00055
H18 0.00444 -0.00377 0.00171
H19 -0.00328 -0.00206 -0.00374
H20 0.00433 -0.00055 -0.00355
H21 -0.00018 -0.00012 0.00057
H22 -0.00014 -0.00004 0.00393
H23 -0.00327 0.00220 -0.00366
H24 0.00431 0.00237 -0.00337
N1 0.00997 -0.00915 0.00279
N2 -0.00004 0.00034 -0.00003
N3 -0.00105 0.00050 0.00142
N4 0.00006 -0.00030 -0.00009
N5 0.01384 -0.00331 0.00371
N6 0.00015 0.00027 -0.00008
N7 0.00032 -0.00124 0.00179
N8 -0.00003 -0.00068 -0.00070
N9 0.01601 -0.00799 -0.00020
N10 0.00043 -0.00044 -0.00070
N11 0.00050 -0.00040 0.00189
N12 0.00072 0.00048 -0.00011
Mg1 -0.00039 -0.00008 0.00726
Mg2 0.02829 -0.01164 -0.00376
Mg3 -0.00023 0.00008 0.00593
Mg4 0.00010 -0.00030 -0.00360
Mg5 -0.00011 -0.00012 0.00365
Mg6 -0.11895 0.07205 -0.00283
Mg7 0.00011 -0.00003 0.00611
Mg8 -0.00026 -0.00016 -0.00310
Mg9 0.00010 0.00018 0.00959
Mg10 0.02176 -0.01876 -0.00232
Mg11 -0.00029 0.00005 0.00596
Mg12 0.00041 0.00034 -0.00223
Ti1 0.01452 -0.00853 0.01343
Ti2 -0.00039 -0.00053 -0.00053
Ti3 -0.00032 -0.00029 -0.00043
Ti4 -0.00053 0.00083 -0.00023
Ti5 0.00360 0.01410 -0.00858
Ti6 -0.00104 0.00012 -0.00069
Ti7 0.00158 0.00106 -0.00183
Ti8 -0.00109 0.00001 -0.00138
Ti9 -0.01286 -0.00925 -0.00707
Ti10 0.00025 0.00003 -0.00085
Ti11 -0.00135 0.00061 -0.00045
Ti12 -0.00002 0.00008 -0.00055

Mg6 moved by -0.01299 0.00750 0.00000
H1 -0.00018 0.00016 0.00056
H2 -0.00678 0.00697 0.00106
H3 0.00033 0.00428 -0.00370
H4 0.00159 0.00606 -0.00274
H5 -0.00020 -0.00011 0.00058
H6 -0.00014 -0.00012 0.00411
H7 0.00046 -0.00413 -0.00383
H8 0.00025 -0.00473 -0.00297
H9 -0.00018 0.00002 0.00097
H10 -0.01106 0.00636 0.00905
H11 0.00421 -0.00212 -0.00382
H12 -0.00551 -0.00156 -0.00279
H13 -0.00021 0.00003 0.00097
H14 -0.00009 0.00006 0.00203
H15 0.00419 0.00216 -0.00383
H16 -0.00379 0.00237 -0.00294
H17 -0.00020 0.00009 0.00055
H18 -0.00481 0.00360 0.00224
H19 -0.00329 -0.00229 -0.00364
H20 0.00428 -0.00418 -0.00318
H21 -0.00021 -0.00008 0.00053
H22 -0.00014 -0.00004 0.00394
H23 -0.00331 0.00215 -0.00373
H24 0.00431 0.00237 -0.00335
N1 -0.00894 0.00956 0.00124
N2 -0.00004 0.00034 -0.00005
N3 -0.00104 0.00049 0.00146
N4 0.00022 -0.00022 -0.00008
N5 -0.01554 0.00253 -0.00057
N6 0.00015 0.00027 -0.00012
N7 0.00032 -0.00124 0.00182
N8 0.00089 0.00154 -0.00071
N9 -0.01745 0.01163 0.00544
N10 0.00043 -0.00044 -0.00075
N11 0.00050 -0.00039 0.00192
N12 -0.00079 -0.00115 0.00006
Mg1 -0.00019 -0.00008 0.00464
Mg2 -0.02765 0.01293 -0.00347
Mg3 -0.00020 0.00007 0.00591
Mg4 0.00010 -0.00030 -0.00363
Mg5 -0.00033 -0.00004 0.00816
Mg6 0.11857 -0.07202 -0.00480
Mg7 0.00009 -0.00007 0.00609
Mg8 -0.00026 -0.00016 -0.00313
Mg9 0.00010 -0.00009 0.00262
Mg10 -0.02127 0.01737 -0.00217
Mg11 -0.00029 0.00011 0.00594
Mg12 0.00041 0.00034 -0.00226
Ti1 -0.01518 0.00912 -0.01394
Ti2 -0.00040 -0.00050 -0.00054
Ti3 -0.00031 -0.00029 -0.00043
Ti4 -0.00027 0.00021 -0.00087
Ti5 -0.00035 -0.01627 0.00489
Ti6 -0.00104 0.00011 -0.00065
Ti7 0.00157 0.00107 -0.00183
Ti8 -0.00098 -0.00024 -0.00001
Ti9 0.01024 0.00797 0.00613
Ti10 0.00025 0.00003 -0.00080
Ti11 -0.00135 0.00061 -0.00045
Ti12 0.00052 -0.00014 -0.00113

Mg6 moved by 0.01299 0.00750 0.00000
H1 -0.00019 0.00015 0.00056
H2 0.00657 0.00682 0.00135
H3 0.00046 0.00406 -0.00397
H4 0.00049 0.00253 -0.00339
H5 -0.00016 -0.00015 0.00054
H6 -0.00014 -0.00012 0.00409
H7 0.00039 -0.00427 -0.00376
H8 0.00025 -0.00473 -0.00298
H9 -0.00014 0.00002 0.00096
H10 0.00911 0.00252 0.00151
H11 0.00400 -0.00208 -0.00403
H12 -0.00192 -0.00128 -0.00324
H13 -0.00011 -0.00002 0.00100
H14 -0.00008 0.00006 0.00201
H15 0.00410 0.00219 -0.00391
H16 -0.00380 0.00236 -0.00297
H17 -0.00020 0.00011 0.00055
H18 0.00322 0.00185 0.00128
H19 -0.00318 -0.00211 -0.00378
H20 0.00252 -0.00106 -0.00378
H21 -0.00014 -0.00008 0.00055
H22 -0.00014 -0.00004 0.00392
H23 -0.00324 0.00213 -0.00371
H24 0.00431 0.00236 -0.00337
N1 0.01011 0.01018 0.00002
N2 -0.00004 0.00034 -0.00002
N3 -0.00104 0.00050 0.00141
N4 0.00019 -0.00035 -0.00008
N5 0.01966 0.01130 0.00659
N6 0.00015 0.00027 -0.00008
N7 0.00032 -0.00124 0.00178
N8 0.00115 -0.00049 -0.00077
N9 0.01354 0.00451 -0.00005
N10 0.00043 -0.00044 -0.00068
N11 0.00049 -0.00040 0.00188
N12 -0.00039 0.00069 -0.00010
Mg1 -0.00037 0.00004 0.00500
Mg2 0.02338 0.01532 -0.00381
Mg3 -0.00023 0.00007 0.00594
Mg4 0.00010 -0.00030 -0.00359
Mg5 -0.00015 -0.00021 0.00497
Mg6 -0.11653 -0.06698 -0.00219
Mg7 0.00009 -0.00003 0.00612
Mg8 -0.00026 -0.00016 -0.00309
Mg9 0.00022 0.00012 0.01303
Mg10 0.02504 0.01233 -0.00245
Mg11 -0.00026 0.00007 0.00597
Mg12 0.00041 0.00034 -0.00222
Ti1 0.00102 -0.01419 0.00620
Ti2 -0.00039 -0.00053 -0.00053
Ti3 -0.00032 -0.00029 -0.00043
Ti4 -0.00049 0.00057 0.00004
Ti5 0.01746 0.00818 -0.01469
Ti6 -0.00105 0.00013 -0.00067
Ti7 0.00158 0.00107 -0.00183
Ti8 -0.00130 -0.00030 -0.00106
Ti9 -0.01325 0.00803 0.00659
Ti10 0.00025 0.00003 -0.00085
Ti11 -0.00135 0.00061 -0.00045
Ti12 -0.00011 -0.00003 -0.00125

Mg6 moved by -0.01299 -0.00750 0.00000
H1 -0.00019 0.00017 0.00057
H2 -0.00682 -0.00647 0.00639
H3 0.00042 0.00434 -0.00365
H4 0.00001 0.00695 -0.00255
H5 -0.00021 -0.00017 0.00059
H6 -0.00014 -0.00012 0.00411
H7 0.00049 -0.00413 -0.00386
H8 0.00025 -0.00473 -0.00296
H9 -0.00018 0.00000 0.00098
H10 -0.00913 -0.00240 0.00657
H11 0.00423 -0.00225 -0.00371
H12 -0.00569 -0.00346 -0.00264
H13 -0.00021 0.00000 0.00094
H14 -0.00009 0.00006 0.00203
H15 0.00412 0.00214 -0.00384
H16 -0.00379 0.00237 -0.00294
H17 -0.00019 0.00010 0.00056
H18 -0.00430 -0.00249 0.00231
H19 -0.00339 -0.00224 -0.00359
H20 0.00611 -0.00369 -0.00294
H21 -0.00025 -0.00012 0.00056
H22 -0.00014 -0.00004 0.00394
H23 -0.00333 0.00222 -0.00367
H24 0.00431 0.00237 -0.00335
N1 -0.00913 -0.00987 0.00411
N2 -0.00004 0.00034 -0.00005
N3 -0.00104 0.00049 0.00147
N4 0.00013 -0.00018 -0.00009
N5 -0.01956 -0.01103 -0.00199
N6 0.00015 0.00027 -0.00011
N7 0.00032 -0.00123 0.00184
N8 -0.00029 0.00138 -0.00064
N9 -0.01332 -0.00182 0.00398
N10 0.00043 -0.00044 -0.00076
N11 0.00050 -0.00039 0.00193
N12 0.00032 -0.00139 0.00004
Mg1 -0.00021 -0.00020 0.00690
Mg2 -0.02275 -0.01543 -0.00339
Mg3 -0.00021 0.00009 0.00590
Mg4 0.00010 -0.00030 -0.00364
Mg5 -0.00028 0.00005 0.00687
Mg6 0.11500 0.06671 -0.00600
Mg7 0.00011 -0.00007 0.00607
Mg8 -0.00026 -0.00016 -0.00314
Mg9 -0.00002 -0.00002 -0.00091
Mg10 -0.02462 -0.01229 -0.00201
Mg11 -0.00032 0.00010 0.00593
Mg12 0.00041 0.00034 -0.00227
Ti1 -0.00175 0.01472 -0.00713
Ti2 -0.00040 -0.00050 -0.00054
Ti3 -0.00031 -0.00029 -0.00043
Ti4 -0.00030 0.00046 -0.00114
Ti5 -0.01427 -0.01029 0.01141
Ti6 -0.00103 0.00010 -0.00068
Ti7 0.00157 0.00106 -0.00183
Ti8 -0.00077 0.00007 -0.00032
Ti9 0.01045 -0.00931 -0.00754
Ti10 0.00025 0.00003 -0.00080
Ti11 -0.00135 0.00061 -0.00045
Ti12 0.00062 -0.00002 -0.00043

Mg6 moved by -0.00198 0.00000 0.01487
H1 -0.00019 0.00014 0.00034
H2 -0.00116 -0.00705 0.01620
H3 0.00008 0.00482 -0.00911
H4 0.00043 0.00460 -0.00700
H5 -0.00026 -0.00009 0.00062
H6 -0.00014 -0.00012 0.00390
H7 0.00047 -0.00418 -0.00393
H8 0.00025 -0.00471 -0.00316
H9 -0.00017 0.00001 0.00092
H10 -0.00775 0.00394 0.01693
H11 0.00448 -0.00278 -0.00917
H12 -0.00352 -0.00207 -0.00949
H13 -0.00007 0.00003 0.00102
H14 -0.00008 0.00006 0.00174
H15 0.00410 0.00218 -0.00399
H16 -0.00377 0.00236 -0.00314
H17 -0.00021 0.00011 0.00033
H18 0.00028 0.00062 0.01112
H19 -0.00326 -0.00217 -0.00896
H20 0.00414 -0.00232 -0.00739
H21 -0.00020 -0.00019 0.00060
H22 -0.00014 -0.00004 0.00374
H23 -0.00330 0.00215 -0.00381
H24 0.00429 0.00236 -0.00355
N1 -0.00133 -0.00783 0.02727
N2 -0.00004 0.00035 -0.00018
N3 -0.00106 0.00052 0.00063
N4 0.00017 -0.00025 0.00027
N5 0.00605 0.00450 0.02790
N6 0.00015 0.00027 -0.00024
N7 0.00033 -0.00127 0.00100
N8 0.00045 0.00052 -0.00097
N9 -0.00945 0.00556 0.02761
N10 0.00042 -0.00044 -0.00040
N11 0.00050 -0.00039 0.00109
N12 -0.00010 -0.00043 -0.00044
Mg1 -0.00020 -0.00193 0.01622
Mg2 -0.00381 0.00025 -0.03005
Mg3 -0.00022 0.00008 0.00643
Mg4 0.00010 -0.00028 -0.00324
Mg5 -0.00178 0.00091 0.01646
Mg6 0.01942 0.00073 -0.12811
Mg7 0.00010 -0.00005 0.00673
Mg8 -0.00024 -0.00017 -0.00274
Mg9 0.00241 0.00137 0.01924
Mg10 -0.00298 -0.00003 -0.02866
Mg11 -0.00029 0.00009 0.00644
Mg12 0.00039 0.00033 -0.00186
Ti1 0.01005 -0.00503 0.02111
Ti2 -0.00054 -0.00065 0.00039
Ti3 -0.00031 -0.00030 -0.00047
Ti4 -0.00002 0.00079 -0.00287
Ti5 -0.01133 -0.00940 0.02210
Ti6 -0.00123 0.00006 0.00025
Ti7 0.00159 0.00108 -0.00179
Ti8 -0.00154 0.00014 -0.00290
Ti9 0.00044 0.01303 0.02265
Ti10 0.00059 0.00023 0.00008
Ti11 -0.00136 0.00062 -0.00049
Ti12 0.00040 -0.00062 -0.00313

Mg6 moved by 0.00198 0.00000 -0.01487
H1 -0.00018 0.00018 0.00078
H2 0.00088 0.00761 -0.00845
H3 0.00081 0.00357 0.00151
H4 0.00007 0.00485 0.00103
H5 -0.00011 -0.00022 0.00050
H6 -0.00014 -0.00012 0.00430
H7 0.00041 -0.00422 -0.00368
H8 0.00025 -0.00476 -0.00277
H9 -0.00015 0.00001 0.00101
H10 0.00811 -0.00408 -0.00896
H11 0.00374 -0.00154 0.00145
H12 -0.00406 -0.00266 0.00374
H13 -0.00025 -0.00005 0.00092
H14 -0.00009 0.00006 0.00230
H15 0.00413 0.00216 -0.00376
H16 -0.00382 0.00238 -0.00275
H17 -0.00018 0.00009 0.00077
H18 -0.00064 -0.00085 -0.00724
H19 -0.00332 -0.00219 0.00160
H20 0.00446 -0.00241 0.00064
H21 -0.00019 -0.00001 0.00050
H22 -0.00014 -0.00004 0.00413
H23 -0.00327 0.00220 -0.00357
H24 0.00433 0.00238 -0.00316
N1 0.00231 0.00758 -0.02262
N2 -0.00004 0.00034 0.00012
N3 -0.00102 0.00047 0.00225
N4 0.00012 -0.00028 -0.00039
N5 -0.00747 -0.00511 -0.02442
N6 0.00015 0.00027 0.00007
N7 0.00031 -0.00121 0.00262
N8 0.00041 0.00035 -0.00042
N9 0.00881 -0.00237 -0.02283
N10 0.00044 -0.00043 -0.00102
N11 0.00050 -0.00040 0.00272
N12 0.00002 -0.00026 0.00042
Mg1 -0.00038 0.00184 -0.00432
Mg2 0.00403 0.00031 0.02275
Mg3 -0.00022 0.00008 0.00541
Mg4 0.00010 -0.00032 -0.00398
Mg5 0.00142 -0.00112 -0.00463
Mg6 -0.01960 -0.00041 0.11856
Mg7 0.00010 -0.00004 0.00547
Mg8 -0.00028 -0.00015 -0.00348
Mg9 -0.00231 -0.00133 -0.00702
Mg10 0.00377 -0.00063 0.02410
Mg11 -0.00029 0.00008 0.00546
Mg12 0.00042 0.00035 -0.00262
Ti1 -0.01035 0.00543 -0.02172
Ti2 -0.00025 -0.00039 -0.00146
Ti3 -0.00032 -0.00028 -0.00041
Ti4 -0.00075 0.00026 0.00179
Ti5 0.01403 0.00700 -0.02531
Ti6 -0.00086 0.00018 -0.00160
Ti7 0.00156 0.00105 -0.00189
Ti8 -0.00056 -0.00036 0.00155
Ti9 -0.00311 -0.01380 -0.02318
Ti10 -0.00010 -0.00017 -0.00174
Ti11 -0.00134 0.00060 -0.00043
Ti12 0.00011 0.00052 0.00147

Mg7 moved by 0.01299 -0.00750 0.00000
H1 -0.00018 0.00016 0.00056
H2 -0.00014 0.00003 0.00393
H3 0.00044 0.00420 -0.00380
H4 0.00025 0.00473 -0.00297
H5 0.00030 0.00012 0.00131
H6 -0.00144 -0.00066 0.00410
H7 0.00337 -0.00582 -0.00303
H8 0.00569 -0.02291 -0.00555
H9 -0.00016 0.00001 0.00097
H10 -0.00014 0.00013 0.00410
H11 0.00411 -0.00217 -0.00387
H12 -0.00380 -0.00237 -0.00295
H13 -0.00066 0.00028 -0.00051
H14 0.00526 -0.00303 0.00198
H15 0.00698 0.00044 -0.00309
H16 0.02992 -0.01710 0.00252
H17 -0.00020 0.00010 0.00055
H18 -0.00009 -0.00005 0.00202
H19 -0.00329 -0.00218 -0.00368
H20 0.00431 -0.00237 -0.00336
H21 -0.00019 -0.00066 0.00130
H22 -0.00033 0.00135 0.00394
H23 -0.00075 0.00071 -0.00553
H24 0.02274 0.00673 -0.00594
N1 0.00046 0.00041 0.00180
N2 -0.00004 0.00034 -0.00006
N3 -0.00083 0.00038 0.00114
N4 0.00026 -0.00007 -0.00007
N5 -0.00107 -0.00047 0.00150
N6 0.00015 0.00027 -0.00011
N7 0.00020 -0.00136 0.00197
N8 0.00027 0.00053 -0.00069
N9 0.00029 0.00125 0.00186
N10 0.00043 -0.00043 -0.00074
N11 0.00055 -0.00023 0.00207
N12 -0.00016 -0.00054 -0.00001
Mg1 -0.00029 -0.00008 0.00594
Mg2 0.00011 0.00031 -0.00361
Mg3 0.02013 -0.01038 0.00584
Mg4 -0.00001 -0.00038 -0.00500
Mg5 -0.00022 -0.00008 0.00591
Mg6 -0.00027 0.00014 -0.00311
Mg7 -0.10986 0.06345 0.00621
Mg8 -0.00015 -0.00022 -0.00034
Mg9 0.00010 0.00005 0.00609
Mg10 0.00041 -0.00034 -0.00224
Mg11 0.01894 -0.01231 0.00587
Mg12 0.00042 0.00048 -0.00365
Ti1 -0.00005 0.00035 -0.00044
Ti2 -0.00039 -0.00052 -0.00051
Ti3 -0.00025 -0.00013 -0.00044
Ti4 0.00097 0.00115 -0.00347
Ti5 0.00149 -0.00102 -0.00181
Ti6 -0.00104 0.00011 -0.00066
Ti7 0.00166 0.00102 -0.00183
Ti8 -0.00090 -0.00162 -0.00361
Ti9 -0.00126 -0.00087 -0.00046
Ti10 0.00025 0.00003 -0.00081
Ti11 -0.00146 0.00047 -0.00045
Ti12 -0.00086 0.00060 0.00493

Mg7 moved by -0.01299 0.00750 0.00000
H1 -0.00019 0.00016 0.00056
H2 -0.00014 0.00004 0.00393
H3 0.00044 0.00420 -0.00380
H4 0.00025 0.00473 -0.00297
H5 -0.00067 -0.00045 -0.00017
H6 0.00114 0.00039 0.00410
H7 -0.00244 -0.00260 -0.00462
H8 -0.00500 0.01411 -0.00033
H9 -0.00016 0.00001 0.00097
H10 -0.00015 0.00012 0.00410
H11 0.00411 -0.00217 -0.00387
H12 -0.00379 -0.00237 -0.00295
H13 0.00033 -0.00029 0.00244
H14 -0.00540 0.00312 0.00198
H15 0.00129 0.00387 -0.00469
H16 -0.03425 0.01995 -0.00794
H17 -0.00019 0.00010 0.00055
H18 -0.00008 -0.00006 0.00201
H19 -0.00329 -0.00217 -0.00368
H20 0.00431 -0.00237 -0.00336
H21 -0.00018 0.00046 -0.00018
H22 0.00005 -0.00140 0.00393
H23 -0.00628 0.00390 -0.00231
H24 -0.01462 -0.00249 -0.00072
N1 0.00053 0.00038 0.00202
N2 -0.00004 0.00034 -0.00005
N3 -0.00126 0.00062 0.00176
N4 0.00005 -0.00047 -0.00007
N5 -0.00102 -0.00052 0.00139
N6 0.00015 0.00027 -0.00012
N7 0.00044 -0.00112 0.00166
N8 0.00059 0.00034 -0.00067
N9 0.00035 0.00123 0.00176
N10 0.00043 -0.00044 -0.00074
N11 0.00045 -0.00056 0.00176
N12 0.00008 -0.00015 -0.00001
Mg1 -0.00029 -0.00008 0.00594
Mg2 0.00009 0.00028 -0.00361
Mg3 -0.02023 0.01104 0.00584
Mg4 0.00022 -0.00024 -0.00225
Mg5 -0.00022 -0.00008 0.00591
Mg6 -0.00025 0.00018 -0.00311
Mg7 0.10731 -0.06196 0.00619
Mg8 -0.00039 -0.00008 -0.00586
Mg9 0.00010 0.00005 0.00610
Mg10 0.00041 -0.00034 -0.00223
Mg11 -0.01978 0.01193 0.00587
Mg12 0.00041 0.00020 -0.00086
Ti1 -0.00059 0.00025 -0.00044
Ti2 -0.00040 -0.00051 -0.00052
Ti3 -0.00038 -0.00046 -0.00043
Ti4 -0.00173 -0.00013 0.00233
Ti5 0.00167 -0.00112 -0.00186
Ti6 -0.00103 0.00012 -0.00065
Ti7 0.00150 0.00112 -0.00183
Ti8 -0.00115 0.00136 0.00219
Ti9 -0.00145 -0.00035 -0.00046
Ti10 0.00024 0.00003 -0.00080
Ti11 -0.00124 0.00075 -0.00045
Ti12 0.00132 -0.00065 -0.00667

Mg7 moved by 0.01299 0.00750 0.00000
H1 -0.00019 0.00016 0.00056
H2 -0.00015 0.00003 0.00393
H3 0.00044 0.00420 -0.00380
H4 0.00025 0.00473 -0.00297
H5 0.00029 -0.00046 -0.00016
H6 -0.00033 -0.00149 0.00411
H7 0.00332 -0.00260 -0.00462
H8 0.00551 0.01410 -0.00033
H9 -0.00016 0.00001 0.00097
H10 -0.00014 0.00012 0.00410
H11 0.00411 -0.00217 -0.00387
H12 -0.00380 -0.00237 -0.00295
H13 -0.00018 0.00055 0.00024
H14 0.00523 0.00313 0.00198
H15 0.00713 0.00392 -0.00252
H16 0.01515 -0.00250 -0.00031
H17 -0.00019 0.00010 0.00055
H18 -0.00009 -0.00005 0.00202
H19 -0.00329 -0.00218 -0.00369
H20 0.00431 -0.00237 -0.00336
H21 -0.00069 -0.00039 0.00202
H22 -0.00142 0.00048 0.00394
H23 -0.00047 0.00389 -0.00451
H24 0.03472 0.01993 -0.00834
N1 0.00047 0.00038 0.00185
N2 -0.00004 0.00034 -0.00005
N3 -0.00100 0.00033 0.00129
N4 0.00001 -0.00009 -0.00008
N5 -0.00107 -0.00052 0.00139
N6 0.00015 0.00027 -0.00011
N7 0.00020 -0.00112 0.00166
N8 0.00027 0.00034 -0.00069
N9 0.00028 0.00121 0.00192
N10 0.00044 -0.00043 -0.00074
N11 0.00071 -0.00027 0.00222
N12 0.00006 -0.00056 -0.00001
Mg1 -0.00029 -0.00008 0.00594
Mg2 0.00009 0.00032 -0.00361
Mg3 0.01927 0.01193 0.00584
Mg4 -0.00002 -0.00024 -0.00224
Mg5 -0.00022 -0.00008 0.00591
Mg6 -0.00025 0.00014 -0.00311
Mg7 -0.10710 -0.06196 0.00624
Mg8 -0.00027 -0.00029 -0.00174
Mg9 0.00010 0.00005 0.00609
Mg10 0.00041 -0.00034 -0.00224
Mg11 0.01972 0.01104 0.00587
Mg12 0.00054 0.00042 -0.00502
Ti1 -0.00004 0.00025 -0.00044
Ti2 -0.00039 -0.00052 -0.00051
Ti3 -0.00043 -0.00015 -0.00044
Ti4 0.00095 -0.00010 0.00234
Ti5 0.00167 -0.00081 -0.00183
Ti6 -0.00104 0.00012 -0.00065
Ti7 0.00165 0.00111 -0.00183
Ti8 -0.00211 -0.00072 -0.00651
Ti9 -0.00145 -0.00066 -0.00046
Ti10 0.00025 0.00004 -0.00082
Ti11 -0.00129 0.00044 -0.00045
Ti12 0.00038 0.00146 0.00205

Mg7 moved by -0.01299 -0.00750 0.00000
H1 -0.00018 0.00015 0.00056
H2 -0.00013 0.00004 0.00393
H3 0.00044 0.00420 -0.00380
H4 0.00025 0.00473 -0.00297
H5 -0.00067 0.00013 0.00131
H6 0.00005 0.00126 0.00410
H7 -0.00249 -0.00582 -0.00303
H8 -0.00518 -0.02290 -0.00555
H9 -0.00016 0.00001 0.00097
H10 -0.00015 0.00013 0.00410
H11 0.00411 -0.00217 -0.00387
H12 -0.00379 -0.00237 -0.00295
H13 -0.00016 -0.00056 0.00172
H14 -0.00543 -0.00303 0.00197
H15 0.00155 0.00069 -0.00569
H16 -0.02225 0.00674 -0.00553
H17 -0.00020 0.00010 0.00055
H18 -0.00008 -0.00006 0.00201
H19 -0.00328 -0.00217 -0.00368
H20 0.00431 -0.00237 -0.00336
H21 0.00031 0.00019 -0.00092
H22 0.00116 -0.00057 0.00393
H23 -0.00615 0.00044 -0.00290
H24 -0.02936 -0.01707 0.00210
N1 0.00053 0.00041 0.00196
N2 -0.00004 0.00034 -0.00006
N3 -0.00109 0.00066 0.00160
N4 0.00028 -0.00045 -0.00006
N5 -0.00101 -0.00047 0.00150
N6 0.00015 0.00027 -0.00011
N7 0.00044 -0.00136 0.00197
N8 0.00060 0.00054 -0.00068
N9 0.00036 0.00126 0.00170
N10 0.00043 -0.00044 -0.00073
N11 0.00029 -0.00052 0.00160
N12 -0.00014 -0.00012 -0.00002
Mg1 -0.00029 -0.00008 0.00594
Mg2 0.00011 0.00028 -0.00361
Mg3 -0.01945 -0.01232 0.00585
Mg4 0.00022 -0.00037 -0.00501
Mg5 -0.00022 -0.00008 0.00591
Mg6 -0.00027 0.00017 -0.00311
Mg7 0.11006 0.06345 0.00616
Mg8 -0.00027 -0.00002 -0.00451
Mg9 0.00010 0.00005 0.00609
Mg10 0.00041 -0.00034 -0.00224
Mg11 -0.02064 -0.01038 0.00588
Mg12 0.00029 0.00027 0.00056
Ti1 -0.00059 0.00035 -0.00044
Ti2 -0.00040 -0.00051 -0.00052
Ti3 -0.00020 -0.00044 -0.00043
Ti4 -0.00178 0.00112 -0.00347
Ti5 0.00149 -0.00132 -0.00185
Ti6 -0.00103 0.00011 -0.00066
Ti7 0.00150 0.00102 -0.00183
Ti8 0.00006 0.00050 0.00508
Ti9 -0.00127 -0.00057 -0.00045
Ti10 0.00024 0.00003 -0.00079
Ti11 -0.00142 0.00078 -0.00045
Ti12 0.00009 -0.00155 -0.00376

Mg7 moved by -0.00198 0.00000 0.01487
H1 -0.00019 0.00011 0.00059
H2 -0.00015 0.00003 0.00361
H3 0.00043 0.00423 -0.00400
H4 0.00025 0.00470 -0.00329
H5 -0.00026 -0.00131 0.00111
H6 -0.00002 0.00003 0.00209
H7 -0.00001 -0.00020 0.00351
H8 -0.00055 0.00132 0.00503
H9 -0.00012 0.00003 0.00101
H10 -0.00014 0.00014 0.00378
H11 0.00413 -0.00219 -0.00406
H12 -0.00376 -0.00235 -0.00327
H13 -0.00112 0.00050 0.00169
H14 -0.00092 0.00005 -0.00044
H15 0.00027 0.00021 0.00322
H16 -0.00245 0.00113 0.00448
H17 -0.00023 0.00012 0.00058
H18 -0.00008 -0.00006 0.00157
H19 -0.00329 -0.00218 -0.00388
H20 0.00428 -0.00235 -0.00368
H21 0.00084 0.00054 0.00093
H22 -0.00001 -0.00018 0.00192
H23 -0.00022 0.00014 0.00384
H24 -0.00489 -0.00247 0.00523
N1 0.00041 0.00045 0.00083
N2 -0.00004 0.00039 -0.00111
N3 0.00050 -0.00033 -0.01093
N4 0.00016 -0.00030 0.00010
N5 -0.00106 -0.00064 0.00037
N6 0.00019 0.00024 -0.00117
N7 0.00039 0.00054 -0.01060
N8 0.00044 0.00044 0.00217
N9 0.00044 0.00133 0.00072
N10 0.00040 -0.00046 -0.00137
N11 -0.00111 -0.00133 -0.01056
N12 -0.00003 -0.00032 0.00016
Mg1 -0.00029 -0.00008 0.00669
Mg2 0.00010 0.00027 -0.00298
Mg3 -0.00320 -0.00003 -0.00871
Mg4 0.00012 0.00663 0.01036
Mg5 -0.00022 -0.00008 0.00666
Mg6 -0.00024 0.00017 -0.00249
Mg7 0.01663 -0.00002 -0.02309
Mg8 0.00573 -0.00360 0.01054
Mg9 0.00010 0.00005 0.00708
Mg10 0.00038 -0.00033 -0.00158
Mg11 -0.00328 0.00018 -0.00868
Mg12 -0.00562 -0.00315 0.01205
Ti1 -0.00036 0.00063 -0.00059
Ti2 -0.00034 -0.00067 -0.00307
Ti3 -0.00033 -0.00022 0.00597
Ti4 -0.00060 -0.00198 -0.00006
Ti5 0.00187 -0.00126 -0.00188
Ti6 -0.00115 0.00024 -0.00321
Ti7 0.00146 0.00101 0.00530
Ti8 0.00119 0.00129 0.00046
Ti9 -0.00164 -0.00076 -0.00060
Ti10 0.00031 0.00007 -0.00336
Ti11 -0.00127 0.00057 0.00596
Ti12 -0.00182 0.00104 -0.00100

Mg7 moved by 0.00198 0.00000 -0.01487
H1 -0.00018 0.00020 0.00053
H2 -0.00013 0.00004 0.00425
H3 0.00045 0.00417 -0.00362
H4 0.00025 0.00477 -0.00265
H5 -0.00011 0.00097 0.00001
H6 -0.00025 -0.00028 0.00613
H7 0.00087 -0.00867 -0.01153
H8 0.00108 -0.01107 -0.01110
H9 -0.00020 -0.00001 0.00093
H10 -0.00014 0.00011 0.00442
H11 0.00409 -0.00215 -0.00369
H12 -0.00383 -0.00238 -0.00263
H13 0.00078 -0.00051 0.00024
H14 0.00072 0.00006 0.00549
H15 0.00847 0.00443 -0.01147
H16 -0.00547 0.00381 -0.01047
H17 -0.00016 0.00008 0.00052
H18 -0.00009 -0.00005 0.00247
H19 -0.00328 -0.00217 -0.00351
H20 0.00434 -0.00239 -0.00304
H21 -0.00121 -0.00073 0.00017
H22 -0.00026 0.00011 0.00597
H23 -0.00665 0.00437 -0.01154
H24 0.01356 0.00723 -0.01211
N1 0.00059 0.00034 0.00298
N2 -0.00004 0.00029 0.00105
N3 -0.00257 0.00131 0.01378
N4 0.00014 -0.00024 -0.00030
N5 -0.00103 -0.00035 0.00251
N6 0.00011 0.00030 0.00099
N7 0.00026 -0.00300 0.01418
N8 0.00042 0.00043 -0.00366
N9 0.00020 0.00114 0.00289
N10 0.00047 -0.00041 -0.00006
N11 0.00209 0.00054 0.01433
N12 -0.00005 -0.00037 -0.00024
Mg1 -0.00029 -0.00008 0.00521
Mg2 0.00010 0.00033 -0.00424
Mg3 0.00282 0.00019 0.02071
Mg4 0.00008 -0.00717 -0.01749
Mg5 -0.00022 -0.00008 0.00517
Mg6 -0.00028 0.00014 -0.00374
Mg7 -0.01648 -0.00002 0.03537
Mg8 -0.00620 0.00326 -0.01669
Mg9 0.00010 0.00005 0.00512
Mg10 0.00043 -0.00035 -0.00290
Mg11 0.00274 -0.00003 0.02074
Mg12 0.00638 0.00380 -0.01643
Ti1 -0.00027 -0.00003 -0.00028
Ti2 -0.00045 -0.00036 0.00197
Ti3 -0.00030 -0.00037 -0.00683
Ti4 -0.00019 0.00303 -0.00098
Ti5 0.00129 -0.00088 -0.00178
Ti6 -0.00093 -0.00001 0.00183
Ti7 0.00169 0.00112 -0.00894
Ti8 -0.00328 -0.00153 -0.00179
Ti9 -0.00107 -0.00047 -0.00029
Ti10 0.00019 0.00000 0.00168
Ti11 -0.00143 0.00065 -0.00685
Ti12 0.00234 -0.00112 -0.00061

Mg10 moved by 0.01299 -0.00750 0.00000
H1 -0.00018 0.00017 0.00057
H2 0.00894 -0.00244 0.00645
H3 0.00046 0.00434 -0.00366
H4 0.00049 0.00695 -0.00255
H5 -0.00012 -0.00017 0.00056
H6 -0.00014 -0.00012 0.00411
H7 0.00045 -0.00416 -0.00377
H8 0.00026 -0.00473 -0.00296
H9 -0.00017 0.00000 0.00097
H10 0.00654 -0.00650 0.00662
H11 0.00422 -0.00223 -0.00379
H12 -0.00560 -0.00368 -0.00253
H13 -0.00013 -0.00002 0.00098
H14 -0.00009 0.00006 0.00203
H15 0.00409 0.00214 -0.00384
H16 -0.00379 0.00237 -0.00293
H17 -0.00018 0.00009 0.00056
H18 0.00430 -0.00259 0.00220
H19 -0.00340 -0.00226 -0.00354
H20 0.00621 -0.00347 -0.00304
H21 -0.00015 -0.00015 0.00055
H22 -0.00014 -0.00004 0.00394
H23 -0.00334 0.00221 -0.00374
H24 0.00431 0.00237 -0.00335
N1 0.01875 -0.01015 -0.00123
N2 -0.00004 0.00034 -0.00002
N3 -0.00104 0.00049 0.00147
N4 0.00092 0.00061 -0.00004
N5 0.00862 -0.01063 0.00345
N6 0.00015 0.00027 -0.00008
N7 0.00032 -0.00123 0.00183
N8 0.00047 0.00041 -0.00076
N9 0.01393 -0.00206 0.00382
N10 0.00043 -0.00044 -0.00072
N11 0.00050 -0.00039 0.00193
N12 -0.00042 -0.00145 0.00002
Mg1 -0.00022 0.00005 0.00690
Mg2 0.02296 -0.01540 -0.00340
Mg3 -0.00023 0.00006 0.00589
Mg4 0.00010 -0.00030 -0.00363
Mg5 -0.00030 -0.00020 0.00687
Mg6 0.02477 -0.01180 -0.00290
Mg7 0.00010 -0.00005 0.00607
Mg8 -0.00026 -0.00016 -0.00313
Mg9 0.00023 -0.00003 -0.00091
Mg10 -0.11437 0.06592 -0.00508
Mg11 -0.00027 0.00010 0.00593
Mg12 0.00041 0.00034 -0.00226
Ti1 -0.01233 -0.00814 -0.00753
Ti2 -0.00039 -0.00051 -0.00058
Ti3 -0.00032 -0.00029 -0.00043
Ti4 -0.00078 0.00059 -0.00017
Ti5 0.01720 -0.01009 0.01187
Ti6 -0.00104 0.00012 -0.00069
Ti7 0.00157 0.00106 -0.00183
Ti8 -0.00129 0.00018 -0.00031
Ti9 -0.00005 0.01401 -0.00756
Ti10 0.00025 0.00002 -0.00087
Ti11 -0.00134 0.00061 -0.00045
Ti12 0.00017 0.00001 -0.00132

Mg10 moved by -0.01299 0.00750 0.00000
H1 -0.00019 0.00015 0.00056
H2 -0.00948 0.00238 0.00130
H3 0.00042 0.00406 -0.00397
H4 0.00001 0.00253 -0.00339
H5 -0.00025 -0.00015 0.00056
H6 -0.00014 -0.00012 0.00409
H7 0.00042 -0.00423 -0.00384
H8 0.00025 -0.00473 -0.00298
H9 -0.00015 0.00001 0.00097
H10 -0.00684 0.00704 0.00147
H11 0.00401 -0.00211 -0.00397
H12 -0.00200 -0.00105 -0.00337
H13 -0.00018 0.00000 0.00096
H14 -0.00008 0.00006 0.00200
H15 0.00413 0.00220 -0.00391
H16 -0.00380 0.00237 -0.00296
H17 -0.00021 0.00011 0.00054
H18 -0.00355 0.00194 0.00138
H19 -0.00317 -0.00209 -0.00385
H20 0.00243 -0.00128 -0.00366
H21 -0.00024 -0.00005 0.00055
H22 -0.00014 -0.00004 0.00392
H23 -0.00323 0.00214 -0.00364
H24 0.00430 0.00237 -0.00337
N1 -0.01991 0.01218 0.00673
N2 -0.00004 0.00034 -0.00002
N3 -0.00104 0.00050 0.00141
N4 -0.00061 -0.00114 -0.00016
N5 -0.01068 0.00917 -0.00025
N6 0.00015 0.00027 -0.00008
N7 0.00033 -0.00124 0.00178
N8 0.00037 0.00047 -0.00069
N9 -0.01287 0.00475 0.00011
N10 0.00043 -0.00044 -0.00068
N11 0.00049 -0.00040 0.00187
N12 0.00033 0.00075 -0.00011
Mg1 -0.00036 -0.00022 0.00500
Mg2 -0.02319 0.01530 -0.00381
Mg3 -0.00021 0.00010 0.00593
Mg4 0.00010 -0.00030 -0.00359
Mg5 -0.00014 0.00005 0.00497
Mg6 -0.02490 0.01283 -0.00331
Mg7 0.00010 -0.00005 0.00613
Mg8 -0.00026 -0.00016 -0.00309
Mg9 -0.00002 0.00012 0.01304
Mg10 0.11615 -0.06716 -0.00133
Mg11 -0.00030 0.00007 0.00597
Mg12 0.00041 0.00034 -0.00222
Ti1 0.01179 0.00866 0.00662
Ti2 -0.00040 -0.00053 -0.00053
Ti3 -0.00031 -0.00029 -0.00043
Ti4 -0.00002 0.00045 -0.00090
Ti5 -0.01410 0.00798 -0.01515
Ti6 -0.00104 0.00012 -0.00070
Ti7 0.00158 0.00107 -0.00183
Ti8 -0.00079 -0.00041 -0.00104
Ti9 -0.00255 -0.01528 0.00661
Ti10 0.00026 0.00005 -0.00082
Ti11 -0.00136 0.00061 -0.00045
Ti12 0.00033 -0.00008 -0.00032

Mg10 moved by 0.01299 0.00750 0.00000
H1 -0.00019 0.00016 0.00056
H2 0.01099 0.00639 0.00897
H3 0.00055 0.00428 -0.00369
H4 -0.00109 0.00606 -0.00274
H5 -0.00012 -0.00014 0.00057
H6 -0.00014 -0.00012 0.00411
H7 0.00046 -0.00423 -0.00384
H8 0.00026 -0.00473 -0.00296
H9 -0.00016 0.00000 0.00097
H10 0.00650 0.00718 0.00118
H11 0.00412 -0.00228 -0.00382
H12 -0.00377 -0.00417 -0.00277
H13 -0.00011 0.00004 0.00097
H14 -0.00009 0.00006 0.00203
H15 0.00405 0.00214 -0.00382
H16 -0.00379 0.00237 -0.00294
H17 -0.00018 0.00011 0.00056
H18 0.00473 0.00355 0.00219
H19 -0.00339 -0.00212 -0.00363
H20 0.00603 -0.00156 -0.00320
H21 -0.00017 -0.00009 0.00054
H22 -0.00014 -0.00004 0.00394
H23 -0.00331 0.00220 -0.00372
H24 0.00431 0.00237 -0.00336
N1 0.01493 0.00351 0.00005
N2 -0.00004 0.00034 -0.00006
N3 -0.00104 0.00049 0.00146
N4 -0.00023 0.00085 -0.00008
N5 0.00859 0.00854 0.00093
N6 0.00015 0.00027 -0.00011
N7 0.00032 -0.00123 0.00182
N8 0.00047 0.00044 -0.00071
N9 0.01793 0.01138 0.00511
N10 0.00043 -0.00044 -0.00075
N11 0.00050 -0.00040 0.00192
N12 0.00075 -0.00121 0.00006
Mg1 -0.00017 -0.00004 0.00819
Mg2 0.02784 0.01295 -0.00346
Mg3 -0.00020 0.00006 0.00591
Mg4 0.00010 -0.00030 -0.00363
Mg5 -0.00032 -0.00008 0.00461
Mg6 0.02141 0.01786 -0.00304
Mg7 0.00010 -0.00005 0.00609
Mg8 -0.00026 -0.00016 -0.00313
Mg9 0.00010 -0.00010 0.00261
Mg10 -0.11794 -0.07228 -0.00390
Mg11 -0.00030 0.00010 0.00594
Mg12 0.00041 0.00034 -0.00226
Ti1 -0.01215 0.00886 0.00656
Ti2 -0.00039 -0.00050 -0.00054
Ti3 -0.00032 -0.00029 -0.00043
Ti4 -0.00077 0.00046 -0.00082
Ti5 0.00317 -0.01630 0.00491
Ti6 -0.00104 0.00011 -0.00064
Ti7 0.00158 0.00106 -0.00183
Ti8 -0.00115 -0.00017 -0.00009
Ti9 0.01325 0.00812 -0.01438
Ti10 0.00025 0.00003 -0.00080
Ti11 -0.00135 0.00062 -0.00045
Ti12 0.00004 -0.00029 -0.00111

Mg10 moved by -0.01299 -0.00750 0.00000
H1 -0.00018 0.00015 0.00056
H2 -0.01276 -0.00720 -0.00190
H3 0.00032 0.00412 -0.00392
H4 0.00160 0.00340 -0.00321
H5 -0.00025 -0.00017 0.00056
H6 -0.00014 -0.00012 0.00409
H7 0.00042 -0.00416 -0.00379
H8 0.00025 -0.00473 -0.00298
H9 -0.00016 0.00002 0.00097
H10 -0.00677 -0.00662 0.00689
H11 0.00411 -0.00205 -0.00393
H12 -0.00382 -0.00055 -0.00314
H13 -0.00021 -0.00006 0.00097
H14 -0.00008 0.00006 0.00201
H15 0.00417 0.00220 -0.00393
H16 -0.00380 0.00236 -0.00296
H17 -0.00021 0.00009 0.00055
H18 -0.00470 -0.00373 0.00177
H19 -0.00318 -0.00223 -0.00375
H20 0.00257 -0.00319 -0.00351
H21 -0.00022 -0.00011 0.00056
H22 -0.00014 -0.00004 0.00393
H23 -0.00326 0.00215 -0.00367
H24 0.00430 0.00237 -0.00336
N1 -0.01431 -0.00252 0.00401
N2 -0.00004 0.00034 -0.00002
N3 -0.00104 0.00050 0.00142
N4 0.00054 -0.00140 -0.00009
N5 -0.01071 -0.00990 0.00217
N6 0.00015 0.00027 -0.00008
N7 0.00032 -0.00124 0.00179
N8 0.00041 0.00045 -0.00071
N9 -0.01524 -0.00776 0.00011
N10 0.00043 -0.00044 -0.00069
N11 0.00049 -0.00039 0.00189
N12 -0.00084 0.00054 -0.00012
Mg1 -0.00040 -0.00013 0.00368
Mg2 -0.02808 -0.01167 -0.00376
Mg3 -0.00023 0.00009 0.00593
Mg4 0.00010 -0.00030 -0.00360
Mg5 -0.00012 -0.00008 0.00723
Mg6 -0.02161 -0.01826 -0.00319
Mg7 0.00010 -0.00005 0.00611
Mg8 -0.00026 -0.00016 -0.00310
Mg9 0.00010 0.00019 0.00960
Mg10 0.11866 0.07133 -0.00194
Mg11 -0.00028 0.00006 0.00595
Mg12 0.00041 0.00034 -0.00223
Ti1 0.01144 -0.00834 -0.00747
Ti2 -0.00040 -0.00053 -0.00053
Ti3 -0.00031 -0.00029 -0.00043
Ti4 -0.00002 0.00057 -0.00028
Ti5 -0.00013 0.01413 -0.00860
Ti6 -0.00104 0.00012 -0.00070
Ti7 0.00157 0.00107 -0.00183
Ti8 -0.00093 -0.00007 -0.00129
Ti9 -0.01592 -0.00934 0.01384
Ti10 0.00025 0.00004 -0.00085
Ti11 -0.00136 0.00061 -0.00045
Ti12 0.00046 0.00023 -0.00058

Mg10 moved by -0.00198 0.00000 0.01487
H1 -0.00018 0.00014 0.00034
H2 0.00458 0.00337 0.01569
H3 0.00078 0.00479 -0.00915
H4 0.00024 0.00406 -0.00708
H5 -0.00020 -0.00020 0.00060
H6 -0.00014 -0.00012 0.00390
H7 0.00044 -0.00422 -0.00393
H8 0.00025 -0.00471 -0.00317
H9 -0.00014 0.00002 0.00076
H10 -0.00117 -0.00708 0.01644
H11 0.00406 -0.00213 -0.00916
H12 -0.00336 -0.00184 -0.00706
H13 -0.00021 0.00001 0.00101
H14 -0.00008 0.00006 0.00173
H15 0.00414 0.00218 -0.00400
H16 -0.00378 0.00235 -0.00315
H17 -0.00019 0.00010 0.00049
H18 -0.00169 0.00039 0.01099
H19 -0.00362 -0.00279 -0.00903
H20 0.00349 -0.00203 -0.00999
H21 -0.00017 -0.00007 0.00060
H22 -0.00014 -0.00004 0.00373
H23 -0.00330 0.00218 -0.00381
H24 0.00429 0.00236 -0.00355
N1 -0.01197 0.00672 0.02929
N2 -0.00002 0.00038 -0.00018
N3 -0.00106 0.00052 0.00061
N4 0.00009 -0.00048 -0.00059
N5 -0.00211 -0.00834 0.02626
N6 0.00017 0.00023 -0.00024
N7 0.00033 -0.00127 0.00098
N8 0.00042 0.00044 -0.00020
N9 0.00492 0.00428 0.02626
N10 0.00039 -0.00044 -0.00040
N11 0.00050 -0.00039 0.00107
N12 -0.00004 -0.00013 -0.00054
Mg1 0.00126 0.00089 0.01601
Mg2 -0.00375 0.00073 -0.03008
Mg3 -0.00022 0.00008 0.00642
Mg4 0.00010 -0.00028 -0.00323
Mg5 -0.00028 -0.00192 0.01624
Mg6 -0.00392 -0.00042 -0.02958
Mg7 0.00010 -0.00005 0.00676
Mg8 -0.00024 -0.00016 -0.00273
Mg9 -0.00225 0.00141 0.02082
Mg10 0.01684 0.00092 -0.12660
Mg11 -0.00029 0.00008 0.00645
Mg12 0.00039 0.00033 -0.00185
Ti1 0.00169 0.01365 0.02297
Ti2 -0.00028 -0.00066 0.00039
Ti3 -0.00031 -0.00030 -0.00047
Ti4 -0.00036 0.00005 -0.00282
Ti5 0.01143 -0.00566 0.01920
Ti6 -0.00137 0.00029 0.00023
Ti7 0.00159 0.00107 -0.00177
Ti8 -0.00062 0.00012 -0.00303
Ti9 -0.01409 -0.00926 0.02464
Ti10 0.00045 0.00000 0.00011
Ti11 -0.00136 0.00062 -0.00049
Ti12 -0.00004 0.00016 -0.00302

Mg10 moved by 0.00198 0.00000 -0.01487
H1 -0.00019 0.00018 0.00078
H2 -0.00509 -0.00343 -0.00784
H3 0.00008 0.00360 0.00155
H4 0.00027 0.00539 0.00112
H5 -0.00017 -0.00012 0.00052
H6 -0.00014 -0.00012 0.00431
H7 0.00043 -0.00417 -0.00369
H8 0.00025 -0.00476 -0.00277
H9 -0.00018 0.00000 0.00118
H10 0.00089 0.00782 -0.00835
H11 0.00418 -0.00222 0.00144
H12 -0.00422 -0.00289 0.00113
H13 -0.00011 -0.00003 0.00093
H14 -0.00009 0.00006 0.00231
H15 0.00408 0.00216 -0.00374
H16 -0.00382 0.00238 -0.00275
H17 -0.00020 0.00010 0.00060
H18 0.00197 -0.00076 -0.00730
H19 -0.00295 -0.00154 0.00167
H20 0.00514 -0.00271 0.00343
H21 -0.00022 -0.00013 0.00050
H22 -0.00014 -0.00004 0.00414
H23 -0.00327 0.00217 -0.00357
H24 0.00433 0.00238 -0.00316
N1 0.01155 -0.00511 -0.02424
N2 -0.00006 0.00030 0.00012
N3 -0.00102 0.00047 0.00227
N4 0.00021 -0.00006 0.00045
N5 0.00005 0.00633 -0.02255
N6 0.00013 0.00031 0.00007
N7 0.00031 -0.00121 0.00264
N8 0.00044 0.00043 -0.00116
N9 -0.00370 -0.00149 -0.02208
N10 0.00047 -0.00043 -0.00102
N11 0.00050 -0.00040 0.00273
N12 -0.00004 -0.00055 0.00051
Mg1 -0.00191 -0.00111 -0.00410
Mg2 0.00394 -0.00015 0.02278
Mg3 -0.00022 0.00008 0.00542
Mg4 0.00010 -0.00032 -0.00399
Mg5 -0.00015 0.00185 -0.00441
Mg6 0.00345 0.00073 0.02327
Mg7 0.00010 -0.00005 0.00543
Mg8 -0.00028 -0.00015 -0.00349
Mg9 0.00256 -0.00139 -0.00862
Mg10 -0.01545 -0.00176 0.11872
Mg11 -0.00029 0.00009 0.00545
Mg12 0.00042 0.00035 -0.00263
Ti1 -0.00228 -0.01261 -0.02348
Ti2 -0.00052 -0.00039 -0.00147
Ti3 -0.00032 -0.00028 -0.00042
Ti4 -0.00042 0.00095 0.00175
Ti5 -0.00796 0.00336 -0.02263
Ti6 -0.00070 -0.00006 -0.00158
Ti7 0.00156 0.00106 -0.00190
Ti8 -0.00143 -0.00034 0.00167
Ti9 0.01093 0.00775 -0.02505
Ti10 0.00005 0.00007 -0.00176
Ti11 -0.00134 0.00060 -0.00043
Ti12 0.00052 -0.00021 0.00136

Ti1 moved by 0.01299 -0.00750 0.00000
H1 -0.00019 0.00016 0.00056
H2 -0.00349 -0.00247 0.00388
H3 0.00044 0.00420 -0.00378
H4 0.00027 0.00491 -0.00294
H5 -0.00403 0.00199 0.00077
H6 -0.00015 -0.00012 0.00409
H7 0.00197 -0.00289 -0.00423
H8 -0.00001 -0.00461 -0.00297
H9 -0.00016 0.00001 0.00097
H10 0.00334 -0.00199 0.00407
H11 0.00412 -0.00218 -0.00392
H12 -0.00362 -0.00245 -0.00305
H13 0.00443 0.00256 0.00123
H14 -0.00007 0.00006 0.00203
H15 0.00165 0.00355 -0.00276
H16 -0.00371 0.00229 -0.00295
H17 -0.00019 0.00010 0.00055
H18 0.00018 0.00297 0.00202
H19 -0.00328 -0.00217 -0.00373
H20 0.00418 -0.00246 -0.00333
H21 0.00037 -0.00524 0.00051
H22 -0.00014 -0.00005 0.00394
H23 -0.00415 0.00045 -0.00416
H24 0.00448 0.00236 -0.00335
N1 0.01089 -0.01770 0.00335
N2 -0.00004 0.00034 -0.00003
N3 -0.00104 0.00050 0.00144
N4 0.02408 -0.01260 0.00190
N5 0.02020 0.00118 0.00243
N6 0.00015 0.00027 -0.00008
N7 0.00032 -0.00124 0.00180
N8 0.02236 -0.01492 0.00123
N9 0.00145 0.00307 -0.00166
N10 0.00043 -0.00043 -0.00070
N11 0.00050 -0.00040 0.00190
N12 0.02368 -0.01239 0.00007
Mg1 -0.00028 -0.00012 0.00598
Mg2 0.00189 0.01499 -0.01040
Mg3 -0.00042 0.00023 0.00504
Mg4 0.00011 -0.00030 -0.00362
Mg5 -0.00027 -0.00004 0.00595
Mg6 0.01464 -0.00872 0.01025
Mg7 0.00038 0.00001 0.00594
Mg8 -0.00026 -0.00016 -0.00312
Mg9 0.00017 0.00021 0.00614
Mg10 -0.01168 -0.00860 -0.00873
Mg11 -0.00037 -0.00017 0.00651
Mg12 0.00041 0.00034 -0.00224
Ti1 -0.19701 0.11387 -0.00210
Ti2 -0.00040 -0.00052 -0.00058
Ti3 -0.00032 -0.00029 -0.00044
Ti4 -0.01220 -0.00372 -0.01250
Ti5 0.03521 -0.05749 -0.00107
Ti6 -0.00104 0.00011 -0.00067
Ti7 0.00157 0.00107 -0.00184
Ti8 0.00664 -0.00462 0.02217
Ti9 0.05966 -0.00233 -0.00194
Ti10 0.00026 0.00004 -0.00083
Ti11 -0.00135 0.00061 -0.00045
Ti12 -0.00056 0.01093 -0.01251

Ti1 moved by -0.01299 0.00750 0.00000
H1 -0.00019 0.00016 0.00056
H2 0.00317 0.00252 0.00399
H3 0.00044 0.00420 -0.00384
H4 0.00023 0.00455 -0.00300
H5 0.00360 -0.00224 0.00035
H6 -0.00013 -0.00013 0.00412
H7 -0.00112 -0.00551 -0.00341
H8 0.00050 -0.00485 -0.00296
H9 -0.00016 0.00001 0.00097
H10 -0.00357 0.00220 0.00415
H11 0.00410 -0.00216 -0.00383
H12 -0.00397 -0.00228 -0.00284
H13 -0.00481 -0.00261 0.00074
H14 -0.00010 0.00005 0.00202
H15 0.00657 0.00075 -0.00493
H16 -0.00388 0.00243 -0.00295
H17 -0.00020 0.00010 0.00055
H18 -0.00035 -0.00306 0.00203
H19 -0.00329 -0.00218 -0.00365
H20 0.00443 -0.00228 -0.00339
H21 -0.00079 0.00513 0.00061
H22 -0.00014 -0.00002 0.00393
H23 -0.00239 0.00392 -0.00325
H24 0.00414 0.00238 -0.00337
N1 -0.00989 0.01843 0.00050
N2 -0.00004 0.00034 -0.00003
N3 -0.00104 0.00049 0.00144
N4 -0.02720 0.01402 0.00034
N5 -0.02232 -0.00221 0.00050
N6 0.00015 0.00027 -0.00009
N7 0.00032 -0.00124 0.00181
N8 -0.02153 0.01531 -0.00218
N9 0.00151 -0.00192 0.00386
N10 0.00043 -0.00044 -0.00072
N11 0.00050 -0.00039 0.00190
N12 -0.02325 0.01194 0.00031
Mg1 -0.00030 -0.00004 0.00591
Mg2 -0.00181 -0.01421 0.00315
Mg3 -0.00002 -0.00007 0.00682
Mg4 0.00009 -0.00029 -0.00362
Mg5 -0.00017 -0.00011 0.00588
Mg6 -0.01503 0.00896 -0.01678
Mg7 -0.00017 -0.00010 0.00627
Mg8 -0.00025 -0.00015 -0.00312
Mg9 0.00003 -0.00012 0.00606
Mg10 0.01228 0.00794 0.00424
Mg11 -0.00021 0.00033 0.00539
Mg12 0.00041 0.00034 -0.00225
Ti1 0.19675 -0.11328 -0.00139
Ti2 -0.00040 -0.00052 -0.00052
Ti3 -0.00031 -0.00029 -0.00043
Ti4 0.01153 0.00463 0.01161
Ti5 -0.03297 0.05365 -0.00245
Ti6 -0.00104 0.00012 -0.00070
Ti7 0.00158 0.00106 -0.00183
Ti8 -0.00827 0.00422 -0.02336
Ti9 -0.06137 0.00270 0.00116
Ti10 0.00024 0.00003 -0.00085
Ti11 -0.00135 0.00061 -0.00045
Ti12 0.00102 -0.01110 0.01104

Ti1 moved by 0.01299 0.00750 0.00000
H1 -0.00019 0.00016 0.00056
H2 0.00031 -0.00408 0.00394
H3 0.00044 0.00421 -0.00375
H4 0.00041 0.00485 -0.00285
H5 -0.00404 -0.00211 0.00035
H6 -0.00014 -0.00011 0.00409
H7 0.00197 -0.00562 -0.00340
H8 0.00000 -0.00486 -0.00297
H9 -0.00016 0.00001 0.00097
H10 0.00341 0.00198 0.00415
H11 0.00411 -0.00217 -0.00389
H12 -0.00378 -0.00252 -0.00297
H13 0.00020 0.00530 0.00103
H14 -0.00007 0.00006 0.00201
H15 0.00331 0.00388 -0.00345
H16 -0.00364 0.00239 -0.00296
H17 -0.00019 0.00010 0.00055
H18 -0.00254 0.00170 0.00208
H19 -0.00327 -0.00217 -0.00364
H20 0.00417 -0.00226 -0.00339
H21 0.00448 -0.00249 0.00031
H22 -0.00015 -0.00004 0.00395
H23 -0.00575 0.00079 -0.00478
H24 0.00439 0.00245 -0.00336
N1 -0.00179 -0.00086 0.00396
N2 -0.00004 0.00034 -0.00006
N3 -0.00104 0.00049 0.00144
N4 0.02391 0.01265 -0.00015
N5 0.01913 -0.00150 0.00027
N6 0.00015 0.00027 -0.00011
N7 0.00032 -0.00124 0.00181
N8 0.02158 0.01506 -0.00189
N9 0.01057 0.02053 0.00054
N10 0.00043 -0.00043 -0.00074
N11 0.00050 -0.00039 0.00191
N12 0.02629 0.01546 0.00036
Mg1 -0.00025 -0.00009 0.00590
Mg2 0.01499 0.00893 -0.01730
Mg3 -0.00031 0.00033 0.00539
Mg4 0.00011 -0.00029 -0.00361
Mg5 -0.00027 -0.00011 0.00587
Mg6 0.00119 -0.01423 0.00335
Mg7 0.00037 -0.00009 0.00627
Mg8 -0.00026 -0.00016 -0.00312
Mg9 -0.00001 0.00019 0.00603
Mg10 -0.01135 0.00840 0.00453
Mg11 -0.00049 -0.00006 0.00685
Mg12 0.00040 0.00034 -0.00224
Ti1 -0.19720 -0.11315 -0.00130
Ti2 -0.00039 -0.00050 -0.00053
Ti3 -0.00032 -0.00029 -0.00043
Ti4 -0.01186 0.00442 0.01197
Ti5 0.06470 0.00160 -0.00018
Ti6 -0.00104 0.00012 -0.00063
Ti7 0.00158 0.00107 -0.00183
Ti8 -0.00179 -0.01165 0.01088
Ti9 0.03227 0.05108 -0.00091
Ti10 0.00025 0.00003 -0.00082
Ti11 -0.00136 0.00061 -0.00044
Ti12 0.00775 0.00372 -0.02358

Ti1 moved by -0.01299 -0.00750 0.00000
H1 -0.00018 0.00016 0.00056
H2 -0.00059 0.00420 0.00393
H3 0.00044 0.00419 -0.00386
H4 0.00010 0.00461 -0.00308
H5 0.00372 0.00186 0.00077
H6 -0.00014 -0.00014 0.00411
H7 -0.00107 -0.00277 -0.00424
H8 0.00051 -0.00460 -0.00297
H9 -0.00016 0.00001 0.00097
H10 -0.00375 -0.00176 0.00406
H11 0.00411 -0.00217 -0.00385
H12 -0.00381 -0.00221 -0.00293
H13 -0.00048 -0.00523 0.00094
H14 -0.00010 0.00006 0.00203
H15 0.00487 0.00047 -0.00434
H16 -0.00396 0.00235 -0.00294
H17 -0.00020 0.00010 0.00055
H18 0.00239 -0.00183 0.00196
H19 -0.00330 -0.00218 -0.00374
H20 0.00445 -0.00247 -0.00333
H21 -0.00481 0.00225 0.00081
H22 -0.00013 -0.00003 0.00392
H23 -0.00081 0.00353 -0.00255
H24 0.00422 0.00228 -0.00336
N1 0.00044 0.00035 -0.00156
N2 -0.00004 0.00034 -0.00003
N3 -0.00104 0.00049 0.00145
N4 -0.02411 -0.01299 0.00045
N5 -0.02120 0.00048 0.00268
N6 0.00015 0.00027 -0.00008
N7 0.00032 -0.00124 0.00181
N8 -0.02066 -0.01471 0.00098
N9 -0.00995 -0.01811 0.00311
N10 0.00043 -0.00044 -0.00070
N11 0.00050 -0.00039 0.00190
N12 -0.02300 -0.01414 0.00201
Mg1 -0.00033 -0.00008 0.00599
Mg2 -0.01491 -0.00840 0.00978
Mg3 -0.00013 -0.00018 0.00645
Mg4 0.00009 -0.00030 -0.00362
Mg5 -0.00017 -0.00005 0.00596
Mg6 -0.00160 0.01470 -0.00958
Mg7 -0.00018 0.00000 0.00594
Mg8 -0.00026 -0.00015 -0.00312
Mg9 0.00021 -0.00009 0.00616
Mg10 0.01239 -0.00906 -0.00903
Mg11 -0.00008 0.00023 0.00507
Mg12 0.00041 0.00034 -0.00225
Ti1 0.19634 0.11362 -0.00220
Ti2 -0.00040 -0.00053 -0.00053
Ti3 -0.00031 -0.00029 -0.00044
Ti4 0.01094 -0.00350 -0.01290
Ti5 -0.06252 -0.00206 -0.00339
Ti6 -0.00104 0.00012 -0.00071
Ti7 0.00157 0.00106 -0.00184
Ti8 -0.00025 0.01131 -0.01204
Ti9 -0.03415 -0.05397 0.00015
Ti10 0.00025 0.00004 -0.00082
Ti11 -0.00135 0.00061 -0.00046
Ti12 -0.00769 -0.00396 0.02205

Ti1 moved by -0.00198 0.00000 0.01487
H1 -0.00019 0.00015 0.00050
H2 0.00014 0.00047 0.00105
H3 0.00044 0.00436 -0.00616
H4 0.00021 0.00447 -0.00531
H5 0.00040 -0.00016 0.00315
H6 -0.00014 -0.00012 0.00411
H7 0.00018 -0.00466 -0.00411
H8 0.00029 -0.00476 -0.00294
H9 -0.00015 0.00001 0.00092
H10 -0.00066 0.00019 0.00231
H11 0.00425 -0.00225 -0.00621
H12 -0.00359 -0.00226 -0.00527
H13 -0.00070 -0.00041 -0.00054
H14 -0.00009 0.00006 0.00203
H15 0.00494 0.00178 -0.00392
H16 -0.00385 0.00240 -0.00296
H17 -0.00020 0.00010 0.00049
H18 0.00003 -0.00047 -0.00149
H19 -0.00343 -0.00225 -0.00603
H20 0.00414 -0.00222 -0.00570
H21 -0.00044 0.00067 -0.00089
H22 -0.00014 -0.00003 0.00393
H23 -0.00361 0.00223 -0.00349
H24 0.00433 0.00240 -0.00338
N1 -0.01495 -0.00823 0.05585
N2 -0.00004 0.00036 -0.00010
N3 -0.00105 0.00051 0.00125
N4 -0.01139 0.00349 0.04021
N5 -0.00446 0.01904 0.05564
N6 0.00016 0.00026 -0.00017
N7 0.00033 -0.00125 0.00162
N8 -0.00281 -0.00989 0.03972
N9 0.01476 -0.01031 0.05592
N10 0.00042 -0.00044 -0.00059
N11 0.00050 -0.00039 0.00171
N12 0.00321 0.00293 0.03990
Mg1 -0.00029 -0.00008 0.01065
Mg2 -0.01256 -0.00831 0.02057
Mg3 -0.00041 0.00015 0.00571
Mg4 0.00010 -0.00030 -0.00367
Mg5 -0.00021 -0.00008 0.01067
Mg6 0.01001 -0.00497 0.01812
Mg7 0.00006 -0.00005 0.00591
Mg8 -0.00026 -0.00015 -0.00317
Mg9 0.00010 0.00002 0.01241
Mg10 0.00215 0.01338 0.02069
Mg11 -0.00005 0.00023 0.00552
Mg12 0.00041 0.00034 -0.00229
Ti1 0.03006 0.00128 -0.24376
Ti2 -0.00040 -0.00062 -0.00008
Ti3 -0.00031 -0.00030 -0.00053
Ti4 0.00170 0.01663 0.02609
Ti5 -0.00429 0.00334 -0.09460
Ti6 -0.00113 0.00016 -0.00023
Ti7 0.00158 0.00107 -0.00189
Ti8 0.01002 -0.00622 0.02426
Ti9 -0.00989 -0.00380 -0.08996
Ti10 0.00034 0.00009 -0.00037
Ti11 -0.00135 0.00062 -0.00055
Ti12 -0.01219 -0.00817 0.02954

Ti1 moved by 0.00198 0.00000 -0.01487
H1 -0.00018 0.00016 0.00062
H2 -0.00043 -0.00041 0.00691
H3 0.00043 0.00404 -0.00140
H4 0.00031 0.00500 -0.00056
H5 -0.00076 -0.00013 -0.00194
H6 -0.00014 -0.00012 0.00413
H7 0.00069 -0.00367 -0.00347
H8 0.00021 -0.00471 -0.00297
H9 -0.00016 0.00001 0.00102
H10 0.00040 0.00006 0.00580
H11 0.00397 -0.00208 -0.00148
H12 -0.00401 -0.00247 -0.00057
H13 0.00036 0.00038 0.00241
H14 -0.00008 0.00006 0.00205
H15 0.00331 0.00255 -0.00379
H16 -0.00374 0.00233 -0.00290
H17 -0.00019 0.00010 0.00061
H18 -0.00021 0.00036 0.00565
H19 -0.00314 -0.00209 -0.00129
H20 0.00448 -0.00253 -0.00096
H21 0.00007 -0.00087 0.00192
H22 -0.00014 -0.00004 0.00396
H23 -0.00300 0.00211 -0.00384
H24 0.00429 0.00234 -0.00331
N1 0.01564 0.00886 -0.05250
N2 -0.00004 0.00033 0.00005
N3 -0.00103 0.00048 0.00169
N4 0.00990 -0.00302 -0.03897
N5 0.00233 -0.01942 -0.05358
N6 0.00014 0.00028 0.00000
N7 0.00031 -0.00122 0.00206
N8 0.00358 0.00949 -0.04013
N9 -0.01320 0.01228 -0.05352
N10 0.00044 -0.00043 -0.00083
N11 0.00050 -0.00040 0.00215
N12 -0.00282 -0.00324 -0.03940
Mg1 -0.00029 -0.00009 0.00112
Mg2 0.01323 0.00925 -0.02844
Mg3 -0.00002 0.00001 0.00608
Mg4 0.00010 -0.00030 -0.00361
Mg5 -0.00023 -0.00008 0.00106
Mg6 -0.01081 0.00539 -0.02476
Mg7 0.00014 -0.00005 0.00622
Mg8 -0.00026 -0.00016 -0.00312
Mg9 0.00010 0.00007 -0.00039
Mg10 -0.00142 -0.01450 -0.02570
Mg11 -0.00053 -0.00006 0.00633
Mg12 0.00041 0.00034 -0.00225
Ti1 -0.03000 -0.00052 0.24029
Ti2 -0.00039 -0.00042 -0.00099
Ti3 -0.00032 -0.00029 -0.00037
Ti4 -0.00243 -0.01521 -0.02624
Ti5 0.00756 -0.00580 0.09132
Ti6 -0.00095 0.00007 -0.00113
Ti7 0.00157 0.00106 -0.00180
Ti8 -0.01175 0.00582 -0.02478
Ti9 0.00730 0.00278 0.08933
Ti10 0.00016 -0.00002 -0.00128
Ti11 -0.00135 0.00061 -0.00039
Ti12 0.01210 0.00774 -0.03004

Ti2 moved by 0.01299 -0.00750 0.00000
H1 0.00327 -0.02172 -0.00757
H2 -0.00011 0.00018 0.00391
H3 0.01672 -0.00448 -0.00136
H4 0.00056 0.00401 -0.00368
H5 -0.00019 -0.00016 0.00056
H6 0.00003 -0.00017 0.00410
H7 0.00044 -0.00420 -0.00385
H8 0.00026 -0.00472 -0.00300
H9 0.03380 -0.02030 0.01401
H10 0.00002 0.00002 0.00405
H11 0.00814 -0.00029 -0.00374
H12 -0.00271 -0.00304 -0.00172
H13 -0.00016 -0.00001 0.00097
H14 -0.00001 0.00000 0.00181
H15 0.00411 0.00217 -0.00391
H16 -0.00378 0.00236 -0.00299
H17 0.01779 0.00641 -0.00534
H18 -0.00021 -0.00020 0.00198
H19 -0.00358 -0.00689 -0.00368
H20 0.00537 -0.00226 -0.00398
H21 -0.00019 -0.00010 0.00055
H22 -0.00004 -0.00009 0.00393
H23 -0.00329 0.00218 -0.00373
H24 0.00430 0.00236 -0.00339
N1 0.00050 0.00041 0.00185
N2 0.02205 -0.00639 -0.00867
N3 0.00349 -0.00204 0.00093
N4 0.00015 -0.00027 -0.00008
N5 -0.00106 -0.00050 0.00138
N6 0.02979 -0.01796 0.01628
N7 0.00078 -0.00524 0.00187
N8 0.00043 0.00043 -0.00070
N9 0.00033 0.00123 0.00175
N10 0.01782 -0.01998 -0.01286
N11 0.00409 0.00223 0.00156
N12 -0.00004 -0.00034 -0.00002
Mg1 0.00170 0.00059 0.00717
Mg2 0.00010 0.00030 -0.00346
Mg3 -0.00022 0.00008 0.00598
Mg4 -0.00015 -0.00012 -0.00386
Mg5 0.00283 -0.00202 0.00339
Mg6 -0.00025 0.00016 -0.00320
Mg7 0.00011 -0.00005 0.00623
Mg8 -0.00026 -0.00007 -0.00267
Mg9 0.00148 0.00071 0.00484
Mg10 0.00041 -0.00034 -0.00210
Mg11 -0.00029 0.00008 0.00601
Mg12 0.00004 0.00039 -0.00249
Ti1 -0.00032 0.00029 -0.00042
Ti2 -0.22861 0.13622 0.00362
Ti3 -0.01188 -0.00491 0.00763
Ti4 -0.00040 0.00052 -0.00056
Ti5 0.00158 -0.00107 -0.00181
Ti6 0.03667 -0.01667 -0.00178
Ti7 0.00872 -0.00384 -0.01497
Ti8 -0.00104 -0.00012 -0.00069
Ti9 -0.00134 -0.00062 -0.00043
Ti10 0.03475 -0.02417 0.00068
Ti11 -0.00275 0.01204 0.00665
Ti12 0.00025 -0.00004 -0.00085

Ti2 moved by -0.01299 0.00750 0.00000
H1 -0.00330 0.02239 0.00902
H2 -0.00017 -0.00010 0.00399
H3 -0.01588 0.01290 -0.00600
H4 -0.00005 0.00551 -0.00224
H5 -0.00019 -0.00016 0.00056
H6 -0.00031 -0.00007 0.00410
H7 0.00044 -0.00420 -0.00378
H8 0.00025 -0.00474 -0.00294
H9 -0.03113 0.01872 -0.01072
H10 -0.00030 0.00022 0.00419
H11 0.00001 -0.00406 -0.00399
H12 -0.00480 -0.00174 -0.00413
H13 -0.00016 -0.00001 0.00097
H14 -0.00015 0.00011 0.00223
H15 0.00411 0.00217 -0.00384
H16 -0.00381 0.00237 -0.00291
H17 -0.01845 -0.00661 0.00676
H18 0.00004 0.00009 0.00210
H19 -0.00296 0.00259 -0.00368
H20 0.00320 -0.00251 -0.00271
H21 -0.00020 -0.00010 0.00055
H22 -0.00025 0.00002 0.00393
H23 -0.00329 0.00217 -0.00366
H24 0.00432 0.00238 -0.00333
N1 0.00050 0.00038 0.00202
N2 -0.02219 0.00740 0.00858
N3 -0.00581 0.00319 0.00189
N4 0.00015 -0.00027 -0.00008
N5 -0.00103 -0.00049 0.00156
N6 -0.03245 0.02025 -0.01867
N7 -0.00032 0.00268 0.00181
N8 0.00043 0.00044 -0.00071
N9 0.00031 0.00124 0.00193
N10 -0.01728 0.01897 0.01143
N11 -0.00307 -0.00283 0.00232
N12 -0.00004 -0.00034 -0.00002
Mg1 -0.00235 -0.00081 0.00488
Mg2 0.00010 0.00030 -0.00383
Mg3 -0.00022 0.00008 0.00587
Mg4 0.00035 -0.00049 -0.00337
Mg5 -0.00330 0.00188 0.00872
Mg6 -0.00027 0.00015 -0.00309
Mg7 0.00009 -0.00004 0.00598
Mg8 -0.00024 -0.00025 -0.00357
Mg9 -0.00126 -0.00051 0.00737
Mg10 0.00041 -0.00034 -0.00245
Mg11 -0.00029 0.00008 0.00590
Mg12 0.00078 0.00029 -0.00199
Ti1 -0.00031 0.00029 -0.00049
Ti2 0.22810 -0.13754 -0.00399
Ti3 0.01151 0.00404 -0.00893
Ti4 -0.00040 0.00051 -0.00052
Ti5 0.00157 -0.00106 -0.00190
Ti6 -0.03893 0.01698 0.00025
Ti7 -0.00514 0.00574 0.01105
Ti8 -0.00104 -0.00012 -0.00066
Ti9 -0.00136 -0.00060 -0.00051
Ti10 -0.03450 0.02443 -0.00245
Ti11 0.00030 -0.01094 -0.00796
Ti12 0.00025 -0.00003 -0.00081

Ti2 moved by 0.01299 0.00750 0.00000
H1 0.00267 0.02213 0.00914
H2 0.00002 0.00013 0.00403
H3 0.01680 0.01295 -0.00601
H4 0.00056 0.00548 -0.00223
H5 -0.00018 -0.00016 0.00056
H6 0.00005 -0.00006 0.00412
H7 0.00044 -0.00420 -0.00379
H8 0.00026 -0.00473 -0.00294
H9 0.01811 -0.00697 0.00733
H10 -0.00011 -0.00002 0.00417
H11 0.00377 0.00260 -0.00383
H12 -0.00269 -0.00251 -0.00229
H13 -0.00016 -0.00001 0.00097
H14 -0.00002 0.00009 0.00198
H15 0.00411 0.00217 -0.00386
H16 -0.00379 0.00237 -0.00293
H17 0.03049 0.01845 -0.01095
H18 -0.00021 0.00008 0.00211
H19 0.00083 -0.00405 -0.00371
H20 0.00531 -0.00173 -0.00453
H21 -0.00019 -0.00010 0.00055
H22 -0.00004 0.00006 0.00403
H23 -0.00328 0.00217 -0.00367
H24 0.00430 0.00237 -0.00335
N1 0.00048 0.00040 0.00204
N2 0.03220 0.01943 -0.01809
N3 0.00369 0.00319 0.00173
N4 0.00015 -0.00027 -0.00008
N5 -0.00104 -0.00051 0.00158
N6 0.02223 0.00697 0.00882
N7 0.00423 -0.00368 0.00239
N8 0.00043 0.00044 -0.00071
N9 0.00033 0.00124 0.00195
N10 0.01762 0.01872 0.01157
N11 0.00089 0.00383 0.00160
N12 -0.00004 -0.00034 -0.00002
Mg1 0.00284 0.00187 0.00879
Mg2 0.00010 0.00030 -0.00385
Mg3 -0.00022 0.00008 0.00588
Mg4 0.00005 -0.00044 -0.00419
Mg5 0.00182 -0.00079 0.00487
Mg6 -0.00026 0.00016 -0.00335
Mg7 0.00010 -0.00005 0.00607
Mg8 -0.00048 -0.00032 -0.00296
Mg9 0.00144 -0.00053 0.00737
Mg10 0.00042 -0.00034 -0.00225
Mg11 -0.00028 0.00008 0.00590
Mg12 0.00002 0.00027 -0.00203
Ti1 -0.00031 0.00030 -0.00050
Ti2 -0.22822 -0.13638 -0.00578
Ti3 -0.01201 0.00323 -0.00840
Ti4 -0.00040 0.00051 -0.00052
Ti5 0.00158 -0.00106 -0.00191
Ti6 0.03442 0.02453 -0.00293
Ti7 0.00001 -0.00954 -0.00881
Ti8 -0.00104 -0.00012 -0.00065
Ti9 -0.00135 -0.00061 -0.00052
Ti10 0.03776 0.01737 -0.00006
Ti11 0.00553 0.00557 0.01302
Ti12 0.00025 -0.00003 -0.00081

Ti2 moved by -0.01299 -0.00750 0.00000
H1 -0.00338 -0.02148 -0.00768
H2 -0.00030 -0.00006 0.00387
H3 -0.01589 -0.00454 -0.00136
H4 -0.00006 0.00404 -0.00368
H5 -0.00019 -0.00016 0.00056
H6 -0.00033 -0.00017 0.00409
H7 0.00044 -0.00420 -0.00384
H8 0.00024 -0.00473 -0.00300
H9 -0.01816 0.00658 -0.00506
H10 -0.00017 0.00026 0.00407
H11 0.00442 -0.00689 -0.00391
H12 -0.00484 -0.00225 -0.00358
H13 -0.00016 -0.00001 0.00097
H14 -0.00015 0.00003 0.00206
H15 0.00411 0.00217 -0.00389
H16 -0.00380 0.00237 -0.00297
H17 -0.03386 -0.01983 0.01339
H18 0.00004 -0.00020 0.00198
H19 -0.00733 -0.00031 -0.00366
H20 0.00323 -0.00305 -0.00215
H21 -0.00020 -0.00010 0.00055
H22 -0.00024 -0.00013 0.00383
H23 -0.00329 0.00218 -0.00371
H24 0.00431 0.00237 -0.00337
N1 0.00051 0.00039 0.00183
N2 -0.02933 -0.01702 0.01584
N3 -0.00554 -0.00203 0.00109
N4 0.00015 -0.00027 -0.00010
N5 -0.00104 -0.00048 0.00137
N6 -0.02189 -0.00609 -0.00900
N7 -0.00363 0.00140 0.00130
N8 0.00043 0.00044 -0.00072
N9 0.00031 0.00123 0.00173
N10 -0.01641 -0.01974 -0.01299
N11 0.00027 -0.00471 0.00229
N12 -0.00004 -0.00034 -0.00004
Mg1 -0.00339 -0.00203 0.00338
Mg2 0.00010 0.00030 -0.00345
Mg3 -0.00022 0.00008 0.00596
Mg4 0.00014 -0.00017 -0.00304
Mg5 -0.00219 0.00057 0.00713
Mg6 -0.00026 0.00015 -0.00296
Mg7 0.00010 -0.00005 0.00614
Mg8 -0.00004 0.00000 -0.00327
Mg9 -0.00126 0.00073 0.00485
Mg10 0.00040 -0.00034 -0.00232
Mg11 -0.00030 0.00008 0.00601
Mg12 0.00078 0.00041 -0.00244
Ti1 -0.00032 0.00028 -0.00040
Ti2 0.22715 0.13507 0.00541
Ti3 0.01114 -0.00411 0.00712
Ti4 -0.00039 0.00052 -0.00055
Ti5 0.00156 -0.00107 -0.00179
Ti6 -0.03626 -0.02412 0.00144
Ti7 0.00288 0.01155 0.00472
Ti8 -0.00104 -0.00012 -0.00069
Ti9 -0.00135 -0.00061 -0.00041
Ti10 -0.03711 -0.01719 -0.00183
Ti11 -0.00864 -0.00457 -0.01418
Ti12 0.00025 -0.00003 -0.00085

Ti2 moved by -0.00198 0.00000 0.01487
H1 -0.00068 0.00836 0.01633
H2 -0.00003 0.00009 0.00349
H3 -0.00206 0.00327 0.04266
H4 0.00021 0.00221 -0.00322
H5 -0.00019 -0.00016 0.00059
H6 -0.00017 0.00004 0.00491
H7 0.00044 -0.00414 -0.00289
H8 0.00025 -0.00482 -0.00210
H9 -0.00191 0.00033 0.01183
H10 -0.00027 0.00022 0.00366
H11 0.00414 -0.00267 -0.00170
H12 -0.00688 -0.00111 -0.00340
H13 -0.00016 -0.00001 0.00099
H14 0.00001 0.00001 0.00320
H15 0.00406 0.00214 -0.00295
H16 -0.00387 0.00241 -0.00208
H17 -0.00633 -0.00361 0.01433
H18 -0.00007 -0.00021 0.00149
H19 -0.00388 -0.00168 -0.00150
H20 0.00705 -0.00125 -0.00352
H21 -0.00019 -0.00010 0.00058
H22 -0.00028 -0.00009 0.00475
H23 -0.00323 0.00214 -0.00277
H24 0.00438 0.00242 -0.00248
N1 0.00050 0.00039 0.00128
N2 -0.01886 -0.00906 0.03163
N3 -0.00156 0.00101 0.00330
N4 0.00014 -0.00027 -0.00015
N5 -0.00104 -0.00049 0.00081
N6 0.01191 -0.00833 0.02851
N7 0.00010 -0.00047 0.00517
N8 0.00044 0.00043 -0.00082
N9 0.00032 0.00124 0.00112
N10 -0.00253 0.01928 0.03137
N11 0.00026 -0.00065 0.00535
N12 -0.00004 -0.00033 -0.00009
Mg1 0.00821 0.00557 0.01161
Mg2 0.00010 0.00031 -0.00278
Mg3 -0.00022 0.00008 0.00406
Mg4 -0.00048 -0.00070 -0.00583
Mg5 -0.00950 0.00598 0.01220
Mg6 -0.00024 0.00015 -0.00224
Mg7 0.00011 -0.00005 0.00360
Mg8 0.00029 -0.00043 -0.00539
Mg9 -0.00011 -0.00562 0.00654
Mg10 0.00038 -0.00035 -0.00140
Mg11 -0.00029 0.00009 0.00409
Mg12 0.00053 0.00098 -0.00449
Ti1 -0.00034 0.00030 -0.00002
Ti2 0.03324 -0.01000 -0.29112
Ti3 0.00164 -0.02432 0.02521
Ti4 -0.00039 0.00049 -0.00085
Ti5 0.00156 -0.00109 -0.00138
Ti6 -0.00850 -0.00149 0.00691
Ti7 -0.01790 0.01348 0.02493
Ti8 -0.00102 -0.00011 -0.00099
Ti9 -0.00132 -0.00059 -0.00004
Ti10 -0.00348 0.00018 0.00630
Ti11 0.01754 0.01062 0.02464
Ti12 0.00022 -0.00002 -0.00115

Ti2 moved by 0.00198 0.00000 -0.01487
H1 0.00032 -0.00759 -0.01493
H2 -0.00025 -0.00002 0.00445
H3 0.00289 0.00487 -0.04469
H4 0.00030 0.00738 -0.00263
H5 -0.00019 -0.00016 0.00053
H6 -0.00011 -0.00026 0.00328
H7 0.00044 -0.00427 -0.00475
H8 0.00025 -0.00464 -0.00386
H9 0.00163 -0.00031 -0.00969
H10 0.00000 0.00003 0.00462
H11 0.00405 -0.00166 -0.00617
H12 -0.00060 -0.00367 -0.00242
H13 -0.00016 -0.00001 0.00094
H14 -0.00017 0.00010 0.00082
H15 0.00417 0.00220 -0.00482
H16 -0.00372 0.00232 -0.00383
H17 0.00521 0.00344 -0.01280
H18 -0.00010 0.00010 0.00265
H19 -0.00270 -0.00265 -0.00600
H20 0.00143 -0.00356 -0.00310
H21 -0.00019 -0.00010 0.00052
H22 -0.00002 0.00000 0.00310
H23 -0.00335 0.00221 -0.00463
H24 0.00423 0.00232 -0.00425
N1 0.00050 0.00040 0.00266
N2 0.02033 0.01074 -0.03277
N3 -0.00051 0.00000 -0.00093
N4 0.00016 -0.00026 -0.00001
N5 -0.00105 -0.00050 0.00219
N6 -0.01226 0.00930 -0.02902
N7 0.00054 -0.00200 -0.00128
N8 0.00042 0.00044 -0.00059
N9 0.00032 0.00124 0.00263
N10 0.00341 -0.02138 -0.03346
N11 0.00074 -0.00013 -0.00126
N12 -0.00004 -0.00035 0.00004
Mg1 -0.00872 -0.00571 0.00073
Mg2 0.00010 0.00029 -0.00460
Mg3 -0.00022 0.00008 0.00782
Mg4 0.00063 0.00007 -0.00133
Mg5 0.00893 -0.00609 0.00018
Mg6 -0.00029 0.00016 -0.00414
Mg7 0.00010 -0.00005 0.00865
Mg8 -0.00076 0.00009 -0.00077
Mg9 0.00030 0.00588 0.00562
Mg10 0.00044 -0.00034 -0.00323
Mg11 -0.00029 0.00008 0.00785
Mg12 0.00029 -0.00024 0.00007
Ti1 -0.00029 0.00029 -0.00093
Ti2 -0.03412 0.00892 0.28666
Ti3 -0.00235 0.02414 -0.02710
Ti4 -0.00040 0.00055 -0.00019
Ti5 0.00159 -0.00104 -0.00236
Ti6 0.00643 0.00169 -0.00784
Ti7 0.02157 -0.01171 -0.02982
Ti8 -0.00107 -0.00013 -0.00033
Ti9 -0.00138 -0.00063 -0.00095
Ti10 0.00391 -0.00026 -0.00753
Ti11 -0.02061 -0.00958 -0.02643
Ti12 0.00028 -0.00005 -0.00048

Ti5 moved by 0.01299 -0.00750 0.00000
H1 -0.00018 0.00016 0.00056
H2 0.00006 0.00436 0.00400
H3 0.00045 0.00420 -0.00379
H4 0.00013 0.00463 -0.00288
H5 -0.00003 -0.00505 0.00037
H6 -0.00014 -0.00014 0.00410
H7 -0.00007 -0.00575 -0.00446
H8 0.00038 -0.00470 -0.00298
H9 -0.00016 0.00001 0.00097
H10 -0.00379 -0.00221 0.00417
H11 0.00410 -0.00216 -0.00379
H12 -0.00377 -0.00221 -0.00286
H13 -0.00379 0.00209 0.00056
H14 -0.00009 0.00006 0.00200
H15 0.00520 0.00338 -0.00452
H16 -0.00401 0.00249 -0.00295
H17 -0.00020 0.00010 0.00055
H18 0.00258 -0.00160 0.00212
H19 -0.00328 -0.00219 -0.00367
H20 0.00450 -0.00248 -0.00339
H21 0.00412 0.00221 0.00037
H22 -0.00013 -0.00003 0.00393
H23 -0.00558 0.00350 -0.00287
H24 0.00434 0.00224 -0.00337
N1 0.00347 -0.00132 -0.00407
N2 -0.00004 0.00034 -0.00003
N3 -0.00104 0.00049 0.00143
N4 0.02151 -0.01263 -0.00196
N5 0.01029 -0.01699 0.00443
N6 0.00015 0.00027 -0.00009
N7 0.00032 -0.00124 0.00180
N8 0.02079 -0.01132 -0.00035
N9 0.02028 -0.00034 0.00480
N10 0.00043 -0.00044 -0.00071
N11 0.00050 -0.00039 0.00189
N12 0.02135 -0.01265 -0.00191
Mg1 -0.00025 -0.00007 0.00586
Mg2 -0.01207 -0.00883 -0.01032
Mg3 -0.00019 -0.00009 0.00627
Mg4 0.00010 -0.00029 -0.00359
Mg5 -0.00021 -0.00012 0.00583
Mg6 0.00155 0.01526 -0.00983
Mg7 0.00001 0.00001 0.00645
Mg8 -0.00025 -0.00016 -0.00309
Mg9 0.00018 0.00000 0.00598
Mg10 0.01614 -0.00942 0.01043
Mg11 -0.00013 0.00014 0.00630
Mg12 0.00040 0.00034 -0.00222
Ti1 0.06459 -0.00203 0.00063
Ti2 -0.00039 -0.00052 -0.00054
Ti3 -0.00031 -0.00029 -0.00042
Ti4 -0.00205 0.01059 -0.01158
Ti5 -0.19487 0.11235 -0.00226
Ti6 -0.00104 0.00012 -0.00073
Ti7 0.00157 0.00106 -0.00182
Ti8 -0.01059 -0.00372 -0.01171
Ti9 0.03311 -0.05567 0.00064
Ti10 0.00025 0.00003 -0.00083
Ti11 -0.00135 0.00061 -0.00044
Ti12 0.00714 -0.00402 0.02362

Ti5 moved by -0.01299 0.00750 0.00000
H1 -0.00019 0.00016 0.00056
H2 -0.00034 -0.00423 0.00387
H3 0.00042 0.00420 -0.00384
H4 0.00037 0.00483 -0.00305
H5 -0.00035 0.00483 0.00077
H6 -0.00014 -0.00011 0.00410
H7 0.00096 -0.00262 -0.00319
H8 0.00013 -0.00476 -0.00296
H9 -0.00016 0.00001 0.00097
H10 0.00346 0.00243 0.00404
H11 0.00412 -0.00217 -0.00397
H12 -0.00382 -0.00252 -0.00303
H13 0.00339 -0.00206 0.00138
H14 -0.00008 0.00006 0.00204
H15 0.00300 0.00093 -0.00325
H16 -0.00359 0.00225 -0.00295
H17 -0.00019 0.00010 0.00055
H18 -0.00271 0.00145 0.00192
H19 -0.00329 -0.00216 -0.00372
H20 0.00412 -0.00226 -0.00332
H21 -0.00459 -0.00245 0.00075
H22 -0.00015 -0.00004 0.00393
H23 -0.00095 0.00082 -0.00445
H24 0.00427 0.00248 -0.00335
N1 -0.00003 0.00070 0.00647
N2 -0.00004 0.00034 -0.00001
N3 -0.00104 0.00050 0.00145
N4 -0.02081 0.01232 0.00224
N5 -0.01248 0.01594 -0.00155
N6 0.00015 0.00027 -0.00007
N7 0.00032 -0.00124 0.00182
N8 -0.02322 0.01410 0.00141
N9 -0.01963 0.00293 -0.00119
N10 0.00043 -0.00044 -0.00069
N11 0.00050 -0.00039 0.00191
N12 -0.02143 0.01151 0.00230
Mg1 -0.00033 -0.00009 0.00604
Mg2 0.01204 0.00942 0.00306
Mg3 -0.00025 0.00024 0.00558
Mg4 0.00010 -0.00030 -0.00362
Mg5 -0.00023 -0.00004 0.00601
Mg6 -0.00219 -0.01474 0.00356
Mg7 0.00019 -0.00010 0.00577
Mg8 -0.00026 -0.00015 -0.00313
Mg9 0.00003 0.00009 0.00623
Mg10 -0.01516 0.00865 -0.01522
Mg11 -0.00044 0.00003 0.00561
Mg12 0.00041 0.00034 -0.00225
Ti1 -0.06413 0.00424 -0.00154
Ti2 -0.00041 -0.00052 -0.00056
Ti3 -0.00032 -0.00029 -0.00046
Ti4 0.00131 -0.00965 0.01069
Ti5 0.19823 -0.11461 -0.00352
Ti6 -0.00104 0.00012 -0.00065
Ti7 0.00158 0.00106 -0.00185
Ti8 0.00861 0.00349 0.01054
Ti9 -0.03668 0.05268 -0.00157
Ti10 0.00025 0.00004 -0.00085
Ti11 -0.00135 0.00061 -0.00047
Ti12 -0.00634 0.00377 -0.02516

Ti5 moved by 0.01299 0.00750 0.00000
H1 -0.00018 0.00016 0.00056
H2 -0.00380 0.00234 0.00395
H3 0.00045 0.00420 -0.00376
H4 0.00013 0.00484 -0.00298
H5 0.00451 -0.00247 0.00061
H6 -0.00015 -0.00013 0.00411
H7 -0.00197 -0.00561 -0.00484
H8 0.00035 -0.00460 -0.00298
H9 -0.00016 0.00001 0.00097
H10 0.00008 -0.00420 0.00416
H11 0.00411 -0.00215 -0.00383
H12 -0.00361 -0.00226 -0.00285
H13 -0.00386 -0.00234 0.00077
H14 -0.00008 0.00007 0.00201
H15 0.00518 0.00058 -0.00346
H16 -0.00401 0.00222 -0.00295
H17 -0.00019 0.00010 0.00055
H18 0.00257 0.00152 0.00207
H19 -0.00329 -0.00218 -0.00371
H20 0.00434 -0.00253 -0.00338
H21 -0.00016 0.00514 0.00033
H22 -0.00013 -0.00004 0.00392
H23 -0.00367 0.00418 -0.00330
H24 0.00441 0.00240 -0.00336
N1 0.01159 0.01757 -0.00070
N2 -0.00004 0.00034 -0.00003
N3 -0.00104 0.00049 0.00144
N4 0.02246 0.01303 -0.00202
N5 0.00034 0.00152 0.00668
N6 0.00015 0.00027 -0.00009
N7 0.00032 -0.00124 0.00180
N8 0.02151 0.01203 -0.00090
N9 0.02130 0.00334 -0.00121
N10 0.00043 -0.00044 -0.00071
N11 0.00050 -0.00039 0.00190
N12 0.02168 0.01139 0.00119
Mg1 -0.00028 -0.00004 0.00591
Mg2 -0.01199 0.00954 0.00277
Mg3 -0.00045 -0.00002 0.00681
Mg4 0.00010 -0.00030 -0.00360
Mg5 -0.00018 -0.00009 0.00587
Mg6 0.01564 0.00917 -0.01637
Mg7 0.00019 0.00020 0.00627
Mg8 -0.00025 -0.00015 -0.00310
Mg9 0.00018 0.00010 0.00604
Mg10 0.00212 -0.01546 0.00416
Mg11 -0.00011 -0.00011 0.00541
Mg12 0.00041 0.00034 -0.00223
Ti1 0.03345 0.05371 0.00113
Ti2 -0.00039 -0.00051 -0.00056
Ti3 -0.00032 -0.00030 -0.00043
Ti4 0.00658 0.00472 -0.02313
Ti5 -0.19510 -0.11505 -0.00257
Ti6 -0.00103 0.00012 -0.00070
Ti7 0.00157 0.00107 -0.00183
Ti8 -0.01047 0.00472 0.01095
Ti9 0.06331 0.00200 -0.00091
Ti10 0.00025 0.00003 -0.00081
Ti11 -0.00135 0.00061 -0.00045
Ti12 -0.00194 -0.01147 0.01146

Ti5 moved by -0.01299 -0.00750 0.00000
H1 -0.00019 0.00016 0.00056
H2 0.00356 -0.00229 0.00393
H3 0.00042 0.00420 -0.00386
H4 0.00038 0.00462 -0.00296
H5 -0.00479 0.00214 0.00053
H6 -0.00013 -0.00012 0.00409
H7 0.00282 -0.00277 -0.00272
H8 0.00016 -0.00487 -0.00296
H9 -0.00016 0.00001 0.00097
H10 -0.00036 0.00449 0.00405
H11 0.00411 -0.00218 -0.00392
H12 -0.00398 -0.00247 -0.00304
H13 0.00363 0.00234 0.00118
H14 -0.00009 0.00004 0.00203
H15 0.00304 0.00371 -0.00432
H16 -0.00356 0.00252 -0.00295
H17 -0.00019 0.00010 0.00055
H18 -0.00278 -0.00166 0.00197
H19 -0.00328 -0.00217 -0.00367
H20 0.00427 -0.00221 -0.00334
H21 -0.00023 -0.00528 0.00080
H22 -0.00015 -0.00003 0.00394
H23 -0.00289 0.00019 -0.00410
H24 0.00419 0.00234 -0.00336
N1 -0.01055 -0.01681 0.00454
N2 -0.00004 0.00034 -0.00003
N3 -0.00104 0.00050 0.00144
N4 -0.01893 -0.01172 0.00412
N5 -0.00501 -0.00404 -0.00541
N6 0.00015 0.00027 -0.00008
N7 0.00032 -0.00124 0.00181
N8 -0.02103 -0.01091 -0.00003
N9 -0.02075 -0.00077 0.00482
N10 0.00043 -0.00043 -0.00070
N11 0.00050 -0.00040 0.00190
N12 -0.02183 -0.01256 -0.00079
Mg1 -0.00030 -0.00012 0.00599
Mg2 0.01241 -0.00894 -0.01002
Mg3 0.00001 0.00019 0.00505
Mg4 0.00010 -0.00030 -0.00362
Mg5 -0.00026 -0.00007 0.00597
Mg6 -0.01630 -0.00893 0.00981
Mg7 0.00001 -0.00031 0.00594
Mg8 -0.00026 -0.00016 -0.00312
Mg9 0.00002 0.00000 0.00616
Mg10 -0.00118 0.01497 -0.00867
Mg11 -0.00048 0.00028 0.00649
Mg12 0.00041 0.00034 -0.00225
Ti1 -0.03322 -0.05483 -0.00199
Ti2 -0.00041 -0.00052 -0.00053
Ti3 -0.00031 -0.00029 -0.00045
Ti4 -0.00776 -0.00400 0.02215
Ti5 0.19860 0.11298 -0.00301
Ti6 -0.00105 0.00011 -0.00067
Ti7 0.00158 0.00106 -0.00184
Ti8 0.00833 -0.00487 -0.01211
Ti9 -0.06713 -0.00166 0.00005
Ti10 0.00025 0.00004 -0.00087
Ti11 -0.00135 0.00061 -0.00046
Ti12 0.00226 0.01135 -0.01295

Ti5 moved by -0.00198 0.00000 0.01487
H1 -0.00019 0.00015 0.00050
H2 0.00009 -0.00036 0.00082
H3 0.00044 0.00438 -0.00639
H4 0.00027 0.00451 -0.00554
H5 -0.00043 0.00018 -0.00086
H6 -0.00014 -0.00012 0.00406
H7 0.00025 -0.00434 -0.00364
H8 0.00024 -0.00480 -0.00303
H9 -0.00015 0.00001 0.00091
H10 0.00002 0.00060 0.00098
H11 0.00427 -0.00226 -0.00646
H12 -0.00362 -0.00227 -0.00553
H13 0.00037 0.00003 0.00354
H14 -0.00009 0.00006 0.00197
H15 0.00406 0.00273 -0.00382
H16 -0.00378 0.00238 -0.00294
H17 -0.00020 0.00010 0.00049
H18 -0.00045 -0.00008 -0.00138
H19 -0.00345 -0.00227 -0.00627
H20 0.00410 -0.00224 -0.00593
H21 -0.00029 -0.00068 -0.00085
H22 -0.00014 -0.00004 0.00389
H23 -0.00359 0.00221 -0.00415
H24 0.00434 0.00240 -0.00342
N1 0.01414 -0.00929 0.05835
N2 -0.00004 0.00035 -0.00013
N3 -0.00105 0.00051 0.00115
N4 0.00211 0.00348 0.03896
N5 -0.01540 -0.00579 0.05691
N6 0.00016 0.00026 -0.00018
N7 0.00033 -0.00125 0.00152
N8 -0.01101 0.00520 0.03885
N9 -0.00397 0.01606 0.05778
N10 0.00042 -0.00044 -0.00058
N11 0.00050 -0.00040 0.00161
N12 -0.00401 -0.00698 0.03889
Mg1 -0.00029 -0.00009 0.01110
Mg2 0.00166 0.01302 0.01835
Mg3 -0.00001 0.00024 0.00559
Mg4 0.00010 -0.00030 -0.00358
Mg5 -0.00022 -0.00008 0.01107
Mg6 -0.01272 -0.00778 0.02028
Mg7 0.00012 -0.00008 0.00598
Mg8 -0.00026 -0.00016 -0.00309
Mg9 0.00009 0.00005 0.01317
Mg10 0.01057 -0.00514 0.01855
Mg11 -0.00034 -0.00015 0.00573
Mg12 0.00041 0.00034 -0.00221
Ti1 -0.00638 -0.00253 -0.09332
Ti2 -0.00041 -0.00063 -0.00005
Ti3 -0.00031 -0.00029 -0.00050
Ti4 -0.01240 -0.00696 0.02847
Ti5 0.03237 -0.00139 -0.23688
Ti6 -0.00114 0.00017 -0.00019
Ti7 0.00158 0.00107 -0.00186
Ti8 0.00015 0.01294 0.02565
Ti9 -0.00912 0.00166 -0.09319
Ti10 0.00036 0.00009 -0.00034
Ti11 -0.00135 0.00061 -0.00051
Ti12 0.01343 -0.00666 0.02176

Ti5 moved by 0.00198 0.00000 -0.01487
H1 -0.00018 0.00016 0.00062
H2 -0.00039 0.00046 0.00715
H3 0.00044 0.00401 -0.00117
H4 0.00023 0.00495 -0.00034
H5 0.00004 -0.00050 0.00190
H6 -0.00015 -0.00013 0.00417
H7 0.00059 -0.00408 -0.00393
H8 0.00026 -0.00467 -0.00287
H9 -0.00016 0.00001 0.00103
H10 -0.00031 -0.00037 0.00732
H11 0.00395 -0.00207 -0.00123
H12 -0.00396 -0.00245 -0.00031
H13 -0.00065 -0.00006 -0.00151
H14 -0.00008 0.00006 0.00211
H15 0.00417 0.00164 -0.00389
H16 -0.00381 0.00236 -0.00293
H17 -0.00019 0.00010 0.00061
H18 0.00030 -0.00004 0.00534
H19 -0.00312 -0.00208 -0.00106
H20 0.00451 -0.00250 -0.00073
H21 -0.00011 0.00049 0.00187
H22 -0.00014 -0.00003 0.00400
H23 -0.00293 0.00210 -0.00320
H24 0.00427 0.00234 -0.00326
N1 -0.01217 0.00950 -0.05579
N2 -0.00004 0.00033 0.00007
N3 -0.00103 0.00048 0.00179
N4 -0.00141 -0.00377 -0.03857
N5 0.01299 0.00462 -0.05447
N6 0.00014 0.00028 0.00001
N7 0.00031 -0.00122 0.00215
N8 0.01021 -0.00344 -0.03881
N9 0.00458 -0.01284 -0.05499
N10 0.00044 -0.00043 -0.00084
N11 0.00050 -0.00039 0.00225
N12 0.00387 0.00518 -0.03801
Mg1 -0.00029 -0.00008 0.00068
Mg2 -0.00155 -0.01283 -0.02608
Mg3 -0.00043 -0.00008 0.00620
Mg4 0.00010 -0.00030 -0.00370
Mg5 -0.00022 -0.00008 0.00065
Mg6 0.01265 0.00840 -0.02713
Mg7 0.00008 -0.00001 0.00615
Mg8 -0.00026 -0.00015 -0.00319
Mg9 0.00011 0.00005 -0.00109
Mg10 -0.01000 0.00456 -0.02343
Mg11 -0.00024 0.00031 0.00612
Mg12 0.00041 0.00034 -0.00233
Ti1 0.00586 0.00344 0.09265
Ti2 -0.00039 -0.00041 -0.00102
Ti3 -0.00032 -0.00029 -0.00041
Ti4 0.01109 0.00765 -0.02841
Ti5 -0.02850 -0.00089 0.23090
Ti6 -0.00094 0.00007 -0.00116
Ti7 0.00157 0.00106 -0.00184
Ti8 -0.00216 -0.01270 -0.02602
Ti9 0.00641 -0.00313 0.09249
Ti10 0.00015 -0.00003 -0.00131
Ti11 -0.00135 0.00061 -0.00042
Ti12 -0.01273 0.00651 -0.02264

Ti6 moved by 0.01299 -0.00750 0.00000
H1 0.01769 0.00576 -0.00539
H2 -0.00024 -0.00006 0.00407
H3 0.00073 -0.00102 -0.00388
H4 0.00067 0.00441 -0.00352
H5 -0.00018 -0.00016 0.00056
H6 -0.00002 -0.00021 0.00420
H7 0.00044 -0.00420 -0.00376
H8 0.00025 -0.00475 -0.00291
H9 0.00388 -0.01857 -0.00503
H10 -0.00011 0.00026 0.00424
H11 0.01924 -0.01085 -0.00841
H12 -0.00332 -0.00257 -0.00350
H13 -0.00016 -0.00001 0.00097
H14 -0.00001 0.00001 0.00219
H15 0.00411 0.00217 -0.00383
H16 -0.00380 0.00237 -0.00289
H17 0.03930 -0.02301 0.01807
H18 0.00017 -0.00020 0.00217
H19 0.00140 0.00017 -0.00370
H20 0.00562 -0.00312 -0.00189
H21 -0.00019 -0.00010 0.00055
H22 -0.00003 -0.00007 0.00395
H23 -0.00328 0.00218 -0.00364
H24 0.00432 0.00237 -0.00332
N1 0.00051 0.00038 0.00213
N2 0.01746 -0.02039 -0.00862
N3 0.00189 0.00279 0.00200
N4 0.00015 -0.00027 -0.00007
N5 -0.00104 -0.00048 0.00166
N6 0.02620 -0.00462 -0.00847
N7 0.00472 -0.00381 0.00257
N8 0.00043 0.00044 -0.00070
N9 0.00031 0.00123 0.00202
N10 0.03222 -0.01939 0.02253
N11 0.00030 -0.00415 0.00197
N12 -0.00004 -0.00034 -0.00001
Mg1 0.00028 -0.00160 0.00757
Mg2 0.00011 0.00031 -0.00378
Mg3 -0.00022 0.00008 0.00582
Mg4 -0.00022 -0.00035 -0.00391
Mg5 0.00137 0.00022 0.00756
Mg6 -0.00027 0.00014 -0.00328
Mg7 0.00010 -0.00005 0.00595
Mg8 -0.00044 0.00018 -0.00345
Mg9 -0.00095 0.00063 0.00864
Mg10 0.00041 -0.00034 -0.00265
Mg11 -0.00028 0.00008 0.00586
Mg12 0.00031 0.00039 -0.00179
Ti1 -0.00031 0.00028 -0.00055
Ti2 0.03386 -0.02312 -0.00184
Ti3 -0.00144 0.01028 0.00567
Ti4 -0.00040 0.00051 -0.00051
Ti5 0.00158 -0.00107 -0.00196
Ti6 -0.23683 0.13703 -0.00956
Ti7 -0.00744 -0.00336 0.00421
Ti8 -0.00104 -0.00011 -0.00065
Ti9 -0.00134 -0.00061 -0.00056
Ti10 0.03750 -0.01826 -0.00163
Ti11 0.00589 -0.00342 -0.01664
Ti12 0.00025 -0.00003 -0.00080

Ti6 moved by -0.01299 0.00750 0.00000
H1 -0.01817 -0.00591 0.00681
H2 -0.00003 0.00013 0.00382
H3 0.00018 0.00944 -0.00372
H4 -0.00021 0.00502 -0.00240
H5 -0.00019 -0.00016 0.00056
H6 -0.00027 -0.00004 0.00400
H7 0.00044 -0.00420 -0.00387
H8 0.00025 -0.00472 -0.00303
H9 -0.00385 0.01892 0.00728
H10 -0.00017 -0.00002 0.00399
H11 -0.01100 0.00650 0.00090
H12 -0.00426 -0.00210 -0.00238
H13 -0.00016 -0.00001 0.00097
H14 -0.00016 0.00011 0.00185
H15 0.00411 0.00217 -0.00393
H16 -0.00379 0.00236 -0.00301
H17 -0.03646 0.02134 -0.01537
H18 -0.00033 0.00008 0.00191
H19 -0.00796 -0.00456 -0.00366
H20 0.00307 -0.00166 -0.00479
H21 -0.00020 -0.00010 0.00055
H22 -0.00024 -0.00001 0.00392
H23 -0.00329 0.00218 -0.00375
H24 0.00430 0.00237 -0.00340
N1 0.00048 0.00040 0.00173
N2 -0.01789 0.02086 0.00847
N3 -0.00395 -0.00164 0.00097
N4 0.00015 -0.00027 -0.00009
N5 -0.00104 -0.00051 0.00127
N6 -0.02590 0.00556 0.00818
N7 -0.00430 0.00146 0.00098
N8 0.00043 0.00044 -0.00070
N9 0.00034 0.00125 0.00164
N10 -0.03433 0.02025 -0.02635
N11 0.00056 0.00325 0.00192
N12 -0.00004 -0.00034 -0.00003
Mg1 -0.00086 0.00152 0.00450
Mg2 0.00009 0.00029 -0.00350
Mg3 -0.00022 0.00007 0.00603
Mg4 0.00042 -0.00024 -0.00332
Mg5 -0.00189 -0.00042 0.00445
Mg6 -0.00025 0.00017 -0.00300
Mg7 0.00010 -0.00004 0.00626
Mg8 -0.00009 -0.00049 -0.00279
Mg9 0.00122 -0.00058 0.00360
Mg10 0.00041 -0.00034 -0.00188
Mg11 -0.00029 0.00009 0.00604
Mg12 0.00052 0.00028 -0.00270
Ti1 -0.00032 0.00030 -0.00036
Ti2 -0.03495 0.02229 0.00048
Ti3 0.00106 -0.01103 -0.00694
Ti4 -0.00040 0.00052 -0.00058
Ti5 0.00157 -0.00106 -0.00175
Ti6 0.23464 -0.13672 0.00949
Ti7 0.01089 0.00538 -0.00831
Ti8 -0.00104 -0.00012 -0.00072
Ti9 -0.00136 -0.00061 -0.00038
Ti10 -0.03732 0.01846 -0.00029
Ti11 -0.00834 0.00451 0.01541
Ti12 0.00026 -0.00004 -0.00087

Ti6 moved by 0.01299 0.00750 0.00000
H1 0.03104 0.01756 -0.01094
H2 -0.00025 0.00013 0.00400
H3 0.00439 0.00152 -0.00377
H4 0.00131 0.00528 -0.00414
H5 -0.00018 -0.00016 0.00056
H6 -0.00001 -0.00009 0.00420
H7 0.00044 -0.00420 -0.00379
H8 0.00026 -0.00473 -0.00295
H9 0.00293 0.01932 0.00733
H10 0.00002 0.00021 0.00420
H11 0.01987 0.00763 -0.00607
H12 -0.00337 -0.00134 -0.00229
H13 -0.00016 -0.00001 0.00097
H14 -0.00003 0.00010 0.00198
H15 0.00411 0.00217 -0.00386
H16 -0.00379 0.00237 -0.00292
H17 0.02026 -0.00841 0.00913
H18 -0.00002 -0.00024 0.00211
H19 -0.00285 0.00233 -0.00371
H20 0.00511 -0.00248 -0.00262
H21 -0.00019 -0.00010 0.00055
H22 0.00001 0.00010 0.00395
H23 -0.00328 0.00217 -0.00367
H24 0.00431 0.00236 -0.00335
N1 0.00051 0.00040 0.00204
N2 0.01681 0.01612 0.00887
N3 -0.00121 0.00510 0.00203
N4 0.00015 -0.00027 -0.00008
N5 -0.00106 -0.00049 0.00158
N6 0.03281 0.01865 -0.01815
N7 0.00502 0.00152 0.00210
N8 0.00043 0.00044 -0.00071
N9 0.00032 0.00122 0.00194
N10 0.02561 0.00487 0.01157
N11 0.00435 -0.00216 0.00160
N12 -0.00004 -0.00034 -0.00003
Mg1 0.00011 0.00204 0.00490
Mg2 0.00010 0.00031 -0.00362
Mg3 -0.00022 0.00008 0.00586
Mg4 -0.00015 -0.00041 -0.00345
Mg5 0.00304 0.00166 0.00875
Mg6 -0.00026 0.00015 -0.00335
Mg7 0.00010 -0.00004 0.00607
Mg8 -0.00041 -0.00013 -0.00369
Mg9 0.00027 0.00150 0.00737
Mg10 0.00041 -0.00034 -0.00248
Mg11 -0.00029 0.00008 0.00591
Mg12 0.00016 0.00004 -0.00203
Ti1 -0.00032 0.00029 -0.00050
Ti2 0.03847 0.01799 -0.00279
Ti3 0.00742 0.00318 0.01303
Ti4 -0.00040 0.00052 -0.00052
Ti5 0.00158 -0.00106 -0.00191
Ti6 -0.23259 -0.12925 -0.00590
Ti7 -0.00839 0.00502 -0.00881
Ti8 -0.00104 -0.00012 -0.00065
Ti9 -0.00134 -0.00061 -0.00052
Ti10 0.03401 0.02385 -0.00007
Ti11 -0.00415 -0.01128 -0.00842
Ti12 0.00025 -0.00003 -0.00081

Ti6 moved by -0.01299 -0.00750 0.00000
H1 -0.03427 -0.01903 0.01339
H2 -0.00003 -0.00006 0.00390
H3 -0.00350 0.00683 -0.00385
H4 -0.00088 0.00414 -0.00176
H5 -0.00019 -0.00016 0.00056
H6 -0.00028 -0.00016 0.00400
H7 0.00044 -0.00420 -0.00383
H8 0.00025 -0.00474 -0.00299
H9 -0.00347 -0.01887 -0.00506
H10 -0.00031 0.00003 0.00404
H11 -0.01162 -0.01194 -0.00142
H12 -0.00422 -0.00333 -0.00358
H13 -0.00016 -0.00001 0.00097
H14 -0.00014 0.00002 0.00206
H15 0.00411 0.00217 -0.00389
H16 -0.00380 0.00236 -0.00298
H17 -0.02052 0.00816 -0.00769
H18 -0.00015 0.00012 0.00198
H19 -0.00370 -0.00660 -0.00367
H20 0.00355 -0.00229 -0.00407
H21 -0.00020 -0.00010 0.00055
H22 -0.00028 -0.00018 0.00392
H23 -0.00329 0.00217 -0.00372
H24 0.00431 0.00237 -0.00337
N1 0.00048 0.00039 0.00183
N2 -0.01656 -0.01556 -0.00894
N3 -0.00073 -0.00424 0.00093
N4 0.00015 -0.00027 -0.00010
N5 -0.00103 -0.00050 0.00137
N6 -0.02954 -0.01642 0.01579
N7 -0.00412 -0.00387 0.00145
N8 0.00043 0.00043 -0.00072
N9 0.00032 0.00125 0.00174
N10 -0.02470 -0.00537 -0.01299
N11 -0.00335 0.00157 0.00229
N12 -0.00004 -0.00034 -0.00004
Mg1 -0.00071 -0.00212 0.00716
Mg2 0.00010 0.00029 -0.00369
Mg3 -0.00022 0.00007 0.00597
Mg4 0.00034 -0.00018 -0.00376
Mg5 -0.00345 -0.00179 0.00335
Mg6 -0.00026 0.00016 -0.00296
Mg7 0.00010 -0.00005 0.00614
Mg8 -0.00013 -0.00019 -0.00254
Mg9 0.00001 -0.00147 0.00485
Mg10 0.00041 -0.00034 -0.00208
Mg11 -0.00029 0.00009 0.00599
Mg12 0.00066 0.00063 -0.00244
Ti1 -0.00032 0.00029 -0.00040
Ti2 -0.03900 -0.01890 0.00157
Ti3 -0.00845 -0.00401 -0.01416
Ti4 -0.00040 0.00052 -0.00055
Ti5 0.00157 -0.00107 -0.00179
Ti6 0.23016 0.12940 0.00526
Ti7 0.01131 -0.00304 0.00472
Ti8 -0.00104 -0.00012 -0.00069
Ti9 -0.00136 -0.00061 -0.00041
Ti10 -0.03334 -0.02371 -0.00183
Ti11 0.00107 0.01244 0.00710
Ti12 0.00025 -0.00003 -0.00084

Ti6 moved by -0.00198 0.00000 0.01487
H1 -0.00670 -0.00281 0.01434
H2 -0.00012 -0.00010 0.00348
H3 0.00028 0.00508 -0.00162
H4 0.00261 0.00664 -0.00313
H5 -0.00019 -0.00016 0.00059
H6 -0.00026 -0.00020 0.00491
H7 0.00044 -0.00413 -0.00290
H8 0.00025 -0.00481 -0.00211
H9 -0.00109 0.00281 0.01329
H10 -0.00003 0.00017 0.00364
H11 0.00095 -0.00179 0.04317
H12 -0.00429 -0.00555 -0.00326
H13 -0.00016 -0.00001 0.00099
H14 -0.00009 0.00018 0.00317
H15 0.00406 0.00214 -0.00296
H16 -0.00387 0.00241 -0.00208
H17 0.00228 -0.00159 0.01436
H18 -0.00024 0.00004 0.00147
H19 -0.00384 -0.00295 -0.00150
H20 0.00196 -0.00104 -0.00379
H21 -0.00020 -0.00010 0.00058
H22 -0.00002 -0.00013 0.00474
H23 -0.00323 0.00214 -0.00277
H24 0.00439 0.00241 -0.00249
N1 0.00050 0.00039 0.00119
N2 -0.00302 0.01892 0.03036
N3 -0.00094 -0.00005 0.00477
N4 0.00014 -0.00027 -0.00015
N5 -0.00104 -0.00050 0.00079
N6 -0.01900 -0.00921 0.03154
N7 0.00017 -0.00133 0.00357
N8 0.00044 0.00043 -0.00083
N9 0.00032 0.00124 0.00116
N10 0.01311 -0.00959 0.02876
N11 0.00047 -0.00005 0.00532
N12 -0.00004 -0.00033 -0.00009
Mg1 0.00026 -0.01074 0.01189
Mg2 0.00008 0.00028 -0.00275
Mg3 -0.00022 0.00008 0.00407
Mg4 0.00016 0.00031 -0.00583
Mg5 0.00893 0.00454 0.01155
Mg6 -0.00025 0.00018 -0.00223
Mg7 0.00010 -0.00004 0.00362
Mg8 -0.00088 -0.00051 -0.00533
Mg9 -0.00473 0.00272 0.00625
Mg10 0.00042 -0.00035 -0.00136
Mg11 -0.00029 0.00008 0.00410
Mg12 0.00102 0.00010 -0.00454
Ti1 -0.00029 0.00030 -0.00001
Ti2 -0.00783 -0.00131 0.00705
Ti3 0.01858 0.00973 0.02473
Ti4 -0.00039 0.00049 -0.00086
Ti5 0.00154 -0.00104 -0.00137
Ti6 0.02574 0.00342 -0.29022
Ti7 0.00322 -0.02110 0.02355
Ti8 -0.00101 -0.00011 -0.00100
Ti9 -0.00134 -0.00063 -0.00002
Ti10 -0.00460 0.00134 0.00647
Ti11 -0.02240 0.01400 0.02696
Ti12 0.00022 -0.00002 -0.00115

Ti6 moved by 0.00198 0.00000 -0.01487
H1 0.00566 0.00266 -0.01279
H2 -0.00016 0.00018 0.00446
H3 0.00058 0.00330 -0.00612
H4 -0.00223 0.00275 -0.00271
H5 -0.00019 -0.00016 0.00053
H6 -0.00004 -0.00006 0.00328
H7 0.00044 -0.00427 -0.00474
H8 0.00025 -0.00465 -0.00385
H9 0.00082 -0.00242 -0.01105
H10 -0.00026 0.00007 0.00463
H11 0.00702 -0.00243 -0.04525
H12 -0.00329 0.00095 -0.00255
H13 -0.00016 -0.00001 0.00094
H14 -0.00008 -0.00004 0.00085
H15 0.00417 0.00220 -0.00481
H16 -0.00372 0.00232 -0.00383
H17 -0.00261 0.00177 -0.01310
H18 0.00008 -0.00016 0.00266
H19 -0.00274 -0.00140 -0.00600
H20 0.00676 -0.00376 -0.00286
H21 -0.00019 -0.00010 0.00052
H22 -0.00023 0.00004 0.00311
H23 -0.00335 0.00221 -0.00463
H24 0.00423 0.00233 -0.00424
N1 0.00050 0.00039 0.00275
N2 0.00301 -0.01952 -0.03111
N3 -0.00112 0.00104 -0.00160
N4 0.00016 -0.00026 -0.00001
N5 -0.00105 -0.00049 0.00221
N6 0.02094 0.01061 -0.03282
N7 0.00050 -0.00113 -0.00047
N8 0.00042 0.00044 -0.00059
N9 0.00032 0.00124 0.00258
N10 -0.01282 0.00906 -0.03051
N11 0.00054 -0.00074 -0.00123
N12 -0.00004 -0.00035 0.00005
Mg1 -0.00086 0.01047 0.00050
Mg2 0.00012 0.00032 -0.00463
Mg3 -0.00022 0.00008 0.00780
Mg4 0.00003 -0.00086 -0.00133
Mg5 -0.00930 -0.00464 0.00073
Mg6 -0.00027 0.00013 -0.00415
Mg7 0.00010 -0.00006 0.00863
Mg8 0.00031 0.00017 -0.00084
Mg9 0.00508 -0.00271 0.00590
Mg10 0.00040 -0.00034 -0.00327
Mg11 -0.00029 0.00008 0.00784
Mg12 -0.00016 0.00056 0.00013
Ti1 -0.00034 0.00029 -0.00094
Ti2 0.00698 0.00030 -0.00771
Ti3 -0.01959 -0.01048 -0.02648
Ti4 -0.00040 0.00055 -0.00019
Ti5 0.00161 -0.00109 -0.00237
Ti6 -0.02811 -0.00305 0.28552
Ti7 -0.00017 0.02374 -0.02827
Ti8 -0.00107 -0.00013 -0.00033
Ti9 -0.00136 -0.00059 -0.00096
Ti10 0.00498 -0.00123 -0.00770
Ti11 0.02013 -0.01307 -0.02904
Ti12 0.00028 -0.00005 -0.00048

Ti9 moved by 0.01299 -0.00750 0.00000
H1 -0.00019 0.00016 0.00056
H2 0.00343 -0.00192 0.00390
H3 0.00044 0.00419 -0.00385
H4 0.00041 0.00462 -0.00307
H5 0.00455 0.00193 0.00053
H6 -0.00013 -0.00012 0.00411
H7 -0.00199 -0.00276 -0.00270
H8 0.00035 -0.00488 -0.00296
H9 -0.00016 0.00001 0.00097
H10 0.00036 0.00428 0.00405
H11 0.00412 -0.00217 -0.00392
H12 -0.00394 -0.00247 -0.00292
H13 -0.00009 -0.00527 0.00122
H14 -0.00008 0.00004 0.00203
H15 0.00374 0.00018 -0.00429
H16 -0.00368 0.00233 -0.00295
H17 -0.00019 0.00010 0.00055
H18 -0.00258 -0.00180 0.00202
H19 -0.00329 -0.00217 -0.00366
H20 0.00432 -0.00222 -0.00333
H21 -0.00397 0.00215 0.00076
H22 -0.00015 -0.00003 0.00392
H23 -0.00223 0.00378 -0.00416
H24 0.00407 0.00253 -0.00336
N1 0.02137 0.00042 0.00336
N2 -0.00004 0.00034 -0.00003
N3 -0.00104 0.00049 0.00143
N4 0.02245 -0.01477 0.00001
N5 -0.00206 -0.00239 -0.00203
N6 0.00015 0.00027 -0.00008
N7 0.00032 -0.00124 0.00181
N8 0.02471 -0.01086 0.00124
N9 0.00948 -0.01800 0.00279
N10 0.00043 -0.00044 -0.00070
N11 0.00050 -0.00039 0.00190
N12 0.02259 -0.01490 0.00196
Mg1 -0.00034 -0.00006 0.00598
Mg2 0.01524 -0.00816 0.00976
Mg3 -0.00004 0.00028 0.00648
Mg4 0.00010 -0.00030 -0.00361
Mg5 -0.00018 -0.00007 0.00595
Mg6 -0.01208 -0.00874 -0.00990
Mg7 0.00019 -0.00032 0.00594
Mg8 -0.00026 -0.00015 -0.00312
Mg9 -0.00001 -0.00009 0.00614
Mg10 0.00152 0.01426 -0.00873
Mg11 -0.00052 0.00019 0.00507
Mg12 0.00041 0.00034 -0.00224
Ti1 0.03167 -0.05170 -0.00191
Ti2 -0.00039 -0.00053 -0.00054
Ti3 -0.00032 -0.00029 -0.00044
Ti4 0.00734 -0.00388 0.02231
Ti5 0.06726 -0.00199 -0.00109
Ti6 -0.00104 0.00012 -0.00067
Ti7 0.00157 0.00106 -0.00184
Ti8 -0.00327 0.01222 -0.01264
Ti9 -0.19805 0.11295 -0.00213
Ti10 0.00025 0.00003 -0.00087
Ti11 -0.00135 0.00061 -0.00046
Ti12 -0.00965 -0.00482 -0.01251

Ti9 moved by -0.01299 0.00750 0.00000
H1 -0.00018 0.00016 0.00056
H2 -0.00365 0.00197 0.00398
H3 0.00044 0.00421 -0.00377
H4 0.00009 0.00484 -0.00286
H5 -0.00501 -0.00225 0.00062
H6 -0.00015 -0.00013 0.00410
H7 0.00289 -0.00562 -0.00487
H8 0.00015 -0.00459 -0.00298
H9 -0.00016 0.00001 0.00097
H10 -0.00064 -0.00399 0.00416
H11 0.00410 -0.00216 -0.00383
H12 -0.00365 -0.00226 -0.00298
H13 -0.00023 0.00532 0.00074
H14 -0.00009 0.00008 0.00202
H15 0.00447 0.00417 -0.00348
H16 -0.00390 0.00241 -0.00295
H17 -0.00019 0.00010 0.00055
H18 0.00238 0.00167 0.00203
H19 -0.00329 -0.00218 -0.00372
H20 0.00429 -0.00252 -0.00339
H21 0.00350 -0.00234 0.00034
H22 -0.00013 -0.00004 0.00395
H23 -0.00434 0.00053 -0.00325
H24 0.00453 0.00221 -0.00335
N1 -0.02031 0.00039 0.00049
N2 -0.00003 0.00034 -0.00003
N3 -0.00104 0.00050 0.00145
N4 -0.02209 0.01368 0.00026
N5 0.00228 0.00005 0.00350
N6 0.00015 0.00027 -0.00009
N7 0.00032 -0.00124 0.00181
N8 -0.02344 0.01200 -0.00219
N9 -0.00882 0.02052 0.00087
N10 0.00043 -0.00043 -0.00072
N11 0.00050 -0.00039 0.00191
N12 -0.02607 0.01620 0.00039
Mg1 -0.00023 -0.00011 0.00591
Mg2 -0.01492 0.00869 -0.01729
Mg3 -0.00039 -0.00011 0.00536
Mg4 0.00010 -0.00030 -0.00362
Mg5 -0.00026 -0.00009 0.00588
Mg6 0.01135 0.00906 0.00365
Mg7 0.00001 0.00021 0.00627
Mg8 -0.00026 -0.00016 -0.00312
Mg9 0.00021 0.00019 0.00606
Mg10 -0.00082 -0.01477 0.00424
Mg11 -0.00006 -0.00001 0.00685
Mg12 0.00040 0.00034 -0.00224
Ti1 -0.03319 0.05063 0.00116
Ti2 -0.00040 -0.00051 -0.00056
Ti3 -0.00031 -0.00029 -0.00044
Ti4 -0.00777 0.00461 -0.02323
Ti5 -0.06309 0.00149 -0.00244
Ti6 -0.00105 0.00012 -0.00070
Ti7 0.00157 0.00106 -0.00183
Ti8 0.00136 -0.01250 0.01148
Ti9 0.19555 -0.11450 -0.00139
Ti10 0.00025 0.00004 -0.00081
Ti11 -0.00135 0.00061 -0.00045
Ti12 0.01021 0.00483 0.01104

Ti9 moved by 0.01299 0.00750 0.00000
H1 -0.00019 0.00016 0.00056
H2 0.00320 0.00211 0.00385
H3 0.00044 0.00420 -0.00390
H4 0.00027 0.00455 -0.00306
H5 0.00022 0.00481 0.00077
H6 -0.00013 -0.00013 0.00410
H7 -0.00014 -0.00258 -0.00319
H8 0.00038 -0.00475 -0.00296
H9 -0.00016 0.00001 0.00097
H10 -0.00343 0.00257 0.00405
H11 0.00412 -0.00217 -0.00389
H12 -0.00392 -0.00228 -0.00303
H13 0.00434 -0.00240 0.00118
H14 -0.00009 0.00005 0.00204
H15 0.00173 0.00077 -0.00467
H16 -0.00375 0.00247 -0.00294
H17 -0.00020 0.00010 0.00055
H18 0.00020 -0.00303 0.00195
H19 -0.00328 -0.00217 -0.00371
H20 0.00448 -0.00229 -0.00330
H21 -0.00367 -0.00219 0.00097
H22 -0.00014 -0.00002 0.00393
H23 -0.00217 0.00097 -0.00306
H24 0.00410 0.00225 -0.00337
N1 0.02139 -0.00086 0.00061
N2 -0.00004 0.00034 -0.00003
N3 -0.00104 0.00050 0.00144
N4 0.02291 0.01394 0.00089
N5 0.00837 0.01685 0.00002
N6 0.00015 0.00027 -0.00009
N7 0.00032 -0.00124 0.00181
N8 0.02864 0.01576 0.00380
N9 -0.00253 -0.00168 0.00338
N10 0.00043 -0.00044 -0.00070
N11 0.00050 -0.00039 0.00190
N12 0.02312 0.01147 0.00132
Mg1 -0.00034 -0.00012 0.00603
Mg2 0.00201 -0.01405 0.00344
Mg3 -0.00007 0.00003 0.00559
Mg4 0.00010 -0.00030 -0.00362
Mg5 -0.00020 -0.00004 0.00599
Mg6 -0.01183 0.00853 0.00364
Mg7 0.00002 -0.00010 0.00578
Mg8 -0.00026 -0.00015 -0.00313
Mg9 0.00017 -0.00012 0.00620
Mg10 0.01500 0.00821 -0.01565
Mg11 -0.00025 0.00023 0.00559
Mg12 0.00041 0.00034 -0.00225
Ti1 0.06048 0.00498 -0.00141
Ti2 -0.00040 -0.00053 -0.00051
Ti3 -0.00032 -0.00029 -0.00044
Ti4 -0.00242 -0.01018 0.01085
Ti5 0.03701 0.05234 -0.00273
Ti6 -0.00103 0.00012 -0.00069
Ti7 0.00157 0.00106 -0.00184
Ti8 0.00563 0.00428 -0.02510
Ti9 -0.19834 -0.11419 -0.00286
Ti10 0.00026 0.00004 -0.00085
Ti11 -0.00135 0.00061 -0.00046
Ti12 -0.01027 0.00375 0.01029

Ti9 moved by -0.01299 -0.00750 0.00000
H1 -0.00019 0.00016 0.00056
H2 -0.00353 -0.00207 0.00402
H3 0.00044 0.00420 -0.00373
H4 0.00023 0.00491 -0.00288
H5 -0.00059 -0.00504 0.00037
H6 -0.00015 -0.00012 0.00410
H7 0.00101 -0.00579 -0.00446
H8 0.00012 -0.00470 -0.00298
H9 -0.00016 0.00001 0.00097
H10 0.00319 -0.00235 0.00417
H11 0.00410 -0.00216 -0.00386
H12 -0.00367 -0.00245 -0.00286
H13 -0.00458 0.00234 0.00079
H14 -0.00008 0.00006 0.00200
H15 0.00644 0.00354 -0.00301
H16 -0.00383 0.00225 -0.00296
H17 -0.00019 0.00010 0.00055
H18 -0.00036 0.00295 0.00210
H19 -0.00329 -0.00218 -0.00368
H20 0.00413 -0.00245 -0.00341
H21 0.00335 0.00203 0.00013
H22 -0.00014 -0.00005 0.00393
H23 -0.00438 0.00335 -0.00436
H24 0.00453 0.00250 -0.00335
N1 -0.02037 0.00166 0.00323
N2 -0.00004 0.00034 -0.00002
N3 -0.00104 0.00049 0.00144
N4 -0.02261 -0.01498 -0.00062
N5 -0.01043 -0.01784 0.00289
N6 0.00015 0.00027 -0.00007
N7 0.00032 -0.00124 0.00180
N8 -0.02429 -0.01291 -0.00260
N9 0.00101 0.00289 -0.00100
N10 0.00043 -0.00044 -0.00070
N11 0.00050 -0.00040 0.00190
N12 -0.02367 -0.01187 -0.00093
Mg1 -0.00024 -0.00005 0.00587
Mg2 -0.00169 0.01485 -0.01069
Mg3 -0.00038 0.00014 0.00625
Mg4 0.00010 -0.00029 -0.00360
Mg5 -0.00023 -0.00012 0.00584
Mg6 0.01154 -0.00822 -0.00989
Mg7 0.00019 0.00001 0.00644
Mg8 -0.00026 -0.00016 -0.00310
Mg9 0.00003 0.00022 0.00600
Mg10 -0.01433 -0.00898 0.01088
Mg11 -0.00033 -0.00007 0.00631
Mg12 0.00040 0.00034 -0.00222
Ti1 -0.06212 -0.00277 0.00062
Ti2 -0.00040 -0.00051 -0.00060
Ti3 -0.00031 -0.00029 -0.00043
Ti4 0.00158 0.01113 -0.01175
Ti5 -0.03289 -0.05619 -0.00087
Ti6 -0.00105 0.00012 -0.00069
Ti7 0.00157 0.00107 -0.00183
Ti8 -0.00800 -0.00467 0.02390
Ti9 0.19489 0.11261 -0.00086
Ti10 0.00025 0.00003 -0.00084
Ti11 -0.00135 0.00061 -0.00045
Ti12 0.01067 -0.00382 -0.01176

Ti9 moved by -0.00198 0.00000 0.01487
H1 -0.00018 0.00015 0.00050
H2 -0.00070 0.00000 0.00216
H3 0.00044 0.00436 -0.00614
H4 0.00027 0.00452 -0.00528
H5 -0.00067 -0.00092 -0.00092
H6 -0.00014 -0.00013 0.00410
H7 0.00109 -0.00486 -0.00387
H8 0.00023 -0.00477 -0.00299
H9 -0.00016 0.00001 0.00092
H10 0.00016 -0.00039 0.00122
H11 0.00425 -0.00224 -0.00621
H12 -0.00359 -0.00222 -0.00528
H13 -0.00076 0.00062 -0.00055
H14 -0.00009 0.00006 0.00203
H15 0.00471 0.00268 -0.00408
H16 -0.00385 0.00238 -0.00296
H17 -0.00020 0.00010 0.00049
H18 0.00010 0.00036 -0.00148
H19 -0.00343 -0.00226 -0.00603
H20 0.00407 -0.00230 -0.00570
H21 0.00035 -0.00011 0.00310
H22 -0.00014 -0.00004 0.00394
H23 -0.00359 0.00274 -0.00362
H24 0.00436 0.00238 -0.00333
N1 -0.00136 0.01842 0.05599
N2 -0.00004 0.00035 -0.00011
N3 -0.00105 0.00050 0.00125
N4 -0.00284 -0.00834 0.03991
N5 0.01457 -0.00998 0.05557
N6 0.00016 0.00026 -0.00017
N7 0.00032 -0.00125 0.00161
N8 0.00529 0.00517 0.03918
N9 -0.01721 -0.00663 0.05591
N10 0.00042 -0.00044 -0.00059
N11 0.00050 -0.00039 0.00171
N12 -0.01078 0.00478 0.04016
Mg1 -0.00028 -0.00008 0.01069
Mg2 0.01052 -0.00451 0.01758
Mg3 -0.00024 -0.00018 0.00559
Mg4 0.00010 -0.00030 -0.00367
Mg5 -0.00022 -0.00008 0.01061
Mg6 0.00173 0.01353 0.01958
Mg7 0.00010 -0.00002 0.00595
Mg8 -0.00026 -0.00016 -0.00317
Mg9 0.00010 0.00007 0.01240
Mg10 -0.01269 -0.00890 0.02216
Mg11 -0.00047 0.00020 0.00573
Mg12 0.00041 0.00034 -0.00230
Ti1 -0.00859 0.00480 -0.08991
Ti2 -0.00040 -0.00062 -0.00009
Ti3 -0.00031 -0.00029 -0.00053
Ti4 0.01132 -0.00468 0.02441
Ti5 -0.00558 -0.00649 -0.09442
Ti6 -0.00113 0.00016 -0.00023
Ti7 0.00158 0.00107 -0.00189
Ti8 -0.01523 -0.00975 0.02884
Ti9 0.02811 -0.00119 -0.24365
Ti10 0.00035 0.00009 -0.00037
Ti11 -0.00135 0.00061 -0.00054
Ti12 0.00193 0.01379 0.02689

Ti9 moved by 0.00198 0.00000 -0.01487
H1 -0.00019 0.00016 0.00062
H2 0.00043 0.00008 0.00562
H3 0.00044 0.00404 -0.00142
H4 0.00022 0.00495 -0.00059
H5 0.00031 0.00059 0.00197
H6 -0.00014 -0.00012 0.00413
H7 -0.00019 -0.00357 -0.00371
H8 0.00028 -0.00470 -0.00291
H9 -0.00016 0.00001 0.00102
H10 -0.00045 0.00066 0.00708
H11 0.00397 -0.00209 -0.00148
H12 -0.00401 -0.00253 -0.00056
H13 0.00044 -0.00061 0.00242
H14 -0.00009 0.00006 0.00205
H15 0.00345 0.00162 -0.00362
H16 -0.00374 0.00235 -0.00290
H17 -0.00019 0.00010 0.00061
H18 -0.00028 -0.00049 0.00564
H19 -0.00314 -0.00209 -0.00129
H20 0.00456 -0.00243 -0.00095
H21 -0.00075 -0.00010 -0.00191
H22 -0.00014 -0.00004 0.00396
H23 -0.00301 0.00165 -0.00372
H24 0.00426 0.00236 -0.00336
N1 0.00232 -0.01698 -0.05300
N2 -0.00004 0.00033 0.00006
N3 -0.00103 0.00048 0.00169
N4 0.00302 0.00654 -0.03912
N5 -0.01576 0.00841 -0.05391
N6 0.00014 0.00028 0.00000
N7 0.00032 -0.00122 0.00206
N8 -0.00394 -0.00397 -0.04001
N9 0.01757 0.00898 -0.05277
N10 0.00044 -0.00043 -0.00083
N11 0.00050 -0.00040 0.00215
N12 0.00890 -0.00450 -0.03879
Mg1 -0.00030 -0.00009 0.00110
Mg2 -0.01060 0.00522 -0.02521
Mg3 -0.00021 0.00033 0.00621
Mg4 0.00010 -0.00030 -0.00361
Mg5 -0.00021 -0.00007 0.00110
Mg6 -0.00235 -0.01366 -0.02632
Mg7 0.00011 -0.00007 0.00618
Mg8 -0.00026 -0.00016 -0.00312
Mg9 0.00010 0.00002 -0.00038
Mg10 0.01398 0.00855 -0.02730
Mg11 -0.00011 -0.00004 0.00613
Mg12 0.00041 0.00034 -0.00224
Ti1 0.00806 -0.00443 0.08930
Ti2 -0.00039 -0.00042 -0.00098
Ti3 -0.00032 -0.00029 -0.00037
Ti4 -0.01177 0.00555 -0.02465
Ti5 0.00895 0.00462 0.09113
Ti6 -0.00095 0.00007 -0.00113
Ti7 0.00157 0.00106 -0.00180
Ti8 0.01270 0.00921 -0.02911
Ti9 -0.03023 -0.00011 0.24019
Ti10 0.00016 -0.00002 -0.00129
Ti11 -0.00135 0.00061 -0.00039
Ti12 -0.00137 -0.01333 -0.02755

Ti10 moved by 0.01299 -0.00750 0.00000
H1 0.03417 -0.01864 0.01339
H2 0.00003 -0.00006 0.00387
H3 0.00436 0.00681 -0.00393
H4 0.00138 0.00412 -0.00176
H5 -0.00018 -0.00016 0.00056
H6 -0.00003 -0.00020 0.00400
H7 0.00044 -0.00420 -0.00384
H8 0.00026 -0.00474 -0.00300
H9 0.02046 0.00823 -0.00733
H10 -0.00025 0.00003 0.00407
H11 0.00453 -0.00660 -0.00377
H12 -0.00304 -0.00227 -0.00367
H13 -0.00016 -0.00001 0.00097
H14 0.00000 -0.00002 0.00205
H15 0.00411 0.00217 -0.00390
H16 -0.00379 0.00236 -0.00297
H17 0.00313 -0.01850 -0.00545
H18 -0.00002 0.00012 0.00197
H19 0.01239 -0.01203 -0.00123
H20 0.00475 -0.00332 -0.00399
H21 -0.00019 -0.00010 0.00055
H22 -0.00002 -0.00010 0.00392
H23 -0.00329 0.00217 -0.00372
H24 0.00431 0.00237 -0.00338
N1 0.00048 0.00039 0.00183
N2 0.03025 -0.01546 0.01578
N3 -0.00170 -0.00425 0.00142
N4 0.00015 -0.00027 -0.00009
N5 -0.00103 -0.00050 0.00136
N6 0.01654 -0.01514 -0.00879
N7 0.00441 0.00042 0.00164
N8 0.00043 0.00044 -0.00071
N9 0.00032 0.00125 0.00173
N10 0.02593 -0.00533 -0.01326
N11 0.00495 -0.00301 0.00152
N12 -0.00004 -0.00034 -0.00003
Mg1 0.00297 -0.00174 0.00338
Mg2 0.00010 0.00029 -0.00368
Mg3 -0.00021 0.00008 0.00598
Mg4 -0.00002 -0.00030 -0.00305
Mg5 0.00017 -0.00213 0.00715
Mg6 -0.00026 0.00015 -0.00295
Mg7 0.00011 -0.00005 0.00614
Mg8 -0.00055 -0.00001 -0.00331
Mg9 0.00021 -0.00149 0.00485
Mg10 0.00041 -0.00034 -0.00208
Mg11 -0.00029 0.00008 0.00599
Mg12 0.00020 0.00060 -0.00241
Ti1 -0.00031 0.00029 -0.00040
Ti2 0.03753 -0.01881 0.00111
Ti3 0.00764 -0.00420 -0.01415
Ti4 -0.00040 0.00052 -0.00056
Ti5 0.00158 -0.00107 -0.00179
Ti6 0.03286 -0.02414 -0.00108
Ti7 -0.00034 0.01243 0.00577
Ti8 -0.00104 -0.00012 -0.00070
Ti9 -0.00135 -0.00061 -0.00042
Ti10 -0.23154 0.12828 0.00505
Ti11 -0.01175 -0.00332 0.00624
Ti12 0.00025 -0.00003 -0.00086

Ti10 moved by -0.01299 0.00750 0.00000
H1 -0.03168 0.01718 -0.01093
H2 -0.00030 0.00013 0.00403
H3 -0.00351 0.00153 -0.00368
H4 -0.00080 0.00529 -0.00414
H5 -0.00019 -0.00016 0.00056
H6 -0.00025 -0.00005 0.00420
H7 0.00044 -0.00420 -0.00379
H8 0.00025 -0.00473 -0.00294
H9 -0.02091 -0.00867 0.00961
H10 -0.00003 0.00022 0.00417
H11 0.00367 0.00233 -0.00398
H12 -0.00460 -0.00250 -0.00221
H13 -0.00016 -0.00001 0.00097
H14 -0.00018 0.00014 0.00199
H15 0.00411 0.00217 -0.00386
H16 -0.00380 0.00237 -0.00293
H17 -0.00331 0.01913 0.00688
H18 -0.00015 -0.00024 0.00211
H19 -0.01899 0.00770 -0.00590
H20 0.00386 -0.00135 -0.00270
H21 -0.00019 -0.00010 0.00055
H22 -0.00026 0.00003 0.00395
H23 -0.00328 0.00217 -0.00367
H24 0.00430 0.00237 -0.00335
N1 0.00051 0.00040 0.00204
N2 -0.03332 0.01782 -0.01804
N3 -0.00052 0.00512 0.00155
N4 0.00015 -0.00027 -0.00008
N5 -0.00106 -0.00049 0.00158
N6 -0.01656 0.01556 0.00858
N7 -0.00377 -0.00268 0.00204
N8 0.00043 0.00043 -0.00071
N9 0.00032 0.00122 0.00194
N10 -0.02509 0.00484 0.01186
N11 -0.00421 0.00235 0.00222
N12 -0.00004 -0.00034 -0.00002
Mg1 -0.00357 0.00160 0.00879
Mg2 0.00010 0.00031 -0.00362
Mg3 -0.00022 0.00008 0.00586
Mg4 0.00023 -0.00031 -0.00418
Mg5 -0.00059 0.00206 0.00485
Mg6 -0.00026 0.00016 -0.00336
Mg7 0.00010 -0.00005 0.00607
Mg8 0.00003 -0.00029 -0.00291
Mg9 -0.00008 0.00152 0.00736
Mg10 0.00041 -0.00034 -0.00247
Mg11 -0.00029 0.00009 0.00591
Mg12 0.00062 0.00007 -0.00206
Ti1 -0.00032 0.00029 -0.00051
Ti2 -0.03859 0.01792 -0.00234
Ti3 -0.00788 0.00337 0.01302
Ti4 -0.00040 0.00051 -0.00052
Ti5 0.00157 -0.00106 -0.00191
Ti6 -0.03509 0.02446 -0.00047
Ti7 0.00386 -0.01040 -0.00989
Ti8 -0.00104 -0.00012 -0.00066
Ti9 -0.00135 -0.00061 -0.00052
Ti10 0.23238 -0.12832 -0.00600
Ti11 0.00926 0.00436 -0.00753
Ti12 0.00025 -0.00003 -0.00081

Ti10 moved by 0.01299 0.00750 0.00000
H1 0.01809 -0.00578 0.00669
H2 -0.00011 -0.00010 0.00382
H3 0.00070 0.00946 -0.00383
H4 0.00073 0.00500 -0.00241
H5 -0.00018 -0.00016 0.00056
H6 -0.00002 -0.00006 0.00399
H7 0.00044 -0.00420 -0.00385
H8 0.00026 -0.00473 -0.00302
H9 0.03660 0.02123 -0.01518
H10 -0.00025 0.00022 0.00399
H11 0.00880 -0.00457 -0.00389
H12 -0.00257 -0.00166 -0.00439
H13 -0.00016 -0.00001 0.00097
H14 -0.00002 0.00009 0.00208
H15 0.00412 0.00217 -0.00392
H16 -0.00379 0.00237 -0.00300
H17 0.00380 0.01890 0.00668
H18 0.00016 0.00008 0.00190
H19 0.01169 0.00648 0.00110
H20 0.00478 -0.00209 -0.00280
H21 -0.00019 -0.00010 0.00055
H22 -0.00002 0.00004 0.00382
H23 -0.00329 0.00218 -0.00373
H24 0.00432 0.00237 -0.00339
N1 0.00050 0.00038 0.00172
N2 0.02669 0.00592 0.00814
N3 0.00175 -0.00133 0.00122
N4 0.00015 -0.00027 -0.00012
N5 -0.00103 -0.00049 0.00125
N6 0.01834 0.02062 0.00807
N7 0.00013 0.00209 0.00159
N8 0.00044 0.00044 -0.00073
N9 0.00031 0.00125 0.00162
N10 0.03581 0.01998 -0.02704
N11 0.00515 0.00229 0.00118
N12 -0.00004 -0.00034 -0.00006
Mg1 0.00140 -0.00040 0.00448
Mg2 0.00011 0.00029 -0.00349
Mg3 -0.00022 0.00008 0.00601
Mg4 -0.00005 -0.00062 -0.00324
Mg5 0.00035 0.00154 0.00445
Mg6 -0.00026 0.00015 -0.00275
Mg7 0.00011 -0.00004 0.00617
Mg8 -0.00061 -0.00013 -0.00275
Mg9 -0.00102 -0.00060 0.00361
Mg10 0.00040 -0.00033 -0.00212
Mg11 -0.00029 0.00009 0.00604
Mg12 0.00032 0.00029 -0.00259
Ti1 -0.00031 0.00029 -0.00034
Ti2 0.03375 0.02282 0.00071
Ti3 -0.00126 -0.01135 -0.00735
Ti4 -0.00040 0.00052 -0.00057
Ti5 0.00157 -0.00106 -0.00172
Ti6 0.03624 0.01802 0.00057
Ti7 0.00819 0.00488 0.01365
Ti8 -0.00104 -0.00012 -0.00071
Ti9 -0.00135 -0.00060 -0.00035
Ti10 -0.23654 -0.13667 0.01094
Ti11 -0.01140 0.00533 -0.00736
Ti12 0.00025 -0.00004 -0.00086

Ti10 moved by -0.01299 -0.00750 0.00000
H1 -0.01834 0.00563 -0.00526
H2 -0.00017 0.00018 0.00408
H3 0.00014 -0.00104 -0.00378
H4 -0.00018 0.00442 -0.00351
H5 -0.00019 -0.00016 0.00056
H6 -0.00026 -0.00019 0.00422
H7 0.00044 -0.00420 -0.00377
H8 0.00025 -0.00473 -0.00292
H9 -0.04016 -0.02309 0.01874
H10 -0.00003 0.00003 0.00425
H11 -0.00058 0.00019 -0.00384
H12 -0.00510 -0.00312 -0.00147
H13 -0.00016 -0.00001 0.00097
H14 -0.00015 0.00002 0.00196
H15 0.00411 0.00217 -0.00384
H16 -0.00380 0.00236 -0.00290
H17 -0.00454 -0.01836 -0.00527
H18 -0.00034 -0.00020 0.00218
H19 -0.01828 -0.01084 -0.00827
H20 0.00382 -0.00259 -0.00390
H21 -0.00019 -0.00010 0.00055
H22 -0.00025 -0.00010 0.00405
H23 -0.00328 0.00217 -0.00365
H24 0.00430 0.00236 -0.00333
N1 0.00050 0.00041 0.00214
N2 -0.02677 -0.00485 -0.00828
N3 -0.00386 0.00249 0.00174
N4 0.00015 -0.00027 -0.00007
N5 -0.00106 -0.00050 0.00168
N6 -0.01771 -0.02027 -0.00833
N7 0.00064 -0.00467 0.00210
N8 0.00043 0.00044 -0.00070
N9 0.00034 0.00123 0.00204
N10 -0.03196 -0.01913 0.02323
N11 -0.00394 -0.00296 0.00256
N12 -0.00004 -0.00034 -0.00001
Mg1 -0.00190 0.00019 0.00759
Mg2 0.00009 0.00031 -0.00381
Mg3 -0.00022 0.00008 0.00583
Mg4 0.00025 0.00001 -0.00398
Mg5 -0.00079 -0.00162 0.00756
Mg6 -0.00026 0.00016 -0.00355
Mg7 0.00009 -0.00005 0.00603
Mg8 0.00009 -0.00018 -0.00348
Mg9 0.00115 0.00066 0.00863
Mg10 0.00041 -0.00035 -0.00243
Mg11 -0.00029 0.00008 0.00586
Mg12 0.00048 0.00038 -0.00190
Ti1 -0.00032 0.00030 -0.00056
Ti2 -0.03426 -0.02362 -0.00209
Ti3 0.00038 0.01058 0.00607
Ti4 -0.00040 0.00051 -0.00050
Ti5 0.00157 -0.00107 -0.00197
Ti6 -0.03797 -0.01766 -0.00223
Ti7 -0.00530 -0.00291 -0.01763
Ti8 -0.00104 -0.00011 -0.00064
Ti9 -0.00135 -0.00062 -0.00057
Ti10 0.23714 0.13682 -0.01142
Ti11 0.00841 -0.00422 0.00606
Ti12 0.00025 -0.00003 -0.00079

Ti10 moved by -0.00198 0.00000 0.01487
H1 -0.00173 0.00107 0.01146
H2 -0.00028 0.00012 0.00351
H3 -0.00008 0.00383 -0.00161
H4 -0.00236 0.00668 -0.00341
H5 -0.00019 -0.00016 0.00059
H6 -0.00005 -0.00019 0.00494
H7 0.00044 -0.00413 -0.00288
H8 0.00025 -0.00482 -0.00209
H9 -0.01214 -0.00665 0.01876
H10 -0.00013 -0.00002 0.00367
H11 0.00382 -0.00192 -0.00169
H12 -0.00176 -0.00117 -0.00304
H13 -0.00016 -0.00001 0.00099
H14 -0.00022 -0.00001 0.00316
H15 0.00405 0.00214 -0.00295
H16 -0.00387 0.00241 -0.00207
H17 -0.00035 0.00276 0.01289
H18 0.00002 -0.00001 0.00150
H19 -0.00475 -0.00157 0.04218
H20 0.00466 -0.00543 -0.00366
H21 -0.00020 -0.00010 0.00058
H22 -0.00016 0.00009 0.00477
H23 -0.00323 0.00214 -0.00276
H24 0.00437 0.00241 -0.00248
N1 0.00050 0.00040 0.00130
N2 0.01115 -0.00700 0.02812
N3 -0.00160 0.00075 0.00487
N4 0.00014 -0.00027 -0.00014
N5 -0.00104 -0.00050 0.00077
N6 -0.00177 0.01728 0.02983
N7 -0.00037 -0.00183 0.00525
N8 0.00044 0.00043 -0.00082
N9 0.00032 0.00123 0.00120
N10 -0.02166 -0.01168 0.03456
N11 -0.00090 -0.00080 0.00381
N12 -0.00004 -0.00033 -0.00009
Mg1 -0.01022 0.00486 0.01229
Mg2 0.00012 0.00028 -0.00276
Mg3 -0.00022 0.00008 0.00404
Mg4 0.00070 -0.00071 -0.00597
Mg5 -0.00092 -0.01069 0.01194
Mg6 -0.00027 0.00015 -0.00232
Mg7 0.00009 -0.00005 0.00360
Mg8 -0.00030 0.00055 -0.00541
Mg9 0.00508 0.00304 0.00683
Mg10 0.00040 -0.00032 -0.00141
Mg11 -0.00029 0.00008 0.00408
Mg12 -0.00003 0.00006 -0.00442
Ti1 -0.00032 0.00025 -0.00003
Ti2 -0.00444 -0.00148 0.00654
Ti3 -0.02036 0.01158 0.02765
Ti4 -0.00039 0.00049 -0.00085
Ti5 0.00159 -0.00104 -0.00140
Ti6 -0.00627 0.00214 0.00656
Ti7 0.02203 0.01193 0.02092
Ti8 -0.00102 -0.00011 -0.00099
Ti9 -0.00137 -0.00059 -0.00005
Ti10 0.04533 0.00615 -0.29283
Ti11 -0.00026 -0.02181 0.02616
Ti12 0.00022 -0.00002 -0.00114

Ti10 moved by 0.00198 0.00000 -0.01487
H1 0.00138 -0.00080 -0.01013
H2 0.00001 -0.00005 0.00443
H3 0.00092 0.00456 -0.00613
H4 0.00296 0.00271 -0.00245
H5 -0.00019 -0.00016 0.00053
H6 -0.00021 -0.00006 0.00324
H7 0.00044 -0.00427 -0.00476
H8 0.00025 -0.00465 -0.00386
H9 0.01097 0.00616 -0.01640
H10 -0.00015 0.00027 0.00461
H11 0.00437 -0.00242 -0.00617
H12 -0.00595 -0.00364 -0.00277
H13 -0.00016 -0.00001 0.00094
H14 0.00003 0.00012 0.00086
H15 0.00417 0.00220 -0.00482
H16 -0.00372 0.00232 -0.00384
H17 -0.00007 -0.00218 -0.01149
H18 -0.00020 -0.00011 0.00264
H19 -0.00161 -0.00264 -0.04406
H20 0.00395 0.00082 -0.00297
H21 -0.00019 -0.00010 0.00052
H22 -0.00011 -0.00014 0.00308
H23 -0.00335 0.00221 -0.00464
H24 0.00424 0.00233 -0.00425
N1 0.00050 0.00039 0.00264
N2 -0.01189 0.00800 -0.02852
N3 -0.00048 0.00023 -0.00171
N4 0.00016 -0.00026 -0.00002
N5 -0.00104 -0.00049 0.00224
N6 0.00199 -0.01796 -0.03068
N7 0.00103 -0.00064 -0.00136
N8 0.00042 0.00044 -0.00059
N9 0.00032 0.00124 0.00254
N10 0.02420 0.01178 -0.03707
N11 0.00188 0.00000 -0.00051
N12 -0.00004 -0.00035 0.00004
Mg1 0.00952 -0.00494 0.00016
Mg2 0.00008 0.00032 -0.00462
Mg3 -0.00022 0.00008 0.00783
Mg4 -0.00046 0.00009 -0.00119
Mg5 0.00049 0.01043 0.00039
Mg6 -0.00025 0.00016 -0.00406
Mg7 0.00011 -0.00004 0.00865
Mg8 -0.00022 -0.00081 -0.00075
Mg9 -0.00502 -0.00303 0.00533
Mg10 0.00042 -0.00037 -0.00323
Mg11 -0.00029 0.00008 0.00786
Mg12 0.00079 0.00059 0.00001
Ti1 -0.00031 0.00033 -0.00092
Ti2 0.00374 0.00056 -0.00719
Ti3 0.02027 -0.01251 -0.02976
Ti4 -0.00040 0.00055 -0.00019
Ti5 0.00156 -0.00109 -0.00235
Ti6 0.00429 -0.00189 -0.00748
Ti7 -0.01917 -0.00993 -0.02547
Ti8 -0.00107 -0.00013 -0.00033
Ti9 -0.00133 -0.00063 -0.00094
Ti10 -0.04513 -0.00619 0.28782
Ti11 -0.00251 0.02355 -0.02814
Ti12 0.00028 -0.00005 -0.00048
```

### The modes' shifts

Each relaxed mode's eigenvector was applied to the two cells' dynamical matrices, which gives its frequency in each to first order and keeps the modes paired. The bulk modulus from the two cells is 1.4637/0.02400 = 61.0 GPa. For the highest mode the slope is (1463.74 − 1420.68)/1.4637 = 29.42 cm⁻¹ per GPa, and its Grüneisen parameter, the modulus times the slope over the frequency, is 61.0 × 29.42/1442.7 = 1.24. An error bar is half the difference between the slopes from squeezing and from stretching, so it holds both the noise and the curvature.

| cm⁻¹ | Symmetry | Squeezed | Stretched | Slope (cm⁻¹ per GPa) | Grüneisen parameter | Kinetic energy and motion |
| --- | --- | --- | --- | --- | --- | --- |
| 42.55 | A″ | 41.62 | 43.82 | -1.50 ± 0.27 | -2.16 | Ti 54%, Mg 29%, N 15% |
| 46.32 | A′ | 49.68 | 43.34 | 4.33 ± 0.17 | 5.71 | Ti 62%, Mg 19%, N 17% |
| 46.32 | A″ | 49.69 | 43.35 | 4.33 ± 0.17 | 5.70 | Ti 62%, Mg 19%, N 17% |
| 97.63 | A′ | 98.28 | 98.88 | -0.41 ± 1.32 | -0.26 | Mg 98% |
| 102.91 | A″ | 104.45 | 102.90 | 1.06 ± 1.02 | 0.63 | Mg 93% |
| 118.50 | A′ | 119.92 | 117.23 | 1.84 ± 0.07 | 0.95 | Mg 80% |
| 118.51 | A″ | 119.93 | 117.25 | 1.83 ± 0.07 | 0.94 | Mg 80% |
| 123.67 | A″ | 110.69 | 135.32 | -16.83 ± 0.51 | -8.30 | Mg 97% |
| 123.67 | A′ | 110.68 | 135.32 | -16.83 ± 0.51 | -8.30 | Mg 97% |
| 134.39 | A″ | 138.04 | 131.24 | 4.64 ± 0.23 | 2.11 | Mg 75%, Ti 18% |
| 134.42 | A′ | 138.06 | 131.27 | 4.64 ± 0.23 | 2.10 | Mg 75%, Ti 18% |
| 171.75 | A″ | 170.80 | 172.82 | -1.38 ± 0.12 | -0.49 | Mg 86% |
| 182.55 | A′ | 184.38 | 180.88 | 2.39 ± 0.05 | 0.80 | Mg 59%, Ti 33% |
| 182.57 | A″ | 184.39 | 180.90 | 2.38 ± 0.05 | 0.80 | Mg 59%, Ti 33% |
| 188.09 | A′ | 189.25 | 187.17 | 1.42 ± 0.13 | 0.46 | Mg 84% |
| 189.71 | A″ | 192.76 | 187.02 | 3.92 ± 0.16 | 1.26 | Mg 67%, Ti 26% |
| 189.72 | A′ | 192.76 | 187.03 | 3.91 ± 0.16 | 1.26 | Mg 67%, Ti 26% |
| 215.72 | A″ | 217.61 | 213.92 | 2.52 ± 0.01 | 0.71 | Ti 83%, Mg 16% |
| 215.73 | A′ | 217.61 | 213.94 | 2.51 ± 0.01 | 0.71 | Ti 83%, Mg 16% |
| 217.58 | A′ | 219.81 | 215.50 | 2.94 ± 0.04 | 0.82 | Ti 78%, Mg 21% |
| 217.60 | A″ | 219.83 | 215.52 | 2.94 ± 0.04 | 0.83 | Ti 77%, Mg 22% |
| 218.46 | A′ | 220.60 | 216.37 | 2.89 ± 0.04 | 0.81 | Ti 94% |
| 218.51 | A″ | 220.63 | 216.44 | 2.86 ± 0.03 | 0.80 | Ti 94% |
| 224.42 | A′ | 225.90 | 222.98 | 1.99 ± 0.02 | 0.54 | Ti 95% |
| 224.42 | A″ | 225.90 | 222.98 | 2.00 ± 0.02 | 0.54 | Ti 95% |
| 239.37 | A″ | 240.19 | 238.41 | 1.22 ± 0.12 | 0.31 | Mg 68%, Ti 30% |
| 239.37 | A′ | 240.19 | 238.42 | 1.21 ± 0.12 | 0.31 | Mg 68%, Ti 30% |
| 239.92 | A′ | 240.67 | 239.03 | 1.12 ± 0.12 | 0.29 | Mg 70%, Ti 28% |
| 239.92 | A″ | 240.67 | 239.03 | 1.12 ± 0.12 | 0.28 | Mg 70%, Ti 28% |
| 275.90 | A′ | 276.15 | 275.63 | 0.35 ± 0.02 | 0.08 | Ti 51%, Mg 43% |
| 289.22 | A′ | 291.24 | 287.22 | 2.74 ± 0.06 | 0.58 | Ti 75%, Mg 24% |
| 289.27 | A′ | 291.28 | 287.28 | 2.73 ± 0.06 | 0.58 | Ti 75%, Mg 24% |
| 289.60 | A″ | 291.63 | 287.59 | 2.76 ± 0.06 | 0.58 | Ti 76%, Mg 23% |
| 289.64 | A″ | 291.67 | 287.63 | 2.75 ± 0.06 | 0.58 | Ti 76%, Mg 23% |
| 292.80 | A″ | 295.27 | 290.56 | 3.22 ± 0.09 | 0.67 | Ti 53%, Mg 40% |
| 301.82 | A′ | 303.18 | 300.44 | 1.87 ± 0.07 | 0.38 | Ti 75%, Mg 24% |
| 301.83 | A″ | 303.19 | 300.44 | 1.87 ± 0.07 | 0.38 | Ti 75%, Mg 24% |
| 303.35 | A′ | 304.60 | 302.09 | 1.71 ± 0.06 | 0.34 | Ti 76%, Mg 23% |
| 303.71 | A″ | 305.03 | 302.37 | 1.81 ± 0.06 | 0.36 | Ti 74%, Mg 25% |
| 315.91 | A″ | 320.78 | 311.05 | 6.65 ± 0.15 | 1.28 | Mg 80%, Ti 19% |
| 315.96 | A″ | 320.80 | 311.14 | 6.60 ± 0.15 | 1.27 | Mg 80%, Ti 19% |
| 316.81 | A′ | 321.93 | 311.73 | 6.97 ± 0.15 | 1.34 | Mg 81%, Ti 18% |
| 316.85 | A′ | 321.93 | 311.79 | 6.92 ± 0.15 | 1.33 | Mg 81%, Ti 18% |
| 323.37 | A′ | 325.10 | 321.62 | 2.37 ± 0.07 | 0.45 | Ti 80%, Mg 18% |
| 323.47 | A″ | 325.19 | 321.73 | 2.36 ± 0.08 | 0.45 | Ti 80%, Mg 17% |
| 323.50 | A′ | 325.14 | 321.89 | 2.22 ± 0.05 | 0.42 | Ti 80%, Mg 17% |
| 323.69 | A″ | 325.37 | 322.04 | 2.28 ± 0.04 | 0.43 | Ti 77%, Mg 20% |
| 326.16 | A′ | 328.97 | 323.33 | 3.86 ± 0.11 | 0.72 | Ti 58%, Mg 41% |
| 326.18 | A″ | 329.10 | 323.22 | 4.02 ± 0.12 | 0.75 | Ti 56%, Mg 42% |
| 326.32 | A″ | 329.15 | 323.46 | 3.89 ± 0.11 | 0.73 | Ti 58%, Mg 41% |
| 326.40 | A′ | 329.18 | 323.59 | 3.82 ± 0.11 | 0.71 | Ti 58%, Mg 40% |
| 329.31 | A′ | 332.70 | 326.06 | 4.53 ± 0.01 | 0.84 | Ti 55%, Mg 43% |
| 329.40 | A′ | 332.77 | 326.19 | 4.49 ± 0.01 | 0.83 | Ti 57%, Mg 42% |
| 329.51 | A″ | 332.97 | 326.20 | 4.62 ± 0.01 | 0.86 | Ti 56%, Mg 43% |
| 329.59 | A″ | 333.00 | 326.34 | 4.55 ± 0.01 | 0.84 | Ti 58%, Mg 41% |
| 345.22 | A′ | 347.57 | 342.90 | 3.19 ± 0.05 | 0.56 | Mg 67%, Ti 31% |
| 345.35 | A′ | 347.66 | 343.07 | 3.14 ± 0.06 | 0.55 | Mg 67%, Ti 32% |
| 345.49 | A″ | 347.87 | 343.15 | 3.23 ± 0.05 | 0.57 | Mg 68%, Ti 31% |
| 345.62 | A″ | 347.97 | 343.32 | 3.18 ± 0.05 | 0.56 | Mg 67%, Ti 32% |
| 356.28 | A′ | 358.71 | 353.88 | 3.30 ± 0.07 | 0.56 | Mg 92% |
| 356.36 | A″ | 358.78 | 353.97 | 3.28 ± 0.06 | 0.56 | Mg 92% |
| 367.44 | A′ | 368.58 | 366.38 | 1.50 ± 0.02 | 0.25 | Mg 95% |
| 367.44 | A″ | 368.58 | 366.38 | 1.50 ± 0.02 | 0.25 | Mg 94% |
| 391.84 | A′ | 393.51 | 390.19 | 2.27 ± 0.04 | 0.35 | Ti 65%, Mg 34% |
| 391.88 | A″ | 393.58 | 390.21 | 2.30 ± 0.04 | 0.36 | Ti 65%, Mg 34% |
| 391.92 | A′ | 393.56 | 390.29 | 2.24 ± 0.04 | 0.35 | Ti 65%, Mg 34% |
| 391.96 | A″ | 393.63 | 390.31 | 2.27 ± 0.04 | 0.35 | Ti 65%, Mg 34% |
| 413.21 | A″ | 414.61 | 411.81 | 1.92 ± 0.04 | 0.28 | Ti 58%, Mg 37% |
| 415.74 | A′ | 417.50 | 414.01 | 2.38 ± 0.05 | 0.35 | Ti 59%, Mg 37% |
| 429.20 | A′ | 432.08 | 426.37 | 3.90 ± 0.07 | 0.55 | N 83% |
| 429.20 | A″ | 432.08 | 426.37 | 3.90 ± 0.07 | 0.55 | N 83% |
| 429.44 | A″ | 432.31 | 426.61 | 3.89 ± 0.07 | 0.55 | N 83% |
| 429.44 | A′ | 432.31 | 426.61 | 3.89 ± 0.07 | 0.55 | N 83% |
| 498.82 | A′ | 500.22 | 497.30 | 1.99 ± 0.14 | 0.24 | N 97% |
| 498.86 | A″ | 500.26 | 497.33 | 2.00 ± 0.14 | 0.24 | N 97% |
| 499.23 | A′ | 500.57 | 497.75 | 1.93 ± 0.14 | 0.24 | N 97% |
| 499.26 | A″ | 500.61 | 497.78 | 1.93 ± 0.14 | 0.24 | N 97% |
| 517.78 | A′ | 520.16 | 515.40 | 3.25 ± 0.08 | 0.38 | N 99% |
| 517.79 | A″ | 520.16 | 515.41 | 3.25 ± 0.08 | 0.38 | N 99% |
| 524.87 | A′ | 526.88 | 522.87 | 2.74 ± 0.07 | 0.32 | N 98% |
| 524.93 | A″ | 526.91 | 522.95 | 2.71 ± 0.06 | 0.31 | N 98% |
| 554.83 | A′ | 557.50 | 552.18 | 3.63 ± 0.07 | 0.40 | N 91% |
| 554.84 | A″ | 557.52 | 552.19 | 3.64 ± 0.07 | 0.40 | N 91% |
| 555.63 | A″ | 558.24 | 553.06 | 3.54 ± 0.07 | 0.39 | N 91% |
| 555.64 | A′ | 558.25 | 553.06 | 3.54 ± 0.07 | 0.39 | N 91% |
| 556.86 | A″ | 558.92 | 554.80 | 2.81 ± 0.07 | 0.31 | N 97% |
| 556.88 | A′ | 558.94 | 554.82 | 2.81 ± 0.07 | 0.31 | N 97% |
| 559.07 | A′ | 560.98 | 557.16 | 2.61 ± 0.07 | 0.28 | N 97% |
| 559.26 | A″ | 561.14 | 557.37 | 2.57 ± 0.07 | 0.28 | N 97% |
| 577.44 | A″ | 579.79 | 575.09 | 3.21 ± 0.08 | 0.34 | N 97% |
| 577.45 | A′ | 579.81 | 575.11 | 3.21 ± 0.07 | 0.34 | N 97% |
| 578.19 | A″ | 580.43 | 575.95 | 3.06 ± 0.08 | 0.32 | N 97% |
| 578.20 | A′ | 580.44 | 575.96 | 3.07 ± 0.08 | 0.32 | N 97% |
| 582.47 | A′ | 584.85 | 580.12 | 3.23 ± 0.06 | 0.34 | N 97% |
| 582.59 | A″ | 584.97 | 580.24 | 3.23 ± 0.06 | 0.34 | N 97% |
| 582.72 | A″ | 584.74 | 580.70 | 2.76 ± 0.08 | 0.29 | N 98% |
| 582.73 | A′ | 584.74 | 580.71 | 2.75 ± 0.08 | 0.29 | N 98% |
| 610.49 | A′ | 613.21 | 607.79 | 3.70 ± 0.08 | 0.37 | N 89% |
| 610.71 | A′ | 613.33 | 608.11 | 3.57 ± 0.07 | 0.36 | N 98% |
| 610.72 | A″ | 613.34 | 608.12 | 3.57 ± 0.08 | 0.36 | N 98% |
| 612.42 | A″ | 615.15 | 609.71 | 3.72 ± 0.08 | 0.37 | N 97% |
| 619.57 | A′ | 621.33 | 617.84 | 2.38 ± 0.04 | 0.23 | N 76%, Ti 17% |
| 624.80 | A″ | 627.41 | 622.29 | 3.50 ± 0.01 | 0.34 | N 82%, Ti 17% |
| 633.09 | A′ | 633.96 | 632.16 | 1.23 ± 0.07 | 0.12 | N 89% |
| 645.70 | A″ | 646.36 | 645.13 | 0.84 ± 0.04 | 0.08 | N 80% |
| 803.08 | A″ | 814.64 | 792.11 | 15.39 ± 0.04 | 1.17 | H 99%; stretches Mg–H |
| 803.09 | A′ | 814.65 | 792.12 | 15.39 ± 0.04 | 1.17 | H 99%; stretches Mg–H |
| 803.83 | A′ | 815.36 | 792.87 | 15.37 ± 0.04 | 1.17 | H 99%; stretches Mg–H |
| 803.83 | A″ | 815.37 | 792.87 | 15.37 ± 0.04 | 1.17 | H 99%; stretches Mg–H |
| 854.59 | A′ | 873.61 | 836.76 | 25.17 ± 0.23 | 1.80 | H 98%; stretches Mg–H |
| 854.59 | A″ | 873.62 | 836.77 | 25.17 ± 0.23 | 1.80 | H 98%; stretches Mg–H |
| 855.24 | A″ | 874.20 | 837.48 | 25.08 ± 0.23 | 1.79 | H 98%; stretches Mg–H |
| 855.24 | A′ | 874.20 | 837.48 | 25.09 ± 0.23 | 1.79 | H 98%; stretches Mg–H |
| 886.43 | A′ | 894.56 | 879.15 | 10.53 ± 0.33 | 0.72 | H 90%; stretches Mg–H |
| 888.05 | A″ | 897.36 | 879.76 | 12.03 ± 0.42 | 0.83 | H 93%; stretches Mg–H |
| 913.23 | A′ | 925.06 | 902.31 | 15.54 ± 0.26 | 1.04 | H 93%; stretches Mg–H |
| 919.52 | A″ | 930.42 | 909.34 | 14.40 ± 0.16 | 0.96 | H 93%; stretches Mg–H |
| 945.35 | A′ | 953.40 | 937.31 | 10.99 ± 0.26 | 0.71 | H 98%; stretches Mg–H |
| 945.36 | A″ | 953.40 | 937.32 | 10.99 ± 0.26 | 0.71 | H 98%; stretches Mg–H |
| 945.58 | A″ | 953.75 | 937.43 | 11.15 ± 0.25 | 0.72 | H 98%; stretches Mg–H |
| 945.58 | A′ | 953.76 | 937.43 | 11.16 ± 0.25 | 0.72 | H 98%; stretches Mg–H |
| 970.09 | A″ | 968.48 | 970.75 | -1.55 ± 0.61 | -0.10 | H 98%; stretches Mg–H |
| 970.09 | A′ | 968.50 | 970.76 | -1.55 ± 0.61 | -0.10 | H 98%; stretches Mg–H |
| 993.02 | A′ | 998.80 | 986.19 | 8.61 ± 0.93 | 0.53 | H 98%; stretches Mg–H |
| 993.15 | A″ | 998.94 | 986.30 | 8.63 ± 0.93 | 0.53 | H 98%; stretches Mg–H |
| 993.30 | A′ | 999.17 | 986.39 | 8.73 ± 0.92 | 0.54 | H 98%; stretches Mg–H |
| 993.42 | A″ | 999.30 | 986.50 | 8.74 ± 0.92 | 0.54 | H 98%; stretches Mg–H |
| 1001.10 | A″ | 1018.03 | 984.33 | 23.03 ± 0.44 | 1.40 | H 99%; stretches Mg–H |
| 1001.20 | A′ | 1018.18 | 984.35 | 23.11 ± 0.46 | 1.41 | H 99%; stretches Mg–H |
| 1036.46 | A″ | 1057.73 | 1016.61 | 28.09 ± 0.32 | 1.65 | H 97%; stretches Mg–H |
| 1036.49 | A′ | 1057.74 | 1016.66 | 28.07 ± 0.32 | 1.65 | H 97%; stretches Mg–H |
| 1036.64 | A″ | 1057.95 | 1016.74 | 28.16 ± 0.31 | 1.66 | H 97%; stretches Mg–H |
| 1036.65 | A′ | 1057.95 | 1016.76 | 28.14 ± 0.31 | 1.66 | H 97%; stretches Mg–H |
| 1052.90 | A′ | 1058.66 | 1047.53 | 7.60 ± 0.09 | 0.44 | H 99%; stretches Mg–H |
| 1052.91 | A″ | 1058.66 | 1047.54 | 7.60 ± 0.09 | 0.44 | H 99%; stretches Mg–H |
| 1064.90 | A′ | 1068.88 | 1061.12 | 5.30 ± 0.02 | 0.30 | H 98% |
| 1065.01 | A″ | 1069.12 | 1061.00 | 5.55 ± 0.06 | 0.32 | H 98% |
| 1076.02 | A″ | 1088.77 | 1064.49 | 16.59 ± 0.44 | 0.94 | H 99%; stretches Mg–H |
| 1076.06 | A′ | 1088.79 | 1064.53 | 16.57 ± 0.44 | 0.94 | H 99%; stretches Mg–H |
| 1077.05 | A″ | 1089.74 | 1065.56 | 16.51 ± 0.44 | 0.94 | H 99%; stretches Mg–H |
| 1077.07 | A′ | 1089.74 | 1065.60 | 16.49 ± 0.44 | 0.93 | H 99%; stretches Mg–H |
| 1101.91 | A″ | 1119.11 | 1085.44 | 23.01 ± 0.05 | 1.27 | H 99%; stretches Mg–H |
| 1101.98 | A′ | 1119.24 | 1085.46 | 23.07 ± 0.05 | 1.28 | H 99%; stretches Mg–H |
| 1102.00 | A″ | 1119.25 | 1085.46 | 23.08 ± 0.06 | 1.28 | H 99%; stretches Mg–H |
| 1102.08 | A′ | 1119.36 | 1085.55 | 23.10 ± 0.04 | 1.28 | H 99%; stretches Mg–H |
| 1134.61 | A′ | 1151.08 | 1118.89 | 21.99 ± 0.01 | 1.18 | H 98%; stretches Mg–H |
| 1135.16 | A″ | 1151.61 | 1119.36 | 22.03 ± 0.09 | 1.18 | H 98%; stretches Mg–H |
| 1186.07 | A″ | 1204.28 | 1167.29 | 25.27 ± 0.98 | 1.30 | H 99%; stretches Mg–H |
| 1186.09 | A′ | 1204.30 | 1167.31 | 25.27 ± 1.00 | 1.30 | H 99%; stretches Mg–H |
| 1186.27 | A′ | 1204.46 | 1167.49 | 25.26 ± 1.00 | 1.30 | H 99%; stretches Mg–H |
| 1186.27 | A″ | 1204.47 | 1167.49 | 25.26 ± 1.00 | 1.30 | H 99%; stretches Mg–H |
| 1223.93 | A″ | 1228.44 | 1219.06 | 6.41 ± 0.40 | 0.32 | H 99%; stretches Mg–H |
| 1223.93 | A′ | 1228.44 | 1219.06 | 6.41 ± 0.40 | 0.32 | H 99%; stretches Mg–H |
| 1224.41 | A′ | 1229.60 | 1218.94 | 7.28 ± 0.37 | 0.36 | H 99%; stretches Mg–H |
| 1224.42 | A″ | 1229.59 | 1218.97 | 7.26 ± 0.37 | 0.36 | H 99%; stretches Mg–H |
| 1225.39 | A″ | 1243.81 | 1207.56 | 24.76 ± 0.18 | 1.23 | H 99%; stretches Mg–H |
| 1225.39 | A′ | 1243.79 | 1207.58 | 24.74 ± 0.18 | 1.23 | H 99%; stretches Mg–H |
| 1272.32 | A″ | 1277.09 | 1267.42 | 6.61 ± 0.25 | 0.32 | H 99%; stretches Ti–H |
| 1272.32 | A′ | 1277.08 | 1267.42 | 6.60 ± 0.26 | 0.32 | H 99%; stretches Ti–H |
| 1274.23 | A′ | 1278.84 | 1269.45 | 6.42 ± 0.28 | 0.31 | H 99%; stretches Ti–H |
| 1274.24 | A″ | 1278.85 | 1269.45 | 6.42 ± 0.27 | 0.31 | H 99%; stretches Ti–H |
| 1295.09 | A″ | 1303.46 | 1285.12 | 12.53 ± 1.39 | 0.59 | H 100%; stretches Mg–H |
| 1295.09 | A′ | 1303.46 | 1285.09 | 12.55 ± 1.41 | 0.59 | H 100%; stretches Mg–H |
| 1305.40 | A′ | 1312.53 | 1298.10 | 9.86 ± 0.36 | 0.46 | H 100%; stretches Ti–H and Mg–H |
| 1305.40 | A″ | 1312.53 | 1298.10 | 9.86 ± 0.36 | 0.46 | H 100%; stretches Ti–H and Mg–H |
| 1349.11 | A′ | 1352.22 | 1346.02 | 4.24 ± 0.10 | 0.19 | H 99%; stretches Ti–H |
| 1349.17 | A″ | 1352.24 | 1346.07 | 4.21 ± 0.13 | 0.19 | H 99%; stretches Ti–H |
| 1351.54 | A′ | 1352.19 | 1350.63 | 1.07 ± 0.20 | 0.05 | H 99%; stretches Ti–H |
| 1351.55 | A″ | 1352.21 | 1350.65 | 1.07 ± 0.20 | 0.05 | H 99%; stretches Ti–H |
| 1353.94 | A′ | 1354.58 | 1353.11 | 1.00 ± 0.16 | 0.05 | H 99%; stretches Ti–H |
| 1353.96 | A″ | 1354.59 | 1353.10 | 1.01 ± 0.18 | 0.05 | H 99%; stretches Ti–H |
| 1440.78 | A″ | 1461.70 | 1418.97 | 29.19 ± 1.30 | 1.24 | H 99%; stretches Ti–H and Mg–H |
| 1442.15 | A′ | 1463.16 | 1420.51 | 29.14 ± 1.11 | 1.23 | H 99%; stretches Ti–H and Mg–H |
| 1442.65 | A′ | 1463.72 | 1420.59 | 29.47 ± 1.37 | 1.25 | H 99%; stretches Mg–H and Ti–H |
| 1442.66 | A″ | 1463.74 | 1420.60 | 29.47 ± 1.37 | 1.25 | H 99%; stretches Mg–H and Ti–H |
| 1442.70 | A′ | 1463.74 | 1420.67 | 29.42 ± 1.37 | 1.24 | H 99%; stretches Mg–H and Ti–H |
| 1442.71 | A″ | 1463.74 | 1420.68 | 29.42 ± 1.39 | 1.24 | H 99%; stretches Mg–H and Ti–H |

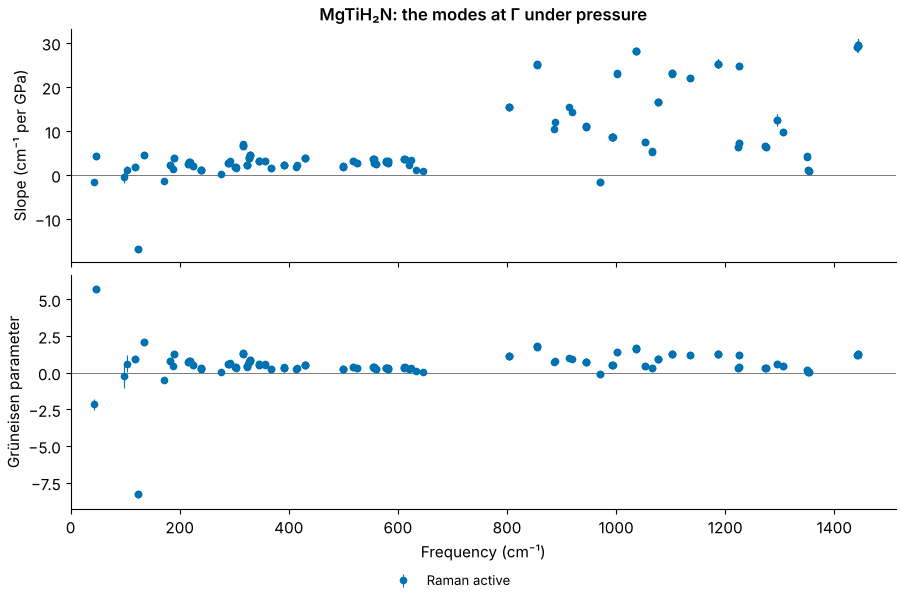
The slope with pressure (top) and the Grüneisen parameter (bottom) of each mode at Γ of polymorph S1 of MgTiH2N. An error bar is half the difference between the slopes from squeezing and from stretching.

The error bars are numerical, and rounded up. They leave out the functional's own error, which is usually the larger, and all effects of temperature.

```
Our DFT code, r²SCAN+rVV10, the stress and forces of a strained cell: 60 atoms (Cc at rest), 9×9×2 k-points, 500 eV, 8 s (median of 12 runs) on one NVIDIA GB200 GPU
Our DFT code, r²SCAN+rVV10, the forces in the squeezed cell: 60 atoms (Cc at rest), 8×8×2 k-points, 500 eV, 10 s (median of 181 runs) on one NVIDIA GB200 GPU
Our DFT code, r²SCAN+rVV10, the forces in the stretched cell: 60 atoms (Cc at rest), 8×8×2 k-points, 500 eV, 9 s (median of 181 runs) on one NVIDIA GB200 GPU
```

